# Simulated properties of Li5H2NO2, polymorph S26 (part 1 of 3)

The nominal charges in Li5H2NO2 are Li +1, H +1, N -3 and O -2. A structure search gave the polymorphs and their orderings their names. “The learned potential” is the interatomic potential of that search. PET-MAD and PET-OMat are open learned potentials, and are named wherever they're used. Our DFT code, like VASP, is a plane-wave DFT code. These logs supplement a report on the compound, whose other calculations supply the inputs that aren't derived here.

S26, an ordered state, as relaxed in r²SCAN+rVV10 with no U, in fractional coordinates:
P1; a 4.627, b 7.331, c 14.805, α 78.6, β 81.1, γ 71.9
Li 0.835 0.601 0.689
Li 0.128 0.397 0.315
Li 0.033 0.781 0.156
Li 0.790 0.550 0.845
Li 0.970 0.752 0.312
Li 0.177 0.448 0.158
Li 0.956 0.216 0.848
Li 0.018 0.268 0.688
Li 0.239 0.498 0.002
Li 0.740 0.497 0.001
Li 0.515 0.273 0.689
Li 0.242 0.001 0.494
Li 0.676 0.447 0.157
Li 0.456 0.217 0.846
Li 0.636 0.374 0.312
Li 0.849 0.107 0.181
Li 0.624 0.884 0.844
Li 0.676 0.938 0.687
Li 0.904 0.162 0.010
Li 0.406 0.164 0.003
Li 0.179 0.940 0.679
Li 0.476 0.726 0.315
Li 0.356 0.113 0.158
Li 0.125 0.886 0.841
Li 0.302 0.061 0.318
Li 0.532 0.779 0.158
Li 0.290 0.551 0.844
Li 0.332 0.607 0.686
Li 0.573 0.831 0.002
Li 0.073 0.832 0.999
H 0.910 0.296 0.454
H 0.853 0.842 0.558
H 0.080 0.563 0.440
H 0.813 0.552 0.563
H 0.779 0.898 0.420
H 0.626 0.405 0.562
H 0.756 0.155 0.420
H 0.583 0.120 0.558
H 0.438 0.476 0.441
H 0.240 0.251 0.560
H 0.602 0.734 0.453
H 0.194 0.710 0.559
N 0.703 0.464 0.607
N 0.275 0.535 0.396
N 0.380 0.135 0.599
N 0.945 0.203 0.408
N 0.030 0.799 0.599
N 0.597 0.859 0.408
O 0.381 0.640 0.076
O 0.598 0.359 0.920
O 0.150 0.412 0.763
O 0.828 0.587 0.237
O 0.045 0.309 0.079
O 0.268 0.025 0.920
O 0.821 0.077 0.761
O 0.470 0.265 0.234
O 0.717 0.970 0.078
O 0.932 0.693 0.919
O 0.481 0.748 0.760
O 0.189 0.912 0.234
Li has 4 N/O at 1.89–2.25 Å; H has 1 N at 1.02 Å.
By those neighbours, the Li polyhedra share corners and edges with one another and form a three-dimensional network; the H polyhedra share corners with one another and form isolated groups. All the bonds between cations and anions together form a three-dimensional network.

A calculation below may use another cell or other axes, or relax the structure again.

## Charges and bonding of Li5H2NO2 in polymorph S26

It is one ordered structure, in space group P1.

Bader's analysis divides space at the surfaces across which the electron density has no gradient, so that each nucleus has a basin. The basins were found in the density of all electrons, rebuilt from the projector-augmented waves, with the weights of Yu and Trinkle in critic2. The smooth valence density was then added up in them, since a grid can't resolve the cusps at the nuclei.

The cell has 60 atoms, and these vectors in Å, which fix the axes x, y and z and all fractional coordinates: a₁ = (4.6268, -0.0016, -0.0002); a₂ = (2.2800, 6.9673, -0.0007); a₃ = (2.2970, 2.3227, 14.4397). The density is that of r²SCAN+rVV10 in VASP at 600 eV, on a 4×3×2 mesh of k-points, and is tabulated on a grid of 80×128×250 points.

```
       N       E                     dE             d eps       ncg     rms          rms(c)
DAV:   1    -0.370897097339E+03   -0.37090E+03   -0.59420E+00  6096   0.171E+01    0.529E+00
DAV:   2    -0.370924077329E+03   -0.26980E-01   -0.11153E+00  5984   0.502E+00    0.374E+00
DAV:   3    -0.370839284998E+03    0.84792E-01   -0.90185E-02  6672   0.338E+00    0.442E-01
DAV:   4    -0.370835030076E+03    0.42549E-02   -0.66817E-02  6144   0.989E-01    0.354E-01
DAV:   5    -0.370828554314E+03    0.64758E-02   -0.10997E-02  6520   0.506E-01    0.233E-01
DAV:   6    -0.370828014588E+03    0.53973E-03   -0.17432E-03  6488   0.271E-01    0.155E-01
DAV:   7    -0.370825987861E+03    0.20267E-02   -0.18377E-03  6800   0.506E-01    0.701E-02
DAV:   8    -0.370826134290E+03   -0.14643E-03   -0.16838E-03  6280   0.191E-01    0.286E-02
DAV:   9    -0.370826159168E+03   -0.24878E-04   -0.20801E-04  5968   0.533E-02    0.302E-02
DAV:  10    -0.370826142176E+03    0.16992E-04   -0.49692E-05  5152   0.596E-02
   1 F= -.37082614E+03 E0= -.37082614E+03  d E =-.705569E-40
```

This is critic2's table, with the atoms in order of atomic number. Volumes are in bohr³, each of 0.14818 Å³. The last column has the valence electrons in each basin, and the columns cp, ncp and mult, which label the sites, aren't used. Nor are Pop and Lap, the sums of the whole density and its Laplacian, which the cusps spoil.

```
* Integrated atomic properties
# Integrable properties 1 to 4
# Id   cp   ncp   Name  Z   mult     Volume            Pop             Lap          electrons
  1    1    1      H    1   --   2.55463903E+01  6.91796431E-01  2.28345379E-02  6.90479858E-01
  2    2    2      H    1   --   2.30431328E+01  6.47455877E-01  1.11024222E-02  6.46076300E-01
  3    3    3      H    1   --   2.40527281E+01  6.61759046E-01 -2.97364470E-02  6.60341281E-01
  4    4    4      H    1   --   2.21082292E+01  6.43184285E-01 -1.33168768E-02  6.41758424E-01
  5    5    5      H    1   --   2.56916679E+01  6.83561846E-01  4.02941444E-02  6.82195192E-01
  6    6    6      H    1   --   2.35010289E+01  6.65721857E-01  4.87719828E-02  6.64341209E-01
  7    7    7      H    1   --   2.53207383E+01  6.75733643E-01  1.47660643E-02  6.74355329E-01
  8    8    8      H    1   --   2.22039352E+01  6.33450192E-01 -2.33569087E-02  6.32039968E-01
  9    9    9      H    1   --   2.48743544E+01  6.75237866E-01  9.74658709E-04  6.73849396E-01
  10   10   10     H    1   --   2.32220022E+01  6.23000551E-01 -2.72709132E-02  6.21562889E-01
  11   11   11     H    1   --   2.41165434E+01  6.66827052E-01 -2.81311144E-02  6.65433836E-01
  12   12   12     H    1   --   2.38134734E+01  6.30423402E-01 -2.14024794E-02  6.29017628E-01
  13   13   13     Li   3   --   1.93810358E+01  2.13431814E+00  6.77757048E-03  2.13430508E+00
  14   14   14     Li   3   --   1.95501667E+01  2.13485925E+00  5.73971457E-03  2.13473147E+00
  15   15   15     Li   3   --   1.98789905E+01  2.13439433E+00  6.62992816E-03  2.13407171E+00
  16   16   16     Li   3   --   1.97987394E+01  2.13457532E+00  8.15466574E-03  2.13488829E+00
  17   17   17     Li   3   --   2.05675677E+01  2.12694207E+00  7.78238750E-03  2.12681650E+00
  18   18   18     Li   3   --   1.92524871E+01  2.13621664E+00  1.55848397E-02  2.13651426E+00
  19   19   19     Li   3   --   1.98063050E+01  2.13239128E+00  3.21860966E-03  2.13252974E+00
  20   20   20     Li   3   --   1.96375646E+01  2.13383001E+00  1.22738523E-02  2.13398862E+00
  21   21   21     Li   3   --   1.96884025E+01  2.13439873E+00  3.56045280E-03  2.13469285E+00
  22   22   22     Li   3   --   1.96406117E+01  2.13451524E+00  5.59218578E-03  2.13461386E+00
  23   23   23     Li   3   --   1.93956336E+01  2.13407462E+00  3.18565312E-03  2.13414845E+00
  24   24   24     Li   3   --   2.27803739E+01  2.12053418E+00  6.37818892E-03  2.12089355E+00
  25   25   25     Li   3   --   1.98239797E+01  2.13446110E+00  7.37380250E-03  2.13436229E+00
  26   26   26     Li   3   --   1.98115271E+01  2.13419177E+00  8.07237803E-03  2.13463476E+00
  27   27   27     Li   3   --   2.06564832E+01  2.12918072E+00  1.28063915E-03  2.12792963E+00
  28   28   28     Li   3   --   2.13493498E+01  2.12437248E+00 -5.25368483E-03  2.12430340E+00
  29   29   29     Li   3   --   1.97394192E+01  2.13516363E+00 -1.03502027E-03  2.13389516E+00
  30   30   30     Li   3   --   1.97298750E+01  2.12825180E+00  1.53801013E-02  2.12730996E+00
  31   31   31     Li   3   --   2.00592712E+01  2.13206406E+00  7.33349190E-04  2.13251021E+00
  32   32   32     Li   3   --   1.99313066E+01  2.13290095E+00  5.54430369E-03  2.13325507E+00
  33   33   33     Li   3   --   1.99758501E+01  2.13325478E+00  6.73116474E-03  2.13358258E+00
  34   34   34     Li   3   --   1.95350240E+01  2.13503005E+00  7.91922306E-03  2.13474787E+00
  35   35   35     Li   3   --   1.96232272E+01  2.13351966E+00  5.68955251E-03  2.13406800E+00
  36   36   36     Li   3   --   1.97115411E+01  2.13328202E+00  3.64720122E-03  2.13336719E+00
  37   37   37     Li   3   --   2.11546827E+01  2.12051492E+00  5.73803544E-04  2.12069542E+00
  38   38   38     Li   3   --   1.92288784E+01  2.13584864E+00  5.77263423E-03  2.13638716E+00
  39   39   39     Li   3   --   1.96773847E+01  2.13382451E+00  3.37347631E-03  2.13386160E+00
  40   40   40     Li   3   --   1.96480596E+01  2.13357896E+00  1.42241813E-02  2.13409748E+00
  41   41   41     Li   3   --   1.96656167E+01  2.13461575E+00  9.40600947E-03  2.13496093E+00
  42   42   42     Li   3   --   1.96555276E+01  2.13386203E+00  1.00453278E-02  2.13393039E+00
  43   43   43     N    7   --   1.17794459E+02  8.55672111E+00 -2.51148193E-02  6.56410790E+00
  44   44   44     N    7   --   1.22254458E+02  8.53697360E+00  1.42348639E-02  6.53563339E+00
  45   45   45     N    7   --   1.22744089E+02  8.62763743E+00  4.18527670E-02  6.63848115E+00
  46   46   46     N    7   --   1.22971079E+02  8.51424949E+00 -5.92423350E-02  6.51339057E+00
  47   47   47     N    7   --   1.21253568E+02  8.60402825E+00  1.48738525E-03  6.61745107E+00
  48   48   48     N    7   --   1.24092945E+02  8.54556671E+00  1.59400975E-03  6.53122970E+00
  49   49   49     O    8   --   1.24467155E+02  9.73249935E+00 -9.39458310E-03  7.73093738E+00
  50   50   50     O    8   --   1.26185496E+02  9.79073276E+00 -2.94983200E-02  7.73248085E+00
  51   51   51     O    8   --   1.24957752E+02  9.74468090E+00 -2.54279897E-02  7.72963824E+00
  52   52   52     O    8   --   1.27574554E+02  9.71454327E+00 -3.18763603E-02  7.72836037E+00
  53   53   53     O    8   --   1.27122233E+02  9.70596940E+00 -1.67189378E-02  7.73193502E+00
  54   54   54     O    8   --   1.26272910E+02  9.73043068E+00 -1.34257320E-03  7.73243037E+00
  55   55   55     O    8   --   1.26172639E+02  9.73978293E+00 -2.65082596E-02  7.72819254E+00
  56   56   56     O    8   --   1.31765547E+02  9.69845405E+00  1.33078385E-02  7.72111307E+00
  57   57   57     O    8   --   1.27182397E+02  9.71113989E+00 -1.77151303E-03  7.73197658E+00
  58   58   58     O    8   --   1.25420325E+02  9.70613890E+00 -1.56753711E-02  7.73168436E+00
  59   59   59     O    8   --   1.25912945E+02  9.72097826E+00 -1.46427273E-02  7.72812408E+00
  60   60   60     O    8   --   1.31686087E+02  9.70939127E+00  4.85136251E-03  7.72128682E+00
------------------------------------------------------------------------------------------------
  Sum                            3.14167975E+03  2.39957038E+02 -1.63308863E-12  2.03999998E+02
```

critic2 took 9.7 s, reading the grids included, with 16 threads (AMD EPYC).

The basins hold 204.000 of the cell's 204 valence electrons, and fill 465.55 of its 465.55 Å³. An atom's charge is the valence count that the calculation gives it, less the electrons N in its basin. Its radius is that of a sphere of the basin's volume.

| Site | Atoms | Fractional position | Valence | N | Charge (e) | Volume (Å³) | Radius (Å) |
| --- | --- | --- | --- | --- | --- | --- | --- |
| Li1 | 1 | 0.835 0.601 0.689 | 3 | 2.134 | +0.866 | 2.87 | 0.88 |
| Li2 | 1 | 0.128 0.397 0.315 | 3 | 2.135 | +0.865 | 2.90 | 0.88 |
| Li3 | 1 | 0.033 0.781 0.156 | 3 | 2.134 | +0.866 | 2.95 | 0.89 |
| Li4 | 1 | 0.790 0.550 0.845 | 3 | 2.135 | +0.865 | 2.93 | 0.89 |
| Li5 | 1 | 0.970 0.752 0.312 | 3 | 2.127 | +0.873 | 3.05 | 0.90 |
| Li6 | 1 | 0.177 0.448 0.158 | 3 | 2.136 | +0.864 | 2.85 | 0.88 |
| Li7 | 1 | 0.956 0.216 0.848 | 3 | 2.132 | +0.868 | 2.93 | 0.89 |
| Li8 | 1 | 0.018 0.268 0.688 | 3 | 2.134 | +0.866 | 2.91 | 0.89 |
| Li9 | 1 | 0.239 0.498 0.002 | 3 | 2.135 | +0.865 | 2.92 | 0.89 |
| Li10 | 1 | 0.740 0.497 0.001 | 3 | 2.135 | +0.865 | 2.91 | 0.89 |
| Li11 | 1 | 0.515 0.273 0.689 | 3 | 2.134 | +0.866 | 2.87 | 0.88 |
| Li12 | 1 | 0.242 0.001 0.494 | 3 | 2.121 | +0.879 | 3.38 | 0.93 |
| Li13 | 1 | 0.676 0.447 0.157 | 3 | 2.134 | +0.866 | 2.94 | 0.89 |
| Li14 | 1 | 0.456 0.217 0.846 | 3 | 2.135 | +0.865 | 2.94 | 0.89 |
| Li15 | 1 | 0.636 0.374 0.312 | 3 | 2.128 | +0.872 | 3.06 | 0.90 |
| Li16 | 1 | 0.849 0.107 0.181 | 3 | 2.124 | +0.876 | 3.16 | 0.91 |
| Li17 | 1 | 0.624 0.884 0.844 | 3 | 2.134 | +0.866 | 2.93 | 0.89 |
| Li18 | 1 | 0.676 0.938 0.687 | 3 | 2.127 | +0.873 | 2.92 | 0.89 |
| Li19 | 1 | 0.904 0.162 0.010 | 3 | 2.132 | +0.868 | 2.97 | 0.89 |
| Li20 | 1 | 0.406 0.164 0.003 | 3 | 2.133 | +0.867 | 2.95 | 0.89 |
| Li21 | 1 | 0.179 0.940 0.679 | 3 | 2.134 | +0.866 | 2.96 | 0.89 |
| Li22 | 1 | 0.476 0.726 0.315 | 3 | 2.135 | +0.865 | 2.89 | 0.88 |
| Li23 | 1 | 0.356 0.113 0.158 | 3 | 2.134 | +0.866 | 2.91 | 0.89 |
| Li24 | 1 | 0.125 0.886 0.841 | 3 | 2.133 | +0.867 | 2.92 | 0.89 |
| Li25 | 1 | 0.302 0.061 0.318 | 3 | 2.121 | +0.879 | 3.13 | 0.91 |
| Li26 | 1 | 0.532 0.779 0.158 | 3 | 2.136 | +0.864 | 2.85 | 0.88 |
| Li27 | 1 | 0.290 0.551 0.845 | 3 | 2.134 | +0.866 | 2.92 | 0.89 |
| Li28 | 1 | 0.332 0.607 0.686 | 3 | 2.134 | +0.866 | 2.91 | 0.89 |
| Li29 | 1 | 0.573 0.831 0.002 | 3 | 2.135 | +0.865 | 2.91 | 0.89 |
| Li30 | 1 | 0.073 0.832 0.999 | 3 | 2.134 | +0.866 | 2.91 | 0.89 |
| H1 | 1 | 0.910 0.296 0.454 | 1 | 0.691 | +0.309 | 3.79 | 0.97 |
| H2 | 1 | 0.853 0.842 0.558 | 1 | 0.646 | +0.354 | 3.41 | 0.93 |
| H3 | 1 | 0.080 0.563 0.440 | 1 | 0.660 | +0.340 | 3.56 | 0.95 |
| H4 | 1 | 0.813 0.552 0.563 | 1 | 0.642 | +0.358 | 3.28 | 0.92 |
| H5 | 1 | 0.779 0.898 0.420 | 1 | 0.682 | +0.318 | 3.81 | 0.97 |
| H6 | 1 | 0.626 0.405 0.562 | 1 | 0.664 | +0.336 | 3.48 | 0.94 |
| H7 | 1 | 0.756 0.155 0.420 | 1 | 0.674 | +0.326 | 3.75 | 0.96 |
| H8 | 1 | 0.583 0.120 0.558 | 1 | 0.632 | +0.368 | 3.29 | 0.92 |
| H9 | 1 | 0.438 0.476 0.441 | 1 | 0.674 | +0.326 | 3.69 | 0.96 |
| H10 | 1 | 0.240 0.251 0.560 | 1 | 0.622 | +0.378 | 3.44 | 0.94 |
| H11 | 1 | 0.602 0.734 0.453 | 1 | 0.665 | +0.335 | 3.57 | 0.95 |
| H12 | 1 | 0.194 0.710 0.559 | 1 | 0.629 | +0.371 | 3.53 | 0.94 |
| N1 | 1 | 0.703 0.464 0.607 | 5 | 6.564 | -1.564 | 17.46 | 1.61 |
| N2 | 1 | 0.275 0.535 0.396 | 5 | 6.536 | -1.536 | 18.12 | 1.63 |
| N3 | 1 | 0.380 0.135 0.599 | 5 | 6.638 | -1.638 | 18.19 | 1.63 |
| N4 | 1 | 0.945 0.203 0.408 | 5 | 6.513 | -1.513 | 18.22 | 1.63 |
| N5 | 1 | 0.030 0.799 0.599 | 5 | 6.617 | -1.617 | 17.97 | 1.62 |
| N6 | 1 | 0.597 0.859 0.408 | 5 | 6.531 | -1.531 | 18.39 | 1.64 |
| O1 | 1 | 0.381 0.640 0.076 | 6 | 7.731 | -1.731 | 18.44 | 1.64 |
| O2 | 1 | 0.598 0.359 0.920 | 6 | 7.732 | -1.732 | 18.70 | 1.65 |
| O3 | 1 | 0.150 0.412 0.763 | 6 | 7.730 | -1.730 | 18.52 | 1.64 |
| O4 | 1 | 0.828 0.587 0.237 | 6 | 7.728 | -1.728 | 18.90 | 1.65 |
| O5 | 1 | 0.045 0.309 0.079 | 6 | 7.732 | -1.732 | 18.84 | 1.65 |
| O6 | 1 | 0.268 0.025 0.920 | 6 | 7.732 | -1.732 | 18.71 | 1.65 |
| O7 | 1 | 0.821 0.077 0.761 | 6 | 7.728 | -1.728 | 18.70 | 1.65 |
| O8 | 1 | 0.470 0.265 0.234 | 6 | 7.721 | -1.721 | 19.53 | 1.67 |
| O9 | 1 | 0.717 0.970 0.078 | 6 | 7.732 | -1.732 | 18.85 | 1.65 |
| O10 | 1 | 0.932 0.693 0.919 | 6 | 7.732 | -1.732 | 18.59 | 1.64 |
| O11 | 1 | 0.481 0.748 0.760 | 6 | 7.728 | -1.728 | 18.66 | 1.65 |
| O12 | 1 | 0.189 0.912 0.234 | 6 | 7.721 | -1.721 | 19.51 | 1.67 |

For an error bar the charges were found again in r²SCAN with lighter settings: 500 eV, a 2×2×1 mesh, a grid of 64×108×216 points and no rVV10.

```
* Integrated atomic properties
# Integrable properties 1 to 4
# Id   cp   ncp   Name  Z   mult     Volume            Pop             Lap          electrons
  1    1    1      H    1   --   2.53414332E+01  6.79370447E-01  3.64528288E-02  6.77940329E-01
  2    2    2      H    1   --   2.24877246E+01  6.27212113E-01  2.15362458E-03  6.25697674E-01
  3    3    3      H    1   --   2.34411837E+01  6.44695052E-01 -3.53290795E-02  6.43150893E-01
  4    4    4      H    1   --   2.16110442E+01  6.19687526E-01 -9.62402423E-03  6.18094900E-01
  5    5    5      H    1   --   2.48725712E+01  6.60651646E-01  9.68487182E-03  6.59177421E-01
  6    6    6      H    1   --   2.33884294E+01  6.53820595E-01  4.20285788E-02  6.52334696E-01
  7    7    7      H    1   --   2.44566738E+01  6.52044553E-01 -2.35643988E-02  6.50565869E-01
  8    8    8      H    1   --   2.13437426E+01  6.06623105E-01 -3.83255455E-02  6.05039314E-01
  9    9    9      H    1   --   2.44333524E+01  6.59704511E-01 -2.90531193E-03  6.58226266E-01
  10   10   10     H    1   --   2.27539857E+01  6.08182451E-01 -2.83366252E-02  6.06636388E-01
  11   11   11     H    1   --   2.38225297E+01  6.53683664E-01 -3.77977817E-03  6.52196847E-01
  12   12   12     H    1   --   2.30192194E+01  6.02424835E-01 -1.36695627E-02  6.00825202E-01
  13   13   13     Li   3   --   1.94315931E+01  2.13452978E+00  1.32861364E-02  2.13452856E+00
  14   14   14     Li   3   --   1.96118152E+01  2.13729839E+00  1.24238770E-02  2.13501699E+00
  15   15   15     Li   3   --   1.99480551E+01  2.13431516E+00  7.14881308E-03  2.13458177E+00
  16   16   16     Li   3   --   1.98705656E+01  2.13422529E+00  1.05767901E-02  2.13533355E+00
  17   17   17     Li   3   --   2.06500713E+01  2.12686276E+00  9.65059348E-03  2.12695887E+00
  18   18   18     Li   3   --   1.93242180E+01  2.13636451E+00  7.49421989E-03  2.13704679E+00
  19   19   19     Li   3   --   1.98742752E+01  2.13294821E+00  5.13108476E-03  2.13303776E+00
  20   20   20     Li   3   --   1.97066998E+01  2.13470903E+00  2.96188936E-02  2.13433643E+00
  21   21   21     Li   3   --   1.97536890E+01  2.13442294E+00  3.53380042E-03  2.13506595E+00
  22   22   22     Li   3   --   1.97085384E+01  2.13473308E+00  7.57318481E-03  2.13512352E+00
  23   23   23     Li   3   --   1.94487168E+01  2.13460622E+00  5.90695112E-03  2.13439825E+00
  24   24   24     Li   3   --   2.29225889E+01  2.12054336E+00 -2.95785611E-03  2.12105058E+00
  25   25   25     Li   3   --   1.98817144E+01  2.13449680E+00  2.32257629E-02  2.13472688E+00
  26   26   26     Li   3   --   1.98855417E+01  2.13457046E+00  9.50776064E-03  2.13517736E+00
  27   27   27     Li   3   --   2.07556361E+01  2.12737497E+00 -2.14788230E-03  2.12824264E+00
  28   28   28     Li   3   --   2.13935994E+01  2.12393609E+00  1.40888951E-02  2.12424312E+00
  29   29   29     Li   3   --   1.98064903E+01  2.13381905E+00  2.36299730E-02  2.13437343E+00
  30   30   30     Li   3   --   1.98133973E+01  2.12678217E+00  4.82406731E-03  2.12762483E+00
  31   31   31     Li   3   --   2.01380797E+01  2.13280344E+00  1.16664399E-02  2.13280436E+00
  32   32   32     Li   3   --   1.99965811E+01  2.13317566E+00  7.83404007E-03  2.13355049E+00
  33   33   33     Li   3   --   2.00519409E+01  2.13289623E+00  1.01075693E-02  2.13396391E+00
  34   34   34     Li   3   --   1.96035419E+01  2.13461673E+00  7.31479082E-03  2.13520176E+00
  35   35   35     Li   3   --   1.97047477E+01  2.13525242E+00 -7.94617782E-04  2.13455153E+00
  36   36   36     Li   3   --   1.97790515E+01  2.13336163E+00 -1.56978069E-03  2.13366428E+00
  37   37   37     Li   3   --   2.12979361E+01  2.12016356E+00 -4.98902065E-03  2.12097348E+00
  38   38   38     Li   3   --   1.93041717E+01  2.13866388E+00 -4.20088885E-03  2.13703165E+00
  39   39   39     Li   3   --   1.97386272E+01  2.13313414E+00  1.07785408E-02  2.13427758E+00
  40   40   40     Li   3   --   1.97178008E+01  2.13404709E+00  2.35476764E-02  2.13456323E+00
  41   41   41     Li   3   --   1.97351055E+01  2.13451857E+00  2.65564057E-02  2.13533739E+00
  42   42   42     Li   3   --   1.97162225E+01  2.13433144E+00  1.31477304E-02  2.13423853E+00
  43   43   43     N    7   --   1.18538969E+02  8.67369837E+00 -6.78432172E-02  6.60048011E+00
  44   44   44     N    7   --   1.23306848E+02  8.53691071E+00 -6.92564856E-02  6.56869542E+00
  45   45   45     N    7   --   1.23942638E+02  8.64953922E+00  6.61860097E-02  6.67935037E+00
  46   46   46     N    7   --   1.23873115E+02  8.54086607E+00 -3.50527149E-02  6.54878354E+00
  47   47   47     N    7   --   1.22499574E+02  8.66240804E+00  5.63621532E-03  6.66507235E+00
  48   48   48     N    7   --   1.25041949E+02  8.60189046E+00  7.49519492E-02  6.56644354E+00
  49   49   49     O    8   --   1.24331584E+02  9.69016117E+00  3.17414299E-02  7.73011823E+00
  50   50   50     O    8   --   1.26047236E+02  9.73738046E+00 -2.44903592E-02  7.73171781E+00
  51   51   51     O    8   --   1.24812762E+02  9.70223123E+00 -2.34659372E-02  7.72881155E+00
  52   52   52     O    8   --   1.27381348E+02  9.71246938E+00 -2.93792505E-02  7.72738930E+00
  53   53   53     O    8   --   1.26980557E+02  9.77268049E+00 -3.54746773E-02  7.73120933E+00
  54   54   54     O    8   --   1.26143721E+02  9.72098376E+00 -2.48719871E-02  7.73172775E+00
  55   55   55     O    8   --   1.26040504E+02  9.68317117E+00 -1.93152516E-02  7.72770411E+00
  56   56   56     O    8   --   1.31588498E+02  9.69293809E+00 -9.23813138E-03  7.72084892E+00
  57   57   57     O    8   --   1.27028866E+02  9.75490288E+00 -5.45108980E-02  7.73118920E+00
  58   58   58     O    8   --   1.25297414E+02  9.69601958E+00  1.24249762E-02  7.73100898E+00
  59   59   59     O    8   --   1.25778703E+02  9.73966122E+00 -3.65805096E-02  7.72765572E+00
  60   60   60     O    8   --   1.31502557E+02  9.68732871E+00  2.18393108E-02  7.72088136E+00
------------------------------------------------------------------------------------------------
  Sum                            3.14167975E+03  2.39896845E+02 -2.58282978E-13  2.03999999E+02
```

critic2 took 6.0 s, reading the grids included, with 16 threads (Intel(R) Xeon(R) Processor).

Then they were found with those settings in the hybrid HSE06.

```
       N       E                     dE             d eps       ncg     rms          rms(c)
DAV:   1    -0.386989179829E+03   -0.38699E+03   -0.21361E+00   928   0.781E+00    0.253E+00
DAV:   2    -0.387000938590E+03   -0.11759E-01   -0.78348E-02  1284   0.144E+00    0.183E+00
DAV:   3    -0.386997567252E+03    0.33713E-02   -0.13574E-02  1144   0.502E-01    0.122E+00
DAV:   4    -0.386997402655E+03    0.16460E-03   -0.38947E-03  1084   0.289E-01    0.820E-01
DAV:   5    -0.386997280603E+03    0.12205E-03   -0.36460E-04   600   0.128E-01    0.601E-01
DAV:   6    -0.386997146529E+03    0.13407E-03   -0.31127E-04   560   0.962E-02    0.447E-01
DAV:   7    -0.386997065525E+03    0.81004E-04   -0.17765E-04   544   0.892E-02    0.336E-01
DAV:   8    -0.386997017112E+03    0.48413E-04   -0.17767E-04   556   0.659E-02    0.254E-01
DAV:   9    -0.386996986585E+03    0.30527E-04   -0.11240E-04   532   0.707E-02    0.193E-01
DAV:  10    -0.386996964786E+03    0.21799E-04   -0.10113E-04   500   0.487E-02    0.148E-01
DAV:  11    -0.386996947839E+03    0.16946E-04   -0.62051E-05   528   0.534E-02    0.112E-01
DAV:  12    -0.386996933966E+03    0.13874E-04   -0.53360E-05   520   0.332E-02    0.868E-02
DAV:  13    -0.386996922421E+03    0.11545E-04   -0.32381E-05   512   0.393E-02    0.654E-02
DAV:  14    -0.386996912708E+03    0.97124E-05   -0.28520E-05   504   0.234E-02
   1 F= -.38699691E+03 E0= -.38699691E+03  d E =-.124562E-24
```

```
* Integrated atomic properties
# Integrable properties 1 to 4
# Id   cp   ncp   Name  Z   mult     Volume            Pop             Lap          electrons
  1    1    1      H    1   --   2.52747421E+01  6.77598751E-01  3.65903412E-02  6.76321876E-01
  2    2    2      H    1   --   2.23604192E+01  6.24267253E-01  2.20599492E-03  6.22890978E-01
  3    3    3      H    1   --   2.33954372E+01  6.43563629E-01 -3.58853418E-02  6.42140724E-01
  4    4    4      H    1   --   2.15567280E+01  6.17926223E-01 -1.06585193E-02  6.16457170E-01
  5    5    5      H    1   --   2.47475200E+01  6.57905861E-01  1.07455237E-02  6.56587985E-01
  6    6    6      H    1   --   2.33419353E+01  6.51979914E-01  4.06948290E-02  6.50628753E-01
  7    7    7      H    1   --   2.43237122E+01  6.49200048E-01 -2.30967904E-02  6.47875595E-01
  8    8    8      H    1   --   2.12194185E+01  6.03835204E-01 -3.84373379E-02  6.02378286E-01
  9    9    9      H    1   --   2.43898341E+01  6.58462358E-01 -2.70409893E-03  6.57111689E-01
  10   10   10     H    1   --   2.26265546E+01  6.05377202E-01 -2.87551190E-02  6.03985525E-01
  11   11   11     H    1   --   2.37511144E+01  6.51977003E-01 -5.09544121E-03  6.50634799E-01
  12   12   12     H    1   --   2.28843359E+01  5.99395468E-01 -1.40643772E-02  5.97954149E-01
  13   13   13     Li   3   --   1.96513117E+01  2.13967948E+00  1.25154321E-02  2.13962608E+00
  14   14   14     Li   3   --   1.98433331E+01  2.14276921E+00  1.14935583E-02  2.14043257E+00
  15   15   15     Li   3   --   2.01879395E+01  2.13918549E+00  7.34540432E-03  2.13932736E+00
  16   16   16     Li   3   --   2.01092340E+01  2.13895500E+00  1.09308507E-02  2.13994688E+00
  17   17   17     Li   3   --   2.09011924E+01  2.13205727E+00  9.65474188E-03  2.13209033E+00
  18   18   18     Li   3   --   1.95428647E+01  2.14091310E+00  7.81565988E-03  2.14147930E+00
  19   19   19     Li   3   --   2.01150485E+01  2.13767902E+00  4.91085958E-03  2.13764979E+00
  20   20   20     Li   3   --   1.99374818E+01  2.13998794E+00  2.91674408E-02  2.13955985E+00
  21   21   21     Li   3   --   1.99907613E+01  2.13922091E+00  3.52432623E-03  2.13975420E+00
  22   22   22     Li   3   --   1.99428292E+01  2.13943644E+00  9.13839722E-03  2.13972403E+00
  23   23   23     Li   3   --   1.96735025E+01  2.13984284E+00  5.43445717E-03  2.13958083E+00
  24   24   24     Li   3   --   2.32047871E+01  2.12587076E+00 -3.60156754E-03  2.12642372E+00
  25   25   25     Li   3   --   2.01238636E+01  2.13939380E+00  2.20140104E-02  2.13950025E+00
  26   26   26     Li   3   --   2.01217833E+01  2.13920052E+00  9.18446770E-03  2.13969187E+00
  27   27   27     Li   3   --   2.10086874E+01  2.13256534E+00 -1.27309733E-03  2.13337091E+00
  28   28   28     Li   3   --   2.16510875E+01  2.12805813E+00  1.34387908E-02  2.12824486E+00
  29   29   29     Li   3   --   2.00429084E+01  2.13859975E+00  2.39800061E-02  2.13903548E+00
  30   30   30     Li   3   --   2.00336847E+01  2.13166551E+00  5.50282156E-03  2.13244239E+00
  31   31   31     Li   3   --   2.03811617E+01  2.13736746E+00  1.25794439E-02  2.13725668E+00
  32   32   32     Li   3   --   2.02432208E+01  2.13817231E+00  6.71808771E-03  2.13843451E+00
  33   33   33     Li   3   --   2.03009542E+01  2.13861947E+00  1.09234736E-02  2.13963386E+00
  34   34   34     Li   3   --   1.98299727E+01  2.13989875E+00  7.11892879E-03  2.14042741E+00
  35   35   35     Li   3   --   1.99344525E+01  2.13996609E+00 -3.38552459E-04  2.13914732E+00
  36   36   36     Li   3   --   2.00179565E+01  2.13824702E+00 -1.08805106E-03  2.13843729E+00
  37   37   37     Li   3   --   2.15626053E+01  2.12544160E+00 -4.32978101E-03  2.12619173E+00
  38   38   38     Li   3   --   1.95218819E+01  2.14316585E+00 -5.91866759E-03  2.14141961E+00
  39   39   39     Li   3   --   1.99771371E+01  2.13793877E+00  9.90770101E-03  2.13896658E+00
  40   40   40     Li   3   --   1.99465424E+01  2.13922429E+00  2.37866549E-02  2.13968767E+00
  41   41   41     Li   3   --   1.99708899E+01  2.13932051E+00  2.53443813E-02  2.14002857E+00
  42   42   42     Li   3   --   1.99551136E+01  2.13922291E+00  1.29671037E-02  2.13902319E+00
  43   43   43     N    7   --   1.18593040E+02  8.67154483E+00 -6.56233060E-02  6.59893541E+00
  44   44   44     N    7   --   1.23352112E+02  8.53490927E+00 -6.09859399E-02  6.56730313E+00
  45   45   45     N    7   --   1.23889901E+02  8.64572123E+00  7.00229789E-02  6.67619238E+00
  46   46   46     N    7   --   1.23900889E+02  8.53882669E+00 -3.45071830E-02  6.54749173E+00
  47   47   47     N    7   --   1.22452945E+02  8.65892448E+00  5.56862509E-03  6.66224907E+00
  48   48   48     N    7   --   1.25068242E+02  8.59969205E+00  6.92826231E-02  6.56501680E+00
  49   49   49     O    8   --   1.23841977E+02  9.68097232E+00  3.38292024E-02  7.72031859E+00
  50   50   50     O    8   --   1.25549600E+02  9.72803100E+00 -2.81250292E-02  7.72184685E+00
  51   51   51     O    8   --   1.24286645E+02  9.69317518E+00 -2.55243858E-02  7.71987031E+00
  52   52   52     O    8   --   1.26877325E+02  9.70420442E+00 -2.87240425E-02  7.71911025E+00
  53   53   53     O    8   --   1.26484958E+02  9.76364741E+00 -3.93844072E-02  7.72159760E+00
  54   54   54     O    8   --   1.25644310E+02  9.71159850E+00 -2.28503432E-02  7.72181389E+00
  55   55   55     O    8   --   1.25514578E+02  9.67418968E+00 -2.00175103E-02  7.71881113E+00
  56   56   56     O    8   --   1.31057790E+02  9.68532734E+00 -9.13536008E-03  7.71320432E+00
  57   57   57     O    8   --   1.26536346E+02  9.74592679E+00 -5.21818991E-02  7.72162143E+00
  58   58   58     O    8   --   1.24802764E+02  9.68667118E+00  1.31376891E-02  7.72108731E+00
  59   59   59     O    8   --   1.25253570E+02  9.73064736E+00 -3.52068305E-02  7.71873849E+00
  60   60   60     O    8   --   1.30976814E+02  9.67975928E+00  2.00381725E-02  7.71328751E+00
------------------------------------------------------------------------------------------------
  Sum                            3.14167975E+03  2.39896923E+02 -7.74050962E-13  2.03999999E+02
```

The error bar is the root of the sum of the squares of the two changes in each element's mean. It covers the settings and the choice between these two functionals, and not the choice of how to divide space.

| Element | First run (e) | Lighter settings (e) | HSE06 (e) | ± |
| --- | --- | --- | --- | --- |
| Li | +0.868 | +0.867 | +0.862 | 0.005 |
| H | +0.343 | +0.363 | +0.365 | 0.019 |
| N | -1.567 | -1.605 | -1.603 | 0.038 |
| O | -1.729 | -1.728 | -1.719 | 0.009 |

Hirshfeld's rule divides space otherwise. It shares the density at each point among the atoms in proportion to their free, neutral densities, and usually gives smaller charges. Here it was applied to the smooth valence density of the first run.

```
* Integrated atomic properties
# Integrable properties 1 to 4
# Id   cp   ncp   Name  Z   mult     Volume            Pop             Lap          electrons
  1    1    1      H    1   --   2.98827597E+01  9.22563210E-01  8.60393158E-01  9.18769379E-01
  2    2    2      H    1   --   2.87725108E+01  9.02796282E-01  8.83082141E-01  8.99249315E-01
  3    3    3      H    1   --   3.00731073E+01  9.18441527E-01  8.63223461E-01  9.14512082E-01
  4    4    4      H    1   --   2.88283150E+01  9.10011380E-01  8.93153773E-01  9.06351088E-01
  5    5    5      H    1   --   2.95947901E+01  9.11676575E-01  8.61756609E-01  9.08005234E-01
  6    6    6      H    1   --   2.88226097E+01  9.09876193E-01  8.91901333E-01  9.06185672E-01
  7    7    7      H    1   --   2.96453797E+01  9.11613627E-01  8.61034828E-01  9.07954806E-01
  8    8    8      H    1   --   2.88538685E+01  9.02813429E-01  8.81048868E-01  8.99262063E-01
  9    9    9      H    1   --   3.01128113E+01  9.18443015E-01  8.62434043E-01  9.14486994E-01
  10   10   10     H    1   --   3.05649213E+01  9.05435689E-01  9.15304920E-01  9.02234410E-01
  11   11   11     H    1   --   2.98768644E+01  9.22460537E-01  8.61953011E-01  9.18668854E-01
  12   12   12     H    1   --   3.05965464E+01  9.05255781E-01  9.15113344E-01  9.02089199E-01
  13   13   13     Li   3   --   5.58144131E+01  2.81117590E+00  1.31741979E+00  2.80007860E+00
  14   14   14     Li   3   --   5.90412844E+01  2.82141048E+00  1.38344444E+00  2.81071386E+00
  15   15   15     Li   3   --   5.49860977E+01  2.80851154E+00  1.54908904E+00  2.80057587E+00
  16   16   16     Li   3   --   5.38881970E+01  2.80646625E+00  1.53759576E+00  2.79900871E+00
  17   17   17     Li   3   --   6.01798040E+01  2.79862086E+00  1.31338812E+00  2.78826852E+00
  18   18   18     Li   3   --   5.42285404E+01  2.81668303E+00  1.55750980E+00  2.80861295E+00
  19   19   19     Li   3   --   5.42082914E+01  2.80493284E+00  1.53404399E+00  2.79729277E+00
  20   20   20     Li   3   --   5.65650995E+01  2.81107075E+00  1.33741634E+00  2.80063543E+00
  21   21   21     Li   3   --   5.35526343E+01  2.80383948E+00  1.53391607E+00  2.79627626E+00
  22   22   22     Li   3   --   5.35956204E+01  2.80401492E+00  1.53424670E+00  2.79628397E+00
  23   23   23     Li   3   --   5.58866914E+01  2.81103482E+00  1.31871961E+00  2.80005942E+00
  24   24   24     Li   3   --   6.85304597E+01  2.78445270E+00  1.09988733E+00  2.77411131E+00
  25   25   25     Li   3   --   5.49164442E+01  2.80898771E+00  1.55045259E+00  2.80126285E+00
  26   26   26     Li   3   --   5.40516708E+01  2.80616557E+00  1.53711575E+00  2.79884475E+00
  27   27   27     Li   3   --   6.01621258E+01  2.80013739E+00  1.31303868E+00  2.78864986E+00
  28   28   28     Li   3   --   5.92313752E+01  2.78779914E+00  1.48877703E+00  2.78045734E+00
  29   29   29     Li   3   --   5.40353846E+01  2.80778857E+00  1.53550491E+00  2.79875313E+00
  30   30   30     Li   3   --   5.62293766E+01  2.80346958E+00  1.32406840E+00  2.79185523E+00
  31   31   31     Li   3   --   5.45404996E+01  2.79922774E+00  1.51905128E+00  2.79180775E+00
  32   32   32     Li   3   --   5.41504645E+01  2.80065413E+00  1.53327956E+00  2.79348718E+00
  33   33   33     Li   3   --   5.80190408E+01  2.81411508E+00  1.38916168E+00  2.80496329E+00
  34   34   34     Li   3   --   5.90071363E+01  2.82174164E+00  1.38385172E+00  2.81086729E+00
  35   35   35     Li   3   --   5.58710980E+01  2.81004858E+00  1.55320128E+00  2.80260343E+00
  36   36   36     Li   3   --   5.41267474E+01  2.80677827E+00  1.53802607E+00  2.79901979E+00
  37   37   37     Li   3   --   6.41029613E+01  2.79892807E+00  1.39502584E+00  2.79037923E+00
  38   38   38     Li   3   --   5.42255628E+01  2.81647379E+00  1.55750314E+00  2.80862539E+00
  39   39   39     Li   3   --   5.38725970E+01  2.80724498E+00  1.53847078E+00  2.79944442E+00
  40   40   40     Li   3   --   5.65824234E+01  2.81049452E+00  1.33357299E+00  2.80041174E+00
  41   41   41     Li   3   --   5.35556544E+01  2.80429313E+00  1.53449356E+00  2.79675545E+00
  42   42   42     Li   3   --   5.36973877E+01  2.80365284E+00  1.53420275E+00  2.79588557E+00
  43   43   43     N    7   --   6.32123301E+01  7.31228833E+00 -3.03318816E+00  5.33808718E+00
  44   44   44     N    7   --   6.53580071E+01  7.31953360E+00 -3.00743143E+00  5.33515903E+00
  45   45   45     N    7   --   6.37940738E+01  7.29784189E+00 -3.09331266E+00  5.32649317E+00
  46   46   46     N    7   --   6.64032235E+01  7.32212690E+00 -3.00355011E+00  5.33778236E+00
  47   47   47     N    7   --   6.37635964E+01  7.29514481E+00 -3.09251214E+00  5.32647663E+00
  48   48   48     N    7   --   6.63663299E+01  7.33570893E+00 -3.00597072E+00  5.33784141E+00
  49   49   49     O    8   --   5.78689383E+01  8.40172826E+00 -3.04291815E+00  6.41613701E+00
  50   50   50     O    8   --   5.81742426E+01  8.45562255E+00 -3.05554675E+00  6.41290338E+00
  51   51   51     O    8   --   5.87399007E+01  8.43565987E+00 -2.98715021E+00  6.43633411E+00
  52   52   52     O    8   --   5.95425033E+01  8.40769715E+00 -2.97369199E+00  6.43643908E+00
  53   53   53     O    8   --   5.84666458E+01  8.37381001E+00 -3.03788269E+00  6.41515755E+00
  54   54   54     O    8   --   5.82255298E+01  8.39605543E+00 -3.05029219E+00  6.41355474E+00
  55   55   55     O    8   --   5.89334011E+01  8.42879393E+00 -2.99523766E+00  6.43261937E+00
  56   56   56     O    8   --   6.04939435E+01  8.43538000E+00 -2.83423895E+00  6.47460669E+00
  57   57   57     O    8   --   5.84799739E+01  8.37976766E+00 -3.03371658E+00  6.41603706E+00
  58   58   58     O    8   --   5.80385910E+01  8.37179793E+00 -3.05177420E+00  6.41297414E+00
  59   59   59     O    8   --   5.88645601E+01  8.40984290E+00 -2.99526252E+00  6.43247521E+00
  60   60   60     O    8   --   6.04743865E+01  8.44663627E+00 -2.83219739E+00  6.47515969E+00
------------------------------------------------------------------------------------------------
  Sum                            3.14167975E+03  2.39957038E+02 -8.18456414E-13  2.03999998E+02
```

critic2 took 67.1 s, reading the grids included, with 16 threads (AMD EPYC).

| Element | Valence | Mean N | Hirshfeld charge (e) | Bader charge (e) |
| --- | --- | --- | --- | --- |
| Li | 3 | 2.798 | +0.202 | +0.868 |
| H | 1 | 0.908 | +0.092 | +0.343 |
| N | 5 | 5.334 | -0.334 | -1.567 |
| O | 6 | 6.431 | -0.431 | -1.729 |

The nominal charges are oxidation states that were assumed with the composition, and not calculated, so they need not be this structure's. Against them the mean Bader charges are Li +0.87 for +1 (87%), H +0.34 for +1 (34%), N -1.57 for -3 (52%) and O -1.73 for -2 (86%).

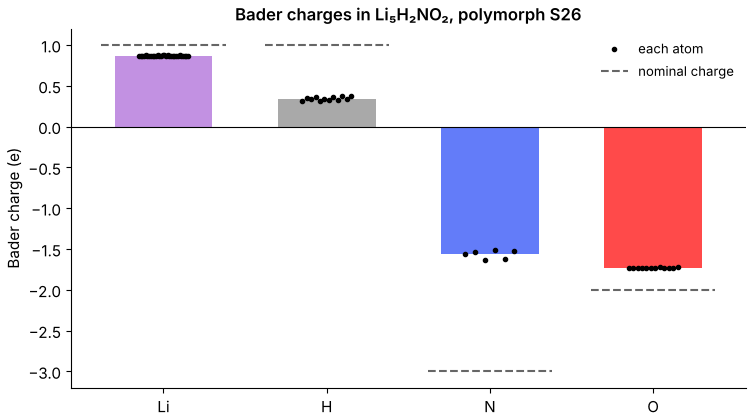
The Bader charge of each atom (dots) and each element's mean (bars), with the assumed nominal charges (dashed).

Neighbours are pairs with no third atom in the sphere that they span, and within 1.2 times either atom's nearest distance, with each distance scaled by the two covalent radii. A contact with under a fifth of the density of the densest one between the same elements is left out, as is one whose line dips twice. Along each pair's straight line the density of all electrons was interpolated, and its least value found. That lies close to the bond critical point of an unbent bond. It is low where closed shells touch, and higher where electrons are shared. Its place divides the distance into two radii.

| Pair | Distance (Å) | In the cell | Least density (e/Å³) | First radius (Å) | Second radius (Å) |
| --- | --- | --- | --- | --- | --- |
| H6–N1 | 1.018 | 1 | 2.263 | 0.26 | 0.75 |
| H9–N2 | 1.018 | 1 | 2.257 | 0.26 | 0.75 |
| H3–N2 | 1.019 | 1 | 2.256 | 0.26 | 0.75 |
| H4–N1 | 1.019 | 1 | 2.262 | 0.26 | 0.75 |
| H5–N6 | 1.020 | 1 | 2.260 | 0.27 | 0.75 |
| H7–N4 | 1.020 | 1 | 2.260 | 0.27 | 0.75 |
| H1–N4 | 1.022 | 1 | 2.245 | 0.27 | 0.76 |
| H2–N5 | 1.022 | 1 | 2.238 | 0.27 | 0.76 |
| H8–N3 | 1.022 | 1 | 2.238 | 0.27 | 0.76 |
| H11–N6 | 1.022 | 1 | 2.245 | 0.27 | 0.76 |
| H10–N3 | 1.024 | 1 | 2.226 | 0.27 | 0.76 |
| H12–N5 | 1.024 | 1 | 2.225 | 0.27 | 0.76 |
| Li5–O12 | 1.893 | 1 | 0.252 | 0.70 | 1.19 |
| Li15–O8 | 1.896 | 1 | 0.250 | 0.70 | 1.19 |
| Li26–O12 | 1.909 | 1 | 0.244 | 0.71 | 1.20 |
| Li6–O8 | 1.911 | 1 | 0.243 | 0.71 | 1.20 |
| Li19–O9 | 1.916 | 1 | 0.237 | 0.71 | 1.21 |
| Li16–O12 | 1.918 | 1 | 0.235 | 0.71 | 1.21 |
| Li19–O5 | 1.920 | 1 | 0.235 | 0.71 | 1.21 |
| Li16–O8 | 1.924 | 1 | 0.231 | 0.71 | 1.21 |
| Li1–O11 | 1.938 | 1 | 0.227 | 0.72 | 1.22 |
| Li22–O12 | 1.943 | 1 | 0.225 | 0.72 | 1.22 |
| Li11–O7 | 1.946 | 1 | 0.223 | 0.72 | 1.23 |
| Li18–O7 | 1.946 | 1 | 0.223 | 0.72 | 1.23 |
| Li2–O8 | 1.947 | 1 | 0.222 | 0.72 | 1.23 |
| Li29–O1 | 1.948 | 1 | 0.220 | 0.72 | 1.23 |
| Li8–O3 | 1.949 | 1 | 0.221 | 0.72 | 1.23 |
| Li14–O6 | 1.949 | 1 | 0.221 | 0.72 | 1.23 |
| Li7–O6 | 1.950 | 1 | 0.219 | 0.72 | 1.23 |
| Li7–O2 | 1.950 | 1 | 0.219 | 0.72 | 1.23 |
| Li18–O11 | 1.950 | 1 | 0.221 | 0.72 | 1.23 |
| Li23–O12 | 1.950 | 1 | 0.219 | 0.72 | 1.23 |
| Li4–O10 | 1.951 | 1 | 0.220 | 0.72 | 1.23 |
| Li23–O8 | 1.952 | 1 | 0.218 | 0.72 | 1.23 |
| Li9–O1 | 1.955 | 1 | 0.217 | 0.72 | 1.23 |
| Li8–O7 | 1.958 | 1 | 0.216 | 0.72 | 1.23 |
| Li27–O10 | 1.959 | 1 | 0.215 | 0.72 | 1.23 |
| Li2–O4 | 1.960 | 1 | 0.213 | 0.73 | 1.23 |
| Li4–O2 | 1.960 | 1 | 0.216 | 0.73 | 1.23 |
| Li14–O2 | 1.960 | 1 | 0.215 | 0.73 | 1.23 |
| Li17–O10 | 1.960 | 1 | 0.215 | 0.73 | 1.23 |
| Li22–O4 | 1.961 | 1 | 0.212 | 0.73 | 1.24 |
| Li9–O5 | 1.963 | 1 | 0.214 | 0.73 | 1.24 |
| Li17–O6 | 1.964 | 1 | 0.213 | 0.73 | 1.24 |
| Li28–O3 | 1.964 | 1 | 0.213 | 0.73 | 1.24 |
| Li28–O11 | 1.964 | 1 | 0.213 | 0.73 | 1.24 |
| Li26–O4 | 1.967 | 1 | 0.210 | 0.73 | 1.24 |
| Li6–O4 | 1.968 | 1 | 0.209 | 0.73 | 1.24 |
| Li10–O1 | 1.968 | 1 | 0.211 | 0.73 | 1.24 |
| Li11–O3 | 1.968 | 1 | 0.212 | 0.73 | 1.24 |
| Li13–O8 | 1.968 | 1 | 0.213 | 0.73 | 1.24 |
| Li29–O9 | 1.968 | 1 | 0.211 | 0.73 | 1.24 |
| Li10–O5 | 1.969 | 1 | 0.211 | 0.73 | 1.24 |
| Li26–O9 | 1.970 | 1 | 0.207 | 0.73 | 1.24 |
| Li1–O3 | 1.972 | 1 | 0.209 | 0.73 | 1.24 |
| Li27–O2 | 1.972 | 1 | 0.209 | 0.73 | 1.24 |
| Li3–O12 | 1.976 | 1 | 0.209 | 0.73 | 1.24 |
| Li6–O5 | 1.977 | 1 | 0.203 | 0.73 | 1.25 |
| Li30–O9 | 1.979 | 1 | 0.206 | 0.73 | 1.25 |
| Li30–O1 | 1.980 | 1 | 0.205 | 0.73 | 1.25 |
| Li3–O1 | 1.984 | 1 | 0.200 | 0.73 | 1.25 |
| Li20–O9 | 1.984 | 1 | 0.204 | 0.73 | 1.25 |
| Li24–O10 | 1.984 | 1 | 0.202 | 0.73 | 1.25 |
| Li13–O1 | 1.986 | 1 | 0.200 | 0.73 | 1.25 |
| Li24–O6 | 1.991 | 1 | 0.199 | 0.74 | 1.25 |
| Li20–O5 | 1.996 | 1 | 0.198 | 0.74 | 1.26 |
| Li24–O7 | 1.998 | 1 | 0.192 | 0.74 | 1.26 |
| Li24–O11 | 2.000 | 1 | 0.191 | 0.74 | 1.26 |
| Li30–O6 | 2.000 | 1 | 0.192 | 0.74 | 1.26 |
| Li3–O9 | 2.004 | 1 | 0.191 | 0.74 | 1.26 |
| Li27–O3 | 2.008 | 1 | 0.188 | 0.74 | 1.27 |
| Li21–O11 | 2.009 | 1 | 0.191 | 0.74 | 1.27 |
| Li21–O7 | 2.010 | 1 | 0.191 | 0.74 | 1.27 |
| Li10–O2 | 2.011 | 1 | 0.187 | 0.74 | 1.27 |
| Li30–O10 | 2.012 | 1 | 0.186 | 0.74 | 1.27 |
| Li13–O5 | 2.013 | 1 | 0.187 | 0.74 | 1.27 |
| Li9–O2 | 2.016 | 1 | 0.185 | 0.75 | 1.27 |
| Li25–O8 | 2.017 | 1 | 0.183 | 0.75 | 1.27 |
| Li4–O3 | 2.020 | 1 | 0.183 | 0.75 | 1.27 |
| Li20–O2 | 2.021 | 1 | 0.182 | 0.75 | 1.27 |
| Li25–O12 | 2.021 | 1 | 0.181 | 0.75 | 1.27 |
| Li20–O6 | 2.022 | 1 | 0.182 | 0.75 | 1.27 |
| Li23–O9 | 2.023 | 1 | 0.181 | 0.75 | 1.27 |
| Li29–O6 | 2.023 | 1 | 0.182 | 0.75 | 1.27 |
| Li10–O10 | 2.026 | 1 | 0.181 | 0.75 | 1.28 |
| Li23–O5 | 2.027 | 1 | 0.179 | 0.75 | 1.28 |
| Li14–O3 | 2.029 | 1 | 0.180 | 0.75 | 1.28 |
| Li29–O10 | 2.031 | 1 | 0.179 | 0.75 | 1.28 |
| Li17–O11 | 2.034 | 1 | 0.177 | 0.75 | 1.28 |
| Li17–O7 | 2.036 | 1 | 0.176 | 0.75 | 1.28 |
| Li13–O4 | 2.039 | 1 | 0.177 | 0.75 | 1.28 |
| Li27–O11 | 2.040 | 1 | 0.174 | 0.75 | 1.29 |
| Li6–O1 | 2.041 | 1 | 0.175 | 0.76 | 1.29 |
| Li9–O10 | 2.042 | 1 | 0.174 | 0.76 | 1.29 |
| Li7–O3 | 2.045 | 1 | 0.172 | 0.76 | 1.29 |
| Li3–O4 | 2.046 | 1 | 0.174 | 0.76 | 1.29 |
| Li26–O1 | 2.050 | 1 | 0.171 | 0.76 | 1.29 |
| Li7–O7 | 2.059 | 1 | 0.166 | 0.76 | 1.30 |
| Li14–O7 | 2.062 | 1 | 0.166 | 0.76 | 1.30 |
| Li4–O11 | 2.067 | 1 | 0.165 | 0.76 | 1.30 |
| Li15–O4 | 2.081 | 1 | 0.160 | 0.77 | 1.31 |
| Li5–O4 | 2.084 | 1 | 0.159 | 0.77 | 1.31 |
| Li19–O6 | 2.099 | 1 | 0.152 | 0.78 | 1.32 |
| Li19–O2 | 2.103 | 1 | 0.150 | 0.78 | 1.32 |
| Li16–O5 | 2.198 | 1 | 0.121 | 0.81 | 1.38 |
| Li16–O9 | 2.230 | 1 | 0.113 | 0.80 | 1.43 |
| Li11–N1 | 1.986 | 1 | 0.187 | 0.73 | 1.25 |
| Li1–N1 | 1.987 | 1 | 0.186 | 0.74 | 1.25 |
| Li2–N2 | 2.019 | 1 | 0.205 | 0.75 | 1.27 |
| Li22–N2 | 2.020 | 1 | 0.205 | 0.75 | 1.27 |
| Li21–N3 | 2.030 | 1 | 0.200 | 0.73 | 1.30 |
| Li21–N5 | 2.035 | 1 | 0.197 | 0.73 | 1.30 |
| Li28–N1 | 2.040 | 1 | 0.207 | 0.73 | 1.31 |
| Li8–N1 | 2.046 | 1 | 0.204 | 0.74 | 1.31 |
| Li12–N6 | 2.060 | 1 | 0.193 | 0.74 | 1.32 |
| Li28–N5 | 2.060 | 1 | 0.161 | 0.76 | 1.30 |
| Li18–N3 | 2.061 | 1 | 0.158 | 0.76 | 1.30 |
| Li12–N4 | 2.062 | 1 | 0.192 | 0.74 | 1.32 |
| Li22–N6 | 2.062 | 1 | 0.174 | 0.76 | 1.30 |
| Li2–N4 | 2.063 | 1 | 0.174 | 0.76 | 1.30 |
| Li18–N5 | 2.063 | 1 | 0.157 | 0.76 | 1.30 |
| Li8–N3 | 2.075 | 1 | 0.155 | 0.77 | 1.31 |
| Li25–N6 | 2.087 | 1 | 0.164 | 0.75 | 1.34 |
| Li25–N4 | 2.089 | 1 | 0.164 | 0.75 | 1.34 |
| Li11–N3 | 2.096 | 1 | 0.183 | 0.75 | 1.34 |
| Li1–N5 | 2.098 | 1 | 0.183 | 0.76 | 1.34 |
| Li15–N4 | 2.104 | 1 | 0.171 | 0.76 | 1.35 |
| Li5–N2 | 2.106 | 1 | 0.144 | 0.78 | 1.33 |
| Li15–N2 | 2.106 | 1 | 0.144 | 0.78 | 1.33 |
| Li5–N6 | 2.108 | 1 | 0.170 | 0.76 | 1.35 |
| Li12–N5 | 2.254 | 1 | 0.117 | 0.81 | 1.44 |
| Li12–N3 | 2.255 | 1 | 0.116 | 0.81 | 1.44 |
| Li10–Li13 | 2.247 | 1 | 0.077 | 1.19 | 1.06 |
| Li1–Li4 | 2.250 | 1 | 0.074 | 1.22 | 1.03 |
| Li13–Li15 | 2.250 | 1 | 0.079 | 1.08 | 1.17 |
| Li20–Li23 | 2.251 | 1 | 0.072 | 1.19 | 1.06 |
| Li10–Li4 | 2.254 | 1 | 0.077 | 1.04 | 1.22 |
| Li11–Li14 | 2.254 | 1 | 0.073 | 1.22 | 1.04 |
| Li3–Li5 | 2.257 | 1 | 0.078 | 1.06 | 1.20 |
| Li2–Li6 | 2.258 | 1 | 0.088 | 1.02 | 1.24 |
| Li22–Li26 | 2.258 | 1 | 0.088 | 1.04 | 1.22 |
| Li3–Li30 | 2.260 | 1 | 0.077 | 1.08 | 1.18 |
| Li6–Li9 | 2.261 | 1 | 0.078 | 1.04 | 1.22 |
| Li26–Li29 | 2.261 | 1 | 0.078 | 1.04 | 1.22 |
| Li14–Li20 | 2.267 | 1 | 0.077 | 1.25 | 1.02 |
| Li17–Li18 | 2.271 | 1 | 0.076 | 1.02 | 1.25 |
| Li17–Li29 | 2.271 | 1 | 0.075 | 1.23 | 1.04 |
| Li27–Li9 | 2.273 | 1 | 0.075 | 1.23 | 1.05 |
| Li27–Li28 | 2.284 | 1 | 0.076 | 1.05 | 1.23 |
| Li24–Li30 | 2.287 | 1 | 0.075 | 1.23 | 1.05 |
| Li22–Li5 | 2.297 | 1 | 0.086 | 1.29 | 1.01 |
| Li15–Li2 | 2.299 | 1 | 0.085 | 1.01 | 1.29 |
| Li23–Li25 | 2.302 | 1 | 0.078 | 1.29 | 1.01 |
| Li13–Li6 | 2.306 | 1 | 0.083 | 1.01 | 1.29 |
| Li7–Li8 | 2.307 | 1 | 0.074 | 1.02 | 1.29 |
| Li14–Li7 | 2.309 | 1 | 0.079 | 1.27 | 1.04 |
| Li21–Li8 | 2.309 | 1 | 0.072 | 1.20 | 1.11 |
| Li21–Li28 | 2.309 | 1 | 0.072 | 1.20 | 1.11 |
| Li26–Li3 | 2.309 | 1 | 0.082 | 1.29 | 1.02 |
| Li1–Li28 | 2.311 | 1 | 0.079 | 1.29 | 1.02 |
| Li10–Li9 | 2.313 | 1 | 0.078 | 1.27 | 1.04 |
| Li11–Li8 | 2.313 | 1 | 0.085 | 1.02 | 1.30 |
| Li13–Li26 | 2.313 | 1 | 0.074 | 1.13 | 1.18 |
| Li17–Li24 | 2.313 | 1 | 0.077 | 1.27 | 1.04 |
| Li19–Li20 | 2.313 | 1 | 0.076 | 1.27 | 1.04 |
| Li27–Li4 | 2.313 | 1 | 0.081 | 1.04 | 1.27 |
| Li29–Li30 | 2.313 | 1 | 0.078 | 1.27 | 1.04 |
| Li10–Li9 | 2.314 | 1 | 0.080 | 1.04 | 1.27 |
| Li27–Li4 | 2.314 | 1 | 0.076 | 1.04 | 1.27 |
| Li29–Li30 | 2.314 | 1 | 0.079 | 1.30 | 1.02 |
| Li11–Li8 | 2.315 | 1 | 0.080 | 1.30 | 1.02 |
| Li17–Li24 | 2.315 | 1 | 0.078 | 1.04 | 1.27 |
| Li18–Li21 | 2.315 | 1 | 0.076 | 1.04 | 1.27 |
| Li3–Li6 | 2.316 | 1 | 0.074 | 1.11 | 1.20 |
| Li1–Li28 | 2.317 | 1 | 0.085 | 1.02 | 1.30 |
| Li14–Li7 | 2.318 | 1 | 0.077 | 1.04 | 1.27 |
| Li18–Li21 | 2.318 | 1 | 0.076 | 1.04 | 1.27 |
| Li11–Li28 | 2.319 | 1 | 0.082 | 1.04 | 1.28 |
| Li19–Li20 | 2.319 | 1 | 0.077 | 1.28 | 1.04 |
| Li26–Li3 | 2.319 | 1 | 0.077 | 1.30 | 1.02 |
| Li4–Li7 | 2.321 | 1 | 0.079 | 1.23 | 1.09 |
| Li13–Li6 | 2.321 | 1 | 0.076 | 1.02 | 1.30 |
| Li20–Li29 | 2.321 | 1 | 0.078 | 1.11 | 1.21 |
| Li24–Li7 | 2.321 | 1 | 0.077 | 1.18 | 1.14 |
| Li1–Li8 | 2.322 | 1 | 0.082 | 1.02 | 1.30 |
| Li10–Li19 | 2.322 | 1 | 0.079 | 1.21 | 1.11 |
| Li10–Li29 | 2.324 | 1 | 0.079 | 1.09 | 1.23 |
| Li14–Li17 | 2.324 | 1 | 0.078 | 1.19 | 1.14 |
| Li17–Li4 | 2.324 | 1 | 0.078 | 1.21 | 1.12 |
| Li19–Li30 | 2.324 | 1 | 0.079 | 1.14 | 1.19 |
| Li20–Li9 | 2.325 | 1 | 0.077 | 1.07 | 1.26 |
| Li24–Li27 | 2.325 | 1 | 0.078 | 1.16 | 1.16 |
| Li14–Li27 | 2.326 | 1 | 0.079 | 1.19 | 1.14 |
| Li30–Li9 | 2.329 | 1 | 0.078 | 1.12 | 1.21 |
| Li23–Li26 | 2.331 | 1 | 0.086 | 1.03 | 1.31 |
| Li16–Li23 | 2.333 | 1 | 0.076 | 1.03 | 1.31 |
| Li23–Li6 | 2.338 | 1 | 0.086 | 1.01 | 1.33 |
| Li16–Li23 | 2.339 | 1 | 0.075 | 1.03 | 1.31 |
| Li22–Li25 | 2.339 | 1 | 0.073 | 1.29 | 1.05 |
| Li2–Li25 | 2.340 | 1 | 0.073 | 1.29 | 1.05 |
| Li15–Li2 | 2.341 | 1 | 0.075 | 1.03 | 1.31 |
| Li19–Li7 | 2.341 | 1 | 0.069 | 1.03 | 1.31 |
| Li21–Li24 | 2.342 | 1 | 0.076 | 1.29 | 1.05 |
| Li1–Li18 | 2.343 | 1 | 0.082 | 1.31 | 1.03 |
| Li22–Li5 | 2.343 | 1 | 0.074 | 1.31 | 1.03 |
| Li13–Li16 | 2.344 | 1 | 0.076 | 1.29 | 1.05 |
| Li11–Li18 | 2.346 | 1 | 0.082 | 1.31 | 1.03 |
| Li16–Li3 | 2.354 | 1 | 0.076 | 1.06 | 1.29 |
| Li15–Li22 | 2.461 | 1 | 0.068 | 1.01 | 1.45 |
| Li2–Li5 | 2.464 | 1 | 0.068 | 1.45 | 1.01 |
| Li16–Li19 | 2.469 | 1 | 0.062 | 0.99 | 1.48 |
| Li12–Li25 | 2.548 | 1 | 0.079 | 1.58 | 0.97 |
| Li12–Li21 | 2.665 | 1 | 0.068 | 0.99 | 1.68 |

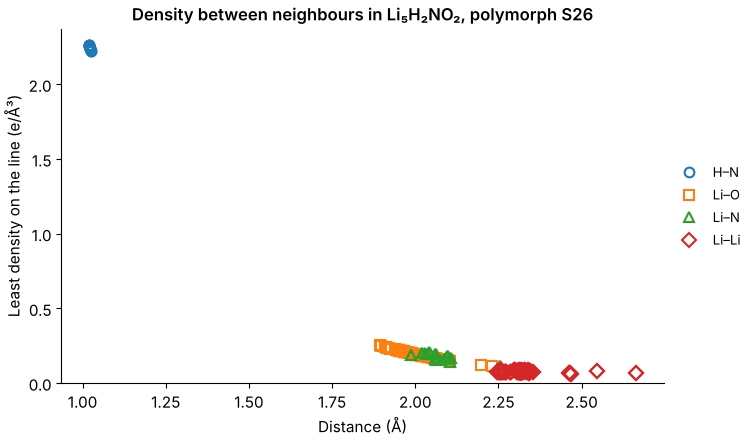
The least electron density on the straight line between each pair of neighbours, against their distance.

This is the density in e/Å³ along the densest contact of each pair of elements, against the share of the way from the first atom to the second.

| Share | H–N, 1.02 Å | Li–O, 1.89 Å | Li–N, 2.04 Å | Li–Li, 2.26 Å |
| --- | --- | --- | --- | --- |
| 0.15 | 2.4 | 4.44 | 3.58 | 2.58 |
| 0.20 | 2.3 | 1.76 | 1.34 | 0.888 |
| 0.25 | 2.26 | 0.755 | 0.555 | 0.339 |
| 0.30 | 2.28 | 0.381 | 0.282 | 0.159 |
| 0.35 | 2.35 | 0.262 | 0.209 | 0.105 |
| 0.40 | 2.44 | 0.263 | 0.224 | 0.0907 |
| 0.45 | 2.58 | 0.331 | 0.288 | 0.0883 |
| 0.50 | 2.76 | 0.456 | 0.394 | 0.0883 |
| 0.55 | 2.98 | 0.658 | 0.553 | 0.0885 |
| 0.60 | 3.22 | 0.979 | 0.796 | 0.0917 |
| 0.65 | 3.52 | 1.48 | 1.17 | 0.106 |
| 0.70 | 4.03 | 2.25 | 1.69 | 0.16 |
| 0.75 | 5.48 | 3.39 | 2.42 | 0.34 |
| 0.80 | 10.6 | 4.94 | 3.32 | 0.888 |
| 0.85 | 29.5 | 6.91 | 4.53 | 2.58 |

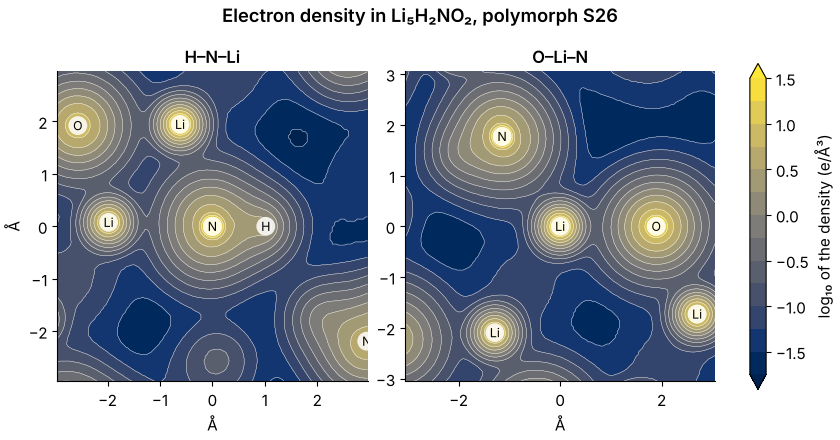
The density of all electrons in planes through H–N–Li and O–Li–N, with contours a quarter of a decade apart. Atoms within 0.35 Å of a plane are labelled.

The electron localisation function, ELF, is near 1 where electrons pair, 0.5 in a uniform gas, and near 0 between closed shells. It was found from the smooth valence orbitals on a grid of 28×48×90 points, so it is only qualitative near a nucleus, and means nothing inside the cores. These are its values along the same lines.

| Share | H–N | Li–O | Li–N | Li–Li |
| --- | --- | --- | --- | --- |
| 0.25 | 0.98 | 0.47 | 0.34 | 0.25 |
| 0.30 | 0.97 | 0.07 | 0.03 | 0.04 |
| 0.35 | 0.95 | 0.02 | 0.03 | 0.01 |
| 0.40 | 0.93 | 0.09 | 0.16 | 0.03 |
| 0.45 | 0.90 | 0.32 | 0.53 | 0.04 |
| 0.50 | 0.85 | 0.61 | 0.81 | 0.05 |
| 0.55 | 0.79 | 0.76 | 0.89 | 0.04 |
| 0.60 | 0.70 | 0.82 | 0.91 | 0.03 |
| 0.65 | 0.58 | 0.84 | 0.92 | 0.03 |
| 0.70 | 0.44 | 0.84 | 0.91 | 0.00 |
| 0.75 | 0.30 | 0.81 | 0.88 | 0.25 |

| Pair | Mean ELF where the density is least |
| --- | --- |
| H–N | 0.97 |
| Li–O | 0.03 |
| Li–N | 0.03 |
| Li–Li | 0.04 |

Its maxima above 0.6 that lie over 0.45 Å from every nucleus mark bonding pairs, lone pairs, or the closed outer shell of an anion or a cation. One this close to a heavy atom can lie inside its core. In a void with almost no density the function is unreliable. Those over 0.5 Å beyond the nearest atom's covalent radius aren't listed. This is the highest beside each site.

| Nearest site | ELF | Fractional position | Distance (Å) | Next nearest | Its distance (Å) |
| --- | --- | --- | --- | --- | --- |
| N2 | 0.92 | 0.286 0.625 0.367 | 0.73 | Li22 | 1.38 |
| N4 | 0.92 | 0.071 0.125 0.422 | 0.70 | H1 | 1.38 |
| N6 | 0.92 | 0.464 0.938 0.411 | 0.70 | H5 | 1.41 |
| N1 | 0.92 | 0.571 0.521 0.633 | 0.73 | Li28 | 1.32 |
| N5 | 0.92 | 0.071 0.875 0.611 | 0.71 | Li21 | 1.40 |
| N3 | 0.91 | 0.321 0.042 0.611 | 0.79 | Li21 | 1.34 |
| O12 | 0.85 | 0.143 0.000 0.222 | 0.61 | Li16 | 1.50 |
| O4 | 0.84 | 0.964 0.542 0.233 | 0.62 | Li6 | 1.48 |
| O8 | 0.84 | 0.536 0.188 0.222 | 0.60 | Li16 | 1.47 |
| O9 | 0.84 | 0.643 0.917 0.100 | 0.61 | Li26 | 1.37 |
| O11 | 0.84 | 0.393 0.792 0.789 | 0.61 | Li24 | 1.41 |
| O5 | 0.84 | 0.964 0.292 0.056 | 0.60 | Li19 | 1.38 |
| O7 | 0.84 | 0.857 0.000 0.789 | 0.63 | Li24 | 1.49 |
| O3 | 0.84 | 0.179 0.458 0.789 | 0.61 | Li27 | 1.40 |
| O6 | 0.84 | 0.214 0.979 0.956 | 0.63 | Li30 | 1.43 |
| O10 | 0.84 | 0.929 0.750 0.944 | 0.62 | Li30 | 1.45 |
| O2 | 0.84 | 0.607 0.292 0.900 | 0.61 | Li14 | 1.42 |
| O1 | 0.84 | 0.286 0.646 0.111 | 0.63 | Li3 | 1.45 |

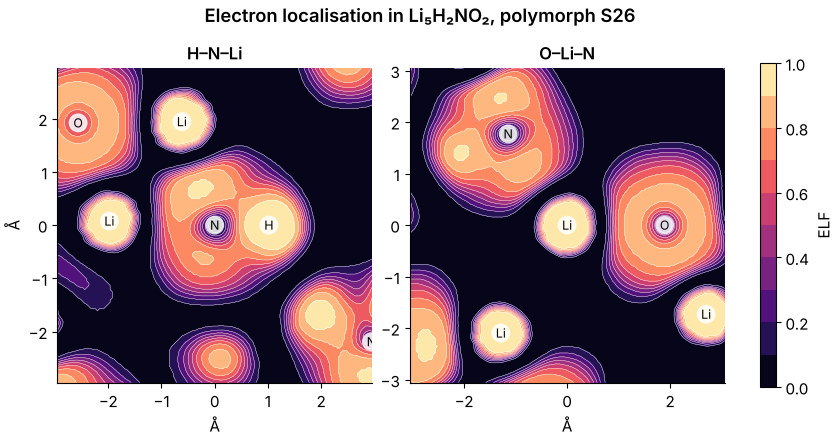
The electron localisation function of the valence electrons in planes through H–N–Li and O–Li–N. Atoms within 0.35 Å of a plane are labelled, and values inside their cores mean nothing. Any specks or ragged edges where the density is low are numerical noise.

VASP averages an electron's electrostatic energy in the smooth density over a small sphere round each nucleus. Between atoms of one element, a lower energy tends to bind the core electrons more tightly. It isn't a core level, which also feels exchange and correlation, and the true shape of the atom's own shells inside its sphere. So calculated core levels can split by more or less. These are VASP's values in eV, with the atoms in order of atomic number.

```
 average (electrostatic) potential at core
       1 -36.5459       2 -37.3390       3 -36.6062       4 -37.3117       5 -36.5441
       6 -37.3111       7 -36.5420       8 -37.3307       9 -36.6066      10 -37.2341
      11 -36.5453      12 -37.2512      13 -42.5868      14 -41.2663      15 -41.4989
      16 -42.2038      17 -41.7579      18 -41.1775      19 -42.1321      20 -42.5283
      21 -41.7292      22 -41.7501      23 -42.5815      24 -42.3439      25 -41.5061
      26 -42.1849      27 -41.7593      28 -41.4800      29 -42.1757      30 -42.9380
      31 -41.6383      32 -41.8413      33 -42.5355      34 -41.2574      35 -41.2171
      36 -42.0951      37 -41.4680      38 -41.1790      39 -42.1427      40 -42.5661
      41 -41.7118      42 -41.7179      43-123.9796      44-123.1954      45-124.0866
      46-123.2330      47-124.1014      48-123.2334      49-120.1861      50-120.5626
      51-120.9594      52-120.0079      53-120.1253      54-120.5448      55-120.9755
      56-119.7163      57-120.1126      58-120.5618      59-120.9888      60-119.7150
```

| Site | Energy at the core (eV) | Below the element's mean (eV) | Madelung potential of the Bader charges (V) | Of the nominal charges (V) |
| --- | --- | --- | --- | --- |
| Li1 | -42.587 | +0.69 | -9.76 | -12.43 |
| Li2 | -41.266 | -0.63 | -11.63 | -14.95 |
| Li3 | -41.499 | -0.40 | -11.26 | -14.83 |
| Li4 | -42.204 | +0.30 | -10.15 | -13.64 |
| Li5 | -41.758 | -0.14 | -11.26 | -13.57 |
| Li6 | -41.178 | -0.72 | -11.67 | -15.35 |
| Li7 | -42.132 | +0.23 | -10.34 | -13.84 |
| Li8 | -42.528 | +0.63 | -9.82 | -12.63 |
| Li9 | -41.729 | -0.17 | -10.90 | -14.49 |
| Li10 | -41.750 | -0.15 | -10.86 | -14.44 |
| Li11 | -42.581 | +0.68 | -9.84 | -12.46 |
| Li12 | -42.344 | +0.44 | -10.02 | -9.14 |
| Li13 | -41.506 | -0.39 | -11.23 | -14.79 |
| Li14 | -42.185 | +0.29 | -10.20 | -13.69 |
| Li15 | -41.759 | -0.14 | -11.25 | -13.55 |
| Li16 | -41.480 | -0.42 | -11.55 | -15.03 |
| Li17 | -42.176 | +0.28 | -10.24 | -13.82 |
| Li18 | -42.938 | +1.04 | -9.91 | -13.09 |
| Li19 | -41.638 | -0.26 | -11.11 | -14.74 |
| Li20 | -41.841 | -0.06 | -10.79 | -14.37 |
| Li21 | -42.535 | +0.64 | -9.74 | -13.74 |
| Li22 | -41.257 | -0.64 | -11.65 | -14.99 |
| Li23 | -41.217 | -0.68 | -11.73 | -15.49 |
| Li24 | -42.095 | +0.20 | -10.39 | -14.02 |
| Li25 | -41.468 | -0.43 | -11.78 | -15.86 |
| Li26 | -41.179 | -0.72 | -11.68 | -15.36 |
| Li27 | -42.143 | +0.24 | -10.27 | -13.78 |
| Li28 | -42.566 | +0.67 | -9.72 | -12.54 |
| Li29 | -41.712 | -0.19 | -10.92 | -14.53 |
| Li30 | -41.718 | -0.18 | -10.95 | -14.55 |
| H1 | -36.546 | -0.38 | -10.58 | -18.17 |
| H2 | -37.339 | +0.41 | -10.66 | -18.33 |
| H3 | -36.606 | -0.32 | -11.21 | -17.77 |
| H4 | -37.312 | +0.38 | -10.60 | -16.58 |
| H5 | -36.544 | -0.39 | -11.03 | -20.26 |
| H6 | -37.311 | +0.38 | -10.42 | -16.56 |
| H7 | -36.542 | -0.39 | -11.06 | -20.26 |
| H8 | -37.331 | +0.40 | -10.96 | -18.31 |
| H9 | -36.607 | -0.32 | -11.11 | -17.76 |
| H10 | -37.234 | +0.30 | -11.05 | -18.32 |
| H11 | -36.545 | -0.39 | -10.89 | -18.20 |
| H12 | -37.251 | +0.32 | -10.79 | -18.25 |
| N1 | -123.980 | +0.34 | +21.03 | +46.04 |
| N2 | -123.195 | -0.44 | +19.08 | +44.05 |
| N3 | -124.087 | +0.45 | +22.03 | +44.54 |
| N4 | -123.233 | -0.41 | +18.74 | +43.26 |
| N5 | -124.101 | +0.46 | +21.80 | +44.58 |
| N6 | -123.233 | -0.40 | +19.02 | +43.27 |
| O1 | -120.186 | -0.19 | +20.42 | +21.72 |
| O2 | -120.563 | +0.19 | +20.92 | +22.24 |
| O3 | -120.959 | +0.59 | +21.53 | +23.34 |
| O4 | -120.008 | -0.36 | +19.82 | +21.50 |
| O5 | -120.125 | -0.25 | +20.20 | +21.43 |
| O6 | -120.545 | +0.17 | +20.88 | +22.15 |
| O7 | -120.975 | +0.60 | +21.39 | +22.87 |
| O8 | -119.716 | -0.66 | +19.67 | +21.14 |
| O9 | -120.113 | -0.26 | +20.18 | +21.40 |
| O10 | -120.562 | +0.19 | +20.94 | +22.25 |
| O11 | -120.989 | +0.62 | +21.44 | +22.91 |
| O12 | -119.715 | -0.66 | +19.67 | +21.14 |

The Madelung potentials are Ewald sums over point charges at the other nuclei. A higher one binds electrons more tightly, but it leaves out the atom's own charge and the shapes of its neighbours, so it need not follow small shifts. Their energy, E = ½ Σ qV, is -7.86 eV per atom with the Bader charges and -16.37 with the nominal ones.

## Elastic constants of Li5H2NO2, polymorph S26

The elastic tensor says how hard the crystal is to deform in each way, and so whether it is mechanically stable, how stiff a polycrystal or a film of it would be, and how fast sound travels in it. It is found here by straining the cell a little, relaxing the atoms and reading the stress.

### The set-up

The calculations are in VASP, with the projector augmented-wave method, plane waves up to 600 eV and r²SCAN+rVV10. The cell has 60 atoms, and its k-mesh is 4×3×2, centred on Γ. There is no spin polarisation or spin–orbit coupling. Every distorted cell keeps that mesh and the same Fourier grids, of which the finer is 120×192×384, so that the errors of the grids cancel between cells. VASP calculates one fixed geometry at a time, which is called a point, and a quasi-Newton optimiser outside it moves the atoms between points, with a first guess at the curvatures that it corrects as it goes. The first point of a run starts from rough orbitals in PBE.

These settings move the minimum a little, so the cell was relaxed again, from where an earlier relaxation had ended, and then the atoms alone. The points' volumes were 465.55, 456.30, 465.77, 465.63, 465.63, 465.63, 465.63, 465.63, 465.63 and 465.63 Å³. The second is a deliberate change, which tests the stress against the energy. A soft crystal's stress depends strongly on where its atoms sit, so the limit on forces is 3 meV/Å, or 6 after eight points. VASP's input for the last of these points was:

```
ENCUT = 600
PREC = Normal
LASPH = True
GGA_COMPAT = False
LMAXMIX = 6
LREAL = False
ISIF = 2
ALGO = Normal
EDIFF = 3e-06
NELM = 100
NELMIN = 14
NBANDS = 156
ISMEAR = 0
SIGMA = 0.03
NGXF = 120
NGYF = 192
NGZF = 384
NGX = 30
NGY = 48
NGZ = 96
AMIX = 0.4
AMIX_MAG = 0.6
BMIX_MAG = 0.3
AMIN = 0.1
METAGGA = R2SCAN
LUSE_VDW = True
IVDW_NL = 2
BPARAM = 11.95
CPARAM = 0.0093
```

At the first point the electrons settled in these cycles, whose columns are the step, the energy in eV, its change, the change of the band energy, the number of evaluations, and the residuals of the orbitals and of the density:

```
DAV:   1    -0.370905218174E+03   -0.37091E+03   -0.59409E+00  6096   0.171E+01    0.528E+00
DAV:   2    -0.370932325419E+03   -0.27107E-01   -0.11151E+00  5976   0.501E+00    0.374E+00
DAV:   3    -0.370847370239E+03    0.84955E-01   -0.89952E-02  6696   0.338E+00    0.441E-01
DAV:   4    -0.370843131822E+03    0.42384E-02   -0.66848E-02  6128   0.987E-01    0.354E-01
DAV:   5    -0.370836643654E+03    0.64882E-02   -0.10984E-02  6512   0.505E-01    0.233E-01
DAV:   6    -0.370836108254E+03    0.53540E-03   -0.17364E-03  6488   0.270E-01    0.155E-01
DAV:   7    -0.370834086382E+03    0.20219E-02   -0.18354E-03  6800   0.507E-01    0.698E-02
DAV:   8    -0.370834230141E+03   -0.14376E-03   -0.16832E-03  6280   0.190E-01    0.286E-02
DAV:   9    -0.370834252118E+03   -0.21977E-04   -0.20911E-04  6392   0.534E-02    0.301E-02
DAV:  10    -0.370834234400E+03    0.17718E-04   -0.56470E-05  6376   0.584E-02    0.100E-02
DAV:  11    -0.370834240164E+03   -0.57643E-05   -0.16350E-05  5072   0.196E-02    0.858E-03
DAV:  12    -0.370834235779E+03    0.43848E-05   -0.10653E-06  3328   0.942E-03    0.463E-03
DAV:  13    -0.370834232301E+03    0.34777E-05   -0.18125E-06  3464   0.779E-03    0.929E-04
DAV:  14    -0.370834231234E+03    0.10670E-05   -0.13031E-06  3080   0.716E-03
```

For each point the next listing has VASP's last cycle, its energy in eV and its stress, and then the largest force. The stress is in kbar, in the order xx, yy, zz, xy, yz, zx, and is positive in compression. Below, stresses are multiplied by −0.1, to be in GPa and positive in tension, and are put in the order xx, yy, zz, yz, xz, xy.

```
point 1
DAV:  14    -0.370834231234E+03    0.10670E-05   -0.13031E-06  3080   0.716E-03
   1 F= -.37083423E+03 E0= -.37083423E+03  d E =-.558460E-32
  in kB      -2.74466    -2.28842    -2.97923    -0.01961     0.02279    -0.02672
  largest force 31.1 meV/Å
point 2
DAV:  11    -0.370798425422E+03   -0.16501E-05   -0.11883E-06  4008   0.102E-02
   1 F= -.37079843E+03 E0= -.37079843E+03  d E =-.644761E-42
  in kB       9.56938     9.78354     9.30039     0.09614    -0.01662    -0.07491
  largest force 34.4 meV/Å
point 3
DAV:  12    -0.370834557883E+03    0.74296E-06   -0.10893E-06  3240   0.594E-03
   1 F= -.37083456E+03 E0= -.37083456E+03  d E =-.448838E-20
  in kB      -2.68595    -2.87023    -2.73722    -0.04849    -0.03409     0.00315
  largest force 26.8 meV/Å
point 4
DAV:   7    -0.370835439407E+03   -0.39545E-06   -0.12487E-06  3288   0.781E-03
   1 F= -.37083544E+03 E0= -.37083544E+03  d E =-.946765E-20
  in kB      -2.53222    -2.56563    -2.56943    -0.01123    -0.04796    -0.03076
  largest force 8.7 meV/Å
point 5
DAV:   5    -0.370835438554E+03    0.11667E-07   -0.33513E-08  2696   0.120E-03
   1 F= -.37083544E+03 E0= -.37083544E+03  d E =-.152423E-19
  in kB      -2.56379    -2.59830    -2.60242    -0.01071    -0.04673    -0.03032
  largest force 8.6 meV/Å
point 6
DAV:   7    -0.370835297881E+03   -0.57113E-06   -0.10522E-06  3072   0.822E-03
   1 F= -.37083530E+03 E0= -.37083530E+03  d E =-.206699E-19
  in kB      -2.59423    -2.57167    -2.74952    -0.00191     0.04689     0.07749
  largest force 13.9 meV/Å
point 7
DAV:   7    -0.370835432814E+03   -0.13913E-06   -0.98818E-07  3024   0.737E-03
   1 F= -.37083543E+03 E0= -.37083543E+03  d E =-.405530E-19
  in kB      -2.60622    -2.59642    -2.75393    -0.01965    -0.04027    -0.00910
  largest force 7.5 meV/Å
point 8
DAV:   5    -0.370835454612E+03   -0.64474E-06   -0.11122E-05  4880   0.124E-02
   1 F= -.37083545E+03 E0= -.37083545E+03  d E =-.383715E-19
  in kB      -2.58459    -2.61778    -2.70985    -0.00643    -0.02888     0.02526
  largest force 8.8 meV/Å
point 9
DAV:  14    -0.370835488321E+03   -0.14570E-08   -0.19635E-09  2352   0.318E-04
   1 F= -.37083549E+03 E0= -.37083549E+03  d E =-.452481E-19
  in kB      -2.57833    -2.58849    -2.68453    -0.00965    -0.00004     0.03958
  largest force 2.9 meV/Å
point 10
DAV:  14    -0.370835488329E+03    0.64210E-08   -0.31667E-11  2352   0.282E-05
   1 F= -.37083549E+03 E0= -.37083549E+03  d E =-.697996E-19
  in kB      -2.57813    -2.58831    -2.68433    -0.00965    -0.00003     0.03957
  largest force 2.8 meV/Å
```

The last point's cell, and its atoms' positions in Å and forces in eV/Å, follow. The atoms are in the order 12 H, 30 Li, 6 N and 12 O.

```
  volume of cell :      465.63
      direct lattice vectors                 reciprocal lattice vectors
     4.626534594  0.000229823  0.000009907     0.216148057 -0.070639614 -0.023008463
     2.277803070  6.970134233 -0.001081588    -0.000007077  0.143467995 -0.023058274
     2.295474522  2.320785456 14.439163661    -0.000000149  0.000010795  0.069254377

 POSITION                                       TOTAL-FORCE (eV/Angst)
 -----------------------------------------------------------------------------------
      5.91439      3.12079      6.54558        -0.000022     -0.000297     -0.000109
      7.15093      7.16146      8.05353        -0.000087      0.000013      0.000103
      2.66013      4.94195      6.35224        -0.000032     -0.000079      0.000116
      6.30605      5.14523      8.12023         0.000133      0.000051     -0.000034
      6.60936      7.23733      6.07079         0.000073     -0.000036      0.000077
      5.10263      4.12328      8.12700         0.000072      0.000064     -0.000139
      4.80919      2.05465      6.06111         0.000295      0.000030     -0.000129
      4.24780      2.13108      8.05156         0.000030      0.000033      0.000066
      4.12424      4.35299      6.36242        -0.000081     -0.000089      0.000087
      2.96458      3.04316      8.09131         0.000226      0.000173     -0.000080
      5.49970      6.17200      6.54676        -0.000066      0.000025     -0.000021
      3.80627      6.24857      8.07279        -0.000104      0.000034     -0.000032
      6.81499      5.78514      9.94765         0.000536     -0.000207     -0.000005
      2.21668      3.50213      4.54290         0.000215      0.000366      0.000657
      2.29246      5.80708      2.25505         0.000352      0.000167     -0.000216
      6.85211      5.79397     12.20087         0.000224     -0.000654     -0.000128
      6.91728      5.96926      4.50430        -0.002464      0.000290     -0.001297
      2.19812      3.49153      2.28698         0.001068      0.000683      0.000043
      6.86332      3.47184     12.24275        -0.000826     -0.001002      0.000442
      2.27793      3.46633      9.93772         0.000476     -0.000178     -0.000270
      2.24646      3.47618      0.02763         0.001000     -0.000182     -0.000092
      4.56125      3.47260      0.01562         0.000155      0.000093     -0.000020
      4.59093      3.50064      9.95902         0.000283      0.000149      0.000246
      2.25120      1.16125      7.13443        -0.000477     -0.000761      0.000866
      4.50443      3.48148      2.26112         0.000134     -0.000003     -0.000084
      4.54639      3.47550     12.21423        -0.001035     -0.000434      0.000046
      4.50804      3.32952      4.50535        -0.000301      0.000246      0.000571
      4.58076      1.16092      2.61814         0.000646     -0.000018     -0.000898
      6.84214      8.12021     12.19461         0.000153     -0.000012      0.000202
      6.84182      8.12875      9.92239        -0.000216     -0.000208     -0.000098
      4.57483      1.15098      0.14734         0.000233     -0.000315     -0.000152
      2.26036      1.15253      0.03781         0.000282      0.000026      0.000220
      4.52841      8.12820      9.80160        -0.000139     -0.000088      0.000203
      4.58071      5.79165      4.54256        -0.000270      0.001462      0.000097
      2.26497      1.15529      2.28720         0.001149      0.000231      0.000294
      4.52934      8.12385     12.14509        -0.000424     -0.000332     -0.000441
      2.26504      1.16136      4.58672        -0.000594      0.000828      0.000404
      4.59918      5.79549      2.28235         0.000345      0.000269     -0.000169
      4.53725      5.79996     12.19452         0.000069     -0.000540     -0.000060
      4.50044      5.81917      9.91488        -0.000382     -0.000413      0.000353
      4.54483      5.79979      0.02464         0.000563     -0.000140     -0.000102
      4.52689      8.12047     14.43375         0.000133     -0.000372     -0.000102
      5.70393      4.63890      8.76684        -0.000610     -0.000265     -0.000181
      3.39691      4.64788      5.71355         0.000617      0.001122     -0.000111
      3.44382      2.33128      8.65057        -0.001077     -0.000340     -0.000257
      5.76714      2.35728      5.88315         0.000397      0.001122     -0.000343
      3.33411      6.95647      8.64328        -0.000449     -0.000372     -0.000405
      5.65236      6.93604      5.88623         0.000690      0.000291     -0.000096
      3.39709      4.63976      1.09244         0.000112     -0.000210      0.000577
      5.69758      4.63863     13.28630        -0.000457      0.000033     -0.000026
      3.38937      4.64126     11.02190        -0.001120     -0.000431     -0.000423
      5.71147      4.64516      3.42750         0.000988      0.000270      0.000114
      1.09029      2.33639      1.13361         0.000628     -0.000037      0.000649
      3.40833      2.30915     13.28149        -0.000723     -0.000226      0.000084
      5.72626      2.30432     10.98718        -0.001126     -0.000406     -0.000600
      3.31112      2.38673      3.37990         0.001845      0.000980      0.000452
      5.70554      6.94236      1.12777        -0.000012     -0.000235      0.000031
      8.00250      6.96014     13.26304        -0.001323     -0.000565      0.000016
      5.67829      6.97456     10.97754        -0.001030     -0.000420     -0.000309
      3.49029      6.90162      3.37762         0.001326      0.000817      0.000417
 -----------------------------------------------------------------------------------
    total drift:                                0.042518     -0.029150      0.106835
```

This is the unstrained structure of polymorph S26. Reduced by its symmetry, with the conventional cell in Å and degrees and one atom of each site, it is:

```
P1; a 4.627, b 7.333, c 14.804, α 78.6, β 81.1, γ 71.9
Li 0.836 0.601 0.689
Li 0.127 0.398 0.315
Li 0.033 0.781 0.156
Li 0.791 0.550 0.845
Li 0.970 0.752 0.312
Li 0.176 0.448 0.158
Li 0.957 0.216 0.848
Li 0.019 0.268 0.688
Li 0.239 0.498 0.002
Li 0.740 0.498 0.001
Li 0.516 0.273 0.690
Li 0.240 0.002 0.494
Li 0.676 0.447 0.157
Li 0.456 0.217 0.846
Li 0.636 0.374 0.312
Li 0.848 0.106 0.181
Li 0.625 0.884 0.845
Li 0.676 0.937 0.687
Li 0.904 0.162 0.010
Li 0.406 0.164 0.003
Li 0.179 0.940 0.679
Li 0.476 0.726 0.315
Li 0.355 0.113 0.158
Li 0.126 0.885 0.841
Li 0.302 0.061 0.318
Li 0.532 0.779 0.158
Li 0.290 0.551 0.845
Li 0.334 0.606 0.687
Li 0.572 0.831 0.002
Li 0.073 0.832 0.000
H 0.907 0.297 0.453
H 0.854 0.842 0.558
H 0.080 0.563 0.440
H 0.813 0.551 0.562
H 0.778 0.898 0.421
H 0.625 0.404 0.563
H 0.755 0.155 0.420
H 0.582 0.120 0.558
H 0.438 0.478 0.441
H 0.240 0.250 0.560
H 0.602 0.734 0.453
H 0.196 0.710 0.559
N 0.703 0.463 0.607
N 0.274 0.535 0.396
N 0.381 0.135 0.599
N 0.945 0.202 0.407
N 0.030 0.799 0.599
N 0.596 0.859 0.408
O 0.381 0.640 0.076
O 0.598 0.359 0.920
O 0.151 0.412 0.763
O 0.828 0.587 0.237
O 0.045 0.309 0.079
O 0.268 0.025 0.920
O 0.822 0.077 0.761
O 0.469 0.264 0.234
O 0.717 0.970 0.078
O 0.933 0.693 0.919
O 0.482 0.747 0.760
O 0.189 0.912 0.234
Li has 4 N/O at 1.89–2.26 Å; H has 1 N at 1.02 Å.
```

Tensors and directions refer to the frame that has x along a and y in the plane of a and b. In it the conventional cell's vectors, in Å, are:

```
a = 4.6265 0.0002 0.0000
b = 2.2778 6.9701 -0.0011
c = 2.2955 2.3208 14.4392
```

### The strained cells

Hooke's law in Voigt's notation is σ = C ε, where the indices 1 to 6 stand for xx, yy, zz, yz, xz and xy, and a shear is the engineering strain, twice the tensor's entry. The symmetry of this cell leaves 21 independent constants. Each strain gives six stresses, and 6 strains fix them all. Each is taken with both signs, and half the difference of the two stresses is used, which cancels the stress at rest and the term of second order. In each run the first point has the atoms carried along by the strain, and the later ones relax them at a fixed cell. The last geometry is calculated again, from its own orbitals, since the stress settles later than the energy. The forces' change between such repeats is their noise, and can take them a little over the limit.

Strain 1 is ε₁ = 1%.

```
point 1
DAV:  13    -0.370804250004E+03    0.29096E-05   -0.18187E-06  3448   0.776E-03
   1 F= -.37080425E+03 E0= -.37080425E+03  d E =-.774888E-11
  in kB     -24.16731    -5.60236    -5.68895    -0.08647     0.00317     0.06136
  largest force 357.4 meV/Å
point 2
DAV:   6    -0.370813180925E+03    0.22118E-05   -0.74924E-06  5160   0.184E-02
   1 F= -.37081318E+03 E0= -.37081318E+03  d E =-.176067E-24
  in kB     -17.93501    -5.02277    -4.57045    -0.06023     0.01889     0.07904
  largest force 49.2 meV/Å
point 3
DAV:   7    -0.370812231171E+03    0.73092E-06   -0.35208E-06  3512   0.123E-02
   1 F= -.37081223E+03 E0= -.37081223E+03  d E =-.578403E-14
  in kB     -17.58202    -4.64920    -4.09735     0.04252    -0.00639    -0.17599
  largest force 40.2 meV/Å
point 4
DAV:   7    -0.370813457118E+03   -0.73905E-06   -0.34312E-06  3504   0.122E-02
   1 F= -.37081346E+03 E0= -.37081346E+03  d E =-.343761E-13
  in kB     -17.92088    -4.87888    -4.39711     0.00670     0.02660     0.11639
  largest force 7.7 meV/Å
point 5
DAV:  14    -0.370813445653E+03    0.66157E-08   -0.26492E-09  2688   0.357E-04
   1 F= -.37081345E+03 E0= -.37081345E+03  d E =-.163064E-12
  in kB     -17.97223    -4.80885    -4.33519     0.03266     0.00231     0.05809
  largest force 13.5 meV/Å
point 6
DAV:  14    -0.370813506557E+03    0.33853E-07   -0.24819E-09  2560   0.339E-04
   1 F= -.37081351E+03 E0= -.37081351E+03  d E =-.200010E-12
  in kB     -17.96024    -4.76227    -4.35690     0.02644     0.02582     0.04076
  largest force 5.8 meV/Å
point 7
DAV:  14    -0.370813486623E+03   -0.28786E-07   -0.21476E-09  2536   0.317E-04
   1 F= -.37081349E+03 E0= -.37081349E+03  d E =-.266371E-12
  in kB     -17.94389    -4.81281    -4.34619    -0.00326    -0.01887     0.09374
  largest force 8.4 meV/Å
point 8
DAV:  14    -0.370813522497E+03    0.12655E-07   -0.20750E-09  2352   0.337E-04
   1 F= -.37081352E+03 E0= -.37081352E+03  d E =-.344922E-12
  in kB     -17.96542    -4.80111    -4.34414     0.01268     0.02253     0.07672
  largest force 2.0 meV/Å
point 9
DAV:  14    -0.370813522495E+03   -0.24738E-09   -0.11105E-11  2352   0.215E-05
   1 F= -.37081352E+03 E0= -.37081352E+03  d E =-.422881E-12
  in kB     -17.96544    -4.80114    -4.34416     0.01268     0.02257     0.07669
  largest force 2.0 meV/Å
```

The last point's cell, positions and forces are:

```
  volume of cell :      470.29
      direct lattice vectors                 reciprocal lattice vectors
     4.672799900  0.000229800  0.000009900     0.214007979 -0.070639615 -0.023008462
     2.300581100  6.970134200 -0.001081600    -0.000007007  0.143467995 -0.023058274
     2.318429200  2.320785500 14.439163700    -0.000000147  0.000010795  0.069254377

 POSITION                                       TOTAL-FORCE (eV/Angst)
 -----------------------------------------------------------------------------------
      5.97563      3.11802      6.54363        -0.000111     -0.000058     -0.000047
      7.24013      7.17373      8.04925        -0.000067     -0.000007     -0.000144
      2.69038      4.93239      6.35239        -0.000325      0.000075      0.000061
      6.33965      5.16988      8.12335        -0.000517     -0.000496      0.000097
      6.65981      7.23973      6.06894         0.000185     -0.000031     -0.000046
      5.18380      4.09582      8.12988         0.000650      0.000988      0.000676
      4.87308      2.04854      6.06184        -0.000234     -0.000055     -0.000085
      4.27265      2.11875      8.04870         0.000059     -0.000005     -0.000197
      4.16008      4.36172      6.36217         0.000197     -0.000062      0.000023
      3.00899      3.05450      8.09650        -0.000056      0.000210     -0.000205
      5.55287      6.17190      6.54409        -0.000051      0.000016      0.000007
      3.82983      6.23726      8.07694        -0.000126      0.000038     -0.000083
      6.88809      5.78270      9.94769        -0.000410     -0.000465     -0.000249
      2.23697      3.50220      4.54212        -0.000621      0.001157     -0.000736
      2.31849      5.80841      2.25413         0.000654      0.000153      0.000143
      6.92340      5.79385     12.20005         0.000590     -0.000669     -0.000042
      6.98638      5.97140      4.50504        -0.000622      0.000969      0.000232
      2.21741      3.49081      2.28680         0.001465      0.000018     -0.000048
      6.93493      3.47235     12.24519         0.000045     -0.000423     -0.000124
      2.29606      3.46651      9.93887         0.000088      0.000063     -0.000047
      2.27058      3.47665      0.02735        -0.000058      0.000504      0.000098
      4.60743      3.47433      0.01318         0.000277      0.000060     -0.000153
      4.63175      3.50203      9.96066        -0.000337     -0.000545      0.000116
      2.27567      1.16018      7.13461         0.000106      0.000234     -0.000419
      4.54674      3.48543      2.25992         0.001481      0.000103      0.000340
      4.59497      3.47506     12.21513        -0.000058     -0.000083      0.000373
      4.54617      3.32463      4.50793        -0.000093      0.000303      0.000680
      4.62642      1.16475      2.62347        -0.000547     -0.000961      0.001643
      6.91054      8.12034     12.19427        -0.000455      0.000153      0.000138
      6.90808      8.12873      9.92372         0.000137      0.000074     -0.000062
      4.62114      1.15286      0.15135         0.000148     -0.000208      0.000068
      2.28392      1.15280      0.03828         0.000416     -0.000109      0.000468
      4.57161      8.12802      9.80088        -0.001328     -0.000306      0.000166
      4.62364      5.78997      4.54158         0.001068      0.000091     -0.000180
      2.28725      1.15565      2.28811        -0.000538      0.000126      0.000373
      4.57529      8.12427     12.14448         0.000034     -0.000039      0.000284
      2.28585      1.15977      4.58609        -0.000346     -0.000207     -0.000086
      4.64723      5.79775      2.28278        -0.000135      0.000187     -0.000112
      4.58309      5.80046     12.19363        -0.000235     -0.000331     -0.000291
      4.54831      5.81776      9.91451         0.000209     -0.000250     -0.000180
      4.59256      5.80006      0.02450         0.000218      0.000227     -0.000093
      4.57602      8.12236     14.43349         0.000079      0.000074      0.000011
      5.76053      4.63794      8.77095        -0.000273     -0.000434     -0.001070
      3.42958      4.64712      5.71183         0.000075     -0.000071     -0.000417
      3.47520      2.33112      8.65246        -0.000139     -0.000193      0.000118
      5.82918      2.35501      5.88023         0.000182      0.000202     -0.000169
      3.36946      6.95546      8.64471        -0.000076      0.000045     -0.000077
      5.70364      6.93619      5.88316        -0.000221     -0.000085     -0.000110
      3.43206      4.64094      1.09073         0.000068     -0.000004      0.000025
      5.75567      4.63947     13.28505         0.000022     -0.000000     -0.000079
      3.42350      4.64096     11.02246        -0.000038      0.000036     -0.000094
      5.76776      4.64572      3.42725        -0.000144     -0.000028     -0.000071
      1.10170      2.33838      1.13274        -0.000088      0.000037     -0.000053
      3.44426      2.30938     13.28070        -0.000023      0.000020     -0.000076
      5.78230      2.30409     10.98588         0.000045      0.000111     -0.000085
      3.34263      2.38750      3.37832        -0.000075      0.000065      0.000005
      5.76312      6.94267      1.12711         0.000001      0.000009     -0.000002
      8.08359      6.96101     13.26137        -0.000044      0.000025     -0.000113
      5.73576      6.97409     10.97556        -0.000054     -0.000115     -0.000108
      3.52460      6.90207      3.37646        -0.000054     -0.000130      0.000008
 -----------------------------------------------------------------------------------
    total drift:                                0.023480     -0.026535      0.101196
```

Strain 1 reversed is ε₁ = −1%.

```
point 1
DAV:  14    -0.370803856221E+03    0.95439E-06   -0.13066E-06  3080   0.746E-03
   1 F= -.37080386E+03 E0= -.37080386E+03  d E =-.306056E-42
  in kB      19.49977     0.70037     0.63396     0.13378     0.01433     0.03429
  largest force 377.7 meV/Å
point 2
DAV:   8    -0.370811826133E+03   -0.23333E-05   -0.12187E-06  3280   0.479E-03
   1 F= -.37081183E+03 E0= -.37081183E+03  d E =-.130816E-39
  in kB      12.95327    -0.26347    -0.68726    -0.02590     0.08756     0.00453
  largest force 23.8 meV/Å
point 3
DAV:   7    -0.370810798569E+03   -0.10100E-06   -0.24365E-06  3688   0.918E-03
   1 F= -.37081080E+03 E0= -.37081080E+03  d E =-.586847E-38
  in kB      12.61809    -0.53730    -1.63209    -0.02643    -0.00953     0.07436
  largest force 72.7 meV/Å
point 4
DAV:   6    -0.370812566066E+03   -0.55738E-06   -0.48791E-06  4520   0.121E-02
   1 F= -.37081257E+03 E0= -.37081257E+03  d E =-.353427E-38
  in kB      13.31213    -0.24065    -0.82696    -0.01002     0.06645    -0.00400
  largest force 10.0 meV/Å
point 5
DAV:  14    -0.370812613384E+03   -0.18743E-07   -0.36067E-09  2688   0.400E-04
   1 F= -.37081261E+03 E0= -.37081261E+03  d E =-.127738E-38
  in kB      13.30118    -0.31236    -0.77183     0.05092     0.03335     0.07582
  largest force 11.8 meV/Å
point 6
DAV:  14    -0.370812672929E+03   -0.21475E-07   -0.28626E-09  2624   0.359E-04
   1 F= -.37081267E+03 E0= -.37081267E+03  d E =-.454790E-38
  in kB      13.20078    -0.31533    -0.82749     0.04130     0.04085     0.03764
  largest force 6.3 meV/Å
point 7
DAV:  14    -0.370812680978E+03   -0.39016E-07   -0.29347E-09  2664   0.365E-04
   1 F= -.37081268E+03 E0= -.37081268E+03  d E =-.134409E-37
  in kB      13.15287    -0.31650    -0.81174     0.01602     0.06532     0.08423
  largest force 7.7 meV/Å
point 8
DAV:  14    -0.370812722419E+03    0.27179E-07   -0.23050E-09  2416   0.346E-04
   1 F= -.37081272E+03 E0= -.37081272E+03  d E =-.113619E-37
  in kB      13.21532    -0.31439    -0.79700     0.04306     0.01470     0.07727
  largest force 3.5 meV/Å
point 9
DAV:  14    -0.370812705199E+03    0.15038E-07   -0.19162E-09  2440   0.305E-04
   1 F= -.37081271E+03 E0= -.37081271E+03  d E =-.130840E-37
  in kB      13.21820    -0.32403    -0.81814     0.05428     0.05218     0.07446
  largest force 3.7 meV/Å
point 10
DAV:  14    -0.370812705213E+03   -0.16171E-08   -0.28690E-11  2352   0.219E-05
   1 F= -.37081271E+03 E0= -.37081271E+03  d E =-.193541E-37
  in kB      13.21795    -0.32426    -0.81837     0.05429     0.05222     0.07446
  largest force 3.7 meV/Å
```

The last point's cell, positions and forces are:

```
  volume of cell :      460.98
      direct lattice vectors                 reciprocal lattice vectors
     4.580269300  0.000229800  0.000009900     0.218331368 -0.070639616 -0.023008463
     2.255025100  6.970134200 -0.001081600    -0.000007148  0.143467995 -0.023058274
     2.272519800  2.320785500 14.439163700    -0.000000150  0.000010795  0.069254377

 POSITION                                       TOTAL-FORCE (eV/Angst)
 -----------------------------------------------------------------------------------
      5.86154      3.12513      6.54570         0.000916      0.000316     -0.000325
      7.06590      7.14896      8.05480        -0.002030     -0.000143     -0.000293
      2.63250      4.95256      6.35441         0.000534     -0.000762     -0.000206
      6.26771      5.12302      8.11949         0.001916      0.000673     -0.000328
      6.55535      7.24320      6.06260        -0.001431     -0.001748      0.000856
      5.02903      4.14246      8.12542        -0.001112     -0.000726     -0.001258
      4.74430      2.06763      6.07010        -0.000184      0.000864      0.000956
      4.22452      2.13935      8.05767        -0.000020     -0.000142     -0.000093
      4.09388      4.35305      6.36203         0.000390      0.000045      0.000072
      2.92603      3.03205      8.08482         0.000684     -0.000104      0.000655
      5.45543      6.17295      6.55250        -0.000148      0.000956     -0.001001
      3.78340      6.25593      8.07134         0.000887     -0.000323     -0.000564
      6.74478      5.78468      9.94911        -0.000059     -0.000332     -0.000316
      2.19727      3.50026      4.54394        -0.000109      0.000883     -0.000859
      2.26255      5.80709      2.25505         0.000722      0.000529     -0.001229
      6.78149      5.79478     12.20284        -0.000114     -0.000844      0.000246
      6.84580      5.96432      4.50305         0.001526     -0.000373      0.002534
      2.18089      3.49128      2.28620        -0.000595     -0.000404      0.000137
      6.79360      3.47153     12.23774        -0.000322     -0.001182      0.000613
      2.25815      3.46390      9.93496        -0.000373     -0.000954     -0.000238
      2.22240      3.47664      0.02772         0.000713      0.000292     -0.000316
      4.51229      3.47372      0.01949         0.000059      0.000017      0.000244
      4.54795      3.49846      9.95937        -0.000634     -0.000689      0.000656
      2.22841      1.15983      7.13420        -0.002055      0.001360      0.001226
      4.46502      3.48105      2.26600        -0.000500     -0.000419      0.000043
      4.50053      3.47525     12.21399         0.002407     -0.001263     -0.000926
      4.46638      3.32849      4.50505        -0.002892      0.001174      0.001972
      4.53125      1.16093      2.60167        -0.000059      0.000536      0.000573
      6.77638      8.12073     12.19412         0.001061      0.000569     -0.000578
      6.77581      8.12625      9.92119        -0.000265     -0.000189      0.000051
      4.52595      1.15345      0.13793        -0.000066     -0.000322      0.000006
      2.23310      1.15330      0.03788         0.001444     -0.001810      0.000164
      4.48458      8.12750      9.80064        -0.000496      0.000063      0.000044
      4.53603      5.79145      4.54356         0.000218      0.000403     -0.000957
      2.24113      1.15521      2.28689        -0.000315      0.000545     -0.000257
      4.48704      8.12215     12.14615         0.000419     -0.000839     -0.000406
      2.23073      1.15767      4.58538         0.000835      0.003462      0.000382
      4.54740      5.79484      2.28286        -0.000294      0.000708     -0.000596
      4.48978      5.79915     12.19570        -0.000907     -0.001171     -0.000165
      4.45349      5.82023      9.91607        -0.001079     -0.000827     -0.000080
      4.49761      5.80062      0.02469         0.001341     -0.000090     -0.001237
      4.47792      8.12164     14.43442         0.002347      0.000950      0.000015
      5.64665      4.63870      8.76450        -0.000748     -0.000540      0.001445
      3.36405      4.64645      5.71602        -0.001218      0.000986      0.000706
      3.41274      2.32963      8.64911        -0.000917      0.000324     -0.000602
      5.70504      2.35890      5.88886        -0.001040      0.000006     -0.000709
      3.29957      6.95513      8.64220         0.000943      0.000414      0.000583
      5.59884      6.93479      5.88765         0.001479      0.001353     -0.000595
      3.36158      4.64010      1.09476        -0.000019     -0.000053      0.000090
      5.63945      4.63837     13.28753        -0.000064      0.000006      0.000171
      3.35514      4.64053     11.02219        -0.000234     -0.000179      0.000190
      5.65451      4.64417      3.42796        -0.000244     -0.000001     -0.000398
      1.07732      2.33554      1.13411        -0.000035     -0.000146     -0.000139
      3.37280      2.30961     13.28168         0.000099      0.000022     -0.000003
      5.67043      2.30334     10.98810         0.000007     -0.000062     -0.000241
      3.27800      2.38510      3.38115        -0.000194     -0.000311      0.000054
      5.64676      6.94456      1.12757         0.000119     -0.000051      0.000155
      7.92150      6.96004     13.26532         0.000142     -0.000102      0.000003
      5.62137      6.97396     10.97953        -0.000143     -0.000217     -0.000009
      3.45203      6.90188      3.37746        -0.000294     -0.000137      0.000081
 -----------------------------------------------------------------------------------
    total drift:                                0.036644     -0.029793      0.066087
```

Strain 2 is ε₂ = 1%.

```
point 1
DAV:  13    -0.370809163666E+03    0.29773E-05   -0.17334E-06  3504   0.800E-03
   1 F= -.37080916E+03 E0= -.37080916E+03  d E =-.856116E-27
  in kB      -5.61813   -20.92525    -5.83110     0.01662    -0.00067     0.04572
  largest force 226.8 meV/Å
point 2
DAV:   7    -0.370813068615E+03    0.22975E-05   -0.29755E-06  3928   0.917E-03
   1 F= -.37081307E+03 E0= -.37081307E+03  d E =-.357192E-15
  in kB      -5.38368   -17.50534    -5.31817    -0.25256     0.06348     0.16710
  largest force 86.5 meV/Å
point 3
DAV:   7    -0.370813023936E+03    0.26692E-06   -0.31298E-06  3616   0.104E-02
   1 F= -.37081302E+03 E0= -.37081302E+03  d E =-.305488E-13
  in kB      -4.24137   -17.23783    -4.25134     0.00279    -0.10087    -0.06866
  largest force 79.1 meV/Å
point 4
DAV:   7    -0.370813626370E+03   -0.69464E-06   -0.22322E-06  3424   0.853E-03
   1 F= -.37081363E+03 E0= -.37081363E+03  d E =-.186644E-12
  in kB      -4.42305   -17.75323    -4.61817    -0.01357     0.06110     0.12777
  largest force 38.0 meV/Å
point 5
DAV:  14    -0.370813512784E+03    0.61154E-08   -0.51738E-09  2688   0.491E-04
   1 F= -.37081351E+03 E0= -.37081351E+03  d E =-.547320E-12
  in kB      -5.14620   -17.98260    -5.21458    -0.19565    -0.00849     0.01071
  largest force 59.1 meV/Å
point 6
DAV:  14    -0.370813889862E+03   -0.23139E-07   -0.41938E-09  2688   0.458E-04
   1 F= -.37081389E+03 E0= -.37081389E+03  d E =-.470169E-12
  in kB      -4.79128   -17.72541    -4.83097    -0.10415    -0.02539     0.04834
  largest force 7.5 meV/Å
point 7
DAV:  14    -0.370813818145E+03   -0.11625E-07   -0.38082E-09  2680   0.420E-04
   1 F= -.37081382E+03 E0= -.37081382E+03  d E =-.303945E-12
  in kB      -4.57613   -17.66182    -4.61074    -0.07416     0.03833     0.00996
  largest force 22.3 meV/Å
point 8
DAV:  14    -0.370813926755E+03    0.48440E-08   -0.23994E-09  2480   0.341E-04
   1 F= -.37081393E+03 E0= -.37081393E+03  d E =-.389056E-12
  in kB      -4.72747   -17.72219    -4.78574    -0.10371    -0.02570     0.03832
  largest force 3.7 meV/Å
point 9
DAV:  14    -0.370813906352E+03   -0.12880E-07   -0.21394E-09  2376   0.346E-04
   1 F= -.37081391E+03 E0= -.37081391E+03  d E =-.561684E-12
  in kB      -4.80120   -17.73832    -4.81308    -0.10807     0.01987     0.02609
  largest force 8.4 meV/Å
point 10
DAV:  14    -0.370813930178E+03   -0.17384E-07   -0.24045E-09  2352   0.346E-04
   1 F= -.37081393E+03 E0= -.37081393E+03  d E =-.465444E-12
  in kB      -4.75767   -17.72471    -4.78772    -0.10458    -0.00470     0.03846
  largest force 1.3 meV/Å
point 11
DAV:  14    -0.370813930119E+03   -0.42510E-08   -0.69121E-12  2352   0.216E-05
   1 F= -.37081393E+03 E0= -.37081393E+03  d E =-.470186E-12
  in kB      -4.75753   -17.72454    -4.78758    -0.10459    -0.00472     0.03847
  largest force 1.3 meV/Å
```

The last point's cell, positions and forces are:

```
  volume of cell :      470.29
      direct lattice vectors                 reciprocal lattice vectors
     4.626534600  0.000232100  0.000009900     0.216148056 -0.069940214 -0.023008462
     2.277803100  7.039835500 -0.001081600    -0.000007077  0.142047521 -0.023058275
     2.295474500  2.343993400 14.439163700    -0.000000149  0.000010688  0.069254377

 POSITION                                       TOTAL-FORCE (eV/Angst)
 -----------------------------------------------------------------------------------
      5.90470      3.13572      6.55606        -0.000102     -0.000171     -0.000137
      7.14378      7.22403      8.06144         0.000205     -0.000023      0.000092
      2.64903      4.95716      6.34474         0.000396     -0.000168     -0.000242
      6.32956      5.16224      8.12173        -0.000446     -0.000300      0.000231
      6.60585      7.31510      6.06128         0.000036      0.000021     -0.000024
      5.08048      4.19670      8.12705         0.000330      0.000222      0.000204
      4.81457      2.06744      6.04908         0.000048     -0.000024     -0.000065
      4.25142      2.16013      8.05845        -0.000078     -0.000046      0.000002
      4.13653      4.43031      6.35514        -0.000749      0.000147     -0.000400
      2.95634      3.05496      8.08845         0.000039     -0.000108      0.000032
      5.50883      6.24924      6.55746         0.000011     -0.000023      0.000012
      3.81363      6.33279      8.06776        -0.000204      0.000164      0.000124
      6.81181      5.84812      9.94589        -0.000156     -0.000221      0.000003
      2.21839      3.53364      4.54254         0.000046     -0.000161      0.000172
      2.29296      5.86499      2.25579         0.000032      0.000094      0.000069
      6.85115      5.85171     12.20101        -0.000052      0.000186      0.000022
      6.91997      6.02495      4.50704        -0.000094     -0.000137      0.000059
      2.19798      3.52629      2.28803         0.000383     -0.000071      0.000035
      6.86388      3.50780     12.24514        -0.000094      0.000265      0.000029
      2.27580      3.50102      9.93924         0.000166      0.000105     -0.000094
      2.24716      3.50968      0.02670         0.000019      0.000268     -0.000149
      4.56168      3.50611      0.01670         0.000012      0.000200     -0.000114
      4.59139      3.53282      9.95714         0.000087      0.000016     -0.000025
      2.25074      1.17482      7.13286         0.000099     -0.000039     -0.000241
      4.50405      3.51803      2.26186         0.000369      0.000059     -0.000442
      4.54635      3.50943     12.21376        -0.000258      0.000141     -0.000021
      4.50782      3.36766      4.50873         0.000261     -0.000072     -0.000170
      4.58262      1.17593      2.62599        -0.000064     -0.000510      0.001174
      6.84236      8.19992     12.19539        -0.000141      0.000134      0.000075
      6.83980      8.21387      9.92396        -0.000053     -0.000065     -0.000075
      4.57501      1.16091      0.15201         0.000234     -0.000057      0.000298
      2.26047      1.16280      0.03710         0.000225      0.000991     -0.000115
      4.52714      8.20887      9.80283        -0.000148     -0.000007      0.000003
      4.58080      5.85199      4.54256         0.000282      0.000112      0.000246
      2.26601      1.16777      2.28709        -0.000197      0.000149      0.000068
      4.52892      8.20575     12.14488        -0.000117     -0.000113      0.000075
      2.26564      1.17287      4.58734         0.000225     -0.000238     -0.000088
      4.59974      5.85463      2.28284        -0.000094     -0.000860     -0.000108
      4.53631      5.85691     12.19214        -0.000043      0.000021      0.000113
      4.50010      5.87690      9.91333        -0.000027     -0.000011      0.000083
      4.54552      5.85612      0.02449        -0.000271      0.000285     -0.000098
      4.52816      8.20160     14.43414        -0.000091      0.000034     -0.000013
      5.70357      4.68479      8.76840         0.000115      0.000039     -0.000483
      3.39755      4.69431      5.70559         0.000188      0.000033      0.000508
      3.44187      2.35188      8.65334        -0.000097      0.000076     -0.000109
      5.77108      2.38083      5.88070         0.000007      0.000067      0.000040
      3.33375      7.02937      8.64584         0.000006     -0.000231     -0.000240
      5.64951      7.00571      5.88530        -0.000136     -0.000124      0.000043
      3.39743      4.68569      1.09244        -0.000021      0.000001     -0.000049
      5.69703      4.68497     13.28517         0.000020     -0.000022     -0.000029
      3.38868      4.68778     11.01848        -0.000007     -0.000002     -0.000040
      5.71221      4.69180      3.42891        -0.000005     -0.000070     -0.000043
      1.09089      2.35998      1.13351        -0.000006      0.000002     -0.000014
      3.40878      2.33167     13.28064        -0.000014      0.000025     -0.000010
      5.72523      2.32719     10.98710         0.000001     -0.000010     -0.000012
      3.31222      2.41181      3.37994        -0.000036      0.000016     -0.000080
      5.70517      7.01032      1.12652        -0.000072     -0.000000     -0.000010
      8.00236      7.02853     13.26165        -0.000047      0.000023      0.000001
      5.67739      7.04491     10.97629        -0.000010     -0.000007     -0.000014
      3.49110      6.97097      3.37746         0.000090     -0.000005     -0.000058
 -----------------------------------------------------------------------------------
    total drift:                                0.014655      0.008298      0.108126
```

Strain 2 reversed is ε₂ = −1%.

```
point 1
DAV:  14    -0.370808672631E+03    0.78129E-06   -0.12271E-06  3120   0.712E-03
   1 F= -.37080867E+03 E0= -.37080867E+03  d E =-.105698E-45
  in kB       0.70872    16.05530     0.72342    -0.03213    -0.01404     0.04791
  largest force 234.6 meV/Å
point 2
DAV:   8    -0.370812945846E+03   -0.11078E-05   -0.81706E-07  3272   0.563E-03
   1 F= -.37081295E+03 E0= -.37081295E+03  d E =-.157612E-43
  in kB      -0.48846    12.18840    -0.35618     0.06770    -0.03892    -0.04534
  largest force 51.1 meV/Å
point 3
DAV:   7    -0.370813130398E+03    0.53595E-07   -0.16260E-06  3280   0.841E-03
   1 F= -.37081313E+03 E0= -.37081313E+03  d E =-.388332E-36
  in kB      -0.17121    12.81179    -0.50280     0.03904     0.01671     0.04877
  largest force 16.7 meV/Å
point 4
DAV:   6    -0.370813247183E+03    0.19628E-05   -0.23853E-06  3448   0.104E-02
   1 F= -.37081325E+03 E0= -.37081325E+03  d E =-.144746E-34
  in kB      -0.18606    12.90729    -0.28850     0.00038    -0.11829    -0.09320
  largest force 17.7 meV/Å
point 5
DAV:  14    -0.370813329368E+03   -0.20926E-07   -0.31918E-09  2680   0.393E-04
   1 F= -.37081333E+03 E0= -.37081333E+03  d E =-.133931E-33
  in kB      -0.29597    12.65387    -0.32560     0.03682    -0.08716     0.01412
  largest force 8.5 meV/Å
point 6
DAV:  14    -0.370813338106E+03    0.19472E-07   -0.16629E-09  2512   0.274E-04
   1 F= -.37081334E+03 E0= -.37081334E+03  d E =-.277649E-32
  in kB      -0.28979    12.59258    -0.37197     0.04133    -0.09999    -0.01537
  largest force 8.7 meV/Å
point 7
DAV:  14    -0.370813338252E+03    0.92805E-08   -0.18233E-09  2448   0.305E-04
   1 F= -.37081334E+03 E0= -.37081334E+03  d E =-.715060E-31
  in kB      -0.24814    12.68635    -0.43446     0.02489    -0.12703     0.00969
  largest force 5.2 meV/Å
point 8
DAV:  14    -0.370813351910E+03    0.43474E-08   -0.18275E-09  2376   0.303E-04
   1 F= -.37081335E+03 E0= -.37081335E+03  d E =-.652693E-30
  in kB      -0.27184    12.68466    -0.38254     0.01742    -0.14848     0.01206
  largest force 3.6 meV/Å
point 9
DAV:  14    -0.370813358838E+03   -0.50750E-09   -0.16075E-09  2352   0.276E-04
   1 F= -.37081336E+03 E0= -.37081336E+03  d E =-.782513E-29
  in kB      -0.28232    12.64840    -0.40688     0.02542    -0.14825     0.00796
  largest force 2.5 meV/Å
point 10
DAV:  14    -0.370813358804E+03   -0.11316E-07   -0.23930E-11  2340   0.238E-05
   1 F= -.37081336E+03 E0= -.37081336E+03  d E =-.564720E-28
  in kB      -0.28255    12.64823    -0.40710     0.02542    -0.14829     0.00795
  largest force 2.5 meV/Å
```

The last point's cell, positions and forces are:

```
  volume of cell :      460.98
      direct lattice vectors                 reciprocal lattice vectors
     4.626534600  0.000227500  0.000009900     0.216148056 -0.071353146 -0.023008463
     2.277803100  6.900432900 -0.001081600    -0.000007077  0.144917166 -0.023058274
     2.295474500  2.297577600 14.439163700    -0.000000149  0.000010904  0.069254377

 POSITION                                       TOTAL-FORCE (eV/Angst)
 -----------------------------------------------------------------------------------
      5.92108      3.10571      6.53792        -0.000069      0.000322      0.000254
      7.15588      7.09204      8.04795         0.000019     -0.000104     -0.000049
      2.66904      4.92115      6.35900         0.001629     -0.000796     -0.000616
      6.28027      5.12272      8.11939        -0.000604     -0.000941      0.000188
      6.61318      7.15648      6.08505         0.000086      0.000052     -0.000023
      5.12617      4.04501      8.12825         0.000594      0.000780      0.000768
      4.80653      2.03895      6.07014        -0.000028     -0.000083      0.000048
      4.24250      2.09516      8.04451         0.000197     -0.000341     -0.000183
      4.11127      4.28013      6.37225        -0.001950      0.001054     -0.001130
      2.97530      3.02913      8.09454        -0.000189      0.000563     -0.000200
      5.48799      6.09385      6.53630        -0.000117     -0.000658      0.000355
      3.79902      6.16209      8.07758         0.000308     -0.000378     -0.000126
      6.81668      5.71787      9.94991         0.000037     -0.000171      0.000133
      2.21761      3.47115      4.54306        -0.000078     -0.000374     -0.000382
      2.29290      5.75086      2.25600        -0.000465      0.000633      0.000031
      6.85256      5.73844     12.20168        -0.000325      0.000000      0.000031
      6.91480      5.91717      4.50255        -0.000003      0.000168      0.000821
      2.19840      3.45717      2.28548         0.000054     -0.000030      0.000027
      6.86265      3.43731     12.23523         0.000162     -0.000119      0.000310
      2.28145      3.42508      9.93446        -0.000492     -0.000044      0.000346
      2.24544      3.44539      0.02683         0.000043     -0.000005     -0.000057
      4.56027      3.44198      0.01659        -0.000260      0.000162      0.000143
      4.59109      3.46548      9.96159         0.000219      0.000108      0.000014
      2.25045      1.14880      7.13683        -0.000243      0.000736     -0.000274
      4.50483      3.45148      2.26306        -0.000122     -0.000128     -0.000370
      4.54621      3.44199     12.21510         0.000121     -0.000024     -0.000296
      4.51170      3.29333      4.50443        -0.000332     -0.000428      0.000313
      4.58118      1.15458      2.59797         0.000527      0.001452      0.000475
      6.84223      8.04018     12.19299         0.000084     -0.000010     -0.000233
      6.84450      8.04359      9.92026         0.000052      0.000206     -0.000130
      4.57195      1.14279      0.13565         0.000564     -0.000314      0.000149
      2.25779      1.14380      0.03934        -0.000090     -0.000012     -0.000430
      4.53017      8.04090      9.79977        -0.000011     -0.000479     -0.000150
      4.58051      5.73324      4.54291         0.000169     -0.000120     -0.000672
      2.26527      1.14698      2.28855        -0.000548     -0.000049     -0.000207
      4.53006      8.04169     12.14525         0.000203     -0.000228     -0.000068
      2.26665      1.15320      4.58706        -0.000367      0.000127     -0.000019
      4.59987      5.74087      2.28298         0.000106      0.000479      0.000475
      4.53778      5.74294     12.19558         0.000340     -0.000030     -0.000234
      4.49951      5.75641      9.91645         0.000203      0.000189     -0.000392
      4.54391      5.74628      0.02386        -0.000009      0.000068     -0.000174
      4.52547      8.04389     14.43404        -0.000002     -0.000008      0.000038
      5.70403      4.58820      8.76616         0.000096     -0.000159     -0.001170
      3.39726      4.60317      5.72235         0.000338     -0.000360      0.002182
      3.44539      2.30678      8.64807         0.000214     -0.000236      0.000481
      5.76520      2.33495      5.88640         0.000066     -0.000245     -0.000246
      3.33388      6.87966      8.64153        -0.000463      0.000118      0.000233
      5.65496      6.86686      5.89011         0.000115      0.000364     -0.000290
      3.39661      4.59642      1.09285         0.000006     -0.000092      0.000042
      5.69762      4.59319     13.28669         0.000046     -0.000089     -0.000017
      3.38942      4.59225     11.02498         0.000027     -0.000057      0.000068
      5.71205      4.60094      3.42698         0.000032     -0.000039     -0.000048
      1.08825      2.31425      1.13375         0.000044      0.000033     -0.000086
      3.40699      2.28767     13.28113        -0.000011     -0.000062     -0.000009
      5.72718      2.27910     10.98693         0.000039     -0.000044      0.000053
      3.31243      2.36516      3.37973         0.000015     -0.000033      0.000103
      5.70590      6.87754      1.12794         0.000013     -0.000006      0.000032
      8.00229      6.89270     13.26444        -0.000002     -0.000111      0.000009
      5.67878      6.90206     10.97828         0.000087     -0.000138      0.000018
      3.48991      6.83658      3.37774        -0.000073     -0.000072      0.000142
 -----------------------------------------------------------------------------------
    total drift:                                0.069436     -0.001128      0.032447
```

Strain 3 is ε₃ = 1%.

```
point 1
DAV:  14    -0.370808838872E+03    0.95561E-06   -0.12731E-06  3072   0.667E-03
   1 F= -.37080884E+03 E0= -.37080884E+03  d E =-.915449E-20
  in kB      -5.59588    -5.70158   -21.14678     0.16995     0.01242     0.07060
  largest force 186.0 meV/Å
point 2
DAV:  10    -0.370820188235E+03   -0.21657E-05   -0.74174E-06  4792   0.134E-02
   1 F= -.37082019E+03 E0= -.37082019E+03  d E =-.128579E-18
  in kB      -4.57715    -5.26149   -12.43760     0.53433    -0.09003    -0.10120
  largest force 41.9 meV/Å
point 3
DAV:   7    -0.370820825201E+03    0.37943E-06   -0.28678E-06  3480   0.117E-02
   1 F= -.37082083E+03 E0= -.37082083E+03  d E =-.275918E-14
  in kB      -3.83264    -4.37953   -12.40162     0.43187    -0.04690     0.11747
  largest force 48.4 meV/Å
point 4
DAV:   7    -0.370821128398E+03    0.15112E-06   -0.31397E-06  3592   0.116E-02
   1 F= -.37082113E+03 E0= -.37082113E+03  d E =-.532390E-13
  in kB      -4.12607    -4.58038   -13.38397     0.39859    -0.06063    -0.05715
  largest force 20.6 meV/Å
point 5
DAV:  14    -0.370821335971E+03    0.13624E-07   -0.43936E-09  2688   0.483E-04
   1 F= -.37082134E+03 E0= -.37082134E+03  d E =-.157597E-12
  in kB      -4.40868    -5.00073   -13.55155     0.44362    -0.05900     0.02827
  largest force 25.8 meV/Å
point 6
DAV:  14    -0.370821495682E+03   -0.29177E-07   -0.49802E-09  2664   0.498E-04
   1 F= -.37082150E+03 E0= -.37082150E+03  d E =-.172737E-11
  in kB      -4.27740    -4.81732   -13.18637     0.45198    -0.13291    -0.00669
  largest force 8.6 meV/Å
point 7
DAV:  14    -0.370821473317E+03    0.19209E-08   -0.30484E-09  2600   0.351E-04
   1 F= -.37082147E+03 E0= -.37082147E+03  d E =-.766923E-11
  in kB      -4.23755    -4.72940   -13.22918     0.43979    -0.07309    -0.02478
  largest force 9.1 meV/Å
point 8
DAV:  14    -0.370821495614E+03   -0.23374E-08   -0.24511E-09  2416   0.361E-04
   1 F= -.37082150E+03 E0= -.37082150E+03  d E =-.189224E-51
  in kB      -4.29309    -4.82270   -13.31380     0.43444    -0.09595    -0.00436
  largest force 2.9 meV/Å
point 9
DAV:  14    -0.370821495633E+03   -0.77489E-08   -0.29275E-11  2352   0.241E-05
   1 F= -.37082150E+03 E0= -.37082150E+03  d E =-.122834E-50
  in kB      -4.29302    -4.82264   -13.31372     0.43443    -0.09597    -0.00433
  largest force 2.9 meV/Å
```

The last point's cell, positions and forces are:

```
  volume of cell :      470.29
      direct lattice vectors                 reciprocal lattice vectors
     4.626534600  0.000229800  0.000010000     0.216148056 -0.070639615 -0.022780656
     2.277803100  6.970134200 -0.001092400    -0.000007077  0.143467995 -0.022829975
     2.295474500  2.320785500 14.583555300    -0.000000149  0.000010795  0.068568690

 POSITION                                       TOTAL-FORCE (eV/Angst)
 -----------------------------------------------------------------------------------
      5.93112      3.13699      6.57635         0.000081      0.000317      0.000488
      7.14956      7.15162      8.16151        -0.000099      0.000045     -0.000100
      2.66784      4.96556      6.38451        -0.001374      0.000523      0.000654
      6.30208      5.14949      8.23259        -0.000255     -0.000454      0.000220
      6.60330      7.22877      6.13163        -0.000201     -0.000128      0.000174
      5.10897      4.11620      8.23747        -0.000118     -0.000027      0.000198
      4.81323      2.06832      6.12428        -0.000079     -0.000162      0.000216
      4.25132      2.13129      8.16139         0.000075     -0.000192     -0.000033
      4.11492      4.33537      6.39571         0.000435     -0.000288      0.000433
      2.96230      3.03933      8.20467        -0.000468      0.000268      0.000005
      5.48513      6.15701      6.57593         0.000064     -0.000061      0.000032
      3.81511      6.24826      8.19001        -0.000045     -0.000339      0.000079
      6.81387      5.78185     10.06931        -0.000768      0.000187      0.000807
      2.21610      3.50679      4.56810        -0.000611      0.000143     -0.000523
      2.29348      5.81085      2.26269         0.000622     -0.000054     -0.001791
      6.85235      5.79378     12.33077        -0.000183     -0.000384      0.000851
      6.91230      5.97952      4.52783        -0.000901     -0.000643     -0.000230
      2.19885      3.49497      2.29929         0.000550     -0.000520     -0.000853
      6.86372      3.47153     12.36846         0.000220     -0.000094      0.000092
      2.27956      3.46382     10.05441         0.001214      0.000871      0.000173
      2.24643      3.47559      0.02443         0.000721      0.000218     -0.000082
      4.56073      3.47297      0.01478        -0.000330     -0.000057     -0.000611
      4.59251      3.50012     10.07795        -0.000306      0.000011      0.000761
      2.24992      1.16006      7.19725        -0.001644      0.000544     -0.002376
      4.50435      3.48391      2.27271         0.001189      0.000851      0.000127
      4.54655      3.47353     12.34337         0.000198      0.000686      0.000485
      4.50853      3.32531      4.53159        -0.000559     -0.000302     -0.002038
      4.58005      1.16455      2.62197         0.000903      0.000473      0.000610
      6.84355      8.11906     12.32441        -0.000238     -0.000387      0.002328
      6.84521      8.12473     10.04358        -0.001027      0.000346      0.001033
      4.57093      1.15389      0.13936         0.001289      0.000036     -0.001896
      2.25730      1.15213      0.03695        -0.001026     -0.000154     -0.000428
      4.52924      8.12675      9.90898        -0.000296      0.000640      0.000058
      4.57687      5.78954      4.56725        -0.000780      0.000339     -0.000168
      2.26450      1.15649      2.30010         0.000325     -0.000165     -0.000491
      4.53079      8.12202     12.27141        -0.000003     -0.000106      0.000103
      2.26421      1.16263      4.61940         0.000132     -0.000058     -0.000262
      4.59975      5.79665      2.29792         0.001044     -0.000126     -0.001137
      4.53788      5.79776     12.32457        -0.000125      0.000368      0.000707
      4.49848      5.81712     10.03557         0.000330      0.000581      0.000037
      4.54584      5.79899      0.02274         0.000646     -0.000685      0.000805
      4.52799      8.12143     14.57349        -0.000015     -0.000090     -0.000403
      5.70398      4.63757      8.87911         0.000218      0.000398     -0.000070
      3.39592      4.64946      5.74572         0.000972     -0.000373     -0.000696
      3.44625      2.32757      8.76019         0.000384     -0.000689     -0.000050
      5.77136      2.36171      5.93008        -0.000202     -0.000435     -0.000174
      3.33313      6.95515      8.75356         0.000019      0.000140      0.000163
      5.64677      6.93394      5.93216         0.000227     -0.000413      0.000568
      3.39702      4.64053      1.09629         0.000020     -0.000101      0.000312
      5.69760      4.63783     13.42119        -0.000167      0.000036     -0.000153
      3.38929      4.63932     11.14584         0.000063     -0.000014      0.000144
      5.71104      4.64746      3.44565         0.000146     -0.000050      0.000652
      1.08919      2.33726      1.13716        -0.000120      0.000076      0.000327
      3.40839      2.30846     13.41518        -0.000078     -0.000060      0.000049
      5.72733      2.30285     11.10902        -0.000046     -0.000218     -0.000153
      3.31041      2.38912      3.39796        -0.000000      0.000011      0.000362
      5.70502      6.94364      1.13073         0.000116     -0.000016      0.000175
      8.00282      6.95923     13.39777         0.000002     -0.000212      0.000048
      5.67842      6.97220     11.10036        -0.000109     -0.000062      0.000017
      3.48959      6.90362      3.39506        -0.000031      0.000005      0.000427
 -----------------------------------------------------------------------------------
    total drift:                                0.020679     -0.016504      0.016296
```

Strain 3 reversed is ε₃ = −1%.

```
point 1
DAV:  14    -0.370807871545E+03    0.79769E-06   -0.12227E-06  3104   0.713E-03
   1 F= -.37080787E+03 E0= -.37080787E+03  d E =-.655237E-12
  in kB       0.71890     0.82185    16.28086    -0.19845    -0.00707     0.03709
  largest force 187.6 meV/Å
point 2
DAV:  12    -0.370816014509E+03    0.18010E-05   -0.65649E-07  3240   0.366E-03
   1 F= -.37081601E+03 E0= -.37081601E+03  d E =-.317798E-40
  in kB      -0.81196    -0.54088     7.31614    -0.56146    -0.17892     0.04407
  largest force 77.3 meV/Å
point 3
DAV:   7    -0.370816413486E+03   -0.27950E-05   -0.22928E-06  3696   0.776E-03
   1 F= -.37081641E+03 E0= -.37081641E+03  d E =-.787643E-41
  in kB      -1.19386    -0.26328     7.54637    -0.50168    -0.16823     0.01529
  largest force 49.4 meV/Å
point 4
DAV:   8    -0.370817969772E+03    0.70690E-06   -0.10491E-06  3264   0.601E-03
   1 F= -.37081797E+03 E0= -.37081797E+03  d E =-.103535E-40
  in kB      -0.76205    -0.24982     8.46919    -0.45057    -0.08346     0.01613
  largest force 24.5 meV/Å
point 5
DAV:  14    -0.370817014848E+03    0.81309E-08   -0.62424E-09  2688   0.596E-04
   1 F= -.37081701E+03 E0= -.37081701E+03  d E =-.370335E-38
  in kB      -0.70323    -0.28224     8.47260    -0.47634    -0.53992     0.02528
  largest force 30.8 meV/Å
point 6
DAV:  14    -0.370818151136E+03    0.61007E-07   -0.44820E-09  2688   0.533E-04
   1 F= -.37081815E+03 E0= -.37081815E+03  d E =-.788852E-37
  in kB      -0.81761    -0.30862     8.30318    -0.47595    -0.21518     0.00994
  largest force 10.6 meV/Å
point 7
DAV:  14    -0.370818141164E+03    0.30564E-07   -0.29072E-09  2664   0.371E-04
   1 F= -.37081814E+03 E0= -.37081814E+03  d E =-.211652E-35
  in kB      -0.88391    -0.25784     8.20329    -0.47606    -0.30064    -0.02948
  largest force 12.3 meV/Å
point 8
DAV:  14    -0.370818227696E+03   -0.22683E-08   -0.20814E-09  2448   0.328E-04
   1 F= -.37081823E+03 E0= -.37081823E+03  d E =-.737107E-35
  in kB      -0.86472    -0.26157     8.25618    -0.48082    -0.26934     0.01193
  largest force 4.5 meV/Å
point 9
DAV:  14    -0.370818213725E+03   -0.11720E-07   -0.21893E-09  2384   0.343E-04
   1 F= -.37081821E+03 E0= -.37081821E+03  d E =-.523448E-34
  in kB      -0.82897    -0.27281     8.29915    -0.48741    -0.26192    -0.00428
  largest force 5.7 meV/Å
point 10
DAV:  14    -0.370818213789E+03    0.11236E-07   -0.20726E-11  2340   0.258E-05
   1 F= -.37081821E+03 E0= -.37081821E+03  d E =-.146424E-33
  in kB      -0.82886    -0.27269     8.29927    -0.48743    -0.26191    -0.00432
  largest force 5.6 meV/Å
```

The last point's cell, positions and forces are:

```
  volume of cell :      460.98
      direct lattice vectors                 reciprocal lattice vectors
     4.626534600  0.000229800  0.000009800     0.216148056 -0.070639615 -0.023240871
     2.277803100  6.970134200 -0.001070800    -0.000007077  0.143467995 -0.023291186
     2.295474500  2.320785500 14.294772100    -0.000000149  0.000010795  0.069953916

 POSITION                                       TOTAL-FORCE (eV/Angst)
 -----------------------------------------------------------------------------------
      5.90581      3.10623      6.52026         0.000621      0.001228      0.001316
      7.14812      7.16392      7.94710        -0.000051      0.000419     -0.000534
      2.65512      4.92512      6.32509        -0.001457      0.000413      0.001535
      6.31481      5.13176      8.01323         0.001313      0.000718     -0.000420
      6.61557      7.25636      5.99944         0.000806      0.000483      0.000148
      5.09784      4.12526      8.01740        -0.000423     -0.000439     -0.001659
      4.80746      2.04997      6.00474        -0.000219      0.000171      0.000129
      4.24716      2.11830      7.94964         0.000053      0.000224     -0.000714
      4.13748      4.38378      6.33411         0.000496      0.000164      0.000282
      2.97750      3.04388      7.97369         0.000111     -0.000761      0.000205
      5.52698      6.19450      6.52520         0.000131     -0.001108      0.001524
      3.79624      6.24645      7.95506         0.000229     -0.000452     -0.000347
      6.81306      5.78396      9.82972        -0.000427      0.001376     -0.001340
      2.22071      3.50042      4.52369         0.000665      0.000265     -0.000479
      2.29105      5.81021      2.24138         0.000326      0.000351      0.000110
      6.84909      5.79165     12.06679         0.000199     -0.002395     -0.000746
      6.91471      5.95724      4.47738         0.000419     -0.000610     -0.000114
      2.20264      3.49479      2.27656        -0.000532      0.000487      0.000445
      6.86259      3.47091     12.10715         0.000368     -0.000196      0.000360
      2.27466      3.45926      9.81573         0.000068     -0.001224      0.000646
      2.24656      3.47576      0.02937        -0.000398      0.000646      0.001282
      4.56098      3.47322      0.01539         0.000142      0.000079     -0.000376
      4.58848      3.49655      9.83807        -0.000008     -0.000627     -0.001348
      2.25131      1.16128      7.06932        -0.002548     -0.000305     -0.005025
      4.50882      3.48430      2.25098        -0.000376     -0.000418      0.000262
      4.54590      3.47282     12.08249        -0.000315      0.000545      0.002218
      4.51145      3.34000      4.48354         0.000026      0.000354      0.000158
      4.58151      1.16599      2.60544         0.000151      0.000024      0.000518
      6.83858      8.11692     12.06350        -0.001084     -0.002481      0.002296
      6.83793      8.12527      9.80449         0.000684      0.001056      0.001012
      4.57485      1.15145      0.14633        -0.000774     -0.000037      0.000460
      2.26014      1.15244      0.03694         0.000092     -0.000103     -0.000708
      4.52265      8.12483      9.68681         0.001422     -0.003015     -0.002590
      4.57759      5.79999      4.52623         0.000464      0.000209      0.000200
      2.26516      1.15727      2.27208        -0.002059      0.001489     -0.001717
      4.52637      8.12205     12.01693         0.000162     -0.000064     -0.000357
      2.26558      1.16497      4.55208         0.000137      0.000668     -0.000478
      4.59804      5.79756      2.27619         0.000130      0.002043      0.001016
      4.53398      5.79601     12.06143        -0.000367     -0.000319      0.000193
      4.49742      5.81664      9.79088        -0.000105     -0.002634      0.002666
      4.54551      5.79997      0.02851        -0.000661      0.000768      0.001918
      4.52694      8.11998     14.29073        -0.000096      0.000122     -0.000136
      5.70250      4.63571      8.65738        -0.000471     -0.000103      0.001506
      3.39840      4.64947      5.68679         0.001354      0.000197     -0.001167
      3.44140      2.32945      8.54228         0.000733      0.000692      0.000294
      5.76574      2.35750      5.84042        -0.000111     -0.000623     -0.001327
      3.33140      6.95216      8.53400         0.000266      0.000158      0.000703
      5.65866      6.94150      5.84174        -0.000557      0.000861     -0.001585
      3.39731      4.64065      1.08916         0.000169      0.000193      0.000055
      5.69659      4.63735     13.14890         0.000031      0.000214      0.000055
      3.38683      4.63794     10.89557         0.000069     -0.000112     -0.000155
      5.71289      4.64780      3.41364         0.000080      0.000204      0.000076
      1.09079      2.33728      1.12994         0.000138      0.000173     -0.000076
      3.40684      2.30858     13.14544         0.000134      0.000189     -0.000009
      5.72296      2.30055     10.86355         0.000123      0.000100      0.000103
      3.31406      2.38965      3.36372         0.000223     -0.000117     -0.000190
      5.70544      6.94358      1.12370         0.000246      0.000191     -0.000020
      8.00073      6.95838     13.12694         0.000027      0.000236      0.000048
      5.67492      6.97224     10.85360         0.000108      0.000258     -0.000152
      3.48844      6.90441      3.36136         0.000125      0.000174      0.000029
 -----------------------------------------------------------------------------------
    total drift:                               -0.006833     -0.054333     -0.069075
```

Strain 4 is ε₄ = 1.5%.

```
point 1
DAV:  14    -0.370813141895E+03    0.10520E-05   -0.13382E-06  3104   0.717E-03
   1 F= -.37081314E+03 E0= -.37081314E+03  d E =-.824526E-39
  in kB      -2.46344    -2.37929    -2.43735    -0.01429   -10.38313     0.33903
  largest force 301.7 meV/Å
point 2
DAV:   8    -0.370823101832E+03    0.23702E-05   -0.13124E-05  4872   0.136E-02
   1 F= -.37082310E+03 E0= -.37082310E+03  d E =-.244877E-28
  in kB      -2.88436    -2.63025    -2.92777     0.04527    -5.18647     0.63132
  largest force 45.3 meV/Å
point 3
DAV:   6    -0.370824286244E+03    0.20772E-05   -0.14878E-05  5664   0.204E-02
   1 F= -.37082429E+03 E0= -.37082429E+03  d E =-.150666E-27
  in kB      -2.63301    -2.75983    -2.81267    -0.06380    -4.59280     0.83660
  largest force 65.4 meV/Å
point 4
DAV:   7    -0.370825239959E+03    0.66650E-06   -0.22655E-06  3432   0.889E-03
   1 F= -.37082524E+03 E0= -.37082524E+03  d E =-.313292E-27
  in kB      -2.79354    -2.76965    -3.08790     0.03515    -4.60227     0.50798
  largest force 35.9 meV/Å
point 5
DAV:  14    -0.370825628644E+03   -0.29213E-07   -0.58348E-09  2688   0.518E-04
   1 F= -.37082563E+03 E0= -.37082563E+03  d E =-.552554E-24
  in kB      -2.67535    -2.72374    -3.16027     0.02053    -4.65814     0.57689
  largest force 45.4 meV/Å
point 6
DAV:  14    -0.370826115281E+03    0.43543E-07   -0.23003E-08  2688   0.751E-04
   1 F= -.37082612E+03 E0= -.37082612E+03  d E =-.104149E-21
  in kB      -2.52977    -2.65077    -2.64060     0.00983    -4.67486     0.53402
  largest force 21.2 meV/Å
point 7
DAV:  14    -0.370826251576E+03    0.43581E-07   -0.37414E-09  2688   0.404E-04
   1 F= -.37082625E+03 E0= -.37082625E+03  d E =-.280451E-20
  in kB      -2.61100    -2.75024    -2.72343    -0.00005    -4.38715     0.61367
  largest force 21.9 meV/Å
point 8
DAV:  14    -0.370826287664E+03   -0.22317E-07   -0.26745E-09  2640   0.355E-04
   1 F= -.37082629E+03 E0= -.37082629E+03  d E =-.855365E-19
  in kB      -2.56284    -2.70347    -2.70005    -0.02558    -4.34590     0.60987
  largest force 8.7 meV/Å
point 9
DAV:  14    -0.370826324080E+03   -0.10154E-07   -0.27804E-09  2496   0.403E-04
   1 F= -.37082632E+03 E0= -.37082632E+03  d E =-.257781E-18
  in kB      -2.48669    -2.67758    -2.64270    -0.01008    -4.46266     0.61110
  largest force 10.8 meV/Å
point 10
DAV:  14    -0.370826363911E+03    0.12533E-08   -0.20280E-09  2512   0.300E-04
   1 F= -.37082636E+03 E0= -.37082636E+03  d E =-.175741E-18
  in kB      -2.53222    -2.72282    -2.62864    -0.01267    -4.38124     0.60381
  largest force 5.5 meV/Å
point 11
DAV:  14    -0.370826363939E+03    0.11587E-08   -0.90082E-12  2352   0.229E-05
   1 F= -.37082636E+03 E0= -.37082636E+03  d E =-.178416E-18
  in kB      -2.53227    -2.72287    -2.62870    -0.01268    -4.38122     0.60383
  largest force 5.5 meV/Å
```

The last point's cell, positions and forces are:

```
  volume of cell :      465.61
      direct lattice vectors                 reciprocal lattice vectors
     4.626534600  0.000229900  0.000011600     0.216148056 -0.070471016 -0.022479930
     2.277803100  6.970126100  0.051194400    -0.000007078  0.143649012 -0.024135642
     2.295474500  2.429079200 14.456569600    -0.000000148 -0.000508641  0.069258192

 POSITION                                       TOTAL-FORCE (eV/Angst)
 -----------------------------------------------------------------------------------
      5.86644      3.11587      6.57885        -0.000889     -0.002711     -0.002531
      7.17094      7.30175      8.11161        -0.000082     -0.000059      0.000682
      2.64743      4.90488      6.40073        -0.000123      0.000028     -0.000370
      6.30107      5.28962      8.16760         0.000143      0.000199     -0.000332
      6.61713      7.17995      6.15076        -0.005113     -0.001488     -0.001217
      5.09423      4.27300      8.14974        -0.000876     -0.000130     -0.000846
      4.82211      2.00253      6.05813         0.000447     -0.000076      0.000141
      4.26399      2.26786      8.06420        -0.000549      0.000413     -0.000449
      4.10561      4.30139      6.38505        -0.002361      0.001258     -0.002580
      2.94413      3.12688      8.10608         0.000904      0.000768      0.000962
      5.44203      6.16909      6.58042         0.000472      0.002337     -0.001430
      3.78439      6.33317      8.12985        -0.000883      0.001652      0.001465
      6.82084      5.89360      9.99796        -0.001091     -0.000328     -0.000428
      2.21099      3.50232      4.56792        -0.000338     -0.001994      0.001026
      2.28719      5.80872      2.29728         0.000432     -0.000261      0.000197
      6.86122      5.90677     12.24721        -0.001543      0.002275      0.000777
      6.90885      5.96812      4.55000        -0.000072     -0.000097      0.000862
      2.19748      3.49491      2.31235         0.000440     -0.000021     -0.001399
      6.87151      3.58015     12.26583        -0.000248      0.000961      0.000213
      2.28446      3.57519      9.95788         0.001948      0.000293      0.001482
      2.24833      3.47894      0.05436         0.000531      0.000091     -0.000731
      4.56290      3.47643      0.04205        -0.000333     -0.001022      0.000690
      4.59658      3.60774      9.97927        -0.001390     -0.000049     -0.000529
      2.29183      1.21026      7.14344         0.000149     -0.000079     -0.000708
      4.50465      3.48599      2.28693         0.000418      0.000374     -0.000273
      4.55459      3.59164     12.23700         0.000507     -0.000330      0.000194
      4.50242      3.33156      4.52932         0.002315      0.000144     -0.000084
      4.58059      1.16684      2.62910        -0.000179     -0.000143     -0.000311
      6.84952      8.23632     12.25415        -0.000309     -0.000442      0.000352
      6.84298      8.23146      9.98513         0.002320      0.002170     -0.001170
      4.57630      1.15866      0.15551        -0.000111     -0.000909     -0.000849
      2.26184      1.15257      0.04520        -0.000419      0.000663     -0.001092
      4.53453      8.23232      9.86002         0.001614     -0.000514      0.001037
      4.57330      5.79133      4.58699         0.000192     -0.000105      0.000232
      2.26549      1.16167      2.29486        -0.000170      0.000750      0.000430
      4.53544      8.23242     12.20396         0.001231      0.000499     -0.000105
      2.26479      1.16472      4.59542         0.000527      0.000010      0.000151
      4.59434      5.80135      2.32669         0.000031     -0.000083      0.000659
      4.54628      5.91477     12.24006        -0.000136     -0.000559     -0.000325
      4.51076      5.92776      9.96282        -0.001006     -0.000220     -0.000085
      4.54778      5.80041      0.06608         0.000540      0.000192     -0.000204
      4.53023      8.23753     14.49313        -0.000433     -0.000395     -0.000026
      5.71401      4.75064      8.80149         0.000432      0.000577      0.001038
      3.38855      4.64827      5.75066         0.001115     -0.001918      0.002740
      3.45223      2.43393      8.66325        -0.000474     -0.000557     -0.000669
      5.76355      2.36155      5.89729        -0.000427      0.002562      0.002322
      3.34319      7.05989      8.70183         0.000628     -0.000832     -0.001449
      5.64767      6.93971      5.94241         0.003742     -0.001283      0.002371
      3.39666      4.64233      1.12687        -0.000271     -0.000026     -0.000198
      5.70368      4.74845     13.32146         0.000042      0.000022      0.000181
      3.39601      4.74945     11.05629        -0.000135      0.000033      0.000242
      5.70646      4.64721      3.46203        -0.000146     -0.000234      0.000045
      1.09068      2.33885      1.15264        -0.000255     -0.000285      0.000139
      3.41433      2.41984     13.29628         0.000016     -0.000254      0.000159
      5.73213      2.41125     10.99911        -0.000232     -0.000284     -0.000170
      3.30966      2.38911      3.39801         0.000023      0.000042      0.000298
      5.70488      6.94481      1.17779        -0.000320     -0.000096     -0.000185
      8.00763      7.07109     13.31555        -0.000190     -0.000245      0.000040
      5.68410      7.08212     11.03432        -0.000100     -0.000172     -0.000020
      3.48733      6.90295      3.43027         0.000042     -0.000111     -0.000364
 -----------------------------------------------------------------------------------
    total drift:                               -0.000709      0.040937      0.053399
```

Strain 4 reversed is ε₄ = −1.5%.

```
point 1
DAV:  14    -0.370813134238E+03    0.10037E-05   -0.13515E-06  3096   0.717E-03
   1 F= -.37081313E+03 E0= -.37081313E+03  d E =-.113499E-10
  in kB      -2.46170    -2.40503    -2.48017    -0.00557    10.35691    -0.26059
  largest force 302.0 meV/Å
point 2
DAV:   9    -0.370822710863E+03    0.16501E-06   -0.21291E-06  3488   0.992E-03
   1 F= -.37082271E+03 E0= -.37082271E+03  d E =-.450616E-27
  in kB      -2.65552    -2.48178    -3.08495     0.10535     5.05383    -0.56694
  largest force 43.5 meV/Å
point 3
DAV:   7    -0.370824553323E+03    0.22367E-06   -0.92837E-06  4600   0.162E-02
   1 F= -.37082455E+03 E0= -.37082455E+03  d E =-.749268E-25
  in kB      -2.74728    -2.47272    -2.93130    -0.07473     3.85164    -0.59058
  largest force 92.3 meV/Å
point 4
DAV:   7    -0.370826016533E+03    0.15760E-06   -0.33492E-06  3584   0.108E-02
   1 F= -.37082602E+03 E0= -.37082602E+03  d E =-.925528E-25
  in kB      -2.91632    -2.71296    -3.27601    -0.06299     4.41667    -0.35102
  largest force 62.4 meV/Å
point 5
DAV:  14    -0.370825922045E+03   -0.18255E-07   -0.57148E-09  2688   0.517E-04
   1 F= -.37082592E+03 E0= -.37082592E+03  d E =-.831975E-23
  in kB      -2.60812    -2.64415    -3.28491    -0.03854     4.60776    -0.33213
  largest force 56.9 meV/Å
point 6
DAV:  14    -0.370826613594E+03   -0.44118E-07   -0.70695E-09  2688   0.661E-04
   1 F= -.37082661E+03 E0= -.37082661E+03  d E =-.230472E-22
  in kB      -2.56787    -2.63924    -2.93056    -0.02394     4.42853    -0.36056
  largest force 20.7 meV/Å
point 7
DAV:  14    -0.370826626763E+03   -0.57955E-07   -0.60798E-09  2688   0.459E-04
   1 F= -.37082663E+03 E0= -.37082663E+03  d E =-.143397E-22
  in kB      -2.69949    -2.68907    -3.10181    -0.00877     4.09014    -0.38873
  largest force 36.1 meV/Å
point 8
DAV:  14    -0.370826786283E+03   -0.13340E-07   -0.26819E-09  2584   0.383E-04
   1 F= -.37082679E+03 E0= -.37082679E+03  d E =-.191008E-21
  in kB      -2.55913    -2.60042    -3.00797    -0.00121     4.28921    -0.39195
  largest force 5.5 meV/Å
point 9
DAV:  14    -0.370826783846E+03    0.12526E-07   -0.24716E-09  2520   0.341E-04
   1 F= -.37082678E+03 E0= -.37082678E+03  d E =-.971350E-21
  in kB      -2.59261    -2.64663    -2.97583    -0.00478     4.27362    -0.37890
  largest force 11.2 meV/Å
point 10
DAV:  14    -0.370826804709E+03   -0.52569E-08   -0.15656E-09  2352   0.286E-04
   1 F= -.37082680E+03 E0= -.37082680E+03  d E =-.213897E-20
  in kB      -2.56310    -2.62941    -2.98029     0.01443     4.26753    -0.38897
  largest force 2.7 meV/Å
point 11
DAV:  14    -0.370826804709E+03   -0.95133E-09   -0.26747E-11  2352   0.225E-05
   1 F= -.37082680E+03 E0= -.37082680E+03  d E =-.664886E-20
  in kB      -2.56304    -2.62935    -2.98024     0.01442     4.26752    -0.38898
  largest force 2.7 meV/Å
```

The last point's cell, positions and forces are:

```
  volume of cell :      465.61
      direct lattice vectors                 reciprocal lattice vectors
     4.626534600  0.000229700  0.000008200     0.216148056 -0.070816162 -0.023539584
     2.277803100  6.970142300 -0.053357600    -0.000007076  0.143303119 -0.021983501
     2.295474500  2.212491800 14.421757800    -0.000000149  0.000530233  0.069258354

 POSITION                                       TOTAL-FORCE (eV/Angst)
 -----------------------------------------------------------------------------------
      5.97262      3.12012      6.51080        -0.000649     -0.001527     -0.001522
      7.13557      7.01878      7.99301        -0.000106     -0.000122     -0.000270
      2.67823      4.99036      6.30850         0.001660     -0.000830     -0.001649
      6.31638      4.99117      8.07304         0.000404      0.000075     -0.000573
      6.59472      7.28831      5.99439         0.001095      0.000976     -0.000018
      5.11286      3.97115      8.10299        -0.000202     -0.000191     -0.000122
      4.79847      2.11002      6.07688         0.002518      0.000899     -0.000598
      4.22773      1.98433      8.04167         0.000391     -0.000161      0.000088
      4.13575      4.38584      6.34196         0.000798     -0.000314      0.000667
      2.98765      2.95405      8.07756         0.000349     -0.000756      0.000515
      5.54893      6.17420      6.50989         0.000204      0.000390     -0.000600
      3.82879      6.16136      8.01688        -0.000304     -0.000476     -0.000023
      6.81156      5.67450      9.89740        -0.000342      0.000508      0.000376
      2.21967      3.50026      4.52037        -0.000213     -0.000075     -0.000411
      2.29354      5.80539      2.20976        -0.000027      0.000174      0.000041
      6.84405      5.69167     12.15175         0.000335      0.000254     -0.000196
      6.91948      5.96409      4.45882         0.000330     -0.000059      0.000327
      2.20034      3.49000      2.26172        -0.000009      0.000220     -0.000060
      6.86146      3.36848     12.21804         0.000133     -0.000331     -0.000139
      2.26821      3.35427      9.91666        -0.000487      0.000306     -0.000586
      2.24537      3.47584     -0.00019         0.000589      0.000944     -0.000133
      4.55990      3.46939     -0.01326        -0.000544      0.000462     -0.000154
      4.58393      3.38994      9.93690         0.000295     -0.000344     -0.000159
      2.21191      1.10943      7.12490        -0.000752      0.000688      0.000018
      4.50676      3.47885      2.23616        -0.000564     -0.000616      0.000247
      4.54423      3.37489     12.18882         0.000440      0.000842      0.000330
      4.51042      3.32640      4.48351        -0.000175     -0.000521      0.000328
      4.57659      1.15536      2.61487        -0.000090     -0.000821     -0.000522
      6.84146      8.01718     12.13320         0.000169      0.000135     -0.000123
      6.83696      8.02132      9.86129         0.000045     -0.000576      0.000149
      4.57616      1.14643      0.14074         0.001223     -0.001003      0.000372
      2.26081      1.15288      0.02800         0.001718      0.000864      0.000988
      4.51866      8.02006      9.73936        -0.000340      0.000198     -0.000695
      4.58367      5.78915      4.50085         0.000030      0.000012      0.000148
      2.26360      1.15578      2.27592        -0.000780      0.000059     -0.000015
      4.52664      8.01853     12.08321        -0.000030     -0.000160     -0.000380
      2.25152      1.15710      4.57748        -0.001625     -0.001372      0.000455
      4.60087      5.79024      2.24223        -0.000329     -0.001234     -0.000132
      4.53031      5.69670     12.14429         0.000184     -0.000116      0.000222
      4.49396      5.70594      9.86154        -0.000302      0.000179     -0.000244
      4.54482      5.79874     -0.01705         0.000353      0.001061      0.000225
      4.52732      8.01080     14.37171        -0.000104      0.000799      0.000133
      5.69543      4.52247      8.73030        -0.000268     -0.000305      0.000749
      3.40328      4.64406      5.68289        -0.002175      0.001206      0.000826
      3.43384      2.22304      8.63962        -0.000718      0.000597     -0.000479
      5.76835      2.35070      5.87108        -0.001563      0.000477      0.001886
      3.32551      6.84940      8.58472         0.000239      0.000175      0.000233
      5.65385      6.92979      5.83004        -0.001119     -0.001258      0.000418
      3.39822      4.63869      1.05797         0.000074      0.000072     -0.000100
      5.69398      4.53463     13.24881         0.000124      0.000074      0.000013
      3.38422      4.53475     10.98460        -0.000043     -0.000053     -0.000067
      5.71510      4.64250      3.39459         0.000140     -0.000020      0.000109
      1.09160      2.33677      1.11419         0.000090      0.000193     -0.000190
      3.40613      2.20399     13.26502         0.000046      0.000154      0.000007
      5.72076      2.19745     10.97359         0.000048      0.000140      0.000041
      3.31013      2.38596      3.36380        -0.000179     -0.000005     -0.000078
      5.70645      6.94215      1.07803         0.000020     -0.000027      0.000178
      7.99931      6.85468     13.20887        -0.000076      0.000050      0.000010
      5.67265      6.86728     10.91880         0.000023      0.000139      0.000058
      3.48957      6.89942      3.32693         0.000047     -0.000048      0.000079
 -----------------------------------------------------------------------------------
    total drift:                                0.038645      0.016993      0.057170
```

Strain 5 is ε₅ = 1.5%.

```
point 1
DAV:  14    -0.370812170114E+03    0.10608E-05   -0.14175E-06  3080   0.728E-03
   1 F= -.37081217E+03 E0= -.37081217E+03  d E =-.503312E-32
  in kB      -2.32172    -2.47167    -2.44553    -0.02535     0.30258   -10.87625
  largest force 374.6 meV/Å
point 2
DAV:   9    -0.370822913721E+03   -0.19852E-06   -0.24583E-06  3488   0.107E-02
   1 F= -.37082291E+03 E0= -.37082291E+03  d E =-.206379E-25
  in kB      -2.66604    -2.60096    -2.76077     0.05572     0.65151    -5.15494
  largest force 30.8 meV/Å
point 3
DAV:   7    -0.370823737295E+03    0.17960E-06   -0.19160E-06  3648   0.749E-03
   1 F= -.37082374E+03 E0= -.37082374E+03  d E =-.185021E-22
  in kB      -2.50114    -2.45128    -2.64254    -0.10439     0.71134    -4.82006
  largest force 77.6 meV/Å
point 4
DAV:   5    -0.370824382563E+03    0.44920E-06   -0.27626E-05  6104   0.220E-02
   1 F= -.37082438E+03 E0= -.37082438E+03  d E =-.593577E-22
  in kB      -2.63451    -2.46662    -2.56592     0.00423     0.47257    -5.17941
  largest force 20.9 meV/Å
point 5
DAV:  14    -0.370824381087E+03    0.91888E-07   -0.85260E-09  2680   0.481E-04
   1 F= -.37082438E+03 E0= -.37082438E+03  d E =-.355421E-20
  in kB      -2.77072    -2.54053    -2.34369     0.02171     0.46766    -5.22511
  largest force 24.8 meV/Å
point 6
DAV:  14    -0.370824564738E+03    0.46875E-07   -0.27943E-09  2656   0.368E-04
   1 F= -.37082456E+03 E0= -.37082456E+03  d E =-.214571E-19
  in kB      -2.72195    -2.50422    -2.40966     0.03981     0.46373    -5.15581
  largest force 9.6 meV/Å
point 7
DAV:  14    -0.370824575505E+03    0.35028E-07   -0.32421E-09  2680   0.399E-04
   1 F= -.37082458E+03 E0= -.37082458E+03  d E =-.560442E-19
  in kB      -2.75638    -2.48389    -2.38853     0.08019     0.43642    -4.98364
  largest force 10.4 meV/Å
point 8
DAV:  14    -0.370824618912E+03   -0.46457E-08   -0.16577E-09  2472   0.284E-04
   1 F= -.37082462E+03 E0= -.37082462E+03  d E =-.729822E-19
  in kB      -2.77772    -2.47177    -2.39626     0.08025     0.48715    -5.03927
  largest force 5.1 meV/Å
point 9
DAV:  14    -0.370824626330E+03    0.34979E-08   -0.17231E-09  2368   0.329E-04
   1 F= -.37082463E+03 E0= -.37082463E+03  d E =-.602558E-19
  in kB      -2.74246    -2.49036    -2.36231     0.07845     0.44557    -5.07981
  largest force 4.1 meV/Å
point 10
DAV:  14    -0.370824626312E+03   -0.65484E-10   -0.17415E-11  2352   0.262E-05
   1 F= -.37082463E+03 E0= -.37082463E+03  d E =-.684176E-19
  in kB      -2.74260    -2.49049    -2.36244     0.07845     0.44556    -5.07977
  largest force 4.0 meV/Å
```

The last point's cell, positions and forces are:

```
  volume of cell :      465.61
      direct lattice vectors                 reciprocal lattice vectors
     4.626534700  0.000229800  0.034708900     0.216332787 -0.070639615 -0.024630958
     2.277795000  6.970134200  0.016001900     0.000165870  0.143467995 -0.023059518
     2.403768200  2.320785500 14.456379800    -0.000519586  0.000010795  0.069258274

 POSITION                                       TOTAL-FORCE (eV/Angst)
 -----------------------------------------------------------------------------------
      5.93999      3.13266      6.58232        -0.000213     -0.000529     -0.000128
      7.23855      7.14395      8.11526         0.001413     -0.000031      0.001021
      2.66059      4.95468      6.36743        -0.002605      0.000778     -0.000148
      6.42533      5.13655      8.17116         0.003071      0.001571     -0.001937
      6.62307      7.24744      6.08931        -0.000086     -0.000066     -0.000247
      5.21748      4.12035      8.16388         0.000666      0.000445      0.000185
      4.82289      2.06455      6.12696         0.000001      0.000234     -0.000325
      4.33548      2.11519      8.07818         0.001811     -0.000460     -0.000261
      4.12180      4.35920      6.39934        -0.000139     -0.000261     -0.000562
      3.06921      3.05105      8.11539         0.000711     -0.000171      0.000040
      5.52761      6.18294      6.59558        -0.000329     -0.000817      0.000228
      3.91292      6.25880      8.10082         0.000410     -0.000802     -0.000377
      6.91555      5.78435     10.00453         0.000052      0.001191      0.000761
      2.22069      3.50136      4.55676         0.001265     -0.000243     -0.000145
      2.29176      5.80914      2.26617        -0.000557     -0.000686     -0.000510
      6.96192      5.79404     12.25370        -0.000087      0.000249      0.000097
      6.91702      5.95586      4.54850         0.000693     -0.000554      0.000460
      2.20534      3.48926      2.30249        -0.000399      0.000868     -0.000155
      6.96991      3.47145     12.29825        -0.000771     -0.000211     -0.000456
      2.37273      3.46471      9.95696        -0.000076     -0.000014     -0.000412
      2.24491      3.47545      0.04316        -0.001335     -0.000999      0.000631
      4.55840      3.46947      0.05193         0.000155     -0.000391      0.000089
      4.68715      3.49908      9.98697        -0.000362      0.000091     -0.000799
      2.29802      1.18222      7.15270         0.003454      0.000610      0.001731
      4.50949      3.48415      2.29808        -0.001739     -0.000485     -0.001399
      4.65718      3.47388     12.24200         0.000530     -0.000472      0.000058
      4.51096      3.32114      4.54546         0.001700      0.000424     -0.000250
      4.59313      1.16825      2.65987        -0.001514     -0.000191      0.000720
      6.95025      8.11891     12.24502        -0.000465      0.000026      0.000286
      6.93436      8.13327      9.97400        -0.000769      0.000689     -0.000042
      4.57777      1.14528      0.18471        -0.003431      0.000833     -0.000805
      2.26152      1.15158      0.05243        -0.001383      0.000157     -0.000719
      4.61875      8.12720      9.83471         0.000178      0.000145     -0.000083
      4.58265      5.79187      4.57972         0.000390      0.001931     -0.000063
      2.27645      1.15303      2.30251         0.000783     -0.000142     -0.000458
      4.63620      8.12255     12.17620        -0.000651     -0.000541     -0.000535
      2.26374      1.15896      4.60438         0.001415      0.000804      0.001856
      4.59886      5.79387      2.31781        -0.000263     -0.000478      0.000439
      4.64627      5.79811     12.22620        -0.000025      0.000074      0.000732
      4.60018      5.81985      9.94528        -0.000509      0.000007      0.000042
      4.54300      5.79894      0.05768        -0.000806     -0.001125      0.000934
      4.63284      8.11766     14.46490         0.000556     -0.000359      0.000428
      5.80659      4.64203      8.81057        -0.003268     -0.001339      0.001841
      3.39864      4.64200      5.73985         0.003824     -0.001254      0.000445
      3.53557      2.33166      8.67643        -0.001450      0.000935     -0.000004
      5.78049      2.35855      5.93542         0.000990     -0.000550      0.000542
      3.42671      6.95751      8.67008        -0.001173      0.000943     -0.000805
      5.66576      6.93691      5.92026         0.000689      0.000103     -0.000621
      3.39607      4.63776      1.11793        -0.000071     -0.000243     -0.000028
      5.80358      4.63838     13.32846        -0.000176      0.000139     -0.000201
      3.49129      4.63977     11.04641        -0.000178     -0.000174     -0.000131
      5.71426      4.64261      3.47032         0.000823      0.000127      0.000383
      1.09110      2.33369      1.14485        -0.000100     -0.000430     -0.000010
      3.51418      2.30845     13.30642        -0.000115      0.000118     -0.000320
      5.82435      2.30332     11.02974         0.000109     -0.000047     -0.000411
      3.31450      2.38641      3.40564        -0.000368      0.000159     -0.000156
      5.70378      6.93820      1.16719         0.000002     -0.000056     -0.000194
      8.10835      6.95863     13.32246        -0.000194      0.000110     -0.000256
      5.77775      6.97432     11.01901        -0.000031     -0.000016     -0.000087
      3.49181      6.90101      3.40511        -0.000051      0.000376      0.000097
 -----------------------------------------------------------------------------------
    total drift:                                0.046804     -0.019668      0.005436
```

Strain 5 reversed is ε₅ = −1.5%.

```
point 1
DAV:  14    -0.370811737936E+03    0.10969E-05   -0.13853E-06  3056   0.715E-03
   1 F= -.37081174E+03 E0= -.37081174E+03  d E =-.142141E-32
  in kB      -2.35816    -2.47479    -2.48535    -0.02282    -0.30955    10.96895
  largest force 373.9 meV/Å
point 2
DAV:   9    -0.370821462289E+03   -0.13873E-06   -0.29076E-06  3488   0.114E-02
   1 F= -.37082146E+03 E0= -.37082146E+03  d E =-.312284E-30
  in kB      -2.65817    -2.70928    -2.28329     0.03679    -0.72306     5.17338
  largest force 28.7 meV/Å
point 3
DAV:   7    -0.370822234003E+03    0.18429E-05   -0.39726E-06  3728   0.129E-02
   1 F= -.37082223E+03 E0= -.37082223E+03  d E =-.409662E-28
  in kB      -2.44111    -2.58700    -2.57126    -0.01558    -0.73120     5.00835
  largest force 66.5 meV/Å
point 4
DAV:   6    -0.370822969944E+03    0.21350E-05   -0.50019E-06  4096   0.141E-02
   1 F= -.37082297E+03 E0= -.37082297E+03  d E =-.224636E-27
  in kB      -2.54963    -2.44386    -2.76344     0.02171    -0.48147     5.52219
  largest force 13.7 meV/Å
point 5
DAV:  14    -0.370822877721E+03   -0.75524E-08   -0.32416E-09  2688   0.424E-04
   1 F= -.37082288E+03 E0= -.37082288E+03  d E =-.150561E-25
  in kB      -2.63051    -2.54846    -2.75581    -0.01984    -0.62444     5.58138
  largest force 22.5 meV/Å
point 6
DAV:  14    -0.370823073231E+03   -0.76780E-08   -0.31533E-09  2624   0.386E-04
   1 F= -.37082307E+03 E0= -.37082307E+03  d E =-.353652E-23
  in kB      -2.57843    -2.51057    -2.74592     0.02348    -0.55048     5.53614
  largest force 6.0 meV/Å
point 7
DAV:  14    -0.370823041152E+03    0.10868E-07   -0.34080E-09  2584   0.411E-04
   1 F= -.37082304E+03 E0= -.37082304E+03  d E =-.358899E-21
  in kB      -2.59014    -2.49980    -2.81392     0.02064    -0.57177     5.49966
  largest force 7.9 meV/Å
point 8
DAV:  14    -0.370823088722E+03   -0.75888E-08   -0.18382E-09  2424   0.308E-04
   1 F= -.37082309E+03 E0= -.37082309E+03  d E =-.144973E-19
  in kB      -2.60511    -2.50565    -2.78237     0.02011    -0.55395     5.52669
  largest force 1.6 meV/Å
point 9
DAV:  14    -0.370823088725E+03    0.62209E-09   -0.28753E-11  2352   0.225E-05
   1 F= -.37082309E+03 E0= -.37082309E+03  d E =-.331803E-19
  in kB      -2.60514    -2.50569    -2.78241     0.02011    -0.55392     5.52669
  largest force 1.6 meV/Å
```

The last point's cell, positions and forces are:

```
  volume of cell :      465.61
      direct lattice vectors                 reciprocal lattice vectors
     4.626534500  0.000229800 -0.034689100     0.215987643 -0.070639615 -0.021388556
     2.277811200  6.970134200 -0.018165100    -0.000180024  0.143467995 -0.023059625
     2.187180800  2.320785500 14.421947600     0.000519288  0.000010795  0.069258272

 POSITION                                       TOTAL-FORCE (eV/Angst)
 -----------------------------------------------------------------------------------
      5.89381      3.11313      6.50914         0.000028      0.000020      0.000192
      7.06563      7.17652      7.99162         0.000655     -0.000352     -0.000025
      2.65421      4.93408      6.34048        -0.000074      0.000108      0.000310
      6.19771      5.14628      8.07392         0.000249      0.000108      0.000021
      6.58959      7.23768      6.03189         0.000240     -0.000163      0.000229
      4.99539      4.12253      8.08724         0.000388      0.000284      0.000071
      4.79025      2.05391      6.01075        -0.000347     -0.000012      0.000212
      4.16446      2.14323      8.03161         0.000004      0.000067     -0.000077
      4.12438      4.36055      6.32660        -0.000922      0.000310     -0.000204
      2.86531      3.03220      8.06868         0.000562     -0.000187      0.000163
      5.48290      6.16610      6.50266         0.000080     -0.000291      0.000166
      3.70247      6.23868      8.04153         0.000066      0.000179      0.000214
      6.72351      5.78183      9.89448        -0.000156      0.000086      0.000003
      2.20365      3.50248      4.52914         0.000148      0.000341      0.000176
      2.28413      5.80766      2.23870        -0.000279     -0.000173     -0.000070
      6.75459      5.79417     12.14795         0.000228      0.000059     -0.000017
      6.90062      5.97271      4.45559         0.000107      0.000193     -0.000004
      2.19488      3.49624      2.26882        -0.000241      0.000097      0.000430
      6.76761      3.47149     12.18793         0.001130     -0.000804      0.000182
      2.17998      3.46255      9.91771         0.000026     -0.000426      0.000064
      2.24928      3.47813      0.00797         0.000127     -0.000103      0.000268
      4.56465      3.47691     -0.01870         0.000686      0.000177     -0.000326
      4.49406      3.49821      9.92782         0.000069      0.000017     -0.000030
      4.48859      8.11217      7.09905        -0.000210      0.000896      0.000276
      4.50148      3.48111      2.22891        -0.000675     -0.000332     -0.000106
      4.45020      3.47508     12.18156        -0.000128     -0.000850      0.000111
      4.49301      3.33897      4.47269         0.000111      0.000228      0.000045
      4.56023      1.15698      2.58304        -0.000782     -0.000542     -0.000604
      6.74748      8.12082     12.14399         0.000198      0.000044      0.000161
      6.74551      8.11854      9.87399         0.000150      0.000240     -0.000244
      4.56933      1.15819      0.11142        -0.000474      0.000315     -0.000071
      2.25659      1.15381      0.02188        -0.000508     -0.000828     -0.000190
      4.43473      8.12467      9.76374        -0.000228      0.000055      0.000055
      4.56358      5.79509      4.50770        -0.000119      0.001117     -0.000097
      2.24742      1.16004      2.27215        -0.000824     -0.000247     -0.000226
      4.43369      8.12265     12.10860         0.000014      0.000194      0.000109
      2.24435      1.16387      4.57094         0.000629     -0.000138      0.000188
      4.58913      5.79921      2.24927         0.000180      0.000337     -0.000263
      4.44106      5.79989     12.15836        -0.000094     -0.000140      0.000005
      4.40773      5.81541      9.87582        -0.000087     -0.000104     -0.000215
      4.54684      5.80086     -0.00829        -0.000104     -0.000291      0.000263
      4.42102      8.12810     14.39900         0.000076     -0.000023      0.000051
      5.60556      4.63158      8.72346        -0.000473     -0.000390     -0.000068
      3.38598      4.65331      5.68981         0.001565     -0.000275     -0.000220
      3.35317      2.32581      8.62681        -0.000562      0.000073     -0.000231
      5.74856      2.35831      5.83639         0.000538      0.000080     -0.000219
      3.24261      6.95138      8.61657        -0.000588      0.000345     -0.000305
      5.63251      6.93653      5.84909        -0.000197      0.000704     -0.000422
      3.39681      4.64334      1.06733         0.000037      0.000000      0.000061
      5.59803      4.63849     13.24321         0.000011      0.000008     -0.000060
      3.29364      4.63960     10.99511        -0.000034      0.000004     -0.000014
      5.70182      4.64938      3.38633         0.000045     -0.000026      0.000121
      1.08938      2.34117      1.12262        -0.000008      0.000018      0.000019
      3.30847      2.30920     13.25468        -0.000013     -0.000077      0.000105
      5.63137      2.30124     10.94282        -0.000036      0.000021     -0.000045
      3.30118      2.38838      3.35775        -0.000111      0.000005      0.000004
      5.70309      6.94774      1.08835         0.000009      0.000058      0.000078
      7.90308      6.96140     13.20256         0.000064      0.000046     -0.000043
      5.58368      6.97085     10.93421        -0.000009      0.000012      0.000012
      3.47764      6.90321      3.35145        -0.000141     -0.000072      0.000029
 -----------------------------------------------------------------------------------
    total drift:                               -0.003084     -0.038715      0.025074
```

Strain 6 is ε₆ = 1.5%.

```
point 1
DAV:  14    -0.370812723351E+03    0.65528E-06   -0.12621E-06  3096   0.692E-03
   1 F= -.37081272E+03 E0= -.37081272E+03  d E =-.183081E-36
  in kB      -2.52635    -2.37120    -2.30206   -10.58244    -0.00491     0.05138
  largest force 208.2 meV/Å
point 2
DAV:   7    -0.370818992540E+03    0.50265E-06   -0.24489E-06  3600   0.810E-03
   1 F= -.37081899E+03 E0= -.37081899E+03  d E =-.979981E-28
  in kB      -2.54463    -2.69890    -1.95594    -7.31042     0.02865     0.03512
  largest force 58.6 meV/Å
point 3
DAV:   7    -0.370818940701E+03   -0.19947E-06   -0.18459E-06  3320   0.823E-03
   1 F= -.37081894E+03 E0= -.37081894E+03  d E =-.934164E-24
  in kB      -2.48612    -2.41311    -2.31240    -7.47734    -0.12557     0.02316
  largest force 26.6 meV/Å
point 4
DAV:   7    -0.370819163649E+03   -0.70528E-06   -0.11942E-06  3280   0.623E-03
   1 F= -.37081916E+03 E0= -.37081916E+03  d E =-.117544E-22
  in kB      -2.49193    -2.39382    -2.22684    -7.61997     0.00810     0.08306
  largest force 15.9 meV/Å
point 5
DAV:  14    -0.370819215830E+03   -0.12029E-07   -0.51371E-09  2688   0.536E-04
   1 F= -.37081922E+03 E0= -.37081922E+03  d E =-.123051E-22
  in kB      -2.55194    -2.62541    -2.02974    -7.52433    -0.01908    -0.04560
  largest force 19.2 meV/Å
point 6
DAV:  14    -0.370819373566E+03    0.14817E-07   -0.32350E-09  2688   0.386E-04
   1 F= -.37081937E+03 E0= -.37081937E+03  d E =-.546896E-22
  in kB      -2.50237    -2.56161    -2.16927    -7.48655    -0.08883     0.00985
  largest force 14.2 meV/Å
point 7
DAV:  14    -0.370819301947E+03   -0.14206E-08   -0.26913E-09  2608   0.364E-04
   1 F= -.37081930E+03 E0= -.37081930E+03  d E =-.312286E-21
  in kB      -2.49422    -2.45236    -2.17591    -7.55740     0.00057     0.00396
  largest force 15.3 meV/Å
point 8
DAV:  14    -0.370819391302E+03   -0.54933E-08   -0.23116E-09  2400   0.359E-04
   1 F= -.37081939E+03 E0= -.37081939E+03  d E =-.465899E-21
  in kB      -2.49339    -2.51462    -2.14692    -7.53451    -0.05121     0.00802
  largest force 4.0 meV/Å
point 9
DAV:  14    -0.370819395732E+03    0.52387E-09   -0.17099E-09  2368   0.294E-04
   1 F= -.37081940E+03 E0= -.37081940E+03  d E =-.489217E-21
  in kB      -2.51757    -2.56573    -2.13867    -7.49307    -0.05440    -0.00484
  largest force 12.7 meV/Å
point 10
DAV:  14    -0.370819400772E+03   -0.25484E-08   -0.16577E-09  2352   0.288E-04
   1 F= -.37081940E+03 E0= -.37081940E+03  d E =-.103012E-20
  in kB      -2.50139    -2.53401    -2.14420    -7.51625    -0.04869     0.00598
  largest force 2.0 meV/Å
point 11
DAV:  14    -0.370819400791E+03    0.50186E-08   -0.23752E-11  2352   0.270E-05
   1 F= -.37081940E+03 E0= -.37081940E+03  d E =-.170669E-20
  in kB      -2.50139    -2.53406    -2.14421    -7.51625    -0.04870     0.00597
  largest force 2.0 meV/Å
```

The last point's cell, positions and forces are:

```
  volume of cell :      465.61
      direct lattice vectors                 reciprocal lattice vectors
     4.626536300  0.034928800  0.000009900     0.216690043 -0.072264791 -0.023008463
     2.330079100  6.987217700 -0.001081600    -0.001083147  0.143476119 -0.023058275
     2.312880400  2.338001600 14.439163700    -0.000000230  0.000010797  0.069254377

 POSITION                                       TOTAL-FORCE (eV/Angst)
 -----------------------------------------------------------------------------------
      5.93164      3.17446      6.54195        -0.000014     -0.000057     -0.000027
      7.20574      7.21648      8.05223        -0.000054     -0.000127     -0.000019
      2.71813      5.01611      6.35289         0.001424     -0.000598     -0.000795
      6.35100      5.16857      8.11930         0.000110      0.000029     -0.000134
      6.65963      7.28581      6.07007         0.000041     -0.000003      0.000027
      5.12358      4.17991      8.12701        -0.000049      0.000031      0.000021
      4.82613      2.10319      6.06461        -0.000021     -0.000038      0.000017
      4.26344      2.15948      8.05251         0.000019      0.000006     -0.000012
      4.14226      4.33357      6.35939        -0.001619      0.000645     -0.000886
      2.97237      3.06298      8.09522        -0.000078     -0.000054     -0.000054
      5.55969      6.20797      6.54672        -0.000007     -0.000084      0.000013
      3.86956      6.27778      8.07596         0.000056     -0.000055      0.000040
      6.85807      5.83549      9.93740        -0.000053     -0.000090      0.000037
      2.23958      3.52096      4.54963        -0.000097     -0.000190     -0.000135
      2.33805      5.82452      2.25165        -0.000014      0.000016     -0.000008
      6.89440      5.84671     12.19567        -0.000049     -0.000038     -0.000004
      6.96361      6.01828      4.49860         0.000053      0.000065      0.000178
      2.22192      3.50776      2.28848        -0.000021     -0.000001      0.000001
      6.88913      3.52386     12.24573         0.000027     -0.000014      0.000046
      2.30133      3.47818      9.94619        -0.000044     -0.000036     -0.000021
      2.27290      3.49458      0.02981         0.000248      0.000308      0.000040
      4.58821      3.50773      0.01054         0.000173      0.000113     -0.000078
      4.61401      3.53176      9.95116        -0.000047      0.000088     -0.000097
      2.25965      1.17808      7.13533        -0.000617     -0.000042      0.000521
      4.52946      3.51328      2.25583        -0.000030     -0.000034     -0.000048
      4.57280      3.50858     12.21241         0.000131      0.000093      0.000031
      4.53307      3.36701      4.49531         0.000023     -0.000007     -0.000079
      4.58896      1.19505      2.62045         0.000130      0.000018      0.000029
      6.90444      8.17215     12.19726        -0.000366      0.000063     -0.000315
      6.90568      8.17755      9.93014         0.000079     -0.000149     -0.000077
      4.58081      1.18844      0.14924        -0.000011     -0.000040      0.000027
      2.26524      1.16980      0.03684        -0.000032      0.000370      0.000008
      4.59082      8.16007      9.79634         0.000010      0.000046      0.000032
      4.62882      5.82347      4.54941         0.000108     -0.000128     -0.000037
      2.27347      1.17247      2.28792        -0.000072     -0.000091     -0.000058
      4.59215      8.15572     12.14358         0.000093     -0.000089      0.000038
      2.27007      1.17728      4.58678         0.000048     -0.000254      0.000028
      4.64514      5.83020      2.28379         0.000040     -0.000002     -0.000004
      4.58101      5.83178     12.19729         0.000088      0.000052     -0.000000
      4.54193      5.85488      9.92358        -0.000041      0.000106      0.000102
      4.58841      5.83365      0.02724         0.000403      0.000526     -0.000082
      4.58809      8.15993     14.42998         0.000007     -0.000062     -0.000029
      5.73673      4.67981      8.76855        -0.000129     -0.000096      0.000060
      3.43252      4.67336      5.71339         0.000190     -0.000177      0.001735
      3.45816      2.35342      8.65145         0.000059      0.000023      0.000125
      5.78326      2.40717      5.88406         0.000040     -0.000067     -0.000019
      3.38883      6.98200      8.64344        -0.000123      0.000092     -0.000010
      5.70575      6.97369      5.88657        -0.000054      0.000053     -0.000057
      3.43217      4.66599      1.09052         0.000031      0.000018     -0.000021
      5.73246      4.68137     13.28677         0.000009     -0.000010      0.000019
      3.42323      4.66562     11.02013         0.000009     -0.000040     -0.000006
      5.74663      4.68782      3.42379         0.000010     -0.000009     -0.000021
      1.10846      2.34523      1.13253         0.000002      0.000008     -0.000037
      3.42530      2.33579     13.28224         0.000014     -0.000012      0.000013
      5.74244      2.34564     10.98844        -0.000006     -0.000017      0.000008
      3.33011      2.41050      3.38256         0.000011     -0.000004      0.000007
      5.75624      6.98607      1.12681         0.000007      0.000017     -0.000005
      8.05498      7.01997     13.26285        -0.000023     -0.000006     -0.000036
      5.73153      7.01597     10.97809         0.000011     -0.000031     -0.000015
      3.54107      6.92891      3.38080        -0.000034     -0.000032      0.000023
 -----------------------------------------------------------------------------------
    total drift:                                0.035299     -0.045104      0.060900
```

Strain 6 reversed is ε₆ = −1.5%.

```
point 1
DAV:  14    -0.370812844602E+03    0.11608E-05   -0.13160E-06  3104   0.711E-03
   1 F= -.37081284E+03 E0= -.37081284E+03  d E =-.263319E-37
  in kB      -2.22566    -2.43045    -2.82918    10.60265    -0.00390     0.04671
  largest force 202.7 meV/Å
point 2
DAV:   8    -0.370819195819E+03   -0.26076E-05   -0.10583E-06  3280   0.553E-03
   1 F= -.37081920E+03 E0= -.37081920E+03  d E =-.721034E-22
  in kB      -2.63110    -2.28578    -3.60092     7.49969    -0.06555    -0.01832
  largest force 42.6 meV/Å
point 3
DAV:   7    -0.370819159313E+03    0.71172E-06   -0.11829E-06  3344   0.693E-03
   1 F= -.37081916E+03 E0= -.37081916E+03  d E =-.545397E-20
  in kB      -2.49172    -2.30343    -3.77970     7.32165     0.04215     0.09153
  largest force 21.6 meV/Å
point 4
DAV:   7    -0.370819438034E+03   -0.42852E-07   -0.16781E-06  3224   0.921E-03
   1 F= -.37081944E+03 E0= -.37081944E+03  d E =-.619571E-19
  in kB      -2.43109    -2.32423    -3.87991     7.46575    -0.05053    -0.01828
  largest force 9.5 meV/Å
point 5
DAV:  14    -0.370819255690E+03   -0.24544E-07   -0.43811E-09  2688   0.461E-04
   1 F= -.37081926E+03 E0= -.37081926E+03  d E =-.994839E-18
  in kB      -2.58024    -2.30756    -3.95208     7.48304    -0.05578     0.12461
  largest force 27.4 meV/Å
point 6
DAV:  14    -0.370819511508E+03   -0.55770E-08   -0.34808E-09  2680   0.366E-04
   1 F= -.37081951E+03 E0= -.37081951E+03  d E =-.590046E-18
  in kB      -2.45373    -2.29470    -3.86750     7.44168    -0.03519     0.00682
  largest force 5.0 meV/Å
point 7
DAV:  14    -0.370819499039E+03    0.28638E-07   -0.16025E-09  2392   0.314E-04
   1 F= -.37081950E+03 E0= -.37081950E+03  d E =-.106418E-17
  in kB      -2.47782    -2.29481    -3.94017     7.42387    -0.06517     0.03127
  largest force 7.2 meV/Å
point 8
DAV:  14    -0.370819510222E+03   -0.15116E-08   -0.18573E-09  2352   0.291E-04
   1 F= -.37081951E+03 E0= -.37081951E+03  d E =-.142423E-17
  in kB      -2.47869    -2.28274    -3.93099     7.41711    -0.06025     0.03118
  largest force 6.4 meV/Å
point 9
DAV:  14    -0.370819518431E+03   -0.12369E-08   -0.14896E-09  2352   0.266E-04
   1 F= -.37081952E+03 E0= -.37081952E+03  d E =-.168717E-17
  in kB      -2.44349    -2.28627    -3.89646     7.41459    -0.05456     0.01211
  largest force 1.7 meV/Å
point 10
DAV:  14    -0.370819518431E+03    0.57844E-08   -0.24754E-11  2352   0.219E-05
   1 F= -.37081952E+03 E0= -.37081952E+03  d E =-.217284E-17
  in kB      -2.44339    -2.28615    -3.89638     7.41458    -0.05458     0.01212
  largest force 1.6 meV/Å
```

The last point's cell, positions and forces are:

```
  volume of cell :      465.61
      direct lattice vectors                 reciprocal lattice vectors
     4.626532900 -0.034469200  0.000009900     0.215630387 -0.069022387 -0.023008462
     2.225527100  6.953050700 -0.001081600     0.001068993  0.143476012 -0.023058274
     2.278068600  2.303569400 14.439163700    -0.000000068  0.000010795  0.069254377

 POSITION                                       TOTAL-FORCE (eV/Angst)
 -----------------------------------------------------------------------------------
      5.89802      3.06431      6.55386         0.000001      0.000080      0.000226
      7.09213      7.10548      8.05416         0.000034     -0.000083      0.000029
      2.60586      4.87020      6.35417        -0.000973      0.000008      0.000599
      6.26597      5.10990      8.11966        -0.000221     -0.000270     -0.000067
      6.56054      7.19132      6.06744         0.000125      0.000036      0.000030
      5.07678      4.06730      8.12395        -0.000311     -0.000358      0.000066
      4.79333      2.00541      6.05794        -0.000148     -0.000095     -0.000099
      4.23119      2.09989      8.05099        -0.000156      0.000020      0.000001
      4.10217      4.37188      6.37091         0.000771     -0.000187      0.000283
      2.95578      3.02018      8.08587         0.000011     -0.000021      0.000050
      5.44710      6.13678      6.55169        -0.000221     -0.000049      0.000073
      3.73849      6.21849      8.06319        -0.000182      0.000259      0.000142
      6.76792      5.73249      9.95698        -0.000274     -0.000099     -0.000102
      2.19406      3.48139      4.53834         0.000136     -0.000248     -0.000290
      2.24827      5.79136      2.25808        -0.000121      0.000250      0.000459
      6.81357      5.74109     12.20488         0.000116     -0.000513     -0.000107
      6.86959      5.91316      4.51077        -0.000032      0.000387      0.000650
      2.17490      3.47659      2.28566        -0.001624      0.000083     -0.000291
      6.83716      3.41946     12.23780        -0.000128     -0.000389      0.000017
      2.24862      3.44956      9.92749         0.000064     -0.000143      0.000580
      2.22211      3.45901      0.02283        -0.000047      0.000016     -0.000060
      4.53602      3.44039      0.02141         0.000131      0.000166      0.000017
      4.56357      3.46781      9.96523        -0.000214     -0.000108     -0.000427
      2.24340      1.14143      7.13340         0.000037      0.000216      0.000063
      4.48071      3.45313      2.27013        -0.000527      0.000129      0.000214
      4.51969      3.44354     12.21569        -0.000042     -0.000612     -0.000563
      4.48518      3.29924      4.51971         0.000346      0.000098     -0.000074
      4.57548      1.13213      2.62220         0.000622      0.000159     -0.000047
      6.77961      8.06803     12.18966         0.000029      0.000158      0.000239
      6.77861      8.07763      9.91312         0.001009     -0.000259     -0.000356
      4.56685      1.11917      0.14650         0.000141     -0.000153     -0.000134
      2.25230      1.13522      0.03846         0.000832      0.000710     -0.000033
      4.46521      8.09318      9.80390         0.000753     -0.000347      0.000065
      4.53371      5.76156      4.54003        -0.000005      0.000401      0.000319
      2.25830      1.14048      2.28798         0.000685     -0.000021      0.000118
      4.46726      8.09175     12.14541         0.000165     -0.000508     -0.000329
      2.25822      1.14424      4.58916        -0.000661      0.000058      0.000184
      4.55456      5.76359      2.28495         0.000046      0.000180     -0.000011
      4.49746      5.77131     12.18502         0.000556     -0.000172     -0.000250
      4.45523      5.78235      9.89663        -0.000088      0.000168     -0.000437
      4.50291      5.76695      0.02302        -0.000039      0.000064     -0.000002
      4.46697      8.08650     14.43615        -0.000573     -0.000117     -0.000141
      5.66896      4.59389      8.76278         0.000371      0.000709      0.000053
      3.36182      4.62275      5.71796         0.000065      0.000104     -0.000773
      3.42726      2.30568      8.64855         0.000033      0.000101      0.000038
      5.75196      2.30753      5.88372         0.000017     -0.000086     -0.000090
      3.27675      6.92855      8.63991        -0.000065     -0.000029     -0.000037
      5.60056      6.89750      5.88761        -0.000090     -0.000042      0.000046
      3.36309      4.61551      1.09508        -0.000049      0.000032     -0.000007
      5.66336      4.59723     13.28490        -0.000033      0.000016      0.000009
      3.35369      4.61581     11.02018         0.000001      0.000092      0.000051
      5.67778      4.60400      3.43406        -0.000091      0.000100      0.000053
      1.07308      2.32981      1.13633        -0.000045     -0.000048     -0.000003
      3.39129      2.28353     13.27999        -0.000035     -0.000005      0.000092
      5.70816      2.26081     10.98445        -0.000090     -0.000007      0.000033
      3.29377      2.36602      3.38112        -0.000036      0.000094      0.000004
      5.65484      6.90077      1.12965        -0.000027     -0.000006      0.000017
      7.95102      6.90138     13.26196        -0.000019     -0.000019     -0.000011
      5.62369      6.93228     10.97342         0.000043      0.000130     -0.000024
      3.44031      6.87516      3.37839         0.000026     -0.000032     -0.000052
 -----------------------------------------------------------------------------------
    total drift:                                0.036096      0.010103      0.077735
```

### From the stresses to their changes

With a finite basis, VASP's normal stresses carry an offset, which its energies don't, and which falls as one over the volume. It can be read from any strain that changes the volume, provided that both its cells settled and stayed in the same state. Between the two signs, Simpson's rule gives the work per volume as (σ₊ + 4σ₀ + σ₋)·ε/3, and the excess of that over the rise in energy per volume, divided by the change in relative volume, is the offset.

| strain | work (MPa) | rise in energy (MPa) | change in relative volume | offset (GPa) |
| --- | --- | --- | --- | --- |
| 1 | 5.02 | -0.28 | 0.020 | 0.265 |
| 2 | 5.14 | -0.20 | 0.020 | 0.267 |
| 3 | 5.25 | -1.13 | 0.020 | 0.319 |

Their median, 0.267 GPa, times the unstrained volume over the cell's own, is taken off every normal stress from here on. The values span 0.054 GPa. That leaves the unstrained cell with a stress of -0.009 -0.008 0.001 0.000 -0.004 0.001 GPa.

Strain 1. Less the offset, the relaxed stress is 1.532 0.216 0.170 -0.002 -0.008 -0.001 GPa, and the opposite strain's -1.591 -0.237 -0.188 -0.005 -0.007 -0.005. Half their difference is 1.562 0.227 0.179 0.001 0.000 0.002 GPa. From the first points, with the atoms clamped, it is 2.186 0.318 0.319 0.001 -0.001 0.011 GPa. The atoms relaxed away from where the strain put them. Taking half the difference between the two signs, the root mean square and the largest shift of each element are, in mÅ: H 20.1 and 35.9; Li 4.1 and 11.2; N 4.1 and 6.5; O 1.8 and 2.4.

Strain 2. Less the offset, the relaxed stress is 0.211 1.508 0.214 0.000 -0.004 0.010 GPa, and the opposite strain's -0.241 -1.535 -0.229 0.015 -0.001 -0.003. Half their difference is 0.226 1.521 0.222 -0.007 -0.002 0.007 GPa. From the first points, with the atoms clamped, it is 0.319 1.852 0.330 -0.001 0.000 -0.002 GPa. The atoms relaxed away from where the strain put them. Taking half the difference between the two signs, the root mean square and the largest shift of each element are, in mÅ: H 26.3 and 41.5; Li 4.4 and 14.1; N 5.0 and 8.4; O 2.0 and 3.5.

Strain 3. Less the offset, the relaxed stress is 0.165 0.218 1.067 0.010 0.000 -0.043 GPa, and the opposite strain's -0.187 -0.242 -1.100 0.026 0.000 0.049. Half their difference is 0.176 0.230 1.083 -0.008 0.000 -0.046 GPa. From the first points, with the atoms clamped, it is 0.318 0.329 1.874 -0.001 -0.002 -0.018 GPa. The atoms relaxed away from where the strain put them. Taking half the difference between the two signs, the root mean square and the largest shift of each element are, in mÅ: H 34.0 and 49.0; Li 14.5 and 25.5; N 21.6 and 27.7; O 11.9 and 18.3.

Strain 4. Less the offset, the relaxed stress is -0.014 0.005 -0.004 0.438 -0.060 0.001 GPa, and the opposite strain's -0.011 -0.004 0.031 -0.427 0.039 -0.001. Half their difference is -0.002 0.005 -0.018 0.432 -0.050 0.001 GPa. From the first points, with the atoms clamped, it is 0.000 -0.001 -0.002 1.037 -0.030 0.000 GPa. The atoms relaxed away from where the strain put them. Taking half the difference between the two signs, the root mean square and the largest shift of each element are, in mÅ: H 82.6 and 103.1; Li 24.1 and 40.1; N 42.3 and 49.2; O 18.5 and 26.3.

Strain 5. Less the offset, the relaxed stress is 0.007 -0.018 -0.031 -0.045 0.508 -0.008 GPa, and the opposite strain's -0.006 -0.016 0.011 0.055 -0.553 -0.002. Half their difference is 0.007 -0.001 -0.021 -0.050 0.530 -0.003 GPa. From the first points, with the atoms clamped, it is -0.002 0.000 -0.002 -0.031 1.092 0.000 GPa. The atoms relaxed away from where the strain put them. Taking half the difference between the two signs, the root mean square and the largest shift of each element are, in mÅ: H 40.8 and 53.1; Li 16.5 and 27.5; N 30.8 and 37.0; O 13.1 and 19.8.

Strain 6. Less the offset, the relaxed stress is -0.017 -0.014 -0.053 0.005 -0.001 0.752 GPa, and the opposite strain's -0.023 -0.038 0.123 0.005 -0.001 -0.741. Half their difference is 0.003 0.012 -0.088 0.000 0.000 0.747 GPa. From the first points, with the atoms clamped, it is 0.015 -0.003 -0.026 0.000 0.000 1.059 GPa. The atoms relaxed away from where the strain put them. Taking half the difference between the two signs, the root mean square and the largest shift of each element are, in mÅ: H 25.5 and 56.3; Li 6.2 and 13.7; N 4.3 and 6.9; O 2.4 and 5.2.

### Checks

The energies give a second estimate of each strain's stiffness, ε·Cε/|ε|², which owes nothing to the stresses. It can be much noisier, since the number of plane waves changes in steps with the cell, and so is only a check against gross errors. The sag is the work done on a cell, by the trapezoid rule, less its rise in energy, as a mean over the two signs. It is near zero if the response is linear, and large if the atoms or electrons fell into another state.

| strain | stiffness from the stresses (GPa) | from the energies (GPa) | mean sag (meV/atom) | largest shift of an atom (mÅ) | largest stress that the fit misses (GPa) |
| --- | --- | --- | --- | --- | --- |
| 1 | 156.2 | 154.0 | 0.005 | 40.9 | 0.003 |
| 2 | 152.1 | 150.3 | 0.004 | 43.9 | 0.007 |
| 3 | 108.3 | 107.6 | 0.002 | 56.4 | 0.010 |
| 4 | 28.8 | 27.2 | 0.009 | 106.4 | 0.005 |
| 5 | 35.4 | 35.6 | -0.001 | 59.1 | 0.006 |
| 6 | 49.8 | 49.0 | 0.004 | 58.1 | 0.006 |

To test the k-mesh, strain 1's relaxed cells were calculated again on a 6×4×2 mesh, without relaxing further. Less the offset, the stress came out, in GPa, as:

```
strain 1          1.5326 0.2153 0.1702 -0.0021 -0.0079 -0.0017
strain 1 reversed -1.5912 -0.2377 -0.1880 -0.0051 -0.0075 -0.0057
```

Divided by the strain's smallest component, 1%, the change in half their difference moves a constant by at most 0.01 GPa.

To test the strain's size, strain 6 was repeated at half of it.

For ε₆ = 0.75%, the points were:

```
point 1
DAV:  14    -0.370829625947E+03    0.90499E-06   -0.13192E-06  3120   0.710E-03
   1 F= -.37082963E+03 E0= -.37082963E+03  d E =-.523972E-37
  in kB      -2.60851    -2.53769    -2.52327    -5.30649     0.00069     0.04325
  largest force 103.5 meV/Å
point 2
DAV:   7    -0.370831260417E+03    0.61895E-06   -0.10052E-06  3272   0.669E-03
   1 F= -.37083126E+03 E0= -.37083126E+03  d E =-.113384E-33
  in kB      -2.59441    -2.68453    -2.31235    -3.70035    -0.04031     0.02577
  largest force 14.0 meV/Å
point 3
DAV:   6    -0.370831188320E+03    0.18657E-05   -0.11622E-06  3288   0.787E-03
   1 F= -.37083119E+03 E0= -.37083119E+03  d E =-.206172E-30
  in kB      -2.58081    -2.59081    -2.47819    -3.73155    -0.06038     0.02148
  largest force 14.4 meV/Å
point 4
DAV:   5    -0.370831282589E+03   -0.42647E-06   -0.15354E-05  5208   0.131E-02
   1 F= -.37083128E+03 E0= -.37083128E+03  d E =-.207233E-28
  in kB      -2.62519    -2.61856    -2.42766    -3.81647    -0.06085    -0.01314
  largest force 7.6 meV/Å
point 5
DAV:  14    -0.370831317776E+03   -0.31299E-07   -0.33897E-09  2688   0.463E-04
   1 F= -.37083132E+03 E0= -.37083132E+03  d E =-.833166E-24
  in kB      -2.57451    -2.65219    -2.27839    -3.78591    -0.07735     0.00316
  largest force 11.7 meV/Å
point 6
DAV:  14    -0.370831338717E+03    0.54642E-08   -0.22690E-09  2520   0.362E-04
   1 F= -.37083134E+03 E0= -.37083134E+03  d E =-.201300E-21
  in kB      -2.58518    -2.64290    -2.35173    -3.76556    -0.08791    -0.02371
  largest force 2.9 meV/Å
point 7
DAV:  14    -0.370831338704E+03   -0.21095E-07   -0.26381E-11  2352   0.314E-05
   1 F= -.37083134E+03 E0= -.37083134E+03  d E =-.114135E-20
  in kB      -2.58508    -2.64281    -2.35162    -3.76556    -0.08794    -0.02374
  largest force 2.8 meV/Å
```

For ε₆ = −0.75%, the points were:

```
point 1
DAV:  14    -0.370829909838E+03    0.10707E-05   -0.13097E-06  3096   0.688E-03
   1 F= -.37082991E+03 E0= -.37082991E+03  d E =-.151674E-39
  in kB      -2.45104    -2.55039    -2.78629     5.30099    -0.00396     0.04387
  largest force 102.1 meV/Å
point 2
DAV:   7    -0.370831422778E+03   -0.14489E-05   -0.15789E-06  3296   0.822E-03
   1 F= -.37083142E+03 E0= -.37083142E+03  d E =-.187277E-24
  in kB      -2.58306    -2.51419    -3.07472     3.71779    -0.10139    -0.05222
  largest force 12.8 meV/Å
point 3
DAV:   7    -0.370831064830E+03   -0.29323E-06   -0.20406E-06  3376   0.840E-03
   1 F= -.37083106E+03 E0= -.37083106E+03  d E =-.312694E-22
  in kB      -2.61376    -2.47817    -3.37120     3.43403     0.17642     0.18325
  largest force 21.6 meV/Å
point 4
DAV:   7    -0.370831523007E+03   -0.39103E-06   -0.15465E-06  3280   0.719E-03
   1 F= -.37083152E+03 E0= -.37083152E+03  d E =-.496522E-21
  in kB      -2.54824    -2.49402    -3.17164     3.72177    -0.04621    -0.00894
  largest force 3.0 meV/Å
point 5
DAV:  14    -0.370831498024E+03    0.24156E-08   -0.21635E-09  2648   0.352E-04
   1 F= -.37083150E+03 E0= -.37083150E+03  d E =-.130539E-20
  in kB      -2.53965    -2.48946    -3.24036     3.70001     0.04079     0.02686
  largest force 5.1 meV/Å
point 6
DAV:  14    -0.370831526577E+03   -0.24938E-08   -0.22185E-09  2376   0.314E-04
   1 F= -.37083153E+03 E0= -.37083153E+03  d E =-.158132E-20
  in kB      -2.53850    -2.49743    -3.25961     3.69874    -0.00379     0.01508
  largest force 2.2 meV/Å
point 7
DAV:  14    -0.370831526561E+03    0.10205E-08   -0.23546E-11  2352   0.239E-05
   1 F= -.37083153E+03 E0= -.37083153E+03  d E =-.250992E-20
  in kB      -2.53853    -2.49745    -3.25966     3.69873    -0.00383     0.01508
  largest force 2.3 meV/Å
```

Less the offset, the relaxed stress is -0.008 -0.003 -0.032 0.009 0.002 0.377 GPa, and the opposite strain's -0.013 -0.017 0.059 0.000 -0.002 -0.370. Half their difference is 0.002 0.007 -0.045 0.004 0.002 0.373 GPa. Doubled, that is 0.005 0.015 -0.091 0.008 0.004 0.746 GPa, against the whole strain's 0.003 0.012 -0.088 0.000 0.000 0.747. The difference has a part of 0.0002 GPa that is common to the three normal stresses, and at most 0.0087 GPa besides. The first is read as noise in the pressure, which any strain would have, and over a normal strain of 1% it is 0.02 GPa in a constant. The second holds noise as well as any curvature, and over the whole strain's smallest component, 1.5%, it is 0.58 GPa.

### The tensor

A least-squares fit of a tensor with the crystal's symmetry to all these stresses has 15 to spare. It leaves at most 0.97 GPa unexplained in a constant, and a standard deviation of 0.47 GPa. With the atoms relaxed it is, in GPa:

```
   156.2     22.6     17.7      0.0      0.3      0.2
    22.6    152.1     22.6      0.0     -0.1      0.8
    17.7     22.6    108.3     -1.1     -1.0     -5.5
     0.0      0.0     -1.1     28.8     -3.3      0.0
     0.3     -0.1     -1.0     -3.3     35.4     -0.1
     0.2      0.8     -5.5      0.0     -0.1     49.8
```

With the atoms clamped it is:

```
   218.6     31.8     31.9      0.0     -0.1      1.0
    31.8    185.2     33.0     -0.1      0.0     -0.2
    31.9     33.0    187.4     -0.1     -0.1     -1.8
     0.0     -0.1     -0.1     69.1     -2.0      0.0
    -0.1      0.0     -0.1     -2.0     72.8      0.0
     1.0     -0.2     -1.8      0.0      0.0     70.6
```

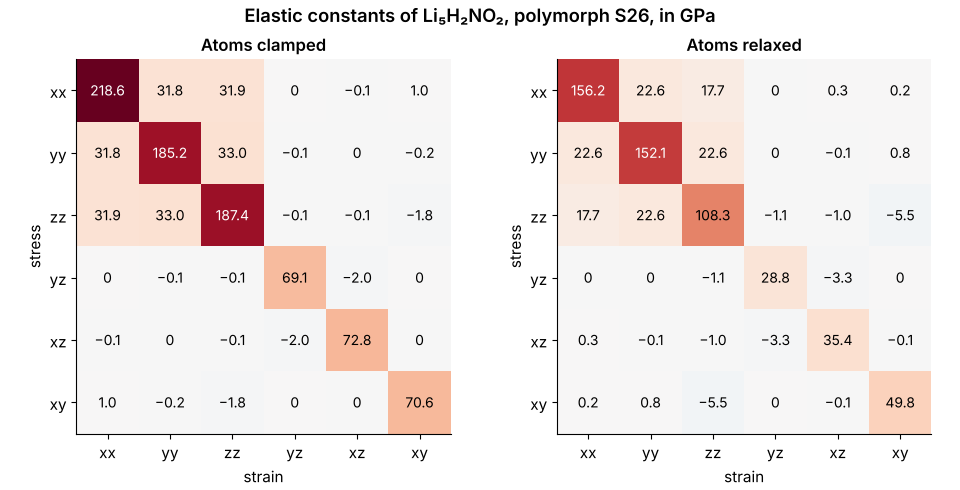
The elastic constants of polymorph S26 in GPa, with the atoms carried along by the strain (left) and after they relax (right). The atoms' own relaxation lowers the six diagonal constants by 18 to 58%.

The error bar of a constant is taken as the root of the summed squares of the fit's scatter, the change with the mesh and the change with the size of the strain, which is √(0.47² + 0.01² + 0.58²) = 0.75 GPa. A constant with an index of 1, 2 or 3 also has the noise in the pressure, which makes √(0.75² + 0.02²) = 0.75 GPa. It covers those alone, as far as the runs here test them. It leaves out the cutoff, the Fourier grids, the limit on forces, the stress left in the unstrained cell, the functional's error and the effect of temperature.

A crystal is mechanically stable if every strain costs energy, which needs all six eigenvalues to be positive in Kelvin's form, where each shear's row and column is multiplied by √2. They are 54.8, 73.5, 90.9, 106.2, 132.0 and 187.2 GPa. It is mechanically stable, since the tensor's least eigenvalue is 54.8 GPa, for a strain in the proportions ε₄ = 1, ε₅ = 0.42. This tests uniform strains only. The atoms relax within each strained cell's own size and symmetry, so an unstable vibration need not show.

### A polycrystal's moduli

The compliance is the tensor's inverse. In 1/TPa it is:

```
    6.63    -0.85    -0.92    -0.04    -0.09    -0.11
   -0.85     6.90    -1.31    -0.05    -0.02    -0.25
   -0.92    -1.31     9.72     0.39     0.31     1.09
   -0.04    -0.05     0.39    35.08     3.31     0.02
   -0.09    -0.02     0.31     3.31    28.60     0.08
   -0.11    -0.25     1.09     0.02     0.08    20.22
```

Voigt's bound gives every grain the same strain. With A = C₁₁ + C₂₂ + C₃₃ = 416.6, B = C₁₂ + C₁₃ + C₂₃ = 63.0 and D = C₄₄ + C₅₅ + C₆₆ = 114.0 GPa, the bulk modulus is (A + 2B)/9 = 60.3 GPa and the shear modulus (A − B + 3D)/15 = 46.4 GPa. Reuss's bound gives every grain the same stress. The same sums of the compliance are A′ = 23.24, B′ = -3.08 and D′ = 83.90 per TPa, so the bulk modulus is 1/(A′ + 2B′) = 58.5 GPa and the shear modulus 15/(4A′ − 4B′ + 3D′) = 42.0 GPa.

Hill's means of the two bounds are K = 59.4 GPa and G = 44.2 GPa. Young's modulus is then 9KG/(3K + G) = 106.2 GPa, and Poisson's ratio (3K − 2G)/(6K + 2G) = 0.202. The universal index of anisotropy comes from the ratios of the bounds, as 5 × 46.368/42.018 + 60.290/58.526 − 6 = 0.55, where an isotropic solid has 0.

Pugh's ratio K/G is 1.34. The larger it is, the more easily the crystal shears for its resistance to compression.

### How it depends on direction

Written with four indices, C_ijkl is the entry of Voigt's matrix, and S_ijkl is that of the compliance above, halved for each of its two pairs of indices that is a shear. Along a unit vector n, Young's modulus is 1/(S_ijkl n_i n_j n_k n_l), and the linear compressibility, by which a pressure shortens that direction, is S_ijkk n_i n_j. The shear modulus and Poisson's ratio also depend on a second direction at right angles, so the table has their ranges. The squares of the three sound speeds are the eigenvalues of C_ijkl n_j n_l over the density. The directions are those of the conventional cell.

| direction | Young's modulus (GPa) | linear compressibility (1/TPa) | shear modulus (GPa) | Poisson's ratio | sound speeds (km/s) |
| --- | --- | --- | --- | --- | --- |
| [1 0 0] | 150.8 | 4.86 | 35.0 to 49.5 | 0.13 to 0.14 | 4.47, 5.30, 9.39 |
| [0 1 0] | 139.5 | 4.96 | 27.5 to 53.8 | 0.13 to 0.17 | 3.94, 5.55, 9.15 |
| [0 0 1] | 94.4 | 7.45 | 30.1 to 38.0 | 0.12 to 0.18 | 4.22, 4.68, 7.69 |
| [1 1 0] | 127.7 | 5.16 | 28.4 to 65.7 | 0.07 to 0.27 | 4.03, 6.09, 8.87 |
| [1 −1 0] | 133.9 | 4.53 | 30.8 to 54.8 | 0.18 to 0.22 | 4.22, 5.59, 9.10 |
| [1 0 1] | 86.4 | 7.11 | 33.0 to 46.6 | 0.13 to 0.25 | 4.46, 5.31, 7.52 |
| [1 0 −1] | 99.9 | 7.35 | 28.5 to 38.1 | 0.06 to 0.21 | 4.09, 4.68, 7.79 |
| [0 1 1] | 75.7 | 6.83 | 42.0 to 49.4 | 0.11 to 0.37 | 5.01, 5.42, 7.32 |
| [0 1 −1] | 94.4 | 7.14 | 31.5 to 38.2 | 0.08 to 0.25 | 4.39, 4.70, 7.72 |
| [1 1 1] | 75.7 | 6.62 | 44.4 to 53.5 | 0.13 to 0.36 | 5.26, 5.51, 7.37 |
| [1 1 −1] | 87.6 | 6.96 | 35.2 to 41.3 | 0.14 to 0.25 | 4.67, 4.97, 7.57 |
| [1 −1 1] | 95.7 | 6.94 | 30.8 to 42.4 | 0.07 to 0.26 | 4.39, 4.99, 7.74 |
| [1 −1 −1] | 80.6 | 6.82 | 38.1 to 46.3 | 0.07 to 0.38 | 4.69, 5.31, 7.50 |

Over all directions, given as Cartesian unit vectors, Young's modulus runs from 74.8 GPa along (0.35, 0.55, 0.76) to 150.9 GPa along (1.00, 0.02, 0.01), and the linear compressibility runs from 4.43 per TPa along (-0.64, 0.77, -0.02) to 7.50 per TPa along (0.05, 0.06, 1.00). The shear modulus runs from 27.4 to 65.7 GPa, and Poisson's ratio from 0.05 to 0.45.

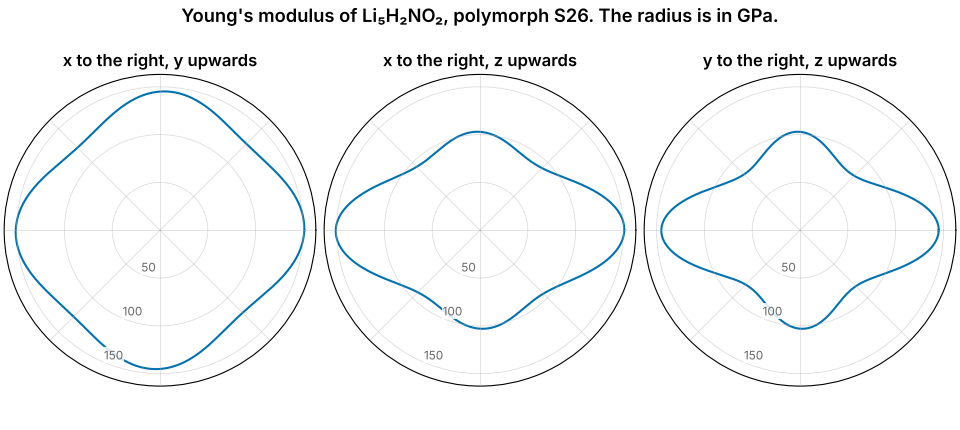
Young's modulus of polymorph S26 along each direction in the three Cartesian planes. An isotropic solid would give three equal circles. Over all directions, in these planes or not, it runs from 74.8 to 150.9 GPa.

### Sound and the Debye temperature

With the standard atomic masses, the cell's 496.33 u in 465.63 Å³ make a density ρ of 1.770 g/cm³. In a polycrystal the longitudinal speed is √((K + 4G/3)/ρ) = 8.176 km/s and the transverse √(G/ρ) = 4.997 km/s. With these as v_l and v_t, Debye's mean speed is v = [(2/v_t³ + 1/v_l³)/3]^(−1/3) = 5.518 km/s. Averaging the single crystal's own 1/v³ over directions gives 5.453 km/s instead. With 60 atoms in the cell, Debye's wave number is k_D = (6π² N/V)^(1/3) = 1.9687 per Å, and the Debye temperature is ħ k_D v/k_B = 830 K. It governs the lattice's heat capacity at low temperatures, and ignores the optical branches.

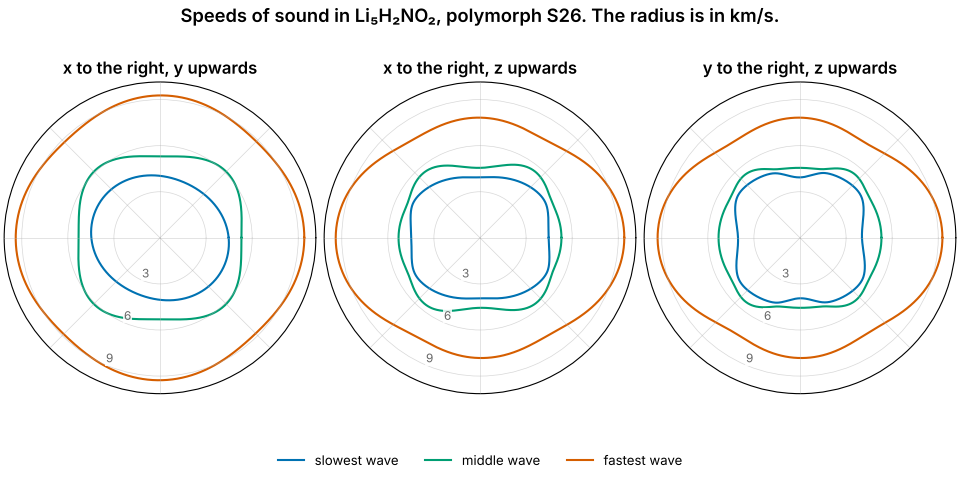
The phase speeds of the three sound waves of polymorph S26 along each direction in the three Cartesian planes. In these planes the slowest falls to 3.94 km/s, and the fastest reaches 9.39 km/s.

For error bars, the working above was repeated on 1,000 tensors. In each, every independent constant was shifted by a Gaussian draw with a standard deviation of 0.75 GPa. The noise in the pressure, 0.02 GPa, was drawn once for all the constants whose indices are both at most 3, and separately for each that has one such index. Half the range that holds the middle 68% of the results gives K = 59.4 ± 0.3 GPa, G = 44.2 ± 0.3 GPa, a Young's modulus of 106.2 ± 0.7 GPa, a Poisson's ratio of 0.202 ± 0.002, a longitudinal speed of 8.18 ± 0.02 km/s, a transverse speed of 5.00 ± 0.02 km/s and a Debye temperature of 830 ± 3 K. These leave out the uncertainty of Hill's mean itself, which the bounds put within ±0.9 GPa for K and ±2.2 GPa for G.

### Films

A film that is held to a substrate has an equal strain e in its plane and no stress on its faces. Its energy per volume is M e², where M is the plane's biaxial modulus, and its strain along the normal is proportional to e. The tensor gives these for the low-index planes:

| plane | biaxial modulus (GPa) | normal strain over e | energy at a misfit of 2% (meV/atom) |
| --- | --- | --- | --- |
| (1 0 0) | 136.2 | -0.36 | 2.6 |
| (0 1 0) | 140.2 | -0.34 | 2.7 |
| (0 0 1) | 169.3 | -0.37 | 3.3 |
| (1 1 0) | 141.5 | -0.36 | 2.7 |
| (1 0 1) | 136.0 | -0.37 | 2.6 |
| (1 0 −1) | 133.2 | -0.44 | 2.6 |
| (1 −1 0) | 123.4 | -0.47 | 2.4 |
| (0 1 1) | 137.2 | -0.42 | 2.7 |
| (0 1 −1) | 128.5 | -0.57 | 2.5 |
| (1 1 1) | 145.3 | -0.31 | 2.8 |
| (1 1 −1) | 132.5 | -0.52 | 2.6 |
| (1 −1 1) | 122.9 | -0.49 | 2.4 |
| (1 −1 −1) | 123.0 | -0.49 | 2.4 |

### How far to trust it

These are the constants of a perfect crystal at 0 K without vibrations. Warming usually softens a crystal, and pores soften a polycrystal much more. No error bar here covers the functional's own error. The cell has no centre of inversion, so a strain may polarise it. These constants are at zero electric field, and the sound speeds leave out the stiffening that such a polarisation would bring.

Further known sources of error: the PAW files or their frozen cores.

## Compression and biaxial strain of Li5H2NO2, polymorph S26

The elastic constants hold for small strains. These calculations go further, to see how the crystal stiffens under pressure, which of its bonds give way, and what it would cost to hold it to a substrate. They also follow its gap.

### The set-up

The settings and the unstrained structure are those of the elastic constants: VASP with plane waves up to 600 eV and r²SCAN+rVV10, in a cell of 60 atoms with a 4×3×2 k-mesh. There is no spin polarisation or spin–orbit coupling. Normal stresses first have the finite basis's offset taken off, which the strained cells put at 0.267 GPa, with tension positive, times the unstrained volume over the cell's own. The unstrained cell keeps a stress of -0.009 -0.008 0.001 0.000 -0.004 0.001 GPa, with tension positive and in the order xx, yy, zz, yz, xz, xy. All pressures, stresses and energies here are counted from the unstrained cell's. A gap is the least over the k-mesh and the two k-points at which an earlier k-mesh had its band edges, so an edge that moved elsewhere, or to another k-point that was equivalent before the strain, would be missed. The k-points are in the calculated cell's reciprocal vectors. A relaxation starts from a guess in the open learned potential PET-OMat, as far as that stays near the start, and DFT takes it to forces under 10 meV/Å, or 20 after eight points. One that doesn't get there may end by repeating its best geometry. For each point the listings have VASP's last cycle, its energy in eV and its stress, and then the largest force. The stress is in kbar, in the order xx, yy, zz, xy, yz, zx, and is positive in compression, so a tenth of the mean of the first three is a pressure in GPa. The unstrained cell's last point was:

```
DAV:  14    -0.370835488329E+03    0.64210E-08   -0.31667E-11  2352   0.282E-05
   1 F= -.37083549E+03 E0= -.37083549E+03  d E =-.697996E-19
  in kB      -2.57813    -2.58831    -2.68433    -0.00965    -0.00003     0.03957
```

The levels, in eV, are:

```
on the mesh  k = 0.0000 0.0000 0.0000  highest filled 0.8969  lowest empty 4.9101
at an edge   k = 0.0000 0.0000 0.0000  highest filled 0.8969  lowest empty 4.9102
```

The gap is 4.9101 − 0.8969 = 4.0132 eV.

### Under pressure

At each pressure the cell and the atoms relax to the least enthalpy, E + PV. The cell keeps its atoms and whatever symmetry it has, so a transition that needs a larger or less symmetric one would not show. Space groups are those found within 0.01 Å.

At a target of 4.00 GPa the points were:

```
point 1
DAV:  12    -0.370448841462E+03    0.26566E-05   -0.73708E-07  3336   0.881E-03
   1 F= -.37044884E+03 E0= -.37044884E+03  d E =-.130245E-10
  in kB      33.12614    34.01570    33.78627     1.69805     1.96596     0.29388
  largest force 895.3 meV/Å
point 2
DAV:   9    -0.370476971546E+03    0.18666E-05   -0.92336E-07  3344   0.607E-03
   1 F= -.37047697E+03 E0= -.37047697E+03  d E =-.436870E-33
  in kB      35.61721    36.76268    36.58198    -0.25301    -0.15461    -0.29342
  largest force 444.0 meV/Å
point 3
DAV:   6    -0.370479746644E+03   -0.13801E-05   -0.16400E-05  5640   0.198E-02
   1 F= -.37047975E+03 E0= -.37047975E+03  d E =-.445545E-29
  in kB      36.10120    37.31085    37.00520    -0.23610     0.07403     0.35397
  largest force 245.4 meV/Å
point 4
DAV:   9    -0.370486455069E+03   -0.24959E-05   -0.61679E-07  3288   0.612E-03
   1 F= -.37048646E+03 E0= -.37048646E+03  d E =-.143057E-29
  in kB      36.98159    37.54061    36.96964     0.25784     0.01447    -0.18889
  largest force 103.6 meV/Å
point 5
DAV:   7    -0.370490951753E+03    0.17383E-05   -0.19382E-06  3536   0.977E-03
   1 F= -.37049095E+03 E0= -.37049095E+03  d E =-.117591E-28
  in kB      37.71062    37.42135    37.30488    -0.05711    -0.08165    -0.06543
  largest force 47.5 meV/Å
point 6
DAV:   6    -0.370494057075E+03   -0.15894E-07   -0.44260E-06  4640   0.133E-02
   1 F= -.37049406E+03 E0= -.37049406E+03  d E =-.156387E-26
  in kB      36.59545    36.82562    36.80458    -0.59076     0.09838     0.09198
  largest force 239.2 meV/Å
point 7
DAV:   6    -0.370492473733E+03   -0.12952E-05   -0.30507E-06  4328   0.114E-02
   1 F= -.37049247E+03 E0= -.37049247E+03  d E =-.188311E-27
  in kB      37.53649    37.36861    37.37350     0.03529     0.03242     0.05440
  largest force 39.5 meV/Å
point 8
DAV:   6    -0.370495105748E+03    0.29106E-05   -0.19496E-06  3568   0.953E-03
   1 F= -.37049511E+03 E0= -.37049511E+03  d E =-.305102E-25
  in kB      36.90089    37.07784    37.00540    -0.09465     0.12259     0.11841
  largest force 58.9 meV/Å
point 9
DAV:   8    -0.370497517487E+03   -0.20705E-05   -0.71249E-07  3256   0.525E-03
   1 F= -.37049752E+03 E0= -.37049752E+03  d E =-.152485E-22
  in kB      36.93311    37.06921    36.99265    -0.17351     0.13669     0.15298
  largest force 96.5 meV/Å
point 10
DAV:   7    -0.370503274241E+03    0.27919E-05   -0.40891E-06  4208   0.127E-02
   1 F= -.37050327E+03 E0= -.37050327E+03  d E =-.512170E-19
  in kB      36.84857    36.86161    36.90476    -0.09954     0.15949     0.04833
  largest force 119.9 meV/Å
point 11
DAV:   7    -0.370508491750E+03    0.28934E-05   -0.16122E-06  3640   0.101E-02
   1 F= -.37050849E+03 E0= -.37050849E+03  d E =-.818746E-17
  in kB      37.23765    37.15589    37.08062     0.11257     0.07433    -0.04842
  largest force 97.2 meV/Å
point 12
DAV:   7    -0.370509149999E+03    0.21306E-05   -0.12892E-06  3272   0.839E-03
   1 F= -.37050915E+03 E0= -.37050915E+03  d E =-.232870E-16
  in kB      37.63592    37.50217    37.35533     0.05357    -0.14543    -0.05189
  largest force 55.7 meV/Å
point 13
DAV:   6    -0.370512096607E+03    0.16915E-05   -0.77350E-06  4920   0.148E-02
   1 F= -.37051210E+03 E0= -.37051210E+03  d E =-.103654E-14
  in kB      36.81579    37.00802    36.76298     0.12135     0.11636    -0.07448
  largest force 131.1 meV/Å
point 14
DAV:   7    -0.370509479176E+03   -0.31887E-06   -0.13474E-06  3336   0.851E-03
   1 F= -.37050948E+03 E0= -.37050948E+03  d E =-.915792E-16
  in kB      37.47531    37.31846    37.28403    -0.05466     0.07770     0.21170
  largest force 27.4 meV/Å
point 15
DAV:   7    -0.370511914766E+03    0.11007E-05   -0.12151E-06  3264   0.789E-03
   1 F= -.37051191E+03 E0= -.37051191E+03  d E =-.906644E-15
  in kB      37.29909    37.22700    37.14928     0.00967     0.08229    -0.03362
  largest force 52.3 meV/Å
point 16
DAV:   7    -0.370513017105E+03   -0.66010E-06   -0.11147E-06  3192   0.695E-03
   1 F= -.37051302E+03 E0= -.37051302E+03  d E =-.381154E-14
  in kB      37.14429    37.20237    37.06681     0.05235    -0.03549    -0.06663
  largest force 48.3 meV/Å
point 17
DAV:   6    -0.370513403590E+03   -0.95725E-06   -0.90852E-07  3288   0.575E-03
   1 F= -.37051340E+03 E0= -.37051340E+03  d E =-.707039E-14
  in kB      37.15399    37.17059    37.06113     0.07218     0.15116     0.07110
  largest force 55.4 meV/Å
point 18
DAV:   6    -0.370513670608E+03    0.93830E-06   -0.68229E-07  3248   0.699E-03
   1 F= -.37051367E+03 E0= -.37051367E+03  d E =-.747782E-14
  in kB      37.29293    37.20796    37.13004     0.02185     0.01915     0.00437
  largest force 21.2 meV/Å
point 19
DAV:   6    -0.370514249328E+03    0.10037E-05   -0.11631E-06  3360   0.665E-03
   1 F= -.37051425E+03 E0= -.37051425E+03  d E =-.218367E-13
  in kB      37.27939    37.22584    37.12100     0.05425     0.03558    -0.00952
  largest force 36.4 meV/Å
point 20
DAV:   6    -0.370515275206E+03    0.50862E-06   -0.16506E-06  3504   0.826E-03
   1 F= -.37051528E+03 E0= -.37051528E+03  d E =-.132618E-12
  in kB      37.17699    37.20908    37.07459    -0.00660     0.05850     0.01278
  largest force 40.0 meV/Å
point 21
DAV:   5    -0.370515292014E+03   -0.14684E-05   -0.47714E-06  4152   0.954E-03
   1 F= -.37051529E+03 E0= -.37051529E+03  d E =-.895133E-13
  in kB      37.33793    37.29634    37.20226    -0.00441    -0.03182     0.07123
  largest force 24.7 meV/Å
point 22
DAV:   6    -0.370516436592E+03   -0.16075E-05   -0.24601E-06  3672   0.912E-03
   1 F= -.37051644E+03 E0= -.37051644E+03  d E =-.231734E-12
  in kB      37.08227    37.19640    36.99965     0.14001     0.05184    -0.15843
  largest force 106.1 meV/Å
point 23
DAV:   6    -0.370515363816E+03    0.78226E-06   -0.14723E-06  3416   0.750E-03
   1 F= -.37051536E+03 E0= -.37051536E+03  d E =-.127279E-12
  in kB      37.49009    37.35117    37.32672    -0.05444     0.01195     0.04159
  largest force 28.8 meV/Å
point 24
DAV:   6    -0.370515981790E+03   -0.15674E-06   -0.73974E-07  3264   0.581E-03
   1 F= -.37051598E+03 E0= -.37051598E+03  d E =-.252554E-12
  in kB      37.25789    37.26117    37.15834     0.03651     0.02353    -0.01219
  largest force 26.1 meV/Å
point 25
DAV:   6    -0.370516493682E+03    0.94408E-06   -0.71198E-07  3264   0.636E-03
   1 F= -.37051649E+03 E0= -.37051649E+03  d E =-.399971E-12
  in kB      37.19425    37.24556    37.09267    -0.00590     0.01549    -0.04881
  largest force 27.4 meV/Å
point 26
DAV:   6    -0.370516252259E+03    0.71269E-06   -0.10310E-06  3376   0.715E-03
   1 F= -.37051625E+03 E0= -.37051625E+03  d E =-.911886E-12
  in kB      37.28331    37.29831    37.16988     0.04373     0.02874    -0.01996
  largest force 28.8 meV/Å
point 27
DAV:   5    -0.370516231667E+03   -0.20575E-06   -0.12048E-05  5056   0.154E-02
   1 F= -.37051623E+03 E0= -.37051623E+03  d E =-.489368E-12
  in kB      37.33751    37.28815    37.22285     0.00923    -0.03123     0.04594
  largest force 19.4 meV/Å
```

The last point's cell, positions and forces are:

```
  volume of cell :      438.36
      direct lattice vectors                 reciprocal lattice vectors
     4.545144348 -0.001882416 -0.000476467     0.219982851 -0.071724590 -0.023448909
     2.234575690  6.850144205  0.010428792     0.000057962  0.145999805 -0.023899151
     2.252181684  2.304062704 14.080970644     0.000007401 -0.000110559  0.071034738

 POSITION                                       TOTAL-FORCE (eV/Angst)
 -----------------------------------------------------------------------------------
      5.71548      3.00626      6.50544        -0.000100     -0.001763     -0.001480
      6.99962      7.11307      7.83030        -0.001967      0.000910     -0.001278
      2.56866      4.77125      6.29588        -0.000758      0.000679     -0.000310
      6.21556      5.13579      7.87746         0.014008      0.008552     -0.010395
      6.55395      7.02511      5.99113         0.000517      0.000169      0.000086
      4.93650      4.21394      7.83815        -0.001033     -0.004049      0.001368
      4.71348      1.90839      5.87129         0.002658      0.001045     -0.000724
      4.19076      2.15641      7.77546        -0.004619      0.002011      0.003271
      3.99090      4.08283      6.26936         0.010924     -0.006647      0.009344
      2.87609      3.02253      7.82916         0.001323     -0.002536      0.001493
      5.36196      6.03653      6.43007        -0.000403     -0.000750      0.000452
      3.68477      6.14873      7.77711         0.000737     -0.000295     -0.000161
      6.70117      5.71823      9.67632         0.000809     -0.000321     -0.000294
      2.17545      3.42635      4.48477        -0.001354      0.000605      0.000069
      2.24448      5.71372      2.23888        -0.000789     -0.000168      0.000430
      6.74082      5.72754     11.88639         0.001908      0.000129      0.001233
      6.78442      5.83149      4.44348        -0.000495      0.000390      0.001056
      2.16768      3.43828      2.25681        -0.000783      0.000526      0.000126
      6.75330      3.44498     11.90894         0.004103     -0.000311     -0.000581
      2.24138      3.43422      9.64047         0.000093     -0.000073     -0.000243
      2.20476      3.42793      0.02989         0.001116     -0.000017     -0.000210
      4.47793      3.42396      0.02671         0.001144      0.000656      0.000481
      4.51823      3.47058      9.65702        -0.000201     -0.000754     -0.001206
      2.23959      1.14343      6.98134        -0.001002      0.000406     -0.000013
      4.43440      3.42178      2.23543        -0.001094      0.000985      0.000073
      4.47991      3.44692     11.88300         0.004049     -0.001624     -0.000339
      4.44174      3.28686      4.43238        -0.002777      0.000233      0.000936
      4.49791      1.13869      2.56530        -0.001431      0.000313      0.000117
      6.72829      8.01355     11.88179         0.000196     -0.000280     -0.000035
      6.71553      8.02143      9.64130         0.000437      0.000191     -0.000233
      4.49449      1.14178      0.13142         0.000270     -0.000296     -0.000299
      2.21888      1.14406      0.03910         0.000605      0.000252     -0.000123
      4.44669      8.01552      9.54275         0.000729     -0.000438     -0.000373
      4.49455      5.68956      4.50266        -0.001635      0.000657      0.000086
      2.22473      1.14340      2.25246        -0.002974      0.000505     -0.000186
      4.45698      8.01770     11.84555         0.000340      0.000396      0.000214
      2.24800      1.13450      4.50967        -0.002025     -0.000883     -0.000265
      4.51137      5.69621      2.26639        -0.001091     -0.000504      0.000014
      4.46715      5.73373     11.87453         0.001480      0.000118      0.000698
      4.42770      5.75805      9.62547        -0.000235      0.000010     -0.000323
      4.46846      5.71170      0.03794         0.000275     -0.000080     -0.000377
      2.19438      5.71541      0.01471        -0.000000     -0.000030      0.000024
      5.61803      4.58988      8.49100        -0.012695     -0.004068      0.009111
      3.33748      4.56951      5.66366        -0.008855      0.005781     -0.009448
      3.38609      2.32754      8.38043         0.003085      0.000232     -0.004013
      5.64865      2.30055      5.77212        -0.001377      0.000876      0.001398
      3.27305      6.86125      8.38663         0.000892     -0.000695      0.001474
      5.57903      6.80660      5.79788        -0.000053     -0.000006      0.000113
      3.33739      4.56846      1.09195        -0.000176     -0.000169     -0.000325
      5.60271      4.58958     12.95341        -0.001184      0.000035     -0.000080
      3.33551      4.59295     10.71958        -0.000152      0.000320      0.000008
      5.60914      4.56264      3.38776         0.000756      0.000194      0.000604
      1.07133      2.30134      1.12543        -0.000183      0.000416     -0.000026
      3.35252      2.30493     12.94699        -0.000622     -0.000244     -0.000048
      5.63163      2.29444     10.68548        -0.000985      0.000010     -0.000054
      3.26021      2.34500      3.33711         0.000914      0.000643     -0.000277
      5.60681      6.83429      1.13213         0.000023     -0.000513     -0.000357
      7.86519      6.87313     12.94017        -0.000517     -0.000043     -0.000047
      5.58201      6.88821     10.69373        -0.000425     -0.000291     -0.000162
      3.42415      6.78487      3.35364         0.000599     -0.000393      0.000006
 -----------------------------------------------------------------------------------
    total drift:                                0.015999     -0.074877      0.074659
```

The levels, in eV, are:

```
on the mesh  k = 0.0000 0.0000 0.0000  highest filled 1.2087  lowest empty 5.6574
at an edge   k = 0.0000 0.0000 0.0000  highest filled 1.2088  lowest empty 5.6574
```

The gap is 5.6574 − 1.2088 = 4.4486 eV.

At a target of 10.00 GPa the points were:

```
point 1
DAV:  13    -0.369388635811E+03   -0.24596E-05   -0.68044E-07  3216   0.766E-03
   1 F= -.36938864E+03 E0= -.36938864E+03  d E =-.121571E-13
  in kB      89.19288    88.93639    88.36004     0.62227     1.41805     0.36030
  largest force 348.5 meV/Å
point 2
DAV:   8    -0.369258248518E+03    0.28240E-05   -0.83760E-06  4624   0.120E-02
   1 F= -.36925825E+03 E0= -.36925825E+03  d E =-.662043E-20
  in kB      91.48726    95.61674    95.50939     0.72234     0.35365     0.19076
  largest force 497.8 meV/Å
point 3
DAV:   9    -0.369188645214E+03    0.42553E-06   -0.12211E-06  3320   0.670E-03
   1 F= -.36918865E+03 E0= -.36918865E+03  d E =-.121600E-21
  in kB      98.97322    99.77589   100.20715    -0.82905     0.29889    -0.14879
  largest force 244.2 meV/Å
point 4
DAV:   8    -0.369252232841E+03    0.87365E-06   -0.20500E-06  3544   0.119E-02
   1 F= -.36925223E+03 E0= -.36925223E+03  d E =-.249498E-22
  in kB      98.07340    97.64985    97.67433     0.97521     0.62768    -0.20491
  largest force 424.9 meV/Å
point 5
DAV:  10    -0.369304543374E+03   -0.71273E-07   -0.44745E-07  3208   0.574E-03
   1 F= -.36930454E+03 E0= -.36930454E+03  d E =-.363613E-17
  in kB      96.25917    96.33531    95.48348    -0.20758    -0.58729    -0.40104
  largest force 582.7 meV/Å
point 6
DAV:   9    -0.369282468228E+03    0.26881E-05   -0.22456E-06  3552   0.481E-03
   1 F= -.36928247E+03 E0= -.36928247E+03  d E =-.772359E-18
  in kB      96.47609    97.01812    96.76116    -0.04957    -0.07141     0.28521
  largest force 185.9 meV/Å
point 7
DAV:   8    -0.369287129519E+03   -0.20218E-05   -0.61487E-07  3272   0.521E-03
   1 F= -.36928713E+03 E0= -.36928713E+03  d E =-.100309E-19
  in kB      94.59276    96.05529    95.83481    -0.29723     0.25060     0.10785
  largest force 205.9 meV/Å
point 8
DAV:   7    -0.369275406571E+03    0.29462E-05   -0.27650E-06  3528   0.805E-03
   1 F= -.36927541E+03 E0= -.36927541E+03  d E =-.291411E-21
  in kB      97.67580    97.24833    97.34661    -0.28276    -0.12203    -0.20133
  largest force 125.9 meV/Å
point 9
DAV:   9    -0.369280530463E+03   -0.11576E-05   -0.22239E-07  3144   0.338E-03
   1 F= -.36928053E+03 E0= -.36928053E+03  d E =-.270894E-24
  in kB      97.92536    97.70339    97.58449     0.26936    -0.04669     0.61689
  largest force 231.2 meV/Å
point 10
DAV:   8    -0.369283978860E+03   -0.20235E-05   -0.56012E-07  3280   0.536E-03
   1 F= -.36928398E+03 E0= -.36928398E+03  d E =-.352540E-25
  in kB      96.81668    97.22674    96.82866     0.05713     0.28666     0.30812
  largest force 182.7 meV/Å
point 11
DAV:   8    -0.369288596862E+03   -0.28042E-05   -0.66989E-07  3192   0.573E-03
   1 F= -.36928860E+03 E0= -.36928860E+03  d E =-.351416E-26
  in kB      96.38220    96.42232    96.35244    -0.02120    -0.14570     0.04388
  largest force 133.0 meV/Å
point 12
DAV:   6    -0.369285353147E+03   -0.26643E-05   -0.37792E-06  4000   0.120E-02
   1 F= -.36928535E+03 E0= -.36928535E+03  d E =-.151641E-27
  in kB      97.34296    97.11143    96.93114    -0.08615    -0.04762    -0.03020
  largest force 60.8 meV/Å
point 13
DAV:   6    -0.369281249851E+03   -0.92361E-06   -0.32475E-06  4248   0.107E-02
   1 F= -.36928125E+03 E0= -.36928125E+03  d E =-.261084E-31
  in kB      96.63676    97.04002    96.74854     0.28155     0.11339     0.32487
  largest force 163.6 meV/Å
point 14
DAV:   7    -0.369280110044E+03   -0.15979E-05   -0.13326E-06  3256   0.770E-03
   1 F= -.36928011E+03 E0= -.36928011E+03  d E =-.681897E-32
  in kB      97.16479    97.37729    97.18463     0.09124    -0.12983     0.31037
  largest force 94.6 meV/Å
point 15
DAV:   8    -0.369279915377E+03   -0.14016E-05   -0.63174E-07  3240   0.491E-03
   1 F= -.36927992E+03 E0= -.36927992E+03  d E =-.114543E-34
  in kB      96.83248    96.70919    96.75452    -0.00996     0.13345    -0.05658
  largest force 117.6 meV/Å
point 16
DAV:   7    -0.369276563077E+03   -0.95185E-06   -0.71602E-07  3256   0.530E-03
   1 F= -.36927656E+03 E0= -.36927656E+03  d E =-.906341E-36
  in kB      96.84816    97.02035    96.87571     0.11496     0.06145     0.01925
  largest force 51.0 meV/Å
point 17
DAV:   5    -0.369275497199E+03    0.90336E-06   -0.14589E-05  5088   0.156E-02
   1 F= -.36927550E+03 E0= -.36927550E+03  d E =-.312702E-36
  in kB      97.03558    97.12009    96.95817     0.05511    -0.01581     0.03251
  largest force 25.2 meV/Å
point 18
DAV:   6    -0.369273865675E+03   -0.19674E-05   -0.26713E-06  3840   0.985E-03
   1 F= -.36927387E+03 E0= -.36927387E+03  d E =-.106531E-37
  in kB      97.15587    97.13260    97.00946     0.02031    -0.01522     0.00999
  largest force 11.5 meV/Å
```

The last point's cell, positions and forces are:

```
  volume of cell :      408.16
      direct lattice vectors                 reciprocal lattice vectors
     4.447716549  0.003575474 -0.013571914     0.224821201 -0.073433958 -0.023695033
     2.194819696  6.723767355 -0.013118807    -0.000193629  0.148741998 -0.024269531
     2.165947631  2.228901251 13.643108272     0.000223462  0.000069975  0.073250172

 POSITION                                       TOTAL-FORCE (eV/Angst)
 -----------------------------------------------------------------------------------
      5.47961      2.94369      6.38090        -0.000411      0.001861      0.005353
      6.76548      6.96290      7.55304        -0.008451     -0.000284     -0.004554
      2.40537      4.73553      6.02591         0.006933     -0.003819     -0.003682
      6.24623      4.83064      7.58501        -0.002127     -0.001853     -0.003777
      6.46977      6.96143      5.79732         0.002185     -0.000977      0.001678
      4.75032      4.37433      7.39952        -0.000060      0.000467     -0.004454
      4.60724      1.84435      5.57957        -0.008672     -0.003725     -0.000243
      4.07431      2.12890      7.46947        -0.005735      0.002359      0.001005
      3.58378      3.68872      6.14014        -0.005967      0.005942     -0.006089
      2.69130      2.89073      7.54118         0.001986     -0.002648      0.003263
      5.32398      5.97837      6.34369        -0.004372     -0.007476      0.005027
      3.52052      5.99465      7.38640        -0.000003      0.001215      0.002258
      6.52459      5.59268      9.29744        -0.004297      0.003891     -0.002464
      2.14577      3.37544      4.38292        -0.000612      0.001670      0.000498
      2.21627      5.61991      2.18021         0.003393     -0.001793     -0.001253
      6.56015      5.59332     11.46752        -0.003143     -0.000400      0.000715
      6.64317      5.72475      4.30855        -0.003825      0.000081     -0.000297
      2.15143      3.38930      2.19814        -0.001706      0.003309      0.005040
      6.57144      3.35198     11.49476         0.000314      0.003869      0.000369
      2.14196      3.32633      9.29666        -0.000321      0.001215      0.001004
      2.17597      3.36601      0.01328         0.002541     -0.001625      0.000648
      4.40149      3.36556      0.00584         0.000430     -0.000579     -0.000698
      4.38618      3.36932      9.26918        -0.001615      0.006704      0.000951
      4.34829      7.81008      6.76939         0.002644     -0.002592     -0.001866
      4.36908      3.36909      2.17401         0.005733     -0.001283     -0.000653
      4.34660      3.34970     11.47103        -0.001504      0.001055      0.000342
      4.38446      3.29867      4.32103        -0.000703      0.004555     -0.003008
      4.42666      1.13708      2.48466         0.006075     -0.004315     -0.000993
      6.55256      7.83560     11.46577         0.001420     -0.002866      0.001064
      6.54329      7.84177      9.26870        -0.004660     -0.004089     -0.000433
      4.41523      1.12844      0.10197         0.001078      0.000444     -0.000379
      2.18847      1.12703      0.03633         0.001632     -0.003184     -0.001609
      4.32435      7.82115      9.20583         0.001270      0.002518      0.000930
      4.42298      5.58602      4.43338         0.003711     -0.001664      0.000543
      2.19834      1.13214      2.21192         0.002062     -0.007366      0.001293
      4.33029      7.83496     11.44723        -0.001768      0.002907      0.000809
      2.23148      1.12527      4.41187         0.000217      0.004285      0.000856
      4.43437      5.60278      2.20723        -0.000644      0.001402      0.000718
      4.33603      5.59227     11.45917         0.000525      0.000788     -0.001549
      4.31080      5.61898      9.24391         0.000132     -0.005212      0.002826
      4.39393      5.61341      0.01589         0.002260     -0.002270     -0.000639
      2.16598      5.61207      0.00439         0.002266     -0.001028     -0.000179
      5.46702      4.45911      8.11843         0.003903      0.002748      0.010463
      3.29838      4.50087      5.60471        -0.001942     -0.004451      0.006130
      3.26300      2.23807      8.07683         0.005441      0.002813     -0.007190
      5.52574      2.27941      5.61073         0.007640     -0.002764     -0.004340
      3.17592      6.69650      8.05071         0.008469      0.002768      0.002017
      5.50745      6.68533      5.63596         0.001063      0.008763     -0.005501
      3.28760      4.49205      1.06183        -0.001775     -0.000418     -0.000557
      5.45451      4.47358     12.53059        -0.002054      0.000842      0.000349
      3.22843      4.47341     10.33332        -0.000202      0.001145      0.000588
      5.51507      4.49809      3.29445        -0.000965      0.000414      0.000527
      1.06740      2.25878      1.10852        -0.001329     -0.000826      0.000500
      3.24769      2.23402     12.54212        -0.001704      0.000178     -0.000554
      5.47229      2.21830     10.32180        -0.000243      0.000907      0.000194
      3.22501      2.31697      3.27802        -0.001642     -0.002757     -0.000228
      5.51279      6.72404      1.09301        -0.001656     -0.000239     -0.000508
      7.67123      6.71735     12.51152        -0.001247     -0.000178     -0.001044
      5.43333      6.72633     10.32068         0.000134      0.002052     -0.000726
      3.37263      6.67221      3.29084        -0.000101     -0.000493      0.001503
 -----------------------------------------------------------------------------------
    total drift:                                0.044465      0.004590      0.062896
```

The levels, in eV, are:

```
on the mesh  k = 0.0000 0.0000 0.0000  highest filled 1.5231  lowest empty 6.7170
at an edge   k = 0.0000 0.0000 0.0000  highest filled 1.5232  lowest empty 6.7174
```

The gap is 6.7170 − 1.5232 = 5.1938 eV.

Together, the points are:

| pressure (GPa) | volume (Å³/atom) | energy (meV/atom) | a, b, c (Å) | space group | gap (eV) | H–N (Å) | Li–N (Å) | Li–O (Å) |
| --- | --- | --- | --- | --- | --- | --- | --- | --- |
| 0.000 | 7.761 | 0.00 | 4.6265, 7.3329, 14.8035 | P1 | 4.013 | 1.0209 | 2.0763 | 1.9926 |
| 4.007 | 7.306 | 5.32 | 4.5451, 7.2054, 14.4449 | P1 | 4.449 | 1.0190 | 2.0379 | 1.9593 |
| 10.009 | 6.803 | 26.03 | 4.4477, 7.0729, 13.9926 | P1 | 5.194 | 1.0177 | 1.9946 | 1.9206 |

By 10.01 GPa the crystal's lengths have changed by -4.30% on average, and its mean bond lengths by -0.31% for H–N, -3.93% for Li–N and -3.61% for Li–O. The columns of bonds follow the same pairs of atoms at every pressure, those that at rest are within 1.2 times an atom's nearest distance and under 1 Å longer than the sum of the covalent radii, or else under 1.1 times that sum, counting only a cation's distances to anions.

The Birch–Murnaghan equation of third order is P = (3K/2)(x⁷ − x⁵)[1 + (3/4)(K′ − 4)(x² − 1)], with x = (V₀/V)^(1/3). With V₀ held at 7.761 Å³/atom, a fit to 3 points gives K = 59.2 GPa and K′ = 3.79. It returns the pressures 0.000 4.007 10.009 GPa, and misses none by more than 0.000. A single crystal under pressure has the same stress everywhere, so K should equal Reuss's bound from the elastic tensor, which is 58.5 GPa.

The parabola through the three points nearest to zero pressure gives the gap a slope of +102.5 meV/GPa. Against the logarithm of the volume the slope, which is the gap's deformation potential, is -5.74 eV.

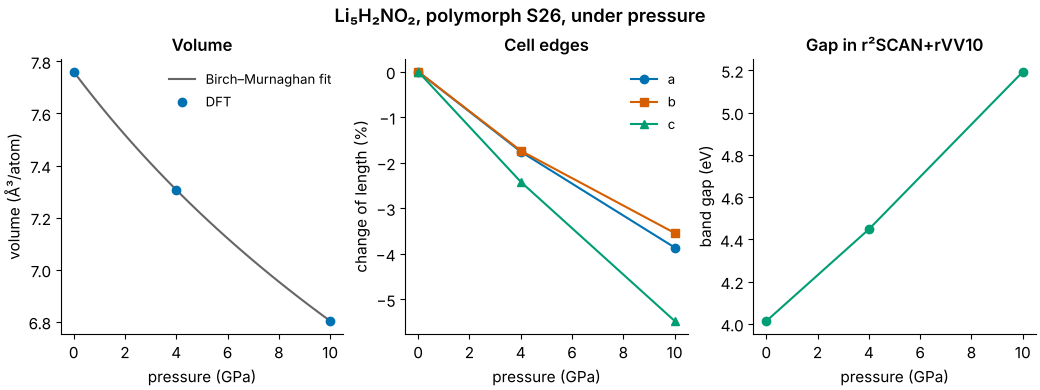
The volume of polymorph S26 against pressure (left), and the change in its cell's edges (middle) and its gap in DFT (right). That is the conventional P1 cell of these runs, whose a, b and c at rest are 4.63, 7.33 and 14.80 Å. At 10.01 GPa the volume is 12.3% smaller than at rest.

### As a strained film

The (0 0 1) planes are the lattice's most widely spaced, with the normal (0.00, 0.00, 1.00), and are the one orientation tried for a film. That plane is stretched or squeezed equally in all directions, as a substrate would hold it, with a positive misfit for a stretch, while the atoms, the thickness and the tilt of the cell's third axis relax. The cell is bulk crystal, with no surface or interface.

At a misfit of -2.0% the points were:

```
point 1
DAV:  14    -0.370561963548E+03    0.10579E-05   -0.11530E-06  3096   0.754E-03
   1 F= -.37056196E+03 E0= -.37056196E+03  d E =-.636446E-13
  in kB      50.78507    43.38287    11.66116     0.26028    -0.02672     0.04112
  largest force 845.1 meV/Å
point 2
DAV:  11    -0.370626229110E+03   -0.19707E-05   -0.74082E-07  3240   0.519E-03
   1 F= -.37062623E+03 E0= -.37062623E+03  d E =-.134971E-31
  in kB      32.94657    32.33124    -1.74261     0.50843     0.08203     0.05470
  largest force 225.3 meV/Å
point 3
DAV:  10    -0.370570627659E+03   -0.21901E-05   -0.69243E-07  3360   0.623E-03
   1 F= -.37057063E+03 E0= -.37057063E+03  d E =-.237290E-12
  in kB      28.75896    30.06107    -8.55482     1.25982    -0.51301     0.20906
  largest force 617.3 meV/Å
point 4
DAV:   8    -0.370633368316E+03    0.16410E-05   -0.74605E-06  5112   0.139E-02
   1 F= -.37063337E+03 E0= -.37063337E+03  d E =-.118601E-14
  in kB      35.60481    33.83821    -2.73401     0.26394     0.07523     0.09204
  largest force 118.3 meV/Å
point 5
DAV:   8    -0.370631701412E+03    0.18997E-05   -0.14056E-06  3376   0.771E-03
   1 F= -.37063170E+03 E0= -.37063170E+03  d E =-.514620E-20
  in kB      34.76679    33.70805    -2.69701     0.28685     0.06775    -0.04553
  largest force 66.2 meV/Å
point 6
DAV:   8    -0.370635668529E+03    0.90921E-06   -0.10892E-06  3344   0.634E-03
   1 F= -.37063567E+03 E0= -.37063567E+03  d E =-.422490E-17
  in kB      34.52063    33.23610    -2.78897     0.44225    -0.00924     0.07114
  largest force 26.5 meV/Å
point 7
DAV:   6    -0.370635985978E+03   -0.94252E-06   -0.22583E-06  3752   0.875E-03
   1 F= -.37063599E+03 E0= -.37063599E+03  d E =-.244817E-18
  in kB      33.85801    32.77911    -2.86216     0.57826    -0.00178     0.06567
  largest force 67.8 meV/Å
point 8
DAV:   6    -0.370636297064E+03   -0.21965E-05   -0.15537E-06  3392   0.714E-03
   1 F= -.37063630E+03 E0= -.37063630E+03  d E =-.647698E-18
  in kB      34.21346    32.86527    -2.79355     0.39595    -0.01879     0.02702
  largest force 26.4 meV/Å
point 9
DAV:   5    -0.370636118513E+03   -0.38508E-06   -0.12126E-05  5520   0.185E-02
   1 F= -.37063612E+03 E0= -.37063612E+03  d E =-.266953E-18
  in kB      34.62593    33.05638    -2.73649     0.56147     0.02508     0.11359
  largest force 30.5 meV/Å
point 10
DAV:   6    -0.370636552768E+03   -0.21585E-05   -0.11538E-06  3320   0.677E-03
   1 F= -.37063655E+03 E0= -.37063655E+03  d E =-.386961E-18
  in kB      34.39649    32.93132    -2.72759     0.52251    -0.01554     0.01106
  largest force 9.1 meV/Å
```

The last point's cell, positions and forces are:

```
  volume of cell :      450.50
      direct lattice vectors                 reciprocal lattice vectors
     4.534003899  0.000225298  0.000639511     0.220562416 -0.072076969 -0.022856538
     2.232246997  6.830731743  0.000496744    -0.000004042  0.146400187 -0.022916093
     2.251569809  2.277066942 14.546717252    -0.000009696 -0.000001831  0.068745820

 POSITION                                       TOTAL-FORCE (eV/Angst)
 -----------------------------------------------------------------------------------
      5.82094      3.09814      6.55626         0.002396      0.005134      0.001763
      6.99303      7.00744      8.12644        -0.001554     -0.000038     -0.000280
      2.61828      4.90747      6.39125         0.005576      0.000338     -0.001423
      6.18984      5.06660      8.20033         0.000827     -0.000515     -0.000844
      6.50824      7.06054      6.13419         0.007612      0.000252     -0.000232
      5.00311      4.02195      8.20137        -0.000670     -0.001798      0.000003
      4.67951      2.03707      6.13322        -0.003539     -0.003123      0.004960
      4.19357      2.09365      8.12603         0.001173     -0.000946     -0.001982
      4.02893      4.19215      6.40078        -0.007588      0.001883     -0.003447
      2.89838      2.99809      8.17486        -0.001084     -0.000506     -0.000225
      5.36525      5.99954      6.55301        -0.000282     -0.005051      0.003450
      3.75206      6.10047      8.16504        -0.000582      0.003018     -0.001301
      6.68168      5.66163     10.04484         0.000513      0.000004      0.000635
      2.17265      3.43228      4.56136        -0.000298      0.000451     -0.000332
      2.23826      5.69081      2.26309        -0.000389      0.001607     -0.002810
      6.71601      5.69161     12.30177        -0.000567      0.001714     -0.000375
      6.76154      5.85698      4.51623        -0.001166     -0.001385     -0.000188
      2.15745      3.42260      2.29335         0.000148      0.000272     -0.000359
      6.72979      3.41428     12.33279        -0.000199     -0.000741      0.000359
      2.24262      3.39097     10.02309         0.000089     -0.000344      0.000577
      2.19803      3.41559      0.02432        -0.000290     -0.000569     -0.000385
      4.46633      3.41381      0.02128        -0.000344     -0.000008     -0.000291
      4.50801      3.43187     10.04807         0.000316     -0.000341      0.001416
      2.21093      1.13222      7.18729         0.003052     -0.000350     -0.000649
      4.41862      3.41291      2.27942         0.000402      0.000186     -0.000200
      4.46086      3.41584     12.30696        -0.003991      0.002193      0.000930
      4.42699      3.24145      4.52297        -0.000233      0.000335      0.001073
      4.47383      1.13342      2.58855        -0.001014      0.001321     -0.000859
      6.71595      7.97003     12.28994         0.002925      0.002631      0.004263
      6.71407      7.96317     10.00853         0.000021      0.000384      0.001047
      4.47726      1.13675      0.12685         0.000591      0.000253      0.001600
      2.20836      1.13829      0.03704         0.003019     -0.001251     -0.000482
      4.44571      7.96444      9.88228        -0.000320     -0.000435     -0.000225
      4.48491      5.66381      4.56061        -0.001572     -0.001276     -0.002881
      2.21018      1.13766      2.29542         0.000622     -0.000307      0.000089
      4.45058      7.96916     12.24581         0.000425      0.000666      0.000466
      2.20863      1.13569      4.61240         0.000621      0.000335     -0.000393
      4.49930      5.68001      2.29280        -0.000188      0.000084      0.000341
      4.44842      5.69429     12.29349        -0.000337      0.001393     -0.002157
      4.41010      5.70493     10.00548        -0.000870     -0.001156     -0.000135
      4.45332      5.69355      0.02303        -0.001336     -0.000975      0.000207
      4.43625      7.97013     14.54034        -0.000919      0.000045     -0.001011
      5.59562      4.54576      8.84071         0.000598      0.000313      0.000530
      3.32752      4.54912      5.75604         0.002201     -0.001290      0.005802
      3.38764      2.28556      8.72345        -0.001668      0.001838      0.001821
      5.64159      2.30963      5.93339        -0.001021     -0.002279     -0.008698
      3.26713      6.81190      8.71921         0.004706     -0.006359      0.000748
      5.54696      6.78821      5.93084        -0.005062      0.004155     -0.005596
      3.32683      4.55239      1.10060        -0.000216      0.000228      0.000672
      5.58594      4.55480     13.39181        -0.000551      0.000771      0.000107
      3.32586      4.55090     11.11979        -0.000172     -0.000236      0.000050
      5.59522      4.54995      3.44092        -0.000062      0.000370      0.000130
      1.06340      2.29225      1.13798         0.000502      0.000058      0.000999
      3.34215      2.27324     13.38437        -0.000768      0.000523      0.001400
      5.61968      2.26174     11.08211        -0.000056     -0.000797      0.000844
      3.24161      2.33498      3.39689         0.000658      0.000040      0.000008
      5.58975      6.81268      1.13539         0.000030     -0.000190      0.000189
      7.84577      6.83192     13.37083        -0.000055      0.000039      0.000622
      5.56910      6.83773     11.07548         0.000132     -0.000138      0.000411
      3.41285      6.76612      3.39420        -0.000192     -0.000429      0.000249
 -----------------------------------------------------------------------------------
    total drift:                                0.001752      0.007135      0.033764
```

The levels, in eV, are:

```
on the mesh  k = 0.0000 0.0000 0.0000  highest filled 1.1235  lowest empty 5.2391
at an edge   k = 0.0000 0.0000 0.0000  highest filled 1.1237  lowest empty 5.2391
```

The gap is 5.2391 − 1.1237 = 4.1154 eV.

At a misfit of +2.0% the points were:

```
point 1
DAV:  11    -0.370577408453E+03    0.44691E-06   -0.69169E-06  4424   0.179E-02
   1 F= -.37057741E+03 E0= -.37057741E+03  d E =-.538536E-28
  in kB     -49.11989   -42.85718   -14.22603    -0.09622     0.00477     0.05853
  largest force 747.7 meV/Å
point 2
DAV:  11    -0.370644136902E+03    0.71623E-06   -0.21825E-06  3352   0.100E-02
   1 F= -.37064414E+03 E0= -.37064414E+03  d E =-.367652E-38
  in kB     -34.50318   -33.93467    -2.64026    -0.16092     0.04623     0.04884
  largest force 61.6 meV/Å
point 3
DAV:   7    -0.370645233416E+03   -0.27858E-05   -0.16608E-05  5688   0.174E-02
   1 F= -.37064523E+03 E0= -.37064523E+03  d E =-.111250E-32
  in kB     -34.69366   -33.72604    -2.17418    -0.25205    -0.02587     0.00680
  largest force 32.1 meV/Å
point 4
DAV:   6    -0.370646721573E+03    0.16142E-05   -0.23717E-05  5640   0.277E-02
   1 F= -.37064672E+03 E0= -.37064672E+03  d E =-.153923E-29
  in kB     -35.31189   -33.85587    -2.61831    -0.30202     0.01908    -0.00745
  largest force 47.1 meV/Å
point 5
DAV:   6    -0.370646744342E+03    0.72642E-06   -0.21334E-05  5760   0.269E-02
   1 F= -.37064674E+03 E0= -.37064674E+03  d E =-.258402E-28
  in kB     -35.40559   -33.89643    -3.02504    -0.36239    -0.01109     0.02175
  largest force 34.7 meV/Å
point 6
DAV:   6    -0.370647144148E+03   -0.11570E-06   -0.12975E-05  5472   0.205E-02
   1 F= -.37064714E+03 E0= -.37064714E+03  d E =-.941602E-29
  in kB     -34.95887   -33.77125    -2.58643    -0.34093     0.02106     0.00540
  largest force 10.6 meV/Å
point 7
DAV:   5    -0.370647291149E+03    0.45258E-06   -0.37607E-06  3672   0.864E-03
   1 F= -.37064729E+03 E0= -.37064729E+03  d E =-.183384E-28
  in kB     -34.96965   -33.73874    -2.63926    -0.34717     0.01104     0.03770
  largest force 6.6 meV/Å
```

The last point's cell, positions and forces are:

```
  volume of cell :      480.71
      direct lattice vectors                 reciprocal lattice vectors
     4.719065299  0.000234472  0.000475155     0.211912150 -0.069258252 -0.023219195
     2.323359202  7.109536763 -0.001983163    -0.000004651  0.140651185 -0.023214425
     2.342807939  2.364886580 14.327867549    -0.000007028  0.000021765  0.069791614

 POSITION                                       TOTAL-FORCE (eV/Angst)
 -----------------------------------------------------------------------------------
      6.00529      3.13094      6.54324        -0.001184      0.001821      0.001594
      7.31805      7.30856      7.97560        -0.001780      0.000656     -0.000457
      2.69661      4.95760      6.31421        -0.000094     -0.006438     -0.001296
      6.43988      5.20808      8.04069        -0.000609      0.001182      0.000037
      6.70271      7.41210      5.99493         0.001739      0.001702      0.000123
      5.20974      4.22328      8.04416        -0.001317     -0.000268      0.000583
      4.94389      2.05701      5.99715        -0.003290     -0.001042     -0.001015
      4.30824      2.15713      7.97554        -0.000925      0.000031      0.000326
      4.21159      4.52647      6.33139         0.000087      0.005595     -0.000300
      3.04073      3.08214      8.00426        -0.001031      0.001370     -0.000118
      5.63818      6.34295      6.54296         0.000316     -0.000000      0.001841
      3.86934      6.39071      7.97641        -0.000315      0.000567      0.000490
      6.95989      5.89773      9.84900        -0.000713     -0.000325      0.000061
      2.25904      3.56190      4.52633         0.002222     -0.000050     -0.001637
      2.34310      5.92622      2.24317        -0.001722      0.000884     -0.000216
      6.99721      5.91005     12.09542         0.000472     -0.000582      0.000411
      7.05737      6.07399      4.49449         0.004698     -0.003229      0.003377
      2.23875      3.56422      2.27928        -0.001206      0.000339      0.000765
      7.00859      3.54198     12.15537         0.001524      0.000014      0.000137
      2.31309      3.52938      9.85092         0.000607     -0.000316      0.000653
      2.29987      3.55013      0.02817        -0.001655     -0.002999     -0.000901
      4.65769      3.54505      0.01257        -0.000793      0.000297     -0.000360
      4.67568      3.55709      9.85682         0.001655     -0.000656     -0.000730
      2.30183      1.18619      7.08035        -0.000752     -0.000002      0.001066
      4.59211      3.55714      2.25313        -0.001436      0.001301      0.000237
      4.64650      3.54552     12.10552        -0.001987     -0.000794      0.000439
      4.58526      3.40253      4.50397        -0.002287      0.000771     -0.000388
      4.66262      1.18807      2.65109        -0.001079      0.003289     -0.000831
      6.98360      8.28254     12.09367         0.000219      0.000508     -0.000734
      6.97502      8.28446      9.83045         0.001583      0.001475     -0.000430
      4.66457      1.18071      0.17480         0.000156      0.000242     -0.000907
      2.30700      1.17881      0.03360        -0.001083     -0.000503     -0.000697
      4.61577      8.28421      9.71271        -0.000760      0.000758     -0.000439
      4.66444      5.91221      4.52774        -0.000155      0.001009     -0.001134
      2.30100      1.18744      2.27552        -0.000687      0.001699      0.000169
      4.62440      8.28499     12.04403        -0.000816     -0.000671      0.000131
      2.30294      1.18253      4.56072         0.000279      0.000497     -0.000421
      4.69618      5.92019      2.28147         0.000031     -0.000704      0.000467
      4.63304      5.91650     12.08925        -0.003077     -0.000597     -0.000288
      4.60016      5.92822      9.81461         0.001695      0.000497     -0.002068
      4.64321      5.91660      0.02904         0.001045     -0.000838     -0.000313
      4.62670      8.28924     14.32188        -0.000804      0.000267      0.000341
      5.82056      4.72314      8.68925        -0.001745      0.001231      0.001534
      3.46052      4.73873      5.67549         0.000016     -0.000738      0.002135
      3.50433      2.36675      8.57290        -0.001321      0.000371      0.000637
      5.89346      2.39672      5.84143         0.002033     -0.000348     -0.001842
      3.40856      7.09379      8.56282        -0.001094      0.000674      0.000709
      5.75053      7.07842      5.84226        -0.002615     -0.000682     -0.000656
      3.46782      4.73687      1.08667         0.003151     -0.002334     -0.001029
      5.81528      4.73354     13.17649         0.002376      0.000678      0.000210
      3.46080      4.73029     10.91661        -0.000476      0.001695      0.000415
      5.82418      4.74018      3.41965         0.001826     -0.001754      0.000923
      1.11575      2.39247      1.12751         0.002499     -0.001898     -0.000967
      3.48378      2.35526     13.17357         0.001147     -0.000114     -0.000626
      5.83871      2.34411     10.88707        -0.001308      0.001403      0.000214
      3.37302      2.43875      3.36672         0.003445     -0.002311      0.000034
      5.81800      7.08276      1.12443         0.000380     -0.002217     -0.000751
      8.16791      7.09950     13.15253         0.001925      0.000085     -0.000489
      5.79597      7.11010     10.87444        -0.000917      0.001310      0.000535
      3.55483      7.04142      3.36449         0.003904     -0.001808      0.001449
 -----------------------------------------------------------------------------------
    total drift:                                0.043663      0.002370     -0.028832
```

The levels, in eV, are:

```
on the mesh  k = 0.0000 0.0000 0.0000  highest filled 0.6879  lowest empty 4.6105
at an edge   k = 0.0000 0.0000 0.0000  highest filled 0.6879  lowest empty 4.6106
```

The gap is 4.6105 − 0.6879 = 3.9226 eV.

The stress that the unstrained cell keeps does work on any strain, which would favour one sign. So the strain energy is the energy less V₀ σ₀:ε, where ε is the whole strain of the relaxed cell. Together, the points are:

| misfit (%) | energy (meV/atom) | strain energy (meV/atom) | from the elastic tensor (meV/atom) | mean tension in the plane (GPa) | strain along the normal (%) | space group | gap (eV) |
| --- | --- | --- | --- | --- | --- | --- | --- |
| -2.0 | 3.32 | 3.30 | 3.28 | -3.634 | 0.74 | P1 | 4.115 |
| 0.0 | 0.00 | 0.00 | 0.00 | 0.000 | 0.00 | P1 | 4.013 |
| 2.0 | 3.14 | 3.15 | 3.28 | 3.185 | -0.77 | P1 | 3.923 |

The elastic tensor gives this plane a biaxial modulus M of 169.3 GPa, an energy of M e² per volume, and a strain along the normal of -0.37 e. The strain energies depart from that as the response stops being linear.

A strain can split a band edge or change which band it is, so the gap's slope is given for each side, from the unstrained point and the nearest other. For each 1% by which the misfit rises it is -51 meV when squeezed and -45 meV when stretched.

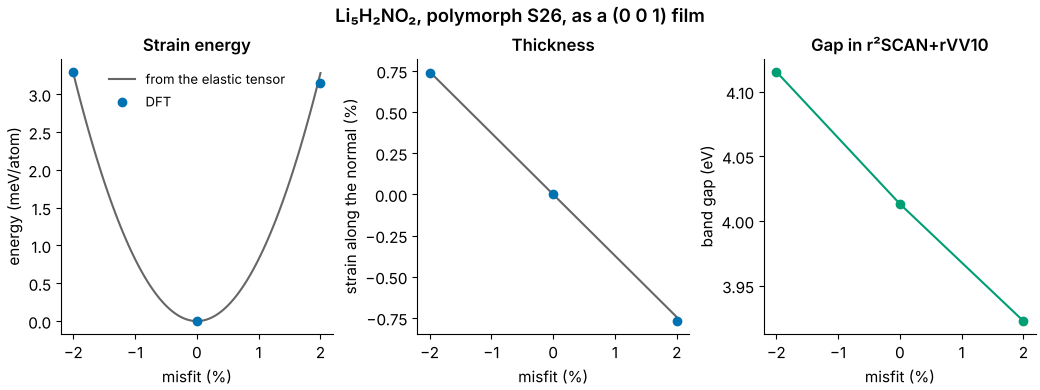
The strain energy of polymorph S26 when its (0 0 1) plane is stretched or squeezed equally in all directions (left), and its strain along the normal (middle) and its gap in DFT (right). The grey lines are what the elastic tensor predicts.

### Runs that are left out

The relaxation at 20 GPa is left out, since its atoms were still moving when it stopped, with a force of 151 meV/Å. Its last point was:

```
DAV:   8    -0.366385593299E+03   -0.24206E-05   -0.75906E-07  3344   0.530E-03
   1 F= -.36638559E+03 E0= -.36638559E+03  d E =-.173055E-13
  in kB     196.96757   196.82190   196.40124    -0.40464     0.23422     0.35505
```

The last point's cell, positions and forces are:

```
  volume of cell :      375.81
      direct lattice vectors                 reciprocal lattice vectors
     4.334402391  0.004097264 -0.019185772     0.230676184 -0.075331459 -0.024249770
     2.140001875  6.560234158 -0.022455711    -0.000254295  0.152431315 -0.024896759
     2.094008578  2.160648798 13.207262755     0.000334664  0.000149740  0.075638358

 POSITION                                       TOTAL-FORCE (eV/Angst)
 -----------------------------------------------------------------------------------
      5.29351      2.83962      6.25984        -0.003554      0.001156     -0.005332
      6.55422      6.80224      7.26292        -0.000936     -0.000714      0.003800
      2.26245      4.53549      5.80966        -0.103728      0.061638      0.017298
      6.12835      4.66623      7.28916        -0.115169     -0.052199      0.079092
      6.35781      6.80738      5.58192        -0.030562     -0.002133     -0.005992
      4.59735      4.32371      7.06247        -0.015518      0.003199     -0.034018
      4.45480      1.79262      5.34874         0.013730      0.004394     -0.007109
      3.96702      2.05195      7.17012         0.005342     -0.002615     -0.008563
      3.45347      3.52620      5.95139         0.033741     -0.029779      0.001865
      2.58731      2.81348      7.24477        -0.005381     -0.015391      0.011155
      5.23327      5.87276      6.23617         0.017798      0.015652     -0.035037
      3.37669      5.80076      7.06570         0.000250      0.000440     -0.005055
      6.33799      5.44767      8.95288         0.002433     -0.009646     -0.003680
      2.09836      3.28413      4.27698         0.006247     -0.008303      0.001262
      2.16307      5.48987      2.13210         0.000813      0.003763      0.003555
      6.37730      5.45172     11.07500        -0.000764      0.000392     -0.002432
      6.47661      5.57048      4.19668         0.002743      0.005309     -0.002915
      2.10978      3.30976      2.14582         0.000139     -0.002899      0.001858
      6.38978      3.26578     11.09694        -0.000109      0.001199     -0.000180
      2.06801      3.23102      8.95920        -0.002011     -0.002429      0.004160
      2.12456      3.28716      0.01433        -0.001867      0.002085     -0.000788
      4.29561      3.28879      0.00510        -0.001917      0.000976     -0.000615
      4.25271      3.27667      8.92873         0.007264     -0.000867     -0.003966
      4.21955      7.59361      6.55017         0.001248      0.006861      0.002732
      4.27199      3.28565      2.12597        -0.003427     -0.001413     -0.001301
      4.22162      3.26160     11.08070        -0.000445      0.000540     -0.000872
      4.28263      3.25100      4.21426         0.002735     -0.018041      0.005308
      4.32226      1.10907      2.40416        -0.006473     -0.003196     -0.004440
      6.36997      7.63967     11.07187        -0.001262     -0.000097     -0.000710
      6.36102      7.63604      8.92166         0.001679     -0.001022      0.000614
      4.30560      1.10649      0.08208         0.002658     -0.000656      0.000997
      2.13817      1.10741      0.03582         0.001111      0.001883      0.001280
      4.19602      7.61550      8.88228         0.000560     -0.002285     -0.000572
      4.31275      5.45524      4.33545        -0.005598      0.001968     -0.013241
      2.14800      1.10373      2.16420         0.001367      0.003273      0.000135
      4.20490      7.63736     11.06468        -0.000366      0.000738     -0.001295
      2.18117      1.10066      4.30442         0.000539     -0.006212      0.006426
      4.32441      5.46923      2.14998        -0.001096     -0.001859      0.000576
      4.21088      5.44994     11.07134        -0.000839     -0.000987      0.000645
      4.18537      5.46702      8.89819        -0.001937      0.000954      0.000360
      4.28978      5.48571      0.00902         0.002374      0.002169     -0.000855
      2.11848      5.48298      0.00544        -0.000660     -0.000473     -0.000017
      5.31081      4.33038      7.78813         0.132931      0.062379     -0.036183
      3.21223      4.39440      5.49495         0.062266     -0.021520     -0.022146
      3.16224      2.16887      7.77859        -0.011350      0.008054     -0.005551
      5.36762      2.22314      5.45546        -0.008237     -0.008083      0.008740
      3.07882      6.51235      7.74437         0.010368      0.018711     -0.001813
      5.39229      6.52603      5.47608         0.015620     -0.020187      0.044412
      3.21153      4.38768      1.04313        -0.000002     -0.000748      0.001848
      5.30300      4.35591     12.12494         0.000414      0.001062     -0.001198
      3.12908      4.35463      9.97725         0.001189      0.001200     -0.000086
      5.38356      4.39259      3.21277        -0.002425     -0.000683      0.006271
      1.04475      2.20122      1.09297        -0.000404      0.001377      0.001656
      3.15008      2.17462     12.14177         0.000351      0.001150     -0.001005
      5.31513      2.15594      9.97003         0.000654      0.000997     -0.000694
      3.16052      2.25502      3.21288        -0.000553     -0.000422      0.001853
      5.38169      6.57114      1.06730         0.000258     -0.000554      0.001382
      7.46279      6.54688     12.10491         0.000317      0.001366     -0.001122
      5.27868      6.55135      9.96650        -0.000569      0.000975     -0.002098
      3.28751      6.51947      3.22218        -0.001978     -0.000445      0.001600
 -----------------------------------------------------------------------------------
    total drift:                               -0.048303      0.033698     -0.023925
```

### How far to trust it

These runs follow this polymorph alone, in its own cell and symmetry, so they would miss most transitions. These gaps are those of r²SCAN+rVV10, which are usually too small, so their changes mean more than their sizes.

## Ideal strength of Li5H2NO2, polymorph S26

The ideal strength is the highest stress that a perfect crystal bears before it gives way. A real one fails at its flaws far sooner, but the ideal strength sets the limit, and shows which bonds go first and whether shear or tension is the easier way to fail.

The settings and the unstrained structure are those of the elastic constants: VASP with plane waves up to 600 eV and r²SCAN+rVV10, in a cell of 60 atoms with a 4×3×2 k-mesh. There is no spin polarisation or spin–orbit coupling. A load is applied in steps, each to the last one's relaxed cell. One strain is imposed, and the other five and the atoms relax until those stresses match the unstrained cell's, to forces under 10 meV/Å, or 20 after eight points. A relaxation starts from a guess in the open learned potential PET-OMat, where that stays near the start. That guess could break a bond too soon, so where the stress falls by over 3% straight after its highest, the step is done again without it. A load ends once its stress has fallen by about 2% from its highest, or after twelve steps, or at a step that doesn't settle. So only the first peak is found, which may be a slip or a change of structure rather than a fracture. The first pull is across the most widely spaced planes. The shear slides the most widely spaced planes along their shortest repeat, in one sense only. The cell keeps whatever symmetry the load leaves it, so a weaker way of failing that breaks that symmetry, or needs a larger cell, would be missed. The numbers of k-points and of points in the Fourier grids stay as they were, so along a stretch the k-mesh gets finer and the grids coarser.

For each point the listings have VASP's last cycle, its energy in eV and its stress, and then the largest force. The stress is in kbar, in the order xx, yy, zz, xy, yz, zx, and is positive in compression. In the tables it is multiplied by −0.1 and resolved on the load. It is the true stress, and the strain is the engineering one. Normal stresses first have the finite basis's offset taken off, which is 0.267 GPa, with tension positive, times the unstrained volume over the cell's own. The unstrained cell keeps a stress of -0.009 -0.008 0.001 0.000 -0.004 0.001 GPa, with tension positive and in the order xx, yy, zz, yz, xz, xy. Indices are the conventional cell's, and Cartesian directions refer to the frame that has x along a and y in the plane of a and b. The unstrained cell's last point was:

```
DAV:  14    -0.370835488329E+03    0.64210E-08   -0.31667E-11  2352   0.282E-05
   1 F= -.37083549E+03 E0= -.37083549E+03  d E =-.697996E-19
  in kB      -2.57813    -2.58831    -2.68433    -0.00965    -0.00003     0.03957
```

Gaps are followed on the k-mesh alone, whose points are in the calculated cell's reciprocal vectors, so the true one may be smaller.

The levels, in eV, are:

```
on the mesh  k = 0.0000 0.0000 0.0000  highest filled 0.8969  lowest empty 4.9101
```

The gap is 4.9101 − 0.8969 = 4.0132 eV.

### The pull along [−1 −1 3]

In Cartesian axes the pull is along (0.00, 0.00, 1.00). Each step adds a strain of 4% to the last cell. Step 3, where the stress falls, started without a guess.

Step 1:

```
point 1
DAV:  11    -0.370419233435E+03   -0.23269E-05   -0.59012E-06  4392   0.177E-02
   1 F= -.37041923E+03 E0= -.37041923E+03  d E =-.725500E-51
  in kB     -13.00159   -13.49629   -73.86986     0.74496    -0.04697     0.04076
  largest force 719.3 meV/Å
point 2
DAV:  12    -0.370617815423E+03   -0.96851E-06   -0.46527E-06  4456   0.118E-02
   1 F= -.37061782E+03 E0= -.37061782E+03  d E =-.196032E-35
  in kB      -3.94388    -3.58500   -43.50579     0.31366     0.03961    -0.02391
  largest force 112.0 meV/Å
point 3
DAV:  11    -0.370626644112E+03   -0.11143E-05   -0.12472E-06  3288   0.727E-03
   1 F= -.37062664E+03 E0= -.37062664E+03  d E =-.360511E-11
  in kB      -2.11986    -2.11562   -37.49235    -0.17259    -0.04129     0.21467
  largest force 45.9 meV/Å
point 4
DAV:   8    -0.370627585531E+03    0.96711E-06   -0.31778E-06  4424   0.162E-02
   1 F= -.37062759E+03 E0= -.37062759E+03  d E =-.669461E-12
  in kB      -2.07511    -2.03039   -34.32579    -0.15032    -0.00832    -0.06644
  largest force 35.5 meV/Å
point 5
DAV:   9    -0.370628917877E+03   -0.33105E-06   -0.18399E-06  3376   0.827E-03
   1 F= -.37062892E+03 E0= -.37062892E+03  d E =-.128194E-43
  in kB      -2.49991    -2.46537   -35.76495     0.00805    -0.01953     0.01530
  largest force 20.7 meV/Å
point 6
DAV:   7    -0.370628763631E+03    0.29127E-05   -0.19957E-06  3536   0.102E-02
   1 F= -.37062876E+03 E0= -.37062876E+03  d E =-.168627E-41
  in kB      -2.59825    -2.65111   -36.68726     0.04078    -0.00412     0.08911
  largest force 28.8 meV/Å
point 7
DAV:   6    -0.370629182633E+03    0.14318E-05   -0.98696E-06  5056   0.173E-02
   1 F= -.37062918E+03 E0= -.37062918E+03  d E =-.334976E-42
  in kB      -2.52335    -2.50957   -35.82777    -0.01411    -0.02264     0.04789
  largest force 10.6 meV/Å
point 8
DAV:   5    -0.370629123087E+03   -0.28506E-05   -0.21810E-05  5976   0.215E-02
   1 F= -.37062912E+03 E0= -.37062912E+03  d E =-.540129E-42
  in kB      -2.50986    -2.51932   -35.73709    -0.00459    -0.00649     0.02000
  largest force 14.3 meV/Å
point 9
DAV:   6    -0.370629229739E+03    0.13292E-05   -0.15760E-06  3072   0.101E-02
   1 F= -.37062923E+03 E0= -.37062923E+03  d E =-.152987E-42
  in kB      -2.48240    -2.49964   -35.91164    -0.00440    -0.00675     0.03903
  largest force 4.5 meV/Å
```

The last point's cell, positions and forces are:

```
  volume of cell :      481.05
      direct lattice vectors                 reciprocal lattice vectors
     4.614059829  0.008280131 -0.000240683     0.216855674 -0.071300808 -0.022121289
     2.283790842  6.946641928 -0.002177934    -0.000259629  0.144032858 -0.022152185
     2.292509320  2.313631676 15.016296863     0.000003438  0.000019747  0.066590747

 POSITION                                       TOTAL-FORCE (eV/Angst)
 -----------------------------------------------------------------------------------
      5.95777      3.17661      6.63750        -0.000244      0.002583      0.001971
      7.13897      7.12042      8.50514        -0.000953      0.000377     -0.000220
      2.68989      4.99085      6.45013        -0.000147     -0.000032     -0.000081
      6.28953      5.14485      8.59213         0.000230      0.000059     -0.000551
      6.59400      7.17222      6.27187        -0.001361     -0.000428     -0.000078
      5.10906      4.09663      8.59181        -0.000536     -0.000180     -0.000200
      4.81595      2.09568      6.27606        -0.000930     -0.000075      0.000025
      4.24991      2.14490      8.50803        -0.000395      0.000050      0.000444
      4.09732      4.27755      6.45421        -0.000338     -0.000119     -0.000026
      2.92804      3.02098      8.57810        -0.000276      0.000442     -0.000141
      5.44734      6.09736      6.63491        -0.001058     -0.000693      0.000121
      3.84566      6.23702      8.55808         0.000576     -0.000599     -0.000493
      6.80211      5.76433     10.44359         0.000606     -0.000711      0.001047
      2.21438      3.50695      4.60763        -0.000138      0.000468     -0.000796
      2.29475      5.78777      2.28956        -0.000877      0.000769     -0.000939
      6.84098      5.78526     12.73434         0.000556     -0.000029     -0.000761
      6.90316      5.98441      4.57789        -0.000537     -0.000024     -0.000590
      2.19906      3.48265      2.31422        -0.000667      0.000667     -0.002473
      6.85196      3.47161     12.78105         0.000614      0.000574      0.000221
      2.28185      3.45050     10.44516        -0.000287      0.000181      0.000345
      2.24347      3.47211      0.01792         0.000210      0.000420      0.000173
      4.55051      3.47234      0.01008         0.000110      0.000559      0.000650
      4.58838      3.48964     10.45129        -0.000260     -0.000499      0.003355
      2.25936      1.16321      7.32538         0.000452     -0.001889     -0.000134
      4.49856      3.48055      2.29945        -0.000182      0.000277      0.000223
      4.54120      3.47022     12.74765        -0.000824     -0.000814      0.000699
      4.50102      3.28893      4.58570        -0.002224      0.001027      0.000648
      4.56139      1.16296      2.63701        -0.000095     -0.000659     -0.001113
      6.84006      8.10111     12.72705         0.002067     -0.000861      0.001286
      6.83455      8.10321     10.42305         0.001375     -0.000772     -0.000145
      4.56562      1.16180      0.13946         0.000383      0.003291     -0.002689
      2.25702      1.15607      0.03800        -0.000074      0.000669      0.001196
      4.52968      8.09474     10.24898         0.002990     -0.001648      0.002401
      4.57540      5.75985      4.60742        -0.000265      0.000828     -0.001657
      2.25551      1.16326      2.33003        -0.002692      0.000206      0.000043
      4.53434      8.09926     12.66473         0.000898     -0.000457      0.001886
      2.25569      1.15962      4.68950        -0.001160      0.000683     -0.002514
      4.59419      5.78657      2.31401        -0.000049     -0.000333     -0.002024
      4.53098      5.78536     12.72936         0.000364      0.000458      0.000322
      4.49278      5.79391     10.41833        -0.000204     -0.000307      0.000420
      4.54195      5.78751      0.01613        -0.000178      0.000472      0.000371
      4.52644      8.10418     15.00374        -0.000207      0.000182      0.000681
      5.69737      4.62253      9.23693        -0.000498      0.000235     -0.001504
      3.39505      4.63344      5.80607         0.000026      0.000810      0.002037
      3.44664      2.31988      9.11503        -0.000208     -0.000505     -0.002289
      5.77133      2.36907      6.03828         0.000593     -0.002103     -0.000217
      3.32705      6.92616      9.11039        -0.000859      0.000677     -0.001043
      5.63622      6.90513      6.03655         0.002055      0.000881      0.002200
      3.39421      4.63161      1.10594         0.000346     -0.000797      0.001419
      5.68925      4.63199     13.84024        -0.000274     -0.000759     -0.001831
      3.38766      4.62451     11.54019        -0.000767     -0.000052     -0.004162
      5.70276      4.63803      3.47661         0.000346      0.000736      0.004127
      1.09025      2.33387      1.14670         0.000339     -0.001101      0.001863
      3.40332      2.30724     13.83438        -0.000054     -0.001011     -0.001392
      5.71508      2.30304     11.49849        -0.000255     -0.000210     -0.003627
      3.30145      2.38332      3.43530         0.002446      0.000632      0.003769
      5.70153      6.93126      1.14235         0.001161     -0.000141      0.001406
      7.99124      6.94861     13.81429        -0.000049     -0.001180     -0.001776
      5.67282      6.95029     11.48804        -0.000599     -0.000220     -0.003965
      3.49087      6.88418      3.43276         0.001978     -0.000007      0.004081
 -----------------------------------------------------------------------------------
    total drift:                                0.031634      0.015720     -0.070335
```

The levels, in eV, are:

```
on the mesh  k = 0.0000 0.0000 0.0000  highest filled 0.7417  lowest empty 4.4410
```

The gap is 4.4410 − 0.7417 = 3.6993 eV.

Step 2:

```
point 1
DAV:  11    -0.369823124089E+03    0.12429E-05   -0.19498E-06  4056   0.157E-02
   1 F= -.36982312E+03 E0= -.36982312E+03  d E =-.695731E-30
  in kB     -11.24546   -11.57148  -103.28012     0.77452    -0.02728    -0.02240
  largest force 705.7 meV/Å
point 2
DAV:  12    -0.370075248911E+03   -0.85576E-06   -0.57393E-07  3416   0.522E-03
   1 F= -.37007525E+03 E0= -.37007525E+03  d E =-.241647E-20
  in kB      -3.49774    -3.18522   -71.54613     0.29063    -0.18261    -0.02432
  largest force 145.2 meV/Å
point 3
DAV:  12    -0.370161740833E+03   -0.14869E-05   -0.85882E-07  3824   0.653E-03
   1 F= -.37016174E+03 E0= -.37016174E+03  d E =-.130747E-28
  in kB      -1.76141    -1.39154   -46.52539     0.20242     0.00137    -0.09632
  largest force 118.0 meV/Å
point 4
DAV:  11    -0.370170293914E+03   -0.48370E-06   -0.22545E-06  4048   0.130E-02
   1 F= -.37017029E+03 E0= -.37017029E+03  d E =-.550221E-33
  in kB      -2.31991    -2.36114   -37.79784     0.01277    -0.20452     0.04090
  largest force 107.6 meV/Å
point 5
DAV:   9    -0.370172474856E+03   -0.75061E-06   -0.16657E-06  3328   0.978E-03
   1 F= -.37017247E+03 E0= -.37017247E+03  d E =-.794952E-32
  in kB      -2.48556    -2.78054   -36.03062    -0.08023     0.16760     0.39404
  largest force 110.0 meV/Å
point 6
DAV:   7    -0.370173234902E+03    0.63177E-06   -0.35385E-06  3704   0.132E-02
   1 F= -.37017323E+03 E0= -.37017323E+03  d E =-.295088E-31
  in kB      -2.61410    -2.87014   -36.24699    -0.01345    -0.01471     0.01107
  largest force 74.9 meV/Å
point 7
DAV:   6    -0.370174189710E+03    0.10119E-05   -0.16782E-05  5480   0.230E-02
   1 F= -.37017419E+03 E0= -.37017419E+03  d E =-.714694E-31
  in kB      -2.53122    -2.63899   -36.21059     0.09733     0.06379     0.00815
  largest force 65.8 meV/Å
point 8
DAV:   7    -0.370174352358E+03   -0.39641E-06   -0.10201E-06  3216   0.725E-03
   1 F= -.37017435E+03 E0= -.37017435E+03  d E =-.350773E-31
  in kB      -2.46072    -2.50063   -36.18721     0.04685    -0.03560     0.12200
  largest force 57.9 meV/Å
point 9
DAV:   7    -0.370174563269E+03    0.66037E-06   -0.10677E-06  3256   0.728E-03
   1 F= -.37017456E+03 E0= -.37017456E+03  d E =-.556267E-32
  in kB      -2.46047    -2.50614   -35.90076    -0.03334     0.07408     0.04473
  largest force 18.4 meV/Å
```

The last point's cell, positions and forces are:

```
  volume of cell :      500.24
      direct lattice vectors                 reciprocal lattice vectors
     4.611371264  0.010890458 -0.001932975     0.217014948 -0.071389705 -0.021196496
     2.286382340  6.951357519 -0.003595671    -0.000348909  0.143960541 -0.021289947
     2.286785011  2.314943946 15.615947499     0.000026782  0.000024311  0.064029575

 POSITION                                       TOTAL-FORCE (eV/Angst)
 -----------------------------------------------------------------------------------
      5.93641      3.19413      6.64147        -0.000830     -0.001020     -0.000422
      7.13173      7.12076      9.11666         0.002538     -0.001539      0.002910
      2.69464      4.98644      6.46993         0.001299     -0.000857     -0.001625
      6.33070      5.10188      9.18173        -0.001837     -0.001990      0.002131
      6.60083      7.14880      6.30374         0.001393      0.000180      0.000989
      5.05590      4.15524      9.17881         0.001995      0.002090      0.000634
      4.81728      2.09258      6.27910         0.000827     -0.000666      0.000176
      4.24351      2.15639      9.12126        -0.002723      0.000573      0.000474
      4.09697      4.27171      6.46955        -0.000830     -0.000180      0.000026
      2.83936      2.91207      9.17421         0.006682     -0.012212      0.006843
      5.43641      6.08877      6.64015        -0.000362     -0.001336      0.001178
      3.92943      6.37054      9.15549         0.012541     -0.003083     -0.009239
      6.78525      5.76862     11.03883         0.001167      0.002057     -0.005941
      2.22057      3.51157      4.61362         0.001304      0.000227      0.005559
      2.29976      5.79177      2.28749         0.002693     -0.001110     -0.000783
      6.84074      5.79275     13.32784        -0.001237     -0.000776     -0.001709
      6.89995      5.98690      4.58048        -0.003855     -0.000011     -0.004182
      2.19701      3.48310      2.31902        -0.002809      0.000608     -0.004855
      6.84246      3.47457     13.37369         0.005426      0.000628     -0.000290
      2.28475      3.45969     11.04158        -0.000094     -0.003022      0.001795
      2.24114      3.47509      0.01759        -0.004160     -0.001967      0.004654
      4.54745      3.47432      0.00832        -0.001612     -0.000520      0.000531
      4.59142      3.50009     11.04341        -0.004104     -0.003220      0.008478
      2.27378      1.18059      7.21805         0.001225      0.005661      0.002546
      4.49392      3.48184      2.29271        -0.001220      0.000447      0.003936
      4.53690      3.47770     13.33940         0.000949      0.000745     -0.003458
      4.50385      3.29520      4.58042         0.004420      0.001548      0.004216
      4.55730      1.16645      2.63039         0.002251      0.001176     -0.000513
      6.83568      8.11357     13.32646        -0.001915     -0.000166      0.001069
      6.83239      8.11036     11.02941        -0.000012     -0.001563     -0.000126
      4.55572      1.16442      0.13567         0.003083     -0.007037     -0.004406
      2.24848      1.15589      0.02345         0.003211      0.000018      0.000758
      4.52314      8.10589     10.83260         0.002609      0.004987     -0.005426
      4.57337      5.75864      4.61554        -0.004658      0.003738     -0.002131
      2.25091      1.16220      2.31228         0.001768      0.001262      0.000880
      4.52915      8.10514     13.25317        -0.001513     -0.001099      0.000361
      2.26018      1.16135      4.65379         0.007585      0.003511      0.002246
      4.59863      5.79154      2.32263         0.001138      0.002613      0.000335
      4.53331      5.79492     13.32280        -0.000988     -0.000995      0.004966
      4.47736      5.80054     11.00911        -0.001768     -0.003277      0.002157
      4.54228      5.79020      0.01986         0.000457      0.001968     -0.006640
      4.52366      8.10947     15.59594         0.000393      0.000205     -0.001578
      5.69134      4.62903      9.81986         0.000977      0.001873     -0.004440
      3.39798      4.63364      5.82092        -0.001241      0.001918      0.002946
      3.46063      2.33838      9.74985        -0.006052      0.012394     -0.012201
      5.77140      2.37649      6.04841         0.000198      0.002075      0.003431
      3.29981      6.91633      9.74771        -0.016261      0.003764      0.004923
      5.63989      6.90458      6.05625         0.000095      0.003015      0.000187
      3.39439      4.63450      1.11720        -0.000328     -0.000970      0.000919
      5.68312      4.63608     14.44845        -0.001714     -0.000538     -0.001015
      3.38386      4.63022     12.14706        -0.001474      0.000806     -0.001427
      5.70238      4.64200      3.49115         0.000282     -0.001720      0.001196
      1.08686      2.33248      1.15667        -0.000330     -0.001428      0.001716
      3.39679      2.31039     14.44230        -0.000934     -0.000683     -0.000665
      5.70933      2.31463     12.10796         0.000390     -0.000672     -0.001647
      3.29964      2.38360      3.44184        -0.000898     -0.002459      0.002209
      5.70181      6.93769      1.15118        -0.000752     -0.000473      0.001023
      7.98550      6.95647     14.42175        -0.001095     -0.000221     -0.000604
      5.66669      6.95401     12.09663        -0.001411      0.000419     -0.000810
      3.49462      6.89067      3.44419         0.000124     -0.003696     -0.002265
 -----------------------------------------------------------------------------------
    total drift:                               -0.052352      0.071672     -0.016800
```

The levels, in eV, are:

```
on the mesh  k = 0.0000 0.0000 0.5000  highest filled 0.3987  lowest empty 3.7541
on the mesh  k = 0.0000 0.0000 0.0000  highest filled 0.3978  lowest empty 3.7448
```

The gap is 3.7448 − 0.3987 = 3.3461 eV.

Step 3:

```
point 1
DAV:  10    -0.369352465847E+03    0.14360E-05   -0.23325E-05  5664   0.257E-02
   1 F= -.36935247E+03 E0= -.36935247E+03  d E =-.416455E-45
  in kB     -11.28555   -10.69593   -99.99455     0.91167     0.06946     0.00189
  largest force 713.1 meV/Å
point 2
DAV:  12    -0.369620830662E+03    0.14033E-05   -0.80497E-07  3344   0.686E-03
   1 F= -.36962083E+03 E0= -.36962083E+03  d E =-.219502E-11
  in kB      -2.85522    -3.34362   -71.42534     0.02366     0.10827     0.17224
  largest force 114.0 meV/Å
point 3
DAV:  12    -0.369781805681E+03    0.73630E-06   -0.66932E-07  3472   0.549E-03
   1 F= -.36978181E+03 E0= -.36978181E+03  d E =-.624913E-18
  in kB      -2.11077    -1.72899   -49.14710    -0.18643     0.07689     0.05427
  largest force 123.5 meV/Å
point 4
DAV:  12    -0.369873725796E+03   -0.12044E-05   -0.95666E-07  3896   0.775E-03
   1 F= -.36987373E+03 E0= -.36987373E+03  d E =-.796459E-14
  in kB      -2.20166    -1.76525   -23.92655     0.30933    -0.10423     0.13910
  largest force 273.1 meV/Å
point 5
DAV:  12    -0.369878811218E+03    0.35162E-06   -0.14259E-06  3304   0.603E-03
   1 F= -.36987881E+03 E0= -.36987881E+03  d E =-.321493E-45
  in kB      -2.38587    -2.72651   -14.77233     0.05955     0.39388    -0.10696
  largest force 301.2 meV/Å
point 6
DAV:   9    -0.369881642453E+03    0.19573E-05   -0.13498E-06  3208   0.796E-03
   1 F= -.36988164E+03 E0= -.36988164E+03  d E =-.112379E-46
  in kB      -2.44406    -2.76620   -16.04682     0.01977    -0.33254     0.69513
  largest force 272.0 meV/Å
point 7
DAV:   9    -0.369883702476E+03    0.22600E-05   -0.40912E-06  4136   0.115E-02
   1 F= -.36988370E+03 E0= -.36988370E+03  d E =-.414400E-44
  in kB      -2.81523    -2.53217   -18.63002     0.13319     0.06552    -0.50513
  largest force 189.4 meV/Å
point 8
DAV:   8    -0.369885097171E+03    0.70390E-06   -0.99017E-07  3312   0.621E-03
   1 F= -.36988510E+03 E0= -.36988510E+03  d E =-.265571E-11
  in kB      -2.78869    -2.52957   -17.88362     0.12237     0.07517    -0.14382
  largest force 170.9 meV/Å
point 9
DAV:   6    -0.369885399719E+03   -0.15163E-05   -0.95576E-06  4944   0.177E-02
   1 F= -.36988540E+03 E0= -.36988540E+03  d E =-.589147E-12
  in kB      -1.93982    -2.44897   -17.12384    -0.02395     0.00228     0.25706
  largest force 121.6 meV/Å
point 10
DAV:   6    -0.369886275850E+03    0.25347E-05   -0.48593E-06  4344   0.115E-02
   1 F= -.36988628E+03 E0= -.36988628E+03  d E =-.133082E-41
  in kB      -2.69161    -2.60686   -17.65090     0.04870    -0.04558     0.18682
  largest force 126.5 meV/Å
point 11
DAV:   7    -0.369886437283E+03    0.17732E-05   -0.10912E-06  3104   0.694E-03
   1 F= -.36988644E+03 E0= -.36988644E+03  d E =-.748968E-42
  in kB      -2.43511    -2.42811   -17.74034     0.02780     0.00273    -0.11990
  largest force 71.4 meV/Å
point 12
DAV:   6    -0.369886725220E+03    0.24842E-05   -0.47905E-06  4024   0.142E-02
   1 F= -.36988673E+03 E0= -.36988673E+03  d E =-.698944E-40
  in kB      -2.48160    -2.43218   -17.56191     0.03967    -0.03816    -0.03201
  largest force 34.9 meV/Å
point 13
DAV:   6    -0.369886755759E+03   -0.13523E-05   -0.39295E-06  3832   0.122E-02
   1 F= -.36988676E+03 E0= -.36988676E+03  d E =-.120020E-37
  in kB      -2.32874    -2.39238   -17.71767     0.00698     0.02142     0.11534
  largest force 17.6 meV/Å
```

The last point's cell, positions and forces are:

```
  volume of cell :      521.73
      direct lattice vectors                 reciprocal lattice vectors
     4.613298550  0.002815630 -0.000002821     0.216807841 -0.070802671 -0.020355771
     2.275138983  6.964230894  0.008932208    -0.000087684  0.143646085 -0.020712518
     2.290690797  2.343851845 16.245455005     0.000000086 -0.000078993  0.061567063

 POSITION                                       TOTAL-FORCE (eV/Angst)
 -----------------------------------------------------------------------------------
      5.89666      3.16848      6.60522         0.000527      0.000307      0.000342
      7.14389      7.14409      9.83866         0.006199     -0.002323      0.001129
      2.67904      4.97893      6.45309         0.000663     -0.000332     -0.001310
      6.39279      5.04990      9.86021        -0.013092     -0.007270      0.009154
      6.60439      7.15941      6.22484        -0.000920      0.000042     -0.000025
      4.99595      4.28634      9.86228         0.008669      0.006434      0.005942
      4.79249      2.07079      6.19435        -0.005523     -0.002287      0.001532
      4.24095      2.19909      9.83552        -0.000658      0.001048      0.001949
      4.08761      4.28090      6.46025        -0.001440      0.000902     -0.000251
      2.74120      2.72785      9.85078        -0.003869     -0.005245      0.001011
      5.45720      6.09657      6.60496        -0.000286      0.000796      0.000015
      4.03868      6.63506      9.84831        -0.009764      0.006386      0.005271
      6.79341      5.81061     11.70657         0.001255     -0.006344     -0.001361
      2.21517      3.50753      4.59762        -0.000077      0.001339     -0.000112
      2.29140      5.80111      2.27891         0.000188      0.001074     -0.000595
      6.83787      5.82568     13.98335         0.002867      0.001019      0.002766
      6.89067      5.96199      4.54794        -0.000617      0.002205      0.003311
      2.19011      3.48792      2.31278        -0.001972     -0.002695      0.001578
      6.84864      3.50470     14.01512         0.000944     -0.000229      0.009959
      2.29180      3.50505     11.68909         0.000816      0.000276      0.005101
      2.23480      3.47928      0.02804         0.000953      0.000488     -0.000018
      4.54142      3.47361      0.01426        -0.001026      0.004230     -0.002530
      4.59606      3.52988     11.71305        -0.003491     -0.004646      0.000665
      2.26646      1.16544      7.02334         0.004213      0.009079      0.008320
      4.48849      3.47371      2.28511        -0.000427      0.001274     -0.006927
      4.54012      3.50827     13.98809        -0.002430     -0.001638      0.001471
      4.49975      3.30943      4.55141        -0.000226      0.005262      0.004755
      4.55314      1.15570      2.60571         0.002790     -0.000552      0.001158
      6.82901      8.15028     13.99310         0.004028     -0.004601     -0.002753
      6.83172      8.15478     11.71219         0.001178     -0.005230     -0.000143
      4.56198      1.15838      0.12956        -0.000474      0.004052     -0.002554
      2.25565      1.15685      0.02434        -0.000120     -0.000407      0.001286
      4.52453      8.15128     11.56762        -0.002537     -0.001266      0.000890
      4.56207      5.76001      4.60188        -0.002872      0.003773     -0.001234
      2.24881      1.15485      2.28527         0.000735     -0.003180     -0.010754
      4.52378      8.15082     13.93181         0.002304     -0.001575     -0.002319
      2.25520      1.15105      4.56930        -0.002611      0.001066     -0.013423
      4.58856      5.78927      2.31825         0.000850      0.000501      0.000247
      4.52912      5.83089     13.97976         0.005221     -0.000884      0.000351
      4.48235      5.83296     11.67941        -0.001892     -0.005086     -0.014735
      4.53203      5.79784      0.03708         0.000855      0.002440     -0.000240
      4.51574      8.14785     16.24337         0.002790      0.002037      0.001544
      5.69445      4.66944     10.49842         0.003976      0.001475     -0.013814
      3.38775      4.63211      5.80731        -0.001886      0.002412      0.002016
      3.46642      2.37204     10.47488        -0.000391      0.007088     -0.004899
      5.74833      2.36453      5.98983         0.007287      0.002795      0.001066
      3.30706      6.97093     10.47641         0.002864     -0.003638     -0.004473
      5.64226      6.90184      6.00098         0.000557      0.000330      0.000242
      3.38667      4.63767      1.13238         0.000899      0.001070     -0.000555
      5.68475      4.66633     15.10519         0.000513     -0.001482      0.001859
      3.38539      4.66867     12.81774         0.000052     -0.003147      0.000567
      5.69570      4.63824      3.49094        -0.002526      0.000059      0.001277
      1.08125      2.33271      1.16515         0.000604      0.001667      0.001883
      3.40088      2.34134     15.09820         0.002310     -0.002940      0.000872
      5.71628      2.34781     12.78822        -0.001092     -0.004260      0.001380
      3.29486      2.37931      3.43041        -0.002301      0.000362      0.001157
      5.69509      6.94488      1.16991        -0.001486      0.000733      0.000434
      7.98235      6.98886     15.08888         0.000843     -0.002756      0.000624
      5.66812      6.99088     12.78565        -0.002152     -0.003371      0.000192
      3.48295      6.89308      3.43505         0.000207      0.003363      0.001710
 -----------------------------------------------------------------------------------
    total drift:                                0.032767     -0.034137     -0.002435
```

The levels, in eV, are:

```
on the mesh  k = 0.0000 0.0000 0.5000  highest filled 0.2910  lowest empty 3.0726
on the mesh  k = 0.0000 0.0000 0.0000  highest filled 0.2909  lowest empty 3.0662
```

The gap is 3.0662 − 0.2910 = 2.7752 eV.

The table follows the longest of each kind of bond that the unstrained crystal has, which are the contacts within 1.2 times an atom's nearest distance and under 1 Å longer than the sum of the covalent radii, or else under 1.1 times that sum, counting only a cation's distances to anions. Together, the steps are:

| strain (%) | stress (GPa) | energy (meV/atom) | volume (Å³/atom) | space group | gap on the mesh (eV) | longest H–N (Å) | longest Li–N (Å) | longest Li–O (Å) |
| --- | --- | --- | --- | --- | --- | --- | --- | --- |
| 0.00 | 0.001 | 0.00 | 7.761 | P1 | 4.013 | 1.024 | 2.256 | 2.227 |
| 4.00 | 3.333 | 3.44 | 8.017 | P1 | 3.699 | 1.024 | 2.465 | 2.219 |
| 8.16 | 3.342 | 11.02 | 8.337 | P1 | 3.346 | 1.024 | 3.080 | 2.208 |
| 12.49 | 1.533 | 15.81 | 8.696 | P1 | 2.775 | 1.023 | 3.848 | 2.184 |

In the relaxed steps the other five stresses stay within 0.010 GPa of the unstrained cell's. The first step's rise in stress over its strain is 83.3 GPa, where the elastic tensor, calculated separately, gives 102.9 for a very small one. The work of a step is the mean of stress times volume at its two ends, times its logarithmic strain, summed over the components. Up to step 2 that comes to 10.0 meV per atom, against a rise in energy of 11.0.

The highest stress is 3.34 GPa, at step 2, so the peak lies at a strain between 4.0 and 12.5%. If the curve bends downwards, no step rises by more than the one before it, so the peak is at most 2 × 3.333 − 0.001 = 6.66 GPa. The strength is then 3.34 to 6.66 GPa. At step 3 the bond that has stretched most in proportion, which need not be the longest, is Li–N, from 2.26 Å at rest to 3.85.

### The shear on (0 0 −1) along [1 0 0]

In Cartesian axes the plane's normal is (0.00, 0.00, -1.00), and the side that it faces slides along (1.00, 0.00, 0.00). Each step adds a strain of 5.3% to the last cell.

Step 1:

```
point 1
DAV:  14    -0.370540040569E+03    0.82102E-06   -0.14024E-06  3120   0.762E-03
   1 F= -.37054004E+03 E0= -.37054004E+03  d E =-.713712E-42
  in kB      -1.28431    -1.39561     0.26614    -0.08539    -1.24029    38.64990
  largest force 1330.6 meV/Å
point 2
DAV:  10    -0.370676938991E+03    0.10743E-05   -0.31494E-06  3704   0.118E-02
   1 F= -.37067694E+03 E0= -.37067694E+03  d E =-.120255E-41
  in kB      -2.47542    -2.74022    -2.71150     0.11684     0.08029    19.29398
  largest force 194.1 meV/Å
point 3
DAV:  10    -0.370683307779E+03   -0.18428E-05   -0.99734E-07  3280   0.567E-03
   1 F= -.37068331E+03 E0= -.37068331E+03  d E =-.631647E-26
  in kB      -2.69338    -2.39658    -1.43357    -0.23064    -0.55881    18.38273
  largest force 356.1 meV/Å
point 4
DAV:   9    -0.370691632962E+03    0.16325E-06   -0.10317E-05  5480   0.154E-02
   1 F= -.37069163E+03 E0= -.37069163E+03  d E =-.666479E-29
  in kB      -3.55137    -2.74435    -2.20358     0.19020     0.11881    17.76014
  largest force 185.3 meV/Å
point 5
DAV:   8    -0.370687225634E+03    0.17118E-05   -0.56055E-06  4432   0.120E-02
   1 F= -.37068723E+03 E0= -.37068723E+03  d E =-.901740E-39
  in kB      -2.84648    -2.70752    -3.40799    -0.03061     0.26309    17.50550
  largest force 346.2 meV/Å
point 6
DAV:   7    -0.370696655318E+03   -0.16031E-05   -0.17157E-05  5384   0.217E-02
   1 F= -.37069666E+03 E0= -.37069666E+03  d E =-.113994E-29
  in kB      -2.31484    -2.26225    -2.63091    -0.15757    -0.18404    17.76460
  largest force 92.9 meV/Å
point 7
DAV:   7    -0.370697577743E+03    0.60432E-06   -0.23463E-06  3584   0.772E-03
   1 F= -.37069758E+03 E0= -.37069758E+03  d E =-.361817E-30
  in kB      -2.58703    -2.57563    -2.57912     0.05397     0.06864    17.26674
  largest force 57.6 meV/Å
point 8
DAV:   7    -0.370697948352E+03   -0.11802E-05   -0.24660E-06  3512   0.810E-03
   1 F= -.37069795E+03 E0= -.37069795E+03  d E =-.462183E-29
  in kB      -2.51263    -2.59758    -2.77000    -0.06318     0.01756    17.08554
  largest force 47.9 meV/Å
point 9
DAV:   6    -0.370698222061E+03   -0.27612E-05   -0.45642E-06  3760   0.131E-02
   1 F= -.37069822E+03 E0= -.37069822E+03  d E =-.534303E-28
  in kB      -2.49231    -2.55513    -2.66327    -0.03401     0.01370    17.26840
  largest force 17.7 meV/Å
```

The last point's cell, positions and forces are:

```
  volume of cell :      467.36
      direct lattice vectors                 reciprocal lattice vectors
     4.626601016  0.001590540  0.000009688     0.216165746 -0.070760301 -0.011712202
     2.279885919  6.969521979 -0.028366144    -0.000049254  0.143406767 -0.022409862
     1.526073211  2.264253583 14.486216720    -0.000000241  0.000280859  0.068987262

 POSITION                                       TOTAL-FORCE (eV/Angst)
 -----------------------------------------------------------------------------------
      5.67892      3.08651      6.55368        -0.000493     -0.000468     -0.000453
      6.60963      7.13198      8.05175         0.010684     -0.010718     -0.000133
      2.48075      4.91471      6.33744        -0.010000     -0.000525      0.000324
      5.68067      5.08469      8.15582         0.002001     -0.003874      0.000843
      6.39118      7.23643      6.10960         0.001150     -0.001756      0.001218
      4.47982      4.05819      8.16129         0.008021      0.002181      0.009830
      4.59731      2.04892      5.98252         0.000966     -0.000902     -0.000207
      3.69273      2.11252      8.11896        -0.007044      0.003404      0.007267
      3.96239      4.37910      6.34718         0.017056     -0.003241     -0.003506
      2.35239      2.94354      8.14920        -0.003744     -0.001778     -0.003661
      5.29568      6.12295      6.50112         0.000550      0.000198      0.001900
      3.22733      6.16574      8.10533        -0.002381      0.000143     -0.003207
      6.19670      5.71824      9.97196        -0.006578     -0.003975     -0.001476
      2.07240      3.49813      4.53719         0.001763     -0.000101     -0.003859
      2.23633      5.81401      2.23051         0.006198      0.004659     -0.003833
      6.16174      5.74278     12.22817        -0.006141      0.000452      0.000139
      6.77142      5.99488      4.48771         0.002287      0.004838     -0.000323
      2.13838      3.51119      2.27372         0.005286      0.001279      0.001710
      6.17258      3.42109     12.28354        -0.001798     -0.000233     -0.000352
      6.27657      3.39608      9.98293         0.000522     -0.001438      0.000763
      2.25693      3.49821      0.00887        -0.000877      0.004017      0.001901
      4.57166      3.49641      0.00051         0.000210     -0.000785      0.000671
      3.96471      3.43282     10.00732         0.000895     -0.006618      0.002191
      4.16845      8.02512      7.10468        -0.000073     -0.003590     -0.002057
      4.44905      3.48872      2.25105         0.000435      0.006222      0.000242
      3.85474      3.42297     12.25956        -0.003837      0.001800      0.000447
      4.36472      3.35661      4.49343         0.006656     -0.007593     -0.000752
      4.46190      1.15082      2.60929         0.001019      0.011541      0.006686
      6.15748      8.06987     12.21624        -0.002459      0.000433      0.001539
      6.22787      8.04676      9.94297         0.003947     -0.009730     -0.007599
      4.56939      1.17638      0.14224        -0.001168      0.001646      0.001257
      2.26420      1.17461      0.03665         0.001409      0.000409     -0.002502
      3.92152      8.05669      9.81574        -0.001239     -0.005346     -0.001494
      4.42785      5.79524      4.51569         0.001253     -0.000273     -0.000770
      2.16274      1.17767      2.28485         0.002260      0.000645     -0.001461
      3.84711      8.06526     12.16275        -0.001615     -0.000081     -0.003533
      2.11795      1.16844      4.58739        -0.001024      0.001086      0.001156
      4.53937      5.81455      2.26211         0.000855      0.006227     -0.004622
      3.84855      5.74688     12.22814        -0.002272      0.004998      0.005590
      3.88196      5.74683      9.94789         0.000169     -0.003909      0.001338
      4.56039      5.81974      0.00099         0.001937     -0.001427      0.000551
      3.77551      8.08864     14.45507        -0.000048      0.002420      0.000989
      5.09803      4.55266      8.80126        -0.014203     -0.001783     -0.008807
      3.23250      4.66146      5.69728        -0.007448      0.006408      0.000510
      2.86443      2.25297      8.70331         0.010582     -0.003601      0.000399
      5.56633      2.34689      5.85806         0.000151     -0.001001      0.000646
      2.75445      6.87704      8.67153        -0.009590      0.011307      0.003410
      5.44505      6.92760      5.89043        -0.002679      0.001944     -0.000436
      3.38044      4.65976      1.07545        -0.000372      0.000421     -0.000056
      4.97911      4.59047     13.32495        -0.000459     -0.000758      0.000082
      2.73613      4.57960     11.05973         0.000032      0.000749     -0.001682
      5.61182      4.66173      3.41568        -0.000680     -0.000682      0.001038
      1.06882      2.36146      1.11476         0.000334     -0.000074      0.000485
      2.69086      2.26008     13.32735        -0.000082     -0.000376      0.000555
      5.07783      2.24235     11.03254        -0.000620     -0.001026      0.000504
      3.20789      2.39337      3.37696        -0.000112     -0.000301      0.000307
      5.68479      6.96653      1.11139         0.000396      0.000526      0.000104
      7.28717      6.91593     13.29065        -0.000118     -0.001229     -0.000434
      5.03259      6.90939     11.00501        -0.000039     -0.001064      0.000886
      3.38681      6.91099      3.34916         0.000172      0.000303     -0.000264
 -----------------------------------------------------------------------------------
    total drift:                               -0.023831      0.125212     -0.043532
```

The levels, in eV, are:

```
on the mesh  k = 0.0000 0.0000 0.0000  highest filled 0.8661  lowest empty 4.8037
```

The gap is 4.8037 − 0.8661 = 3.9376 eV.

Step 2:

```
point 1
DAV:  13    -0.370139240739E+03    0.23007E-05   -0.32284E-06  3504   0.802E-03
   1 F= -.37013924E+03 E0= -.37013924E+03  d E =-.267262E-11
  in kB       0.77960    -0.59659     3.65004    -0.14077    -1.25665    55.94747
  largest force 1353.1 meV/Å
point 2
DAV:  10    -0.370309213397E+03    0.28821E-05   -0.13356E-05  5608   0.183E-02
   1 F= -.37030921E+03 E0= -.37030921E+03  d E =-.523621E-33
  in kB      -2.64386    -1.66180    -2.25196    -0.35276    -0.47375    34.41952
  largest force 176.9 meV/Å
point 3
DAV:  10    -0.370335341704E+03   -0.13685E-05   -0.28689E-06  3592   0.105E-02
   1 F= -.37033534E+03 E0= -.37033534E+03  d E =-.259249E-28
  in kB      -3.19003    -2.60817    -1.22142     0.04997    -0.42209    30.06847
  largest force 412.8 meV/Å
point 4
DAV:  11    -0.370365595305E+03    0.25734E-05   -0.22742E-06  4136   0.102E-02
   1 F= -.37036560E+03 E0= -.37036560E+03  d E =-.314323E-12
  in kB      -3.89659    -3.92079    -3.14079     0.45509     0.15937    25.92559
  largest force 380.5 meV/Å
point 5
DAV:  13    -0.370361855649E+03   -0.16320E-05   -0.10394E-06  3264   0.790E-03
   1 F= -.37036186E+03 E0= -.37036186E+03  d E =-.274243E-42
  in kB      -4.13927    -2.46757    -4.46574    -0.57418    -1.46089    19.69484
  largest force 671.0 meV/Å
point 6
DAV:  12    -0.370378294283E+03    0.45871E-06   -0.22997E-06  3352   0.815E-03
   1 F= -.37037829E+03 E0= -.37037829E+03  d E =-.323816E-39
  in kB      -2.37936    -2.31673    -1.80015    -0.26805    -0.20104    25.93048
  largest force 229.9 meV/Å
point 7
DAV:   9    -0.370385986631E+03   -0.14618E-05   -0.10215E-05  5784   0.140E-02
   1 F= -.37038599E+03 E0= -.37038599E+03  d E =-.502366E-42
  in kB      -2.27433    -2.50544    -2.87218     0.16874    -0.22882    23.18596
  largest force 321.0 meV/Å
point 8
DAV:   9    -0.370394959127E+03    0.97743E-06   -0.10501E-05  5400   0.159E-02
   1 F= -.37039496E+03 E0= -.37039496E+03  d E =-.584740E-43
  in kB      -3.74469    -2.77990    -2.88713     0.27843    -0.60354    21.50970
  largest force 327.0 meV/Å
point 9
DAV:  10    -0.370403062020E+03    0.14940E-05   -0.80747E-06  4704   0.171E-02
   1 F= -.37040306E+03 E0= -.37040306E+03  d E =-.251835E-48
  in kB      -2.96039    -3.05745    -2.58212    -0.27174    -0.47033    16.96831
  largest force 188.5 meV/Å
point 10
DAV:   9    -0.370408626769E+03    0.19505E-05   -0.29467E-05  6168   0.238E-02
   1 F= -.37040863E+03 E0= -.37040863E+03  d E =-.195004E-47
  in kB      -3.61239    -3.81358    -4.08996    -0.31837    -0.50991    13.61158
  largest force 367.6 meV/Å
point 11
DAV:   9    -0.370411574894E+03   -0.15122E-05   -0.94267E-06  5344   0.191E-02
   1 F= -.37041157E+03 E0= -.37041157E+03  d E =-.397618E-42
  in kB      -1.86571    -2.50888    -3.24544     0.11211    -0.05039    15.07705
  largest force 153.5 meV/Å
point 12
DAV:   7    -0.370416534453E+03    0.29231E-05   -0.20288E-05  5336   0.196E-02
   1 F= -.37041653E+03 E0= -.37041653E+03  d E =-.189021E-46
  in kB      -3.83288    -2.99867    -3.21229    -0.24630    -0.05416    15.47000
  largest force 204.6 meV/Å
point 13
DAV:   8    -0.370407805366E+03    0.11211E-05   -0.81892E-06  4832   0.124E-02
   1 F= -.37040781E+03 E0= -.37040781E+03  d E =-.481936E-11
  in kB      -4.64092    -4.02348    -3.26850    -0.87048    -1.20475    15.39179
  largest force 687.9 meV/Å
point 14
DAV:   8    -0.370419555094E+03   -0.26754E-05   -0.22000E-06  3448   0.817E-03
   1 F= -.37041956E+03 E0= -.37041956E+03  d E =-.486219E-50
  in kB      -1.91547    -2.42465    -2.42828    -0.03417     0.09956    14.69427
  largest force 114.6 meV/Å
point 15
DAV:   7    -0.370420727844E+03   -0.21186E-05   -0.49867E-06  4248   0.117E-02
   1 F= -.37042073E+03 E0= -.37042073E+03  d E =-.349351E-50
  in kB      -2.81424    -3.28416    -2.77358    -0.42284    -0.07419    14.98624
  largest force 163.4 meV/Å
point 16
DAV:   6    -0.370422113021E+03    0.17387E-05   -0.70401E-06  5016   0.157E-02
   1 F= -.37042211E+03 E0= -.37042211E+03  d E =-.748798E-48
  in kB      -3.63428    -2.91263    -3.11022    -0.37084    -0.28193    14.67436
  largest force 219.6 meV/Å
point 17
DAV:   6    -0.370422734440E+03    0.29243E-05   -0.56129E-06  4496   0.164E-02
   1 F= -.37042273E+03 E0= -.37042273E+03  d E =-.754151E-49
  in kB      -2.96863    -2.80757    -2.95857     0.02152     0.05541    14.21243
  largest force 135.9 meV/Å
point 18
DAV:   6    -0.370423731919E+03   -0.27429E-05   -0.22398E-06  3776   0.956E-03
   1 F= -.37042373E+03 E0= -.37042373E+03  d E =-.430099E-50
  in kB      -2.21237    -2.57769    -2.44702    -0.14198    -0.00782    14.57056
  largest force 90.3 meV/Å
```

The last point's cell, positions and forces are:

```
  volume of cell :      475.97
      direct lattice vectors                 reciprocal lattice vectors
     4.623073338  0.004038217 -0.000009872     0.216368279 -0.070931154 -0.001160214
     2.283290069  6.967024458 -0.127164361    -0.000125135  0.143209376 -0.019993783
     0.754088390  2.059103737 14.744012993    -0.000000934  0.001235107  0.067651696

 POSITION                                       TOTAL-FORCE (eV/Angst)
 -----------------------------------------------------------------------------------
      1.24893      3.18039      6.47192        -0.002126     -0.040274     -0.029053
      5.92832      6.95199      8.22830        -0.005968      0.003040     -0.007747
      2.54608      5.04457      6.31042        -0.020379      0.006850      0.022161
      4.94717      4.76194      8.41292         0.003232      0.005766      0.004366
      6.34996      7.42149      6.01680         0.002776      0.008826      0.000877
      3.62488      3.91779      8.29795        -0.063493     -0.020809     -0.060810
      4.61362      2.27100      6.08793         0.033962      0.017828      0.000801
      2.96951      2.07192      8.46211        -0.001171     -0.008753     -0.000049
      4.00627      4.45278      6.29122         0.000492      0.007846      0.000114
      1.44223      2.52626      8.40555        -0.033905      0.021768     -0.020579
      5.40716      6.17918      6.40889         0.003788     -0.005329      0.005974
      2.58809      6.04555      8.33621         0.012929     -0.004669     -0.016317
      5.37642      5.44309     10.17320         0.009717      0.005669     -0.008563
      2.10416      3.57101      4.48885        -0.003673      0.001352     -0.002179
      2.23201      5.82551      2.14929         0.001571     -0.000728     -0.003455
      5.36214      5.49619     12.43182         0.000221      0.001034     -0.004796
      2.16630      6.05744      4.41122        -0.003067      0.001634      0.001753
      2.13492      3.52168      2.22566         0.004429      0.006772      0.001936
      5.36844      3.17377     12.51765        -0.003103     -0.000074     -0.000935
      5.46108      3.12350     10.21835         0.001078      0.000003     -0.001568
      2.24467      3.47449     -0.04181        -0.004356      0.000284      0.005076
      4.55812      3.47513     -0.05180        -0.002517     -0.003636      0.004114
      3.16110      3.16252     10.24899        -0.004588     -0.003823     -0.000531
      1.77118      0.98940      7.00722         0.005118     -0.001521     -0.002279
      4.44259      3.50429      2.19784        -0.001725      0.000797     -0.000448
      3.05338      3.17801     12.50116        -0.000900      0.002854     -0.004188
      4.39619      3.39293      4.44417        -0.006943      0.002878      0.006787
      4.47352      1.17792      2.58020        -0.001278      0.003035      0.000783
      5.36194      7.82331     12.38685         0.001015     -0.001487     -0.001144
      5.43541      7.75350     10.12037         0.005572      0.001717     -0.009623
      4.55417      1.16037      0.11683         0.014540     -0.009104     -0.006394
      2.24947      1.15153      0.01758        -0.005259     -0.004150     -0.001811
      3.14469      7.76742      9.97195        -0.002179     -0.008814      0.004347
      4.44759      5.84173      4.42898        -0.006775      0.002650      0.001451
      2.17245      1.19301      2.26191         0.001573     -0.005248     -0.000934
      3.05249      7.81748     12.33048        -0.002161     -0.008427      0.003519
      2.12684      1.22467      4.54250        -0.002186     -0.002074      0.003028
      4.53385      5.82577      2.17686         0.001864     -0.001544     -0.001989
      3.05211      5.50254     12.43325        -0.001538     -0.001325      0.000417
      3.06479      5.46365     10.15834         0.000770      0.002747      0.003981
      4.54843      5.79584     -0.08589        -0.005750     -0.001886      0.009616
      2.99329      7.86026     14.62616        -0.004428     -0.001496      0.000611
      4.28040      4.25372      8.99747         0.063298      0.019602      0.060723
      3.26360      4.73801      5.65506         0.020868     -0.013817     -0.025731
      2.07805      1.93449      8.94503         0.037366     -0.009599      0.018361
      0.97055      2.42473      5.83926        -0.029490      0.025067      0.027600
      6.54991      6.55429      8.92963        -0.009752      0.003457      0.030825
      5.45405      6.99050      5.79089        -0.003176     -0.003876     -0.010069
      3.37118      4.65317      1.01355        -0.000565      0.003709     -0.001080
      4.18325      4.35471     13.55351         0.000466     -0.000808      0.002787
      1.92776      4.31028     11.28392         0.000555      0.003320      0.001823
      5.61806      4.69392      3.35476         0.001295     -0.001952     -0.001586
      1.05829      2.35378      1.08970         0.002499      0.004068     -0.002372
      1.89582      2.02598     13.58837        -0.001248      0.002357      0.002036
      4.27251      1.98804     11.29130         0.000302     -0.000155      0.002098
      3.21488      2.42895      3.34928        -0.002362     -0.002031      0.001842
      5.67690      6.96396      1.01445         0.002196     -0.001931     -0.002900
      6.49234      6.67947     13.48625         0.000333      0.001324     -0.000075
      4.23019      6.64094     11.20804         0.001290     -0.001608      0.001164
      3.39757      6.94202      3.25058         0.000951      0.002693     -0.001766
 -----------------------------------------------------------------------------------
    total drift:                                0.099356      0.014196     -0.015475
```

The levels, in eV, are:

```
on the mesh  k = 0.0000 0.0000 0.5000  highest filled 0.6655  lowest empty 4.3608
on the mesh  k = 0.0000 0.0000 0.0000  highest filled 0.6624  lowest empty 4.3489
```

The gap is 4.3489 − 0.6655 = 3.6834 eV.

The table follows the longest of each kind of bond that the unstrained crystal has, which are the contacts within 1.2 times an atom's nearest distance and under 1 Å longer than the sum of the covalent radii, or else under 1.1 times that sum, counting only a cation's distances to anions. Together, the steps are:

| strain (%) | stress (GPa) | energy (meV/atom) | volume (Å³/atom) | space group | gap on the mesh (eV) | longest H–N (Å) | longest Li–N (Å) | longest Li–O (Å) |
| --- | --- | --- | --- | --- | --- | --- | --- | --- |
| 0.00 | 0.004 | 0.00 | 7.761 | P1 | 4.013 | 1.024 | 2.256 | 2.227 |
| 5.33 | 1.727 | 2.29 | 7.789 | P1 | 3.938 | 1.025 | 2.403 | 2.286 |
| 10.68 | 1.457 | 6.86 | 7.933 | P1 | 3.683 | 1.024 | 3.272 | 2.252 |

At step 2 the atoms were still moving when the relaxation stopped, with a force of 90 meV/Å, so that row is no relaxed state. In the relaxed steps the other five stresses stay within 0.008 GPa of the unstrained cell's. The first step's rise in stress over its strain is 32.3 GPa, where the elastic tensor, calculated separately, gives 35.0 for a very small one. The work of a step is the mean of stress times volume at its two ends, times its logarithmic strain, summed over the components. Up to step 1 that comes to 2.2 meV per atom, against a rise in energy of 2.3.

The stress was at its highest in the last relaxed step, and the next step did not settle, so that stress, 1.73 GPa at a strain of 5.3%, is only a lower bound on this path's strength.

### All the loads

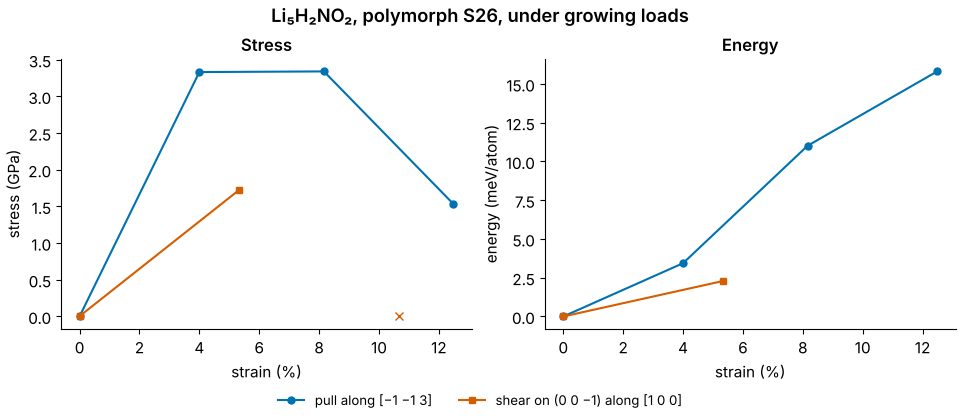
The stress (left) and the energy (right) of polymorph S26 along each load, with the other strains and the atoms relaxed at every step. A curve's peak, which lies near its highest point, is its ideal strength. A curve that ends without a peak gives only a lower bound on its strength. A cross at zero stress marks the strain of a further step, which isn't drawn since its atoms didn't settle.

In the shear on (0 0 −1) along [1 0 0], the atoms were still moving when the last step stopped, with a force of 90 meV/Å. These strengths are for a perfect crystal at 0 K, with its symmetry kept, and along these loads alone. The weakest direction may be another, and vibrations and flaws would lower them all. Their ranges come from the steps' size alone, and leave out the k-mesh and the functional's error.

## Vibrations at the zone centre, in DFT: polymorph S26 of Li5H2NO2

### The relaxed cell

Frequencies are curvatures of the energy at its minimum, and a low one moves a lot with a small error in the structure. So the cell and the atoms were relaxed again with the settings that give the forces: r²SCAN+rVV10 in our DFT code, with projector-augmented waves up to 500 eV and a mesh of 5×4×2 k-points through Γ. All the runs here are without spin polarisation or spin–orbit coupling. Our DFT code's steps follow, between which the energy can also shift slightly as the basis follows the cell. The aim was forces under 0.004 eV/Å and stresses under 0.01 GPa.

| Step | Energy above the lowest (meV/atom) | Largest force component (eV/Å) | Pressure (GPa) |
| --- | --- | --- | --- |
| 1 | 0.075 | 0.0359 | -0.391 |
| 2 | 0.027 | 0.0128 | -0.225 |
| 3 | 0.008 | 0.0188 | 0.033 |
| 4 | 0.000 | 0.0057 | 0.002 |
| 5 | 0.000 | 0.0013 | 0.000 |

The volume went from 7.759 to 7.728 Å³ per atom. The total energy at rest is -258.6966 eV per atom, which compares only with runs of the same build and settings. The space group is P1 and the point group 1. The gap on this mesh is 4.03 eV. The primitive cell that it returned, averaged over that symmetry, has these vectors, as rows in Å. They fix the Cartesian axes x, y and z of every tensor below:

```
 4.6186   0.0008   0.0010
 2.2748   6.9583  -0.0009
 2.2950   2.3164  14.4288
```

| Atom | Fractional coordinates in the primitive cell |
| --- | --- |
| H1 | 0.90878 0.29715 0.45300 |
| H2 | 0.85523 0.84052 0.55816 |
| H3 | 0.07923 0.56292 0.43972 |
| H4 | 0.81487 0.54972 0.56298 |
| H5 | 0.77736 0.89826 0.41986 |
| H6 | 0.62615 0.40328 0.56325 |
| H7 | 0.75405 0.15535 0.42037 |
| H8 | 0.58360 0.11918 0.55821 |
| H9 | 0.43734 0.47806 0.44036 |
| H10 | 0.24066 0.24959 0.56081 |
| H11 | 0.60262 0.73399 0.45312 |
| H12 | 0.19706 0.70961 0.55957 |
| Li1 | 0.83660 0.59975 0.68943 |
| Li2 | 0.12665 0.39744 0.31435 |
| Li3 | 0.03292 0.78130 0.15578 |
| Li4 | 0.79148 0.55049 0.84518 |
| Li5 | 0.96896 0.75202 0.31145 |
| Li6 | 0.17548 0.44833 0.15817 |
| Li7 | 0.95714 0.21622 0.84818 |
| Li8 | 0.01923 0.26727 0.68877 |
| Li9 | 0.23905 0.49906 0.00173 |
| Li10 | 0.73973 0.49865 0.00110 |
| Li11 | 0.51645 0.27187 0.68997 |
| Li12 | 0.24122 0.00191 0.49365 |
| Li13 | 0.67514 0.44754 0.15654 |
| Li14 | 0.45691 0.21761 0.84591 |
| Li15 | 0.63472 0.37301 0.31193 |
| Li16 | 0.84562 0.10593 0.18146 |
| Li17 | 0.62524 0.88444 0.84476 |
| Li18 | 0.67681 0.93666 0.68773 |
| Li19 | 0.90310 0.16256 0.01035 |
| Li20 | 0.40559 0.16531 0.00250 |
| Li21 | 0.17964 0.93958 0.67881 |
| Li22 | 0.47547 0.72584 0.31434 |
| Li23 | 0.35343 0.11366 0.15811 |
| Li24 | 0.12643 0.88578 0.84108 |
| Li25 | 0.29998 0.06060 0.31739 |
| Li26 | 0.53137 0.77905 0.15811 |
| Li27 | 0.29078 0.55152 0.84462 |
| Li28 | 0.33464 0.60564 0.68695 |
| Li29 | 0.57186 0.83224 0.00171 |
| Li30 | 0.07231 0.83346 0.99946 |
| N1 | 0.70445 0.46260 0.60768 |
| N2 | 0.27398 0.53470 0.39543 |
| N3 | 0.38137 0.13430 0.59954 |
| N4 | 0.94451 0.20241 0.40740 |
| N5 | 0.03109 0.79789 0.59903 |
| N6 | 0.59582 0.85899 0.40733 |
| O1 | 0.38095 0.64102 0.07556 |
| O2 | 0.59818 0.35972 0.92017 |
| O3 | 0.15180 0.41153 0.76359 |
| O4 | 0.82693 0.58735 0.23718 |
| O5 | 0.04409 0.30984 0.07828 |
| O6 | 0.26821 0.02559 0.91980 |
| O7 | 0.82260 0.07694 0.76111 |
| O8 | 0.46842 0.26453 0.23391 |
| O9 | 0.71613 0.97054 0.07806 |
| O10 | 0.93300 0.69335 0.91856 |
| O11 | 0.48265 0.74732 0.76046 |
| O12 | 0.18777 0.91236 0.23376 |

### Displaced cells and force constants

Each atom that symmetry doesn't relate to an earlier one was moved by 0.015 Å, in as many directions as its site's symmetry needs, and in both senses unless symmetry turns one into the other. That takes 360 cells, where there would be 360 without symmetry. Our DFT code returned these energies in eV (at zero smearing) and forces along x, y and z in eV/Å, with the shifts in Å:

```
at rest; energy -15521.793680
H1 0.00045 0.00064 -0.00036
H2 -0.00006 0.00019 0.00063
H3 -0.00024 0.00022 -0.00012
H4 -0.00005 0.00031 0.00026
H5 0.00003 0.00028 -0.00076
H6 0.00013 -0.00013 0.00010
H7 0.00059 0.00015 -0.00063
H8 0.00007 0.00008 0.00051
H9 -0.00005 -0.00036 -0.00002
H10 -0.00008 0.00028 0.00038
H11 -0.00052 -0.00062 0.00020
H12 0.00043 -0.00017 0.00055
Li1 -0.00001 -0.00002 0.00048
Li2 0.00019 0.00018 -0.00018
Li3 0.00002 0.00008 -0.00018
Li4 -0.00005 -0.00002 -0.00027
Li5 -0.00028 -0.00022 0.00047
Li6 0.00016 0.00014 -0.00002
Li7 0.00002 0.00003 -0.00003
Li8 0.00012 0.00003 0.00020
Li9 0.00000 -0.00009 0.00010
Li10 -0.00006 -0.00005 0.00009
Li11 -0.00021 -0.00010 0.00009
Li12 -0.00004 -0.00030 -0.00032
Li13 -0.00009 0.00021 0.00010
Li14 0.00004 -0.00010 -0.00004
Li15 -0.00016 0.00011 0.00022
Li16 0.00015 0.00001 -0.00016
Li17 -0.00013 -0.00007 -0.00022
Li18 -0.00011 0.00016 0.00030
Li19 0.00002 -0.00007 0.00012
Li20 -0.00004 -0.00013 0.00016
Li21 0.00020 0.00014 0.00067
Li22 0.00012 0.00003 -0.00039
Li23 0.00016 -0.00025 0.00002
Li24 0.00003 0.00003 -0.00003
Li25 0.00015 -0.00026 -0.00046
Li26 -0.00007 0.00004 0.00016
Li27 -0.00004 -0.00003 -0.00005
Li28 0.00024 -0.00011 0.00008
Li29 0.00005 0.00004 0.00024
Li30 0.00000 0.00007 0.00012
N1 -0.00023 -0.00027 -0.00077
N2 0.00019 -0.00042 0.00083
N3 0.00066 -0.00008 -0.00129
N4 -0.00122 -0.00094 0.00021
N5 -0.00100 0.00004 -0.00091
N6 0.00025 0.00122 0.00045
O1 0.00001 -0.00029 -0.00011
O2 -0.00002 0.00028 -0.00021
O3 0.00015 -0.00002 -0.00004
O4 0.00048 -0.00041 -0.00005
O5 -0.00011 0.00010 0.00023
O6 0.00007 0.00001 -0.00013
O7 -0.00002 0.00000 -0.00021
O8 -0.00036 0.00002 0.00019
O9 -0.00006 0.00010 0.00012
O10 -0.00002 -0.00008 -0.00002
O11 -0.00011 -0.00018 -0.00010
O12 0.00021 0.00059 -0.00027

H1 moved by 0.01500 0.00000 0.00000; energy -15521.793099
H1 -0.07840 -0.08293 -0.05395
H2 -0.00008 0.00011 0.00062
H3 -0.00002 0.00373 -0.00027
H4 -0.00048 0.00072 0.00029
H5 0.00147 -0.00068 -0.00068
H6 0.00111 -0.00113 -0.00204
H7 0.01319 0.04221 0.03666
H8 0.00051 0.00140 -0.00006
H9 0.00254 -0.00236 -0.00085
H10 0.00196 0.00107 0.00267
H11 -0.00020 -0.00046 0.00056
H12 0.00046 -0.00019 0.00059
Li1 -0.00018 -0.00017 0.00043
Li2 -0.00131 0.00020 -0.00410
Li3 0.00006 0.00013 -0.00012
Li4 -0.00005 -0.00003 -0.00025
Li5 -0.00033 0.00002 0.00024
Li6 0.00006 0.00019 0.00002
Li7 0.00003 0.00006 0.00001
Li8 -0.00006 0.00024 0.00044
Li9 0.00000 -0.00008 0.00012
Li10 -0.00006 -0.00004 0.00012
Li11 -0.00002 0.00011 -0.00004
Li12 -0.00060 -0.00535 -0.00028
Li13 0.00003 0.00027 0.00010
Li14 0.00004 -0.00008 0.00000
Li15 0.00226 0.00130 0.00228
Li16 0.00036 -0.00011 -0.00012
Li17 -0.00013 -0.00008 -0.00016
Li18 -0.00002 0.00001 0.00047
Li19 0.00003 -0.00009 0.00017
Li20 -0.00005 -0.00015 0.00019
Li21 0.00013 0.00006 0.00088
Li22 0.00026 0.00022 -0.00059
Li23 0.00000 -0.00038 0.00026
Li24 0.00003 0.00002 0.00003
Li25 -0.00164 -0.00120 -0.00051
Li26 -0.00010 0.00010 0.00021
Li27 -0.00004 -0.00004 -0.00003
Li28 0.00040 -0.00020 0.00013
Li29 0.00005 0.00005 0.00030
Li30 0.00000 0.00007 0.00018
N1 0.00007 -0.00057 -0.00035
N2 -0.00271 -0.00309 0.00344
N3 -0.00045 -0.00112 -0.00194
N4 0.06027 0.04597 0.01730
N5 -0.00085 0.00037 -0.00111
N6 0.00104 0.00233 0.00036
O1 0.00001 -0.00041 -0.00019
O2 -0.00002 0.00028 -0.00028
O3 0.00020 -0.00010 -0.00009
O4 0.00057 -0.00028 -0.00030
O5 -0.00007 0.00013 0.00017
O6 0.00007 0.00001 -0.00023
O7 -0.00010 -0.00009 -0.00038
O8 0.00090 0.00018 0.00091
O9 -0.00006 0.00016 0.00000
O10 -0.00002 -0.00007 -0.00011
O11 -0.00011 0.00003 -0.00018
O12 0.00001 -0.00024 -0.00096

H1 moved by -0.01500 0.00000 0.00000; energy -15521.793100
H1 0.07638 0.08054 0.04972
H2 -0.00005 0.00027 0.00065
H3 -0.00047 -0.00328 0.00002
H4 0.00036 -0.00013 0.00021
H5 -0.00140 0.00126 -0.00084
H6 -0.00075 0.00084 0.00223
H7 -0.01227 -0.04297 -0.03795
H8 -0.00034 -0.00124 0.00112
H9 -0.00264 0.00175 0.00083
H10 -0.00214 -0.00052 -0.00186
H11 -0.00085 -0.00077 -0.00015
H12 0.00041 -0.00015 0.00053
Li1 0.00015 0.00013 0.00051
Li2 0.00161 0.00021 0.00376
Li3 -0.00001 0.00002 -0.00024
Li4 -0.00005 -0.00001 -0.00029
Li5 -0.00025 -0.00044 0.00070
Li6 0.00025 0.00010 -0.00006
Li7 0.00002 0.00001 -0.00008
Li8 0.00028 -0.00018 -0.00005
Li9 0.00000 -0.00009 0.00007
Li10 -0.00007 -0.00005 0.00005
Li11 -0.00037 -0.00029 0.00020
Li12 0.00044 0.00477 -0.00026
Li13 -0.00021 0.00015 0.00009
Li14 0.00004 -0.00013 -0.00010
Li15 -0.00252 -0.00106 -0.00191
Li16 -0.00006 0.00013 -0.00020
Li17 -0.00012 -0.00005 -0.00030
Li18 -0.00019 0.00032 0.00012
Li19 0.00002 -0.00005 0.00007
Li20 -0.00004 -0.00012 0.00011
Li21 0.00027 0.00022 0.00047
Li22 -0.00001 -0.00016 -0.00020
Li23 0.00030 -0.00013 -0.00022
Li24 0.00002 0.00004 -0.00009
Li25 0.00193 0.00061 -0.00048
Li26 -0.00004 -0.00001 0.00011
Li27 -0.00004 -0.00002 -0.00009
Li28 0.00010 -0.00004 0.00003
Li29 0.00005 0.00004 0.00018
Li30 0.00000 0.00006 0.00005
N1 -0.00057 0.00013 -0.00109
N2 0.00309 0.00220 -0.00175
N3 0.00179 0.00095 -0.00065
N4 -0.05945 -0.04327 -0.01347
N5 -0.00114 -0.00029 -0.00072
N6 -0.00056 0.00014 0.00053
O1 0.00002 -0.00018 -0.00001
O2 -0.00003 0.00028 -0.00013
O3 0.00009 0.00005 0.00002
O4 0.00040 -0.00053 0.00020
O5 -0.00015 0.00006 0.00031
O6 0.00008 0.00001 -0.00001
O7 0.00006 0.00008 -0.00002
O8 -0.00164 -0.00015 -0.00048
O9 -0.00006 0.00005 0.00026
O10 -0.00002 -0.00008 0.00008
O11 -0.00011 -0.00037 0.00000
O12 0.00042 0.00140 0.00042

H1 moved by 0.00466 0.01426 0.00000; energy -15521.790868
H1 -0.09948 -0.35940 -0.27508
H2 0.00010 0.00079 0.00109
H3 0.00160 0.00307 0.00006
H4 0.00022 0.00117 0.00102
H5 0.00010 -0.00005 -0.00004
H6 0.00006 -0.00149 0.00143
H7 0.00110 0.02829 0.02420
H8 0.00149 0.00152 0.00006
H9 -0.00170 -0.00116 0.00006
H10 -0.00062 -0.00167 0.00052
H11 -0.00028 0.00009 0.00095
H12 0.00045 -0.00037 0.00103
Li1 0.00004 0.00008 0.00042
Li2 0.00066 -0.00111 -0.00241
Li3 -0.00002 0.00006 -0.00058
Li4 -0.00006 -0.00001 -0.00061
Li5 -0.00031 -0.00020 -0.00010
Li6 0.00011 -0.00001 -0.00032
Li7 0.00000 -0.00005 -0.00044
Li8 0.00032 -0.00069 -0.00056
Li9 -0.00001 -0.00011 -0.00028
Li10 -0.00005 -0.00007 -0.00029
Li11 -0.00039 -0.00081 -0.00049
Li12 -0.00273 0.00731 0.00205
Li13 -0.00005 0.00004 -0.00014
Li14 0.00006 -0.00019 -0.00045
Li15 -0.00063 -0.00036 -0.00089
Li16 0.00023 0.00031 -0.00027
Li17 -0.00011 0.00001 -0.00065
Li18 -0.00030 0.00082 -0.00038
Li19 0.00003 -0.00005 -0.00027
Li20 -0.00005 -0.00012 -0.00024
Li21 0.00031 0.00081 -0.00007
Li22 0.00013 0.00018 -0.00096
Li23 0.00014 -0.00007 -0.00026
Li24 0.00001 0.00011 -0.00045
Li25 0.00180 0.00005 -0.00252
Li26 -0.00003 0.00001 -0.00024
Li27 -0.00003 -0.00002 -0.00039
Li28 0.00017 0.00006 0.00002
Li29 0.00005 0.00005 -0.00018
Li30 0.00000 0.00008 -0.00030
N1 -0.00065 0.00225 -0.00020
N2 0.00007 0.00125 0.00040
N3 0.00145 -0.00036 0.00069
N4 0.09795 0.32010 0.24925
N5 -0.00106 -0.00141 -0.00135
N6 -0.00031 0.00085 -0.00154
O1 0.00001 -0.00021 0.00072
O2 -0.00002 0.00032 0.00054
O3 0.00018 0.00028 0.00057
O4 0.00057 -0.00010 0.00121
O5 -0.00010 0.00010 0.00089
O6 0.00007 0.00000 0.00071
O7 -0.00001 0.00007 0.00092
O8 -0.00054 0.00015 0.00077
O9 -0.00007 0.00004 0.00096
O10 -0.00002 -0.00011 0.00076
O11 -0.00011 -0.00051 0.00061
O12 0.00021 0.00044 0.00103

H1 moved by -0.00466 -0.01426 0.00000; energy -15521.790751
H1 0.10379 0.37958 0.30059
H2 -0.00024 -0.00043 0.00016
H3 -0.00205 -0.00256 -0.00032
H4 -0.00034 -0.00054 -0.00050
H5 -0.00003 0.00063 -0.00149
H6 0.00023 0.00121 -0.00129
H7 -0.00062 -0.02836 -0.02626
H8 -0.00138 -0.00137 0.00099
H9 0.00164 0.00040 -0.00012
H10 0.00044 0.00224 0.00020
H11 -0.00077 -0.00134 -0.00055
H12 0.00041 0.00004 0.00007
Li1 -0.00006 -0.00012 0.00054
Li2 -0.00035 0.00146 0.00223
Li3 0.00006 0.00008 0.00023
Li4 -0.00005 -0.00003 0.00008
Li5 -0.00026 -0.00025 0.00104
Li6 0.00020 0.00030 0.00029
Li7 0.00005 0.00011 0.00038
Li8 -0.00009 0.00076 0.00096
Li9 0.00001 -0.00006 0.00049
Li10 -0.00008 -0.00002 0.00047
Li11 -0.00002 0.00062 0.00068
Li12 0.00276 -0.00798 -0.00270
Li13 -0.00013 0.00038 0.00035
Li14 0.00001 -0.00002 0.00037
Li15 0.00040 0.00060 0.00144
Li16 0.00005 -0.00029 -0.00005
Li17 -0.00015 -0.00014 0.00021
Li18 0.00009 -0.00049 0.00098
Li19 0.00001 -0.00009 0.00053
Li20 -0.00003 -0.00015 0.00056
Li21 0.00009 -0.00053 0.00143
Li22 0.00011 -0.00013 0.00018
Li23 0.00018 -0.00044 0.00030
Li24 0.00004 -0.00005 0.00040
Li25 -0.00147 -0.00058 0.00161
Li26 -0.00010 0.00007 0.00057
Li27 -0.00005 -0.00004 0.00029
Li28 0.00032 -0.00028 0.00015
Li29 0.00005 0.00004 0.00067
Li30 0.00000 0.00006 0.00054
N1 0.00019 -0.00276 -0.00125
N2 0.00033 -0.00197 0.00129
N3 -0.00013 0.00020 -0.00329
N4 -0.10326 -0.34059 -0.27445
N5 -0.00093 0.00153 -0.00047
N6 0.00078 0.00159 0.00248
O1 0.00001 -0.00037 -0.00094
O2 -0.00002 0.00024 -0.00098
O3 0.00012 -0.00033 -0.00066
O4 0.00039 -0.00070 -0.00136
O5 -0.00012 0.00009 -0.00043
O6 0.00007 0.00001 -0.00097
O7 -0.00002 -0.00008 -0.00135
O8 -0.00018 -0.00013 -0.00041
O9 -0.00004 0.00017 -0.00073
O10 -0.00002 -0.00005 -0.00081
O11 -0.00011 0.00016 -0.00081
O12 0.00020 0.00075 -0.00157

H1 moved by 0.00233 0.00235 0.01463; energy -15521.790923
H1 -0.07278 -0.33295 -0.30839
H2 0.00007 0.00003 0.00019
H3 -0.00129 -0.00073 -0.00217
H4 -0.00047 0.00093 -0.00013
H5 0.00087 0.00068 -0.00074
H6 -0.00221 0.00262 0.00118
H7 -0.00576 0.00078 0.00575
H8 -0.00091 -0.00010 0.00030
H9 0.00176 -0.00112 -0.00244
H10 0.00213 0.00041 0.00110
H11 -0.00078 -0.00114 -0.00084
H12 0.00026 0.00001 -0.00007
Li1 0.00030 0.00028 0.00071
Li2 -0.00302 0.00332 0.00889
Li3 -0.00031 -0.00031 0.00015
Li4 -0.00005 0.00002 -0.00012
Li5 -0.00036 -0.00162 0.00190
Li6 -0.00006 0.00076 0.00021
Li7 0.00003 0.00003 0.00013
Li8 0.00035 -0.00001 0.00075
Li9 0.00001 0.00000 0.00027
Li10 -0.00007 0.00004 0.00026
Li11 -0.00043 -0.00018 0.00050
Li12 0.00067 -0.00239 -0.00149
Li13 0.00013 0.00080 0.00028
Li14 0.00003 -0.00011 0.00012
Li15 0.00185 0.00469 0.00582
Li16 -0.00012 -0.00039 -0.00078
Li17 -0.00013 -0.00010 -0.00008
Li18 -0.00004 -0.00006 0.00036
Li19 0.00001 -0.00010 0.00024
Li20 -0.00003 -0.00016 0.00027
Li21 0.00018 -0.00008 0.00081
Li22 0.00036 -0.00138 0.00108
Li23 0.00026 -0.00047 -0.00028
Li24 0.00003 0.00000 0.00011
Li25 0.00335 -0.00279 -0.00027
Li26 0.00025 -0.00035 0.00049
Li27 -0.00004 0.00000 0.00010
Li28 -0.00003 0.00015 0.00021
Li29 0.00006 -0.00001 0.00044
Li30 -0.00001 0.00002 0.00032
N1 0.00083 -0.00126 0.00049
N2 0.00207 0.00314 0.00202
N3 0.00064 0.00017 -0.00062
N4 0.07368 0.32492 0.28861
N5 -0.00098 0.00027 0.00007
N6 -0.00039 0.00267 0.00080
O1 0.00001 -0.00034 -0.00057
O2 -0.00002 0.00025 -0.00051
O3 0.00018 -0.00011 -0.00040
O4 0.00037 -0.00027 -0.00358
O5 -0.00009 -0.00017 0.00014
O6 0.00007 0.00005 -0.00044
O7 -0.00002 0.00018 -0.00061
O8 -0.00022 -0.00171 0.00062
O9 -0.00008 0.00043 -0.00019
O10 -0.00002 -0.00009 -0.00035
O11 -0.00013 -0.00029 -0.00036
O12 0.00005 0.00317 -0.00031

H1 moved by -0.00233 -0.00235 -0.01463; energy -15521.790831
H1 0.07783 0.36359 0.32218
H2 -0.00019 0.00036 0.00107
H3 0.00081 0.00111 0.00193
H4 0.00035 -0.00030 0.00065
H5 -0.00082 -0.00013 -0.00078
H6 0.00241 -0.00286 -0.00100
H7 0.00713 -0.00026 -0.00680
H8 0.00106 0.00030 0.00073
H9 -0.00185 0.00037 0.00246
H10 -0.00227 0.00010 -0.00037
H11 -0.00025 -0.00009 0.00124
H12 0.00060 -0.00035 0.00118
Li1 -0.00031 -0.00031 0.00024
Li2 0.00359 -0.00295 -0.00935
Li3 0.00036 0.00047 -0.00052
Li4 -0.00005 -0.00005 -0.00042
Li5 -0.00018 0.00119 -0.00094
Li6 0.00038 -0.00049 -0.00026
Li7 0.00002 0.00004 -0.00021
Li8 -0.00010 0.00004 -0.00037
Li9 -0.00001 -0.00017 -0.00008
Li10 -0.00006 -0.00013 -0.00010
Li11 0.00000 -0.00003 -0.00034
Li12 -0.00083 0.00201 0.00084
Li13 -0.00031 -0.00039 -0.00010
Li14 0.00005 -0.00010 -0.00022
Li15 -0.00232 -0.00447 -0.00550
Li16 0.00042 0.00041 0.00046
Li17 -0.00012 -0.00004 -0.00038
Li18 -0.00018 0.00040 0.00021
Li19 0.00004 -0.00004 0.00000
Li20 -0.00006 -0.00010 0.00003
Li21 0.00023 0.00038 0.00052
Li22 -0.00014 0.00146 -0.00184
Li23 0.00005 -0.00004 0.00032
Li24 0.00002 0.00006 -0.00018
Li25 -0.00301 0.00221 -0.00064
Li26 -0.00039 0.00045 -0.00017
Li27 -0.00004 -0.00006 -0.00021
Li28 0.00051 -0.00037 -0.00004
Li29 0.00004 0.00010 0.00004
Li30 0.00001 0.00012 -0.00009
N1 -0.00126 0.00079 -0.00194
N2 -0.00164 -0.00395 -0.00047
N3 0.00073 -0.00033 -0.00186
N4 -0.08051 -0.35650 -0.30279
N5 -0.00101 -0.00023 -0.00189
N6 0.00091 -0.00025 0.00007
O1 0.00001 -0.00025 0.00038
O2 -0.00002 0.00031 0.00011
O3 0.00012 0.00008 0.00034
O4 0.00060 -0.00060 0.00356
O5 -0.00012 0.00036 0.00035
O6 0.00007 -0.00003 0.00021
O7 -0.00002 -0.00018 0.00022
O8 -0.00050 0.00177 -0.00023
O9 -0.00004 -0.00023 0.00046
O10 -0.00002 -0.00006 0.00033
O11 -0.00009 -0.00008 0.00018
O12 0.00037 -0.00201 -0.00025

H2 moved by 0.01500 0.00000 0.00000; energy -15521.790587
H1 0.00043 0.00082 -0.00025
H2 -0.41613 0.12084 -0.26605
H3 -0.00080 -0.00022 -0.00003
H4 -0.00037 0.00258 0.00042
H5 -0.00099 0.00111 0.00040
H6 0.00008 0.00008 0.00020
H7 -0.00024 0.00063 -0.00122
H8 -0.00092 -0.00146 -0.00037
H9 -0.00004 -0.00039 0.00011
H10 0.00101 0.00060 0.00056
H11 -0.00009 0.00078 0.00153
H12 0.02883 -0.00844 0.02386
Li1 -0.00158 0.00099 -0.00117
Li2 0.00033 0.00037 -0.00056
Li3 0.00002 0.00012 -0.00023
Li4 -0.00028 0.00010 -0.00030
Li5 -0.00083 0.00005 0.00035
Li6 0.00015 0.00017 -0.00017
Li7 -0.00002 0.00001 -0.00009
Li8 0.00014 0.00001 -0.00008
Li9 0.00001 -0.00007 -0.00002
Li10 -0.00007 -0.00003 -0.00003
Li11 -0.00016 0.00007 -0.00019
Li12 0.00905 0.00060 -0.00035
Li13 -0.00008 0.00024 -0.00005
Li14 0.00007 -0.00013 -0.00010
Li15 -0.00028 0.00019 -0.00017
Li16 0.00012 -0.00010 -0.00024
Li17 -0.00031 -0.00016 -0.00032
Li18 -0.00302 -0.00060 0.00059
Li19 0.00002 -0.00008 0.00003
Li20 -0.00004 -0.00014 0.00006
Li21 0.00256 -0.00159 -0.00020
Li22 0.00067 0.00040 -0.00041
Li23 0.00015 -0.00032 -0.00006
Li24 0.00021 -0.00004 -0.00012
Li25 0.00071 -0.00080 -0.00073
Li26 -0.00006 0.00008 0.00011
Li27 0.00019 0.00007 -0.00003
Li28 0.00082 0.00272 -0.00412
Li29 0.00004 0.00004 0.00013
Li30 0.00001 0.00006 0.00001
N1 0.00083 -0.00275 0.00000
N2 0.00037 0.00027 0.00138
N3 0.00075 0.00002 -0.00050
N4 -0.00156 -0.00295 0.00251
N5 0.38055 -0.11391 0.24528
N6 -0.00030 -0.00031 -0.00206
O1 0.00001 -0.00032 0.00012
O2 -0.00002 0.00018 -0.00001
O3 0.00014 0.00093 -0.00042
O4 0.00046 -0.00094 0.00018
O5 -0.00011 0.00011 0.00046
O6 0.00007 0.00014 0.00007
O7 -0.00014 -0.00023 -0.00020
O8 -0.00038 0.00026 0.00059
O9 -0.00006 0.00011 0.00030
O10 -0.00001 -0.00011 0.00017
O11 -0.00013 -0.00029 0.00160
O12 0.00017 0.00067 -0.00017

H2 moved by -0.01500 0.00000 0.00000; energy -15521.790705
H1 0.00046 0.00046 -0.00047
H2 0.39280 -0.11055 0.24183
H3 0.00032 0.00067 -0.00019
H4 0.00028 -0.00190 0.00015
H5 0.00105 -0.00058 -0.00187
H6 0.00017 -0.00036 0.00001
H7 0.00143 -0.00032 -0.00002
H8 0.00109 0.00158 0.00143
H9 -0.00008 -0.00033 -0.00013
H10 -0.00119 -0.00001 0.00019
H11 -0.00092 -0.00205 -0.00116
H12 -0.02759 0.00729 -0.02230
Li1 0.00156 -0.00088 0.00195
Li2 0.00006 -0.00001 0.00021
Li3 0.00003 0.00003 -0.00013
Li4 0.00017 -0.00013 -0.00024
Li5 0.00028 -0.00051 0.00058
Li6 0.00017 0.00011 0.00012
Li7 0.00006 0.00005 0.00002
Li8 0.00009 0.00005 0.00049
Li9 -0.00001 -0.00010 0.00020
Li10 -0.00006 -0.00006 0.00019
Li11 -0.00025 -0.00026 0.00037
Li12 -0.00900 -0.00110 -0.00032
Li13 -0.00010 0.00018 0.00024
Li14 0.00001 -0.00009 0.00001
Li15 -0.00004 0.00004 0.00060
Li16 0.00017 0.00012 -0.00010
Li17 0.00005 0.00002 -0.00015
Li18 0.00280 0.00080 -0.00014
Li19 0.00002 -0.00006 0.00021
Li20 -0.00005 -0.00012 0.00024
Li21 -0.00212 0.00187 0.00159
Li22 -0.00046 -0.00035 -0.00038
Li23 0.00016 -0.00019 0.00010
Li24 -0.00016 0.00009 0.00005
Li25 -0.00041 0.00029 -0.00020
Li26 -0.00007 0.00001 0.00021
Li27 -0.00026 -0.00012 -0.00008
Li28 -0.00029 -0.00294 0.00425
Li29 0.00005 0.00005 0.00034
Li30 0.00000 0.00007 0.00022
N1 -0.00130 0.00210 -0.00158
N2 0.00002 -0.00109 0.00027
N3 0.00052 -0.00012 -0.00213
N4 -0.00088 0.00102 -0.00206
N5 -0.35983 0.10487 -0.22192
N6 0.00077 0.00278 0.00303
O1 0.00001 -0.00027 -0.00030
O2 -0.00002 0.00037 -0.00039
O3 0.00016 -0.00097 0.00033
O4 0.00051 0.00013 -0.00025
O5 -0.00011 0.00009 0.00003
O6 0.00008 -0.00012 -0.00030
O7 0.00011 0.00024 -0.00021
O8 -0.00033 -0.00024 -0.00020
O9 -0.00006 0.00009 -0.00003
O10 -0.00003 -0.00005 -0.00019
O11 -0.00012 -0.00006 -0.00169
O12 0.00024 0.00051 -0.00035

H2 moved by 0.00466 0.01426 0.00000; energy -15521.793412
H1 0.00037 0.00134 -0.00059
H2 -0.01246 -0.03341 -0.02982
H3 0.00028 0.00104 0.00025
H4 0.00101 0.00563 0.00135
H5 -0.00057 -0.00147 -0.00062
H6 0.00003 -0.00057 0.00021
H7 -0.00048 0.00086 -0.00193
H8 -0.00175 0.00640 -0.00075
H9 -0.00007 0.00013 0.00013
H10 0.00082 0.00065 -0.00027
H11 0.00090 0.00089 0.00118
H12 -0.02700 0.00741 -0.01328
Li1 -0.00160 0.00322 -0.00457
Li2 0.00068 0.00066 -0.00055
Li3 0.00004 0.00010 -0.00021
Li4 -0.00033 0.00032 -0.00044
Li5 -0.00040 -0.00011 0.00073
Li6 0.00017 0.00019 -0.00015
Li7 -0.00003 0.00007 0.00005
Li8 -0.00052 0.00071 0.00078
Li9 0.00000 -0.00004 -0.00001
Li10 -0.00007 0.00000 -0.00002
Li11 0.00043 0.00073 0.00033
Li12 0.00607 -0.00141 -0.00177
Li13 -0.00010 0.00026 -0.00003
Li14 0.00010 -0.00007 0.00004
Li15 -0.00063 0.00055 -0.00008
Li16 0.00012 -0.00010 -0.00027
Li17 -0.00034 -0.00045 -0.00033
Li18 -0.00178 -0.00254 0.00598
Li19 0.00002 -0.00008 0.00007
Li20 -0.00003 -0.00014 0.00010
Li21 0.00337 -0.00224 0.00212
Li22 0.00020 0.00019 -0.00025
Li23 0.00015 -0.00033 -0.00006
Li24 0.00023 -0.00035 -0.00028
Li25 0.00068 -0.00096 -0.00080
Li26 -0.00008 0.00007 0.00013
Li27 0.00024 0.00032 -0.00014
Li28 0.00160 0.00362 -0.00060
Li29 0.00005 0.00000 0.00014
Li30 0.00000 0.00002 0.00002
N1 -0.00273 -0.00297 -0.00162
N2 -0.00008 -0.00176 0.00023
N3 0.00179 -0.00069 -0.00105
N4 -0.00143 -0.00309 0.00368
N5 0.03382 0.01399 0.04205
N6 -0.00106 0.00245 -0.00110
O1 0.00001 -0.00032 0.00009
O2 -0.00003 0.00005 -0.00008
O3 0.00032 0.00014 -0.00112
O4 0.00049 -0.00088 0.00017
O5 -0.00011 0.00009 0.00043
O6 0.00007 0.00028 -0.00006
O7 -0.00039 0.00052 -0.00102
O8 -0.00041 0.00007 0.00054
O9 -0.00006 0.00013 0.00026
O10 -0.00001 -0.00010 0.00030
O11 0.00031 0.00020 0.00270
O12 0.00015 0.00081 -0.00027

H2 moved by -0.00466 -0.01426 0.00000; energy -15521.793401
H1 0.00053 -0.00004 -0.00015
H2 0.01901 0.03298 0.03541
H3 -0.00076 -0.00058 -0.00051
H4 -0.00119 -0.00510 -0.00085
H5 0.00058 0.00201 -0.00080
H6 0.00023 0.00030 -0.00002
H7 0.00166 -0.00056 0.00066
H8 0.00178 -0.00618 0.00175
H9 -0.00002 -0.00085 -0.00017
H10 -0.00096 -0.00006 0.00101
H11 -0.00193 -0.00210 -0.00078
H12 0.02817 -0.00726 0.01389
Li1 0.00156 -0.00316 0.00554
Li2 -0.00029 -0.00030 0.00019
Li3 0.00001 0.00005 -0.00014
Li4 0.00022 -0.00035 -0.00009
Li5 -0.00017 -0.00032 0.00022
Li6 0.00015 0.00009 0.00011
Li7 0.00008 0.00000 -0.00010
Li8 0.00077 -0.00065 -0.00037
Li9 0.00000 -0.00014 0.00021
Li10 -0.00006 -0.00009 0.00020
Li11 -0.00085 -0.00092 -0.00013
Li12 -0.00607 0.00074 0.00103
Li13 -0.00008 0.00016 0.00023
Li14 -0.00002 -0.00014 -0.00012
Li15 0.00031 -0.00033 0.00051
Li16 0.00017 0.00012 -0.00006
Li17 0.00008 0.00030 -0.00012
Li18 0.00148 0.00274 -0.00541
Li19 0.00003 -0.00006 0.00019
Li20 -0.00005 -0.00013 0.00021
Li21 -0.00287 0.00247 -0.00066
Li22 0.00004 -0.00012 -0.00052
Li23 0.00016 -0.00018 0.00011
Li24 -0.00018 0.00040 0.00022
Li25 -0.00036 0.00041 -0.00011
Li26 -0.00005 0.00002 0.00020
Li27 -0.00032 -0.00037 0.00003
Li28 -0.00102 -0.00382 0.00083
Li29 0.00004 0.00009 0.00035
Li30 0.00001 0.00011 0.00023
N1 0.00227 0.00236 0.00008
N2 0.00046 0.00089 0.00144
N3 -0.00059 0.00061 -0.00151
N4 -0.00101 0.00121 -0.00320
N5 -0.04263 -0.01345 -0.04776
N6 0.00154 -0.00002 0.00188
O1 0.00001 -0.00027 -0.00031
O2 -0.00002 0.00050 -0.00035
O3 -0.00003 -0.00020 0.00100
O4 0.00048 0.00005 -0.00028
O5 -0.00011 0.00010 0.00003
O6 0.00008 -0.00025 -0.00021
O7 0.00036 -0.00052 0.00054
O8 -0.00030 -0.00003 -0.00017
O9 -0.00006 0.00008 -0.00002
O10 -0.00003 -0.00006 -0.00034
O11 -0.00051 -0.00055 -0.00283
O12 0.00025 0.00037 -0.00029

H2 moved by 0.00233 0.00235 0.01463; energy -15521.791495
H1 0.00042 0.00125 -0.00090
H2 -0.30225 0.05733 -0.26185
H3 -0.00033 0.00112 -0.00049
H4 0.00015 -0.00020 -0.00189
H5 -0.00028 -0.00038 0.00404
H6 0.00051 0.00041 -0.00065
H7 0.00056 -0.00060 -0.00065
H8 0.00053 0.00189 -0.00238
H9 0.00032 -0.00029 -0.00035
H10 0.00013 -0.00087 -0.00068
H11 0.00040 0.00009 0.00045
H12 -0.02756 0.01334 -0.01287
Li1 0.00204 -0.00351 0.00581
Li2 0.00024 0.00026 -0.00015
Li3 0.00003 0.00014 0.00022
Li4 0.00018 0.00000 0.00000
Li5 -0.00072 0.00037 0.00120
Li6 0.00014 0.00017 0.00028
Li7 0.00009 0.00011 0.00032
Li8 0.00004 0.00014 0.00117
Li9 -0.00002 -0.00008 0.00047
Li10 -0.00005 -0.00004 0.00045
Li11 -0.00028 0.00028 0.00106
Li12 -0.00041 -0.00174 -0.00330
Li13 -0.00008 0.00024 0.00040
Li14 -0.00004 -0.00002 0.00031
Li15 -0.00022 0.00016 0.00025
Li16 0.00014 -0.00012 0.00024
Li17 0.00004 -0.00017 0.00020
Li18 0.00116 0.00499 0.01148
Li19 0.00002 -0.00008 0.00050
Li20 -0.00004 -0.00014 0.00053
Li21 -0.00121 -0.00281 0.00243
Li22 0.00057 0.00076 0.00033
Li23 0.00014 -0.00035 0.00040
Li24 -0.00014 -0.00007 0.00012
Li25 0.00053 -0.00111 0.00008
Li26 -0.00008 0.00011 0.00057
Li27 -0.00026 -0.00003 0.00002
Li28 -0.00251 0.00320 0.00134
Li29 0.00007 0.00004 0.00063
Li30 -0.00002 0.00006 0.00051
N1 0.00006 0.00219 -0.00010
N2 -0.00002 -0.00179 0.00144
N3 0.00299 -0.00316 0.00108
N4 -0.00114 -0.00047 0.00170
N5 0.32404 -0.07170 0.25891
N6 -0.00038 0.00138 -0.00125
O1 0.00001 -0.00033 -0.00083
O2 -0.00003 0.00031 -0.00095
O3 -0.00013 -0.00127 -0.00066
O4 0.00049 -0.00090 -0.00074
O5 -0.00011 0.00011 -0.00048
O6 0.00006 -0.00008 -0.00091
O7 -0.00058 0.00061 -0.00147
O8 -0.00035 0.00027 -0.00034
O9 -0.00006 0.00013 -0.00066
O10 0.00005 -0.00003 -0.00065
O11 0.00304 0.00030 -0.00247
O12 0.00006 0.00061 -0.00131

H2 moved by -0.00233 -0.00235 -0.01463; energy -15521.791520
H1 0.00048 0.00002 0.00018
H2 0.28195 -0.05061 0.25626
H3 -0.00014 -0.00068 0.00026
H4 -0.00024 0.00089 0.00242
H5 0.00039 0.00097 -0.00566
H6 -0.00026 -0.00070 0.00086
H7 0.00065 0.00091 -0.00058
H8 -0.00038 -0.00183 0.00340
H9 -0.00043 -0.00043 0.00032
H10 -0.00028 0.00143 0.00146
H11 -0.00145 -0.00135 -0.00007
H12 0.02739 -0.01330 0.01377
Li1 -0.00207 0.00338 -0.00484
Li2 0.00015 0.00010 -0.00020
Li3 0.00001 0.00001 -0.00058
Li4 -0.00028 -0.00004 -0.00053
Li5 0.00018 -0.00083 -0.00027
Li6 0.00017 0.00011 -0.00032
Li7 -0.00004 -0.00005 -0.00039
Li8 0.00020 -0.00009 -0.00079
Li9 0.00002 -0.00010 -0.00027
Li10 -0.00008 -0.00006 -0.00028
Li11 -0.00014 -0.00047 -0.00089
Li12 0.00023 0.00112 0.00276
Li13 -0.00010 0.00018 -0.00020
Li14 0.00011 -0.00019 -0.00041
Li15 -0.00009 0.00006 0.00019
Li16 0.00015 0.00015 -0.00057
Li17 -0.00029 0.00003 -0.00065
Li18 -0.00143 -0.00447 -0.01067
Li19 0.00002 -0.00006 -0.00026
Li20 -0.00004 -0.00013 -0.00023
Li21 0.00169 0.00311 -0.00109
Li22 -0.00036 -0.00073 -0.00113
Li23 0.00017 -0.00016 -0.00036
Li24 0.00019 0.00013 -0.00018
Li25 -0.00024 0.00061 -0.00100
Li26 -0.00006 -0.00002 -0.00025
Li27 0.00017 -0.00003 -0.00014
Li28 0.00304 -0.00344 -0.00115
Li29 0.00003 0.00005 -0.00015
Li30 0.00002 0.00007 -0.00027
N1 -0.00054 -0.00271 -0.00146
N2 0.00040 0.00097 0.00020
N3 -0.00166 0.00305 -0.00362
N4 -0.00129 -0.00139 -0.00136
N5 -0.30487 0.06502 -0.25384
N6 0.00085 0.00103 0.00216
O1 0.00001 -0.00025 0.00063
O2 -0.00002 0.00025 0.00053
O3 0.00042 0.00122 0.00060
O4 0.00048 0.00010 0.00065
O5 -0.00011 0.00008 0.00096
O6 0.00008 0.00009 0.00067
O7 0.00053 -0.00063 0.00106
O8 -0.00037 -0.00025 0.00071
O9 -0.00006 0.00008 0.00092
O10 -0.00009 -0.00012 0.00062
O11 -0.00318 -0.00064 0.00227
O12 0.00035 0.00056 0.00079

H3 moved by 0.01500 0.00000 0.00000; energy -15521.790895
H1 0.00069 0.00248 -0.00180
H2 -0.00062 0.00092 0.00051
H3 -0.37371 0.15128 0.26513
H4 -0.00140 0.00004 -0.00148
H5 0.00038 0.00129 -0.00080
H6 0.00112 -0.00043 -0.00036
H7 0.00054 0.00037 -0.00081
H8 0.00008 0.00006 0.00013
H9 0.03766 -0.01633 -0.03277
H10 -0.00058 -0.00044 0.00023
H11 0.00212 -0.00329 -0.00169
H12 0.00225 0.00065 0.00166
Li1 -0.00032 -0.00017 0.00095
Li2 -0.00128 0.00171 0.00153
Li3 -0.00022 -0.00016 0.00015
Li4 -0.00006 -0.00004 0.00007
Li5 -0.00272 -0.00170 0.00036
Li6 -0.00011 0.00040 0.00029
Li7 0.00002 0.00003 0.00028
Li8 -0.00001 -0.00006 0.00049
Li9 -0.00001 -0.00006 0.00045
Li10 -0.00006 -0.00001 0.00043
Li11 -0.00006 -0.00014 0.00033
Li12 0.00038 0.00041 -0.00150
Li13 0.00017 0.00042 0.00032
Li14 0.00004 -0.00011 0.00026
Li15 0.00051 0.00328 0.00345
Li16 0.00016 0.00000 0.00005
Li17 -0.00013 -0.00005 0.00012
Li18 -0.00035 0.00043 0.00070
Li19 0.00002 -0.00007 0.00042
Li20 -0.00004 -0.00014 0.00045
Li21 0.00041 0.00035 0.00096
Li22 0.00241 -0.00232 0.00010
Li23 0.00014 -0.00026 0.00023
Li24 0.00003 0.00005 0.00031
Li25 0.00024 -0.00014 -0.00020
Li26 0.00017 -0.00017 0.00052
Li27 -0.00004 -0.00005 0.00028
Li28 0.00059 -0.00027 0.00063
Li29 0.00005 0.00002 0.00059
Li30 0.00000 0.00004 0.00046
N1 0.00043 0.00021 -0.00128
N2 0.33020 -0.13449 -0.23166
N3 0.00089 0.00034 -0.00086
N4 -0.00015 -0.00352 0.00137
N5 -0.00168 -0.00162 -0.00225
N6 0.00144 0.00067 0.00211
O1 0.00003 -0.00030 -0.00082
O2 -0.00002 0.00028 -0.00086
O3 0.00015 0.00012 -0.00072
O4 0.00059 -0.00050 -0.00267
O5 -0.00010 -0.00008 -0.00039
O6 0.00007 0.00001 -0.00077
O7 -0.00002 -0.00023 -0.00083
O8 -0.00023 0.00054 0.00042
O9 -0.00007 0.00030 -0.00049
O10 -0.00002 -0.00008 -0.00071
O11 -0.00009 -0.00013 -0.00081
O12 0.00006 0.00070 -0.00027

H3 moved by -0.01500 0.00000 0.00000; energy -15521.790980
H1 0.00024 -0.00121 0.00102
H2 0.00050 -0.00054 0.00075
H3 0.35771 -0.13914 -0.24305
H4 0.00135 0.00056 0.00194
H5 -0.00033 -0.00075 -0.00070
H6 -0.00084 0.00014 0.00055
H7 0.00065 -0.00008 -0.00045
H8 0.00007 0.00011 0.00090
H9 -0.03669 0.01456 0.03242
H10 0.00041 0.00101 0.00050
H11 -0.00316 0.00210 0.00213
H12 -0.00139 -0.00098 -0.00052
Li1 0.00030 0.00014 0.00000
Li2 0.00166 -0.00122 -0.00172
Li3 0.00026 0.00031 -0.00050
Li4 -0.00005 0.00000 -0.00060
Li5 0.00216 0.00114 0.00071
Li6 0.00042 -0.00012 -0.00033
Li7 0.00003 0.00004 -0.00034
Li8 0.00025 0.00011 -0.00010
Li9 0.00001 -0.00012 -0.00024
Li10 -0.00007 -0.00008 -0.00026
Li11 -0.00035 -0.00006 -0.00015
Li12 -0.00047 -0.00097 0.00088
Li13 -0.00034 0.00000 -0.00013
Li14 0.00004 -0.00010 -0.00035
Li15 -0.00077 -0.00307 -0.00298
Li16 0.00014 0.00003 -0.00038
Li17 -0.00013 -0.00009 -0.00057
Li18 0.00013 -0.00009 -0.00010
Li19 0.00002 -0.00007 -0.00017
Li20 -0.00004 -0.00013 -0.00014
Li21 -0.00001 -0.00006 0.00039
Li22 -0.00213 0.00239 -0.00093
Li23 0.00017 -0.00025 -0.00019
Li24 0.00002 0.00001 -0.00037
Li25 0.00005 -0.00037 -0.00073
Li26 -0.00030 0.00026 -0.00019
Li27 -0.00004 -0.00002 -0.00039
Li28 -0.00010 0.00004 -0.00045
Li29 0.00004 0.00007 -0.00010
Li30 0.00001 0.00009 -0.00023
N1 -0.00096 -0.00071 -0.00018
N2 -0.31534 0.12300 0.21106
N3 0.00042 -0.00050 -0.00171
N4 -0.00233 0.00155 -0.00092
N5 -0.00031 0.00169 0.00041
N6 -0.00099 0.00181 -0.00122
O1 -0.00001 -0.00028 0.00061
O2 -0.00002 0.00028 0.00043
O3 0.00014 -0.00017 0.00064
O4 0.00035 -0.00031 0.00251
O5 -0.00012 0.00028 0.00086
O6 0.00007 0.00000 0.00052
O7 -0.00001 0.00022 0.00041
O8 -0.00048 -0.00050 -0.00003
O9 -0.00005 -0.00010 0.00074
O10 -0.00002 -0.00007 0.00067
O11 -0.00013 -0.00022 0.00062
O12 0.00036 0.00048 -0.00026

H3 moved by 0.00466 0.01426 0.00000; energy -15521.793600
H1 0.00381 0.00292 -0.00249
H2 -0.00066 0.00136 0.00139
H3 0.02703 -0.02041 -0.02156
H4 -0.00025 -0.00259 -0.00021
H5 -0.00036 0.00458 -0.00028
H6 0.00103 -0.00032 -0.00031
H7 0.00011 -0.00093 -0.00051
H8 0.00006 0.00057 0.00042
H9 -0.00287 -0.00230 0.00183
H10 -0.00009 0.00104 -0.00107
H11 -0.00169 -0.00158 0.00002
H12 0.00193 -0.00019 0.00263
Li1 -0.00045 -0.00064 0.00058
Li2 -0.00186 0.00347 0.00585
Li3 -0.00021 -0.00032 -0.00023
Li4 -0.00005 -0.00009 -0.00027
Li5 -0.00266 -0.00245 -0.00530
Li6 -0.00011 0.00047 0.00008
Li7 0.00003 0.00005 -0.00011
Li8 0.00014 0.00009 -0.00027
Li9 0.00000 -0.00005 0.00009
Li10 -0.00006 -0.00001 0.00008
Li11 -0.00019 0.00000 -0.00028
Li12 0.00031 0.00214 0.00019
Li13 0.00018 0.00054 0.00005
Li14 0.00003 -0.00009 -0.00013
Li15 0.00173 0.00228 0.00050
Li16 0.00020 0.00011 -0.00037
Li17 -0.00013 -0.00001 -0.00023
Li18 -0.00062 0.00082 0.00046
Li19 0.00003 -0.00006 0.00004
Li20 -0.00005 -0.00012 0.00007
Li21 0.00065 0.00069 0.00081
Li22 0.00419 -0.00177 -0.00318
Li23 0.00013 -0.00017 -0.00014
Li24 0.00003 0.00009 -0.00003
Li25 -0.00034 0.00083 -0.00086
Li26 0.00016 -0.00036 0.00032
Li27 -0.00005 -0.00010 -0.00007
Li28 0.00068 -0.00075 0.00040
Li29 0.00005 0.00000 0.00023
Li30 0.00000 0.00002 0.00011
N1 -0.00170 0.00170 0.00086
N2 -0.02619 0.01633 0.02240
N3 0.00052 -0.00139 -0.00032
N4 -0.00483 -0.00290 0.00073
N5 -0.00129 -0.00098 -0.00337
N6 0.00278 -0.00096 0.00134
O1 0.00002 -0.00027 -0.00018
O2 -0.00002 0.00028 -0.00011
O3 0.00009 0.00032 0.00016
O4 0.00099 0.00009 -0.00260
O5 -0.00009 -0.00015 0.00034
O6 0.00007 -0.00001 -0.00003
O7 0.00001 -0.00041 -0.00009
O8 0.00014 0.00043 0.00146
O9 -0.00008 0.00036 0.00029
O10 -0.00002 -0.00006 -0.00002
O11 -0.00008 -0.00013 -0.00023
O12 -0.00020 0.00101 0.00110

H3 moved by -0.00466 -0.01426 0.00000; energy -15521.793603
H1 -0.00299 -0.00168 0.00180
H2 0.00053 -0.00099 -0.00012
H3 -0.02138 0.01737 0.01600
H4 0.00020 0.00317 0.00064
H5 0.00037 -0.00402 -0.00124
H6 -0.00078 0.00008 0.00052
H7 0.00108 0.00122 -0.00074
H8 0.00009 -0.00041 0.00063
H9 0.00275 0.00172 -0.00165
H10 -0.00006 -0.00046 0.00186
H11 0.00075 0.00032 0.00036
H12 -0.00109 -0.00017 -0.00149
Li1 0.00043 0.00059 0.00034
Li2 0.00219 -0.00303 -0.00626
Li3 0.00025 0.00046 -0.00013
Li4 -0.00006 0.00005 -0.00027
Li5 0.00200 0.00192 0.00630
Li6 0.00041 -0.00019 -0.00012
Li7 0.00002 0.00002 0.00004
Li8 0.00009 -0.00002 0.00065
Li9 0.00000 -0.00012 0.00010
Li10 -0.00007 -0.00008 0.00009
Li11 -0.00022 -0.00018 0.00044
Li12 -0.00039 -0.00275 -0.00078
Li13 -0.00036 -0.00011 0.00014
Li14 0.00005 -0.00012 0.00004
Li15 -0.00193 -0.00205 -0.00016
Li16 0.00009 -0.00009 0.00003
Li17 -0.00012 -0.00012 -0.00023
Li18 0.00041 -0.00050 0.00014
Li19 0.00002 -0.00008 0.00020
Li20 -0.00004 -0.00014 0.00023
Li21 -0.00026 -0.00041 0.00053
Li22 -0.00388 0.00179 0.00233
Li23 0.00018 -0.00034 0.00017
Li24 0.00002 -0.00003 -0.00004
Li25 0.00066 -0.00136 -0.00006
Li26 -0.00029 0.00044 0.00000
Li27 -0.00004 0.00004 -0.00005
Li28 -0.00020 0.00051 -0.00025
Li29 0.00005 0.00009 0.00025
Li30 0.00000 0.00011 0.00012
N1 0.00122 -0.00224 -0.00235
N2 0.02051 -0.01377 -0.01553
N3 0.00079 0.00121 -0.00229
N4 0.00242 0.00101 -0.00032
N5 -0.00068 0.00112 0.00155
N6 -0.00242 0.00350 -0.00045
O1 0.00000 -0.00031 -0.00001
O2 -0.00002 0.00028 -0.00029
O3 0.00020 -0.00037 -0.00022
O4 0.00000 -0.00091 0.00246
O5 -0.00012 0.00034 0.00016
O6 0.00007 0.00002 -0.00020
O7 -0.00005 0.00040 -0.00031
O8 -0.00087 -0.00040 -0.00103
O9 -0.00004 -0.00015 -0.00003
O10 -0.00002 -0.00009 0.00000
O11 -0.00014 -0.00021 0.00006
O12 0.00062 0.00015 -0.00158

H3 moved by 0.00233 0.00235 0.01463; energy -15521.792009
H1 0.00091 0.00147 -0.00291
H2 -0.00013 0.00082 0.00029
H3 0.20677 -0.08646 -0.24694
H4 -0.00248 0.00105 0.00208
H5 -0.00023 -0.00047 -0.00157
H6 0.00066 -0.00035 -0.00065
H7 0.00048 -0.00051 -0.00064
H8 -0.00005 0.00004 0.00009
H9 0.03526 -0.01475 -0.01777
H10 -0.00024 -0.00040 -0.00005
H11 0.00038 -0.00141 -0.00244
H12 0.00156 0.00108 0.00106
Li1 -0.00005 0.00013 0.00084
Li2 -0.00325 0.00386 0.00629
Li3 -0.00015 0.00026 -0.00008
Li4 -0.00006 0.00000 -0.00019
Li5 -0.00205 -0.00446 0.01007
Li6 -0.00018 0.00014 -0.00015
Li7 0.00002 0.00000 0.00004
Li8 0.00023 -0.00026 0.00026
Li9 -0.00002 -0.00008 0.00016
Li10 -0.00005 -0.00004 0.00016
Li11 -0.00033 -0.00042 0.00024
Li12 0.00016 0.00000 -0.00168
Li13 0.00023 0.00021 -0.00030
Li14 0.00005 -0.00014 0.00002
Li15 0.00381 -0.00358 0.00132
Li16 0.00030 -0.00021 0.00007
Li17 -0.00013 -0.00005 -0.00017
Li18 -0.00025 0.00033 0.00027
Li19 0.00003 -0.00010 0.00019
Li20 -0.00005 -0.00016 0.00022
Li21 0.00034 0.00029 0.00063
Li22 0.00277 0.00355 0.00129
Li23 0.00003 -0.00042 0.00012
Li24 0.00003 0.00005 0.00002
Li25 0.00006 -0.00044 0.00092
Li26 0.00010 0.00020 0.00004
Li27 -0.00003 -0.00001 0.00003
Li28 0.00029 0.00007 0.00031
Li29 0.00006 0.00006 0.00034
Li30 -0.00001 0.00009 0.00021
N1 -0.00084 -0.00030 0.00076
N2 -0.23674 0.09802 0.24916
N3 0.00088 0.00044 -0.00022
N4 -0.00208 -0.00273 0.00084
N5 -0.00146 -0.00119 -0.00042
N6 -0.00277 0.00601 0.00195
O1 -0.00006 -0.00040 -0.00015
O2 -0.00002 0.00030 -0.00036
O3 0.00017 0.00007 -0.00030
O4 -0.00253 -0.00122 -0.00193
O5 -0.00009 0.00007 0.00012
O6 0.00007 0.00001 -0.00026
O7 -0.00001 0.00005 -0.00028
O8 0.00025 0.00240 0.00071
O9 -0.00005 0.00024 -0.00007
O10 -0.00002 -0.00010 -0.00016
O11 -0.00011 -0.00031 -0.00022
O12 0.00064 -0.00030 -0.00122

H3 moved by -0.00233 -0.00235 -0.01463; energy -15521.792005
H1 0.00002 -0.00015 0.00222
H2 0.00002 -0.00045 0.00096
H3 -0.22067 0.09016 0.24989
H4 0.00236 -0.00042 -0.00160
H5 0.00028 0.00096 0.00006
H6 -0.00039 0.00009 0.00085
H7 0.00071 0.00080 -0.00061
H8 0.00019 0.00012 0.00095
H9 -0.03632 0.01420 0.01798
H10 0.00009 0.00096 0.00080
H11 -0.00134 0.00017 0.00282
H12 -0.00071 -0.00138 0.00005
Li1 0.00004 -0.00016 0.00010
Li2 0.00360 -0.00367 -0.00673
Li3 0.00020 -0.00010 -0.00029
Li4 -0.00004 -0.00004 -0.00036
Li5 0.00148 0.00426 -0.00925
Li6 0.00050 0.00013 0.00010
Li7 0.00003 0.00007 -0.00011
Li8 0.00001 0.00031 0.00013
Li9 0.00002 -0.00009 0.00002
Li10 -0.00008 -0.00006 0.00000
Li11 -0.00008 0.00023 -0.00007
Li12 -0.00024 -0.00062 0.00105
Li13 -0.00041 0.00021 0.00049
Li14 0.00003 -0.00007 -0.00012
Li15 -0.00406 0.00374 -0.00093
Li16 0.00000 0.00023 -0.00039
Li17 -0.00012 -0.00008 -0.00029
Li18 0.00004 -0.00001 0.00031
Li19 0.00001 -0.00004 0.00005
Li20 -0.00004 -0.00011 0.00008
Li21 0.00006 -0.00001 0.00072
Li22 -0.00250 -0.00344 -0.00205
Li23 0.00028 -0.00009 -0.00008
Li24 0.00002 0.00001 -0.00009
Li25 0.00025 -0.00010 -0.00180
Li26 -0.00024 -0.00011 0.00028
Li27 -0.00005 -0.00005 -0.00015
Li28 0.00019 -0.00029 -0.00016
Li29 0.00003 0.00003 0.00014
Li30 0.00002 0.00005 0.00002
N1 0.00032 -0.00026 -0.00218
N2 0.25144 -0.10242 -0.25078
N3 0.00043 -0.00059 -0.00235
N4 -0.00038 0.00092 -0.00045
N5 -0.00052 0.00130 -0.00134
N6 0.00321 -0.00353 -0.00111
O1 0.00009 -0.00018 -0.00004
O2 -0.00003 0.00026 -0.00005
O3 0.00013 -0.00012 0.00023
O4 0.00358 0.00040 0.00188
O5 -0.00013 0.00013 0.00037
O6 0.00007 0.00000 0.00003
O7 -0.00002 -0.00005 -0.00012
O8 -0.00098 -0.00234 -0.00033
O9 -0.00007 -0.00004 0.00034
O10 -0.00002 -0.00006 0.00014
O11 -0.00011 -0.00004 0.00005
O12 -0.00024 0.00145 0.00067

H4 moved by 0.01500 0.00000 0.00000; energy -15521.791809
H1 0.00003 0.00108 -0.00078
H2 -0.00038 0.00144 0.00067
H3 -0.00165 0.00043 -0.00239
H4 -0.24871 -0.19403 0.20239
H5 -0.00008 0.00033 -0.00097
H6 0.02387 0.02062 -0.02601
H7 0.00051 -0.00005 -0.00080
H8 0.00002 -0.00002 0.00008
H9 0.00100 0.00025 -0.00031
H10 -0.00016 -0.00153 -0.00065
H11 0.00042 -0.00108 0.00251
H12 0.00496 0.00184 -0.00056
Li1 -0.00436 0.00243 0.00306
Li2 0.00000 0.00015 -0.00012
Li3 0.00002 0.00012 0.00004
Li4 -0.00033 0.00024 -0.00002
Li5 -0.00073 0.00022 0.00077
Li6 0.00015 0.00014 0.00015
Li7 -0.00030 -0.00024 0.00011
Li8 -0.00177 -0.00262 0.00293
Li9 0.00001 -0.00005 0.00033
Li10 -0.00007 -0.00001 0.00032
Li11 0.00155 -0.00353 0.00373
Li12 0.00053 -0.00118 -0.00145
Li13 -0.00009 0.00021 0.00026
Li14 0.00037 -0.00037 0.00011
Li15 0.00002 -0.00006 0.00021
Li16 0.00013 -0.00006 0.00012
Li17 -0.00010 -0.00005 -0.00011
Li18 -0.00026 0.00016 0.00082
Li19 0.00002 -0.00011 0.00036
Li20 -0.00003 -0.00017 0.00039
Li21 0.00042 0.00004 0.00111
Li22 0.00059 0.00049 0.00004
Li23 0.00016 -0.00030 0.00026
Li24 -0.00001 0.00005 0.00009
Li25 0.00052 -0.00064 -0.00010
Li26 -0.00007 0.00009 0.00038
Li27 0.00024 0.00022 0.00021
Li28 0.00437 0.00168 -0.00160
Li29 0.00005 0.00005 0.00043
Li30 0.00000 0.00007 0.00030
N1 0.21997 0.17369 -0.17988
N2 0.00037 -0.00112 0.00175
N3 0.00130 0.00323 -0.00095
N4 -0.00108 -0.00090 0.00096
N5 -0.00167 -0.00185 -0.00153
N6 -0.00034 0.00161 -0.00057
O1 0.00001 -0.00032 -0.00051
O2 -0.00001 0.00030 -0.00070
O3 0.00060 0.00015 -0.00308
O4 0.00042 -0.00066 -0.00041
O5 -0.00011 0.00011 -0.00021
O6 0.00007 0.00023 -0.00051
O7 -0.00013 -0.00130 0.00065
O8 -0.00035 0.00037 -0.00016
O9 -0.00006 0.00011 -0.00032
O10 -0.00002 -0.00034 -0.00040
O11 -0.00004 0.00005 0.00035
O12 0.00017 0.00045 -0.00082

H4 moved by -0.01500 0.00000 0.00000; energy -15521.791792
H1 0.00088 0.00022 0.00007
H2 0.00027 -0.00108 0.00057
H3 0.00110 0.00000 0.00220
H4 0.25238 0.20664 -0.21549
H5 0.00014 0.00022 -0.00054
H6 -0.02381 -0.02206 0.02641
H7 0.00068 0.00036 -0.00046
H8 0.00012 0.00019 0.00095
H9 -0.00110 -0.00100 0.00027
H10 0.00001 0.00210 0.00142
H11 -0.00139 -0.00016 -0.00214
H12 -0.00408 -0.00212 0.00162
Li1 0.00430 -0.00255 -0.00224
Li2 0.00038 0.00020 -0.00023
Li3 0.00002 0.00003 -0.00039
Li4 0.00023 -0.00028 -0.00051
Li5 0.00017 -0.00066 0.00018
Li6 0.00016 0.00014 -0.00018
Li7 0.00035 0.00032 -0.00017
Li8 0.00201 0.00280 -0.00266
Li9 -0.00001 -0.00012 -0.00013
Li10 -0.00006 -0.00008 -0.00014
Li11 -0.00204 0.00330 -0.00354
Li12 -0.00060 0.00061 0.00079
Li13 -0.00009 0.00021 -0.00006
Li14 -0.00029 0.00017 -0.00020
Li15 -0.00033 0.00028 0.00022
Li16 0.00017 0.00009 -0.00044
Li17 -0.00016 -0.00008 -0.00034
Li18 0.00002 0.00018 -0.00021
Li19 0.00003 -0.00003 -0.00011
Li20 -0.00005 -0.00009 -0.00008
Li21 0.00000 0.00027 0.00026
Li22 -0.00035 -0.00043 -0.00082
Li23 0.00015 -0.00020 -0.00022
Li24 0.00006 0.00001 -0.00015
Li25 -0.00022 0.00011 -0.00081
Li26 -0.00007 0.00000 -0.00005
Li27 -0.00032 -0.00028 -0.00031
Li28 -0.00391 -0.00192 0.00186
Li29 0.00004 0.00004 0.00006
Li30 0.00001 0.00006 -0.00006
N1 -0.22394 -0.18507 0.19194
N2 0.00006 0.00032 -0.00013
N3 -0.00001 -0.00346 -0.00164
N4 -0.00137 -0.00100 -0.00053
N5 -0.00026 0.00193 -0.00030
N6 0.00081 0.00084 0.00149
O1 0.00001 -0.00026 0.00030
O2 -0.00004 0.00025 0.00027
O3 -0.00031 -0.00019 0.00304
O4 0.00055 -0.00015 0.00031
O5 -0.00011 0.00008 0.00067
O6 0.00008 -0.00022 0.00025
O7 0.00010 0.00130 -0.00109
O8 -0.00037 -0.00034 0.00053
O9 -0.00006 0.00009 0.00056
O10 -0.00002 0.00019 0.00035
O11 -0.00019 -0.00039 -0.00056
O12 0.00024 0.00072 0.00027

H4 moved by 0.00466 0.01426 0.00000; energy -15521.791421
H1 0.00072 0.00150 -0.00009
H2 0.00200 0.00533 -0.00100
H3 -0.00092 -0.00250 0.00040
H4 -0.26094 -0.23024 0.22119
H5 0.00042 0.00069 -0.00139
H6 0.02785 0.02156 -0.02904
H7 0.00051 0.00032 -0.00101
H8 0.00027 -0.00045 -0.00021
H9 -0.00004 -0.00033 0.00005
H10 -0.00147 0.00209 0.00074
H11 -0.00119 -0.00174 -0.00199
H12 0.00155 -0.00020 0.00007
Li1 0.00090 -0.00384 0.00552
Li2 0.00019 0.00039 0.00040
Li3 0.00001 0.00001 0.00002
Li4 0.00006 -0.00044 -0.00010
Li5 0.00004 -0.00078 0.00059
Li6 0.00015 0.00016 0.00022
Li7 0.00014 0.00036 0.00002
Li8 0.00109 0.00298 -0.00245
Li9 0.00002 -0.00014 0.00030
Li10 -0.00008 -0.00010 0.00029
Li11 -0.00256 0.00097 0.00327
Li12 0.00001 0.00116 -0.00184
Li13 -0.00008 0.00023 0.00035
Li14 -0.00008 0.00025 -0.00002
Li15 -0.00015 0.00035 0.00069
Li16 0.00016 0.00008 0.00000
Li17 -0.00014 0.00001 0.00014
Li18 -0.00063 0.00126 0.00112
Li19 0.00001 -0.00002 0.00031
Li20 -0.00003 -0.00008 0.00034
Li21 0.00068 0.00107 0.00160
Li22 -0.00017 -0.00061 -0.00027
Li23 0.00015 -0.00020 0.00019
Li24 0.00004 0.00011 0.00034
Li25 -0.00017 0.00017 -0.00045
Li26 -0.00006 -0.00002 0.00037
Li27 -0.00015 -0.00047 -0.00001
Li28 -0.00129 -0.00202 0.00265
Li29 0.00004 0.00005 0.00049
Li30 0.00001 0.00007 0.00037
N1 0.23218 0.20248 -0.19601
N2 0.00114 0.00124 -0.00040
N3 0.00322 -0.00058 -0.00112
N4 -0.00113 -0.00204 0.00080
N5 -0.00227 -0.00067 -0.00165
N6 0.00032 0.00198 0.00241
O1 0.00001 -0.00025 -0.00056
O2 -0.00003 0.00031 -0.00041
O3 -0.00067 0.00047 0.00135
O4 0.00055 -0.00016 -0.00063
O5 -0.00011 0.00008 -0.00017
O6 0.00008 -0.00022 -0.00060
O7 -0.00010 -0.00056 -0.00163
O8 -0.00035 -0.00025 -0.00028
O9 -0.00006 0.00009 -0.00028
O10 -0.00002 0.00014 -0.00058
O11 0.00009 0.00029 -0.00195
O12 0.00024 0.00071 -0.00053

H4 moved by -0.00466 -0.01426 0.00000; energy -15521.791369
H1 0.00017 -0.00021 -0.00066
H2 -0.00206 -0.00479 0.00221
H3 0.00042 0.00297 -0.00057
H4 0.27577 0.23517 -0.23844
H5 -0.00036 -0.00014 -0.00013
H6 -0.02894 -0.02202 0.02953
H7 0.00067 -0.00001 -0.00024
H8 -0.00013 0.00064 0.00123
H9 -0.00007 -0.00037 -0.00008
H10 0.00136 -0.00153 0.00001
H11 0.00019 0.00047 0.00243
H12 -0.00063 -0.00011 0.00102
Li1 -0.00098 0.00372 -0.00463
Li2 0.00021 -0.00002 -0.00075
Li3 0.00003 0.00014 -0.00038
Li4 -0.00017 0.00040 -0.00044
Li5 -0.00060 0.00033 0.00036
Li6 0.00016 0.00012 -0.00026
Li7 -0.00009 -0.00030 -0.00008
Li8 -0.00085 -0.00289 0.00288
Li9 -0.00002 -0.00003 -0.00010
Li10 -0.00005 0.00001 -0.00011
Li11 0.00210 -0.00121 -0.00308
Li12 -0.00007 -0.00177 0.00117
Li13 -0.00010 0.00019 -0.00015
Li14 0.00016 -0.00046 -0.00007
Li15 -0.00017 -0.00012 -0.00025
Li16 0.00013 -0.00006 -0.00033
Li17 -0.00012 -0.00014 -0.00059
Li18 0.00040 -0.00092 -0.00050
Li19 0.00003 -0.00012 -0.00006
Li20 -0.00005 -0.00019 -0.00003
Li21 -0.00027 -0.00077 -0.00021
Li22 0.00041 0.00066 -0.00050
Li23 0.00016 -0.00030 -0.00015
Li24 0.00002 -0.00006 -0.00039
Li25 0.00049 -0.00071 -0.00047
Li26 -0.00008 0.00011 -0.00004
Li27 0.00007 0.00041 -0.00009
Li28 0.00189 0.00174 -0.00259
Li29 0.00005 0.00004 0.00000
Li30 0.00000 0.00006 -0.00013
N1 -0.24632 -0.20712 0.21207
N2 -0.00077 -0.00210 0.00204
N3 -0.00197 0.00037 -0.00145
N4 -0.00131 0.00014 -0.00035
N5 0.00025 0.00074 -0.00023
N6 0.00016 0.00050 -0.00153
O1 0.00001 -0.00033 0.00035
O2 -0.00001 0.00025 -0.00002
O3 0.00099 -0.00052 -0.00143
O4 0.00042 -0.00066 0.00053
O5 -0.00011 0.00012 0.00063
O6 0.00007 0.00024 0.00035
O7 0.00007 0.00053 0.00122
O8 -0.00036 0.00028 0.00065
O9 -0.00006 0.00012 0.00052
O10 -0.00002 -0.00030 0.00053
O11 -0.00032 -0.00063 0.00176
O12 0.00017 0.00047 -0.00001

H4 moved by 0.00233 0.00235 0.01463; energy -15521.792340
H1 0.00049 0.00159 -0.00088
H2 0.00037 0.00220 -0.00198
H3 -0.00215 -0.00008 0.00183
H4 0.13649 0.11275 -0.22292
H5 0.00007 0.00001 -0.00114
H6 0.03306 0.02720 -0.02340
H7 0.00036 0.00013 -0.00105
H8 0.00000 -0.00010 -0.00045
H9 0.00050 -0.00001 -0.00066
H10 -0.00057 -0.00017 -0.00089
H11 0.00142 -0.00290 0.00107
H12 0.00151 0.00046 -0.00125
Li1 0.00046 0.00169 0.01693
Li2 0.00035 0.00052 0.00012
Li3 0.00001 0.00005 0.00009
Li4 -0.00010 -0.00045 0.00011
Li5 -0.00026 -0.00046 0.00098
Li6 0.00015 0.00017 0.00023
Li7 -0.00023 0.00017 -0.00013
Li8 -0.00274 -0.00143 0.00354
Li9 0.00003 -0.00014 0.00037
Li10 -0.00009 -0.00010 0.00036
Li11 0.00333 0.00325 0.00229
Li12 0.00032 -0.00001 -0.00254
Li13 -0.00008 0.00024 0.00035
Li14 0.00030 0.00003 -0.00030
Li15 -0.00034 0.00051 0.00052
Li16 0.00014 0.00000 0.00005
Li17 0.00011 0.00022 0.00012
Li18 -0.00012 0.00140 0.00176
Li19 0.00000 -0.00005 0.00035
Li20 -0.00002 -0.00011 0.00039
Li21 0.00021 0.00094 0.00210
Li22 0.00010 -0.00025 0.00002
Li23 0.00016 -0.00026 0.00024
Li24 -0.00020 0.00031 0.00032
Li25 0.00031 -0.00041 -0.00030
Li26 -0.00006 0.00002 0.00043
Li27 0.00000 -0.00045 0.00005
Li28 0.00044 -0.00360 0.00334
Li29 0.00005 0.00007 0.00052
Li30 0.00000 0.00010 0.00040
N1 -0.16669 -0.13709 0.22308
N2 -0.00019 -0.00037 0.00192
N3 0.00185 0.00160 -0.00106
N4 -0.00111 -0.00175 0.00172
N5 -0.00566 -0.00639 0.00009
N6 -0.00056 0.00221 0.00223
O1 0.00001 -0.00027 -0.00064
O2 -0.00008 0.00046 -0.00047
O3 -0.00230 0.00122 -0.00127
O4 0.00053 -0.00048 -0.00067
O5 -0.00011 0.00009 -0.00024
O6 0.00008 -0.00015 -0.00064
O7 0.00016 -0.00283 -0.00035
O8 -0.00037 -0.00009 -0.00026
O9 -0.00006 0.00009 -0.00037
O10 -0.00001 -0.00012 -0.00067
O11 0.00054 0.00011 -0.00266
O12 0.00018 0.00074 -0.00076

H4 moved by -0.00233 -0.00235 -0.01463; energy -15521.792323
H1 0.00041 -0.00031 0.00015
H2 -0.00049 -0.00190 0.00324
H3 0.00170 0.00055 -0.00203
H4 -0.13050 -0.10697 0.22326
H5 -0.00002 0.00054 -0.00036
H6 -0.03226 -0.02698 0.02333
H7 0.00083 0.00017 -0.00021
H8 0.00014 0.00024 0.00147
H9 -0.00062 -0.00070 0.00064
H10 0.00039 0.00076 0.00164
H11 -0.00247 0.00170 -0.00063
H12 -0.00069 -0.00080 0.00236
Li1 -0.00033 -0.00151 -0.01547
Li2 0.00004 -0.00016 -0.00047
Li3 0.00003 0.00010 -0.00044
Li4 -0.00001 0.00041 -0.00063
Li5 -0.00030 0.00002 -0.00004
Li6 0.00016 0.00011 -0.00026
Li7 0.00027 -0.00010 0.00007
Li8 0.00300 0.00139 -0.00314
Li9 -0.00003 -0.00003 -0.00017
Li10 -0.00004 0.00001 -0.00017
Li11 -0.00380 -0.00351 -0.00204
Li12 -0.00040 -0.00060 0.00191
Li13 -0.00010 0.00018 -0.00015
Li14 -0.00021 -0.00025 0.00021
Li15 0.00003 -0.00029 -0.00009
Li16 0.00015 0.00002 -0.00037
Li17 -0.00035 -0.00035 -0.00057
Li18 -0.00008 -0.00106 -0.00119
Li19 0.00005 -0.00009 -0.00010
Li20 -0.00007 -0.00016 -0.00007
Li21 0.00018 -0.00066 -0.00077
Li22 0.00014 0.00031 -0.00080
Li23 0.00015 -0.00025 -0.00019
Li24 0.00024 -0.00025 -0.00037
Li25 0.00000 -0.00012 -0.00061
Li26 -0.00008 0.00007 -0.00010
Li27 -0.00008 0.00039 -0.00015
Li28 -0.00003 0.00341 -0.00319
Li29 0.00005 0.00001 -0.00003
Li30 0.00000 0.00004 -0.00016
N1 0.15958 0.13081 -0.22469
N2 0.00062 -0.00050 -0.00035
N3 -0.00050 -0.00170 -0.00152
N4 -0.00134 -0.00013 -0.00129
N5 0.00368 0.00649 -0.00182
N6 0.00106 0.00025 -0.00140
O1 0.00001 -0.00031 0.00042
O2 0.00003 0.00011 0.00004
O3 0.00254 -0.00125 0.00117
O4 0.00043 -0.00034 0.00056
O5 -0.00011 0.00010 0.00070
O6 0.00007 0.00017 0.00037
O7 -0.00019 0.00281 -0.00004
O8 -0.00035 0.00012 0.00062
O9 -0.00006 0.00012 0.00061
O10 -0.00003 -0.00004 0.00062
O11 -0.00075 -0.00051 0.00244
O12 0.00023 0.00043 0.00021

H5 moved by 0.01500 0.00000 0.00000; energy -15521.789692
H1 0.00190 0.00024 0.00036
H2 -0.00107 -0.00009 0.00046
H3 0.00013 -0.00025 -0.00037
H4 -0.00016 0.00077 0.00025
H5 -0.52403 -0.16609 -0.08682
H6 0.00004 -0.00019 0.00032
H7 0.00000 0.00176 -0.00118
H8 -0.00076 -0.00077 0.00028
H9 -0.00010 -0.00086 0.00003
H10 -0.00004 0.00021 0.00059
H11 0.01192 -0.00393 0.00813
H12 0.00038 -0.00054 0.00094
Li1 0.00000 0.00007 0.00024
Li2 0.00029 0.00011 -0.00035
Li3 -0.00013 -0.00010 -0.00042
Li4 -0.00005 -0.00001 -0.00051
Li5 -0.00181 -0.00095 -0.00051
Li6 0.00020 0.00007 -0.00017
Li7 0.00002 0.00003 -0.00028
Li8 0.00027 -0.00010 -0.00003
Li9 0.00000 -0.00009 -0.00013
Li10 -0.00006 -0.00006 -0.00014
Li11 -0.00032 -0.00018 -0.00009
Li12 0.00642 0.00095 0.00157
Li13 -0.00015 0.00013 -0.00005
Li14 0.00004 -0.00011 -0.00030
Li15 -0.00031 -0.00036 0.00021
Li16 -0.00008 0.00028 -0.00025
Li17 -0.00013 -0.00008 -0.00049
Li18 -0.00021 0.00019 -0.00010
Li19 0.00002 -0.00003 -0.00014
Li20 -0.00004 -0.00009 -0.00011
Li21 0.00033 0.00007 0.00037
Li22 0.00007 -0.00357 -0.00393
Li23 0.00034 0.00003 -0.00028
Li24 0.00003 0.00002 -0.00030
Li25 0.00324 0.00232 -0.00130
Li26 0.00009 -0.00015 -0.00015
Li27 -0.00004 -0.00002 -0.00030
Li28 0.00025 0.00006 -0.00015
Li29 0.00005 0.00002 -0.00003
Li30 0.00000 0.00004 -0.00016
N1 -0.00016 -0.00056 -0.00094
N2 0.00160 0.00130 0.00126
N3 0.00072 0.00119 -0.00039
N4 -0.00174 -0.00066 -0.00088
N5 0.00025 0.00043 0.00016
N6 0.50188 0.16920 0.08061
O1 0.00001 -0.00009 0.00037
O2 -0.00002 0.00027 0.00028
O3 0.00013 0.00003 0.00043
O4 0.00032 -0.00028 0.00006
O5 -0.00012 -0.00004 0.00067
O6 0.00007 0.00001 0.00040
O7 -0.00002 0.00004 0.00029
O8 -0.00069 0.00009 -0.00009
O9 -0.00004 0.00006 0.00071
O10 -0.00002 -0.00006 0.00049
O11 -0.00001 -0.00025 0.00045
O12 0.00126 0.00060 0.00134

H5 moved by -0.01500 0.00000 0.00000; energy -15521.789456
H1 -0.00097 0.00104 -0.00104
H2 0.00096 0.00046 0.00073
H3 -0.00058 0.00074 0.00010
H4 0.00006 -0.00013 0.00026
H5 0.57129 0.18683 0.09702
H6 0.00021 -0.00008 -0.00012
H7 0.00114 -0.00154 -0.00012
H8 0.00092 0.00094 0.00075
H9 0.00000 0.00013 -0.00005
H10 -0.00012 0.00036 0.00016
H11 -0.01281 0.00273 -0.00785
H12 0.00046 0.00022 0.00015
Li1 -0.00002 -0.00010 0.00072
Li2 0.00010 0.00026 -0.00003
Li3 0.00017 0.00026 0.00008
Li4 -0.00005 -0.00003 -0.00002
Li5 0.00120 0.00067 0.00160
Li6 0.00011 0.00021 0.00014
Li7 0.00002 0.00004 0.00023
Li8 -0.00004 0.00016 0.00043
Li9 0.00000 -0.00008 0.00033
Li10 -0.00006 -0.00004 0.00032
Li11 -0.00009 -0.00001 0.00028
Li12 -0.00661 -0.00154 -0.00214
Li13 -0.00003 0.00029 0.00025
Li14 0.00004 -0.00010 0.00022
Li15 -0.00001 0.00057 0.00020
Li16 0.00038 -0.00027 -0.00006
Li17 -0.00012 -0.00006 0.00004
Li18 0.00000 0.00013 0.00070
Li19 0.00003 -0.00011 0.00040
Li20 -0.00004 -0.00017 0.00042
Li21 0.00007 0.00021 0.00098
Li22 0.00018 0.00367 0.00314
Li23 -0.00003 -0.00054 0.00033
Li24 0.00002 0.00004 0.00024
Li25 -0.00294 -0.00287 0.00033
Li26 -0.00023 0.00024 0.00049
Li27 -0.00004 -0.00004 0.00020
Li28 0.00024 -0.00028 0.00032
Li29 0.00004 0.00007 0.00052
Li30 0.00000 0.00009 0.00040
N1 -0.00029 0.00002 -0.00061
N2 -0.00118 -0.00222 0.00043
N3 0.00059 -0.00137 -0.00223
N4 -0.00071 -0.00119 0.00129
N5 -0.00223 -0.00034 -0.00191
N6 -0.54870 -0.18705 -0.09134
O1 0.00001 -0.00049 -0.00059
O2 -0.00002 0.00029 -0.00071
O3 0.00017 -0.00008 -0.00053
O4 0.00064 -0.00056 -0.00015
O5 -0.00010 0.00023 -0.00020
O6 0.00007 0.00001 -0.00067
O7 -0.00002 -0.00004 -0.00072
O8 -0.00004 -0.00004 0.00046
O9 -0.00007 0.00014 -0.00048
O10 -0.00002 -0.00009 -0.00054
O11 -0.00021 -0.00010 -0.00065
O12 -0.00080 0.00057 -0.00195

H5 moved by 0.00466 0.01426 0.00000; energy -15521.791780
H1 -0.00002 0.00047 0.00044
H2 0.00042 -0.00188 0.00007
H3 0.00084 0.00403 -0.00166
H4 -0.00003 0.00086 -0.00007
H5 -0.32917 -0.15868 -0.04049
H6 -0.00010 0.00007 0.00021
H7 0.00197 0.01062 -0.00047
H8 0.00025 0.00036 0.00135
H9 0.00013 -0.00162 0.00051
H10 0.00001 0.00072 0.00056
H11 0.04311 0.01351 0.01110
H12 -0.00025 0.00025 -0.00004
Li1 0.00009 0.00017 0.00027
Li2 0.00076 0.00128 -0.00102
Li3 0.00011 0.00027 0.00007
Li4 -0.00006 0.00001 -0.00033
Li5 -0.00047 0.00465 0.00920
Li6 0.00009 0.00032 -0.00018
Li7 0.00002 0.00005 -0.00004
Li8 -0.00002 0.00022 0.00038
Li9 0.00000 -0.00006 0.00003
Li10 -0.00006 -0.00002 0.00003
Li11 -0.00008 0.00009 0.00018
Li12 -0.00154 -0.00200 0.00098
Li13 -0.00002 0.00039 -0.00007
Li14 0.00004 -0.00009 -0.00005
Li15 -0.00070 0.00155 -0.00057
Li16 0.00028 -0.00049 -0.00035
Li17 -0.00013 -0.00011 -0.00025
Li18 0.00016 -0.00026 0.00034
Li19 0.00002 -0.00013 0.00010
Li20 -0.00004 -0.00019 0.00013
Li21 -0.00003 -0.00029 0.00073
Li22 -0.00050 0.00128 -0.00168
Li23 0.00000 -0.00063 -0.00004
Li24 0.00003 -0.00002 -0.00006
Li25 -0.00081 -0.00219 -0.00147
Li26 -0.00016 0.00022 0.00024
Li27 -0.00004 0.00000 -0.00011
Li28 0.00013 0.00010 -0.00011
Li29 0.00005 0.00007 0.00024
Li30 0.00000 0.00009 0.00012
N1 -0.00005 -0.00101 -0.00088
N2 0.00389 -0.00399 0.00159
N3 0.00055 -0.00031 -0.00243
N4 -0.00089 -0.00057 -0.00043
N5 -0.00055 0.00131 0.00098
N6 0.28167 0.13213 0.02301
O1 0.00000 -0.00051 -0.00004
O2 -0.00002 0.00027 -0.00013
O3 0.00014 -0.00027 0.00000
O4 0.00016 -0.00153 0.00024
O5 -0.00010 0.00021 0.00043
O6 0.00007 0.00003 -0.00011
O7 -0.00002 0.00012 -0.00027
O8 -0.00015 -0.00022 0.00163
O9 -0.00003 0.00019 0.00005
O10 -0.00002 -0.00009 0.00006
O11 -0.00008 -0.00007 0.00008
O12 0.00110 0.00136 -0.00206

H5 moved by -0.00466 -0.01426 0.00000; energy -15521.791759
H1 0.00093 0.00080 -0.00109
H2 -0.00056 0.00229 0.00109
H3 -0.00132 -0.00363 0.00148
H4 -0.00007 -0.00022 0.00060
H5 0.34555 0.15658 0.04193
H6 0.00034 -0.00034 0.00000
H7 -0.00081 -0.01006 -0.00078
H8 -0.00013 -0.00022 -0.00031
H9 -0.00026 0.00094 -0.00054
H10 -0.00016 -0.00016 0.00020
H11 -0.04546 -0.01500 -0.01005
H12 0.00112 -0.00056 0.00114
Li1 -0.00010 -0.00019 0.00067
Li2 -0.00036 -0.00092 0.00064
Li3 -0.00006 -0.00011 -0.00043
Li4 -0.00005 -0.00005 -0.00021
Li5 -0.00003 -0.00496 -0.00837
Li6 0.00023 -0.00004 0.00014
Li7 0.00002 0.00002 -0.00003
Li8 0.00027 -0.00017 0.00002
Li9 0.00000 -0.00012 0.00016
Li10 -0.00006 -0.00007 0.00014
Li11 -0.00034 -0.00029 0.00000
Li12 0.00157 0.00131 -0.00162
Li13 -0.00017 0.00003 0.00026
Li14 0.00004 -0.00012 -0.00004
Li15 0.00038 -0.00132 0.00097
Li16 0.00001 0.00050 0.00002
Li17 -0.00012 -0.00002 -0.00020
Li18 -0.00037 0.00058 0.00024
Li19 0.00002 -0.00001 0.00014
Li20 -0.00004 -0.00008 0.00017
Li21 0.00042 0.00056 0.00061
Li22 0.00067 -0.00123 0.00088
Li23 0.00031 0.00012 0.00009
Li24 0.00002 0.00007 0.00000
Li25 0.00119 0.00162 0.00058
Li26 0.00002 -0.00013 0.00009
Li27 -0.00004 -0.00006 0.00000
Li28 0.00035 -0.00032 0.00027
Li29 0.00005 0.00002 0.00024
Li30 0.00000 0.00005 0.00012
N1 -0.00040 0.00046 -0.00069
N2 -0.00358 0.00311 0.00001
N3 0.00077 0.00021 -0.00014
N4 -0.00139 -0.00119 0.00074
N5 -0.00144 -0.00125 -0.00272
N6 -0.29643 -0.12711 -0.02550
O1 0.00002 -0.00007 -0.00016
O2 -0.00002 0.00029 -0.00028
O3 0.00016 0.00021 -0.00008
O4 0.00081 0.00070 -0.00031
O5 -0.00012 -0.00001 0.00005
O6 0.00007 -0.00001 -0.00014
O7 -0.00001 -0.00012 -0.00014
O8 -0.00058 0.00027 -0.00125
O9 -0.00008 0.00001 0.00020
O10 -0.00002 -0.00006 -0.00009
O11 -0.00014 -0.00028 -0.00025
O12 -0.00067 -0.00020 0.00149

H5 moved by 0.00233 0.00235 0.01463; energy -15521.792782
H1 0.00061 0.00131 -0.00029
H2 0.00103 -0.00046 0.00527
H3 -0.00007 0.00133 -0.00129
H4 -0.00026 -0.00013 -0.00007
H5 -0.20079 -0.05705 -0.08171
H6 0.00024 0.00023 -0.00020
H7 0.00127 0.00173 -0.00424
H8 0.00060 0.00119 0.00088
H9 0.00015 -0.00079 0.00005
H10 -0.00005 0.00038 0.00013
H11 -0.02818 -0.01293 0.00101
H12 0.00087 -0.00003 -0.00014
Li1 -0.00022 -0.00030 0.00088
Li2 0.00057 0.00048 -0.00070
Li3 0.00029 0.00038 0.00040
Li4 -0.00005 -0.00005 0.00015
Li5 -0.00048 0.01093 0.00983
Li6 0.00026 0.00005 0.00021
Li7 0.00002 0.00004 0.00038
Li8 -0.00005 0.00021 0.00052
Li9 0.00001 -0.00010 0.00050
Li10 -0.00007 -0.00006 0.00048
Li11 -0.00008 0.00004 0.00035
Li12 -0.00234 0.00037 -0.00009
Li13 -0.00023 0.00011 0.00034
Li14 0.00004 -0.00009 0.00037
Li15 -0.00054 -0.00045 -0.00016
Li16 0.00019 -0.00039 0.00114
Li17 -0.00012 -0.00005 0.00021
Li18 -0.00015 0.00031 0.00101
Li19 0.00002 -0.00010 0.00057
Li20 -0.00004 -0.00016 0.00061
Li21 0.00022 0.00033 0.00122
Li22 0.00036 -0.00093 -0.00182
Li23 0.00007 -0.00044 0.00037
Li24 0.00002 0.00005 0.00041
Li25 0.00089 0.00076 -0.00132
Li26 -0.00028 0.00030 0.00026
Li27 -0.00004 -0.00006 0.00037
Li28 0.00050 -0.00048 0.00052
Li29 0.00004 0.00009 0.00068
Li30 0.00001 0.00010 0.00054
N1 -0.00009 -0.00023 -0.00012
N2 0.00219 -0.00259 0.00157
N3 0.00057 -0.00140 -0.00203
N4 -0.00098 -0.00090 0.00335
N5 -0.00157 0.00043 -0.00073
N6 0.22216 0.05871 0.07068
O1 -0.00001 -0.00041 -0.00090
O2 -0.00002 0.00030 -0.00104
O3 0.00016 0.00006 -0.00084
O4 -0.00020 -0.00051 0.00043
O5 -0.00013 0.00028 -0.00057
O6 0.00008 0.00000 -0.00099
O7 -0.00001 -0.00017 -0.00104
O8 -0.00108 0.00118 -0.00047
O9 0.00006 0.00002 -0.00081
O10 -0.00002 -0.00009 -0.00087
O11 -0.00016 -0.00008 -0.00102
O12 0.00474 -0.00025 -0.00227

H5 moved by -0.00233 -0.00235 -0.01463; energy -15521.792824
H1 0.00031 0.00001 -0.00046
H2 -0.00113 0.00082 -0.00397
H3 -0.00039 -0.00085 0.00104
H4 0.00017 0.00076 0.00058
H5 0.20278 0.05757 0.07536
H6 0.00001 -0.00051 0.00039
H7 -0.00005 -0.00160 0.00296
H8 -0.00047 -0.00102 0.00014
H9 -0.00026 0.00007 -0.00010
H10 -0.00011 0.00017 0.00062
H11 0.02767 0.01152 -0.00102
H12 -0.00004 -0.00031 0.00123
Li1 0.00020 0.00027 0.00007
Li2 -0.00017 -0.00014 0.00040
Li3 -0.00024 -0.00024 -0.00078
Li4 -0.00005 0.00001 -0.00070
Li5 0.00010 -0.01173 -0.00903
Li6 0.00006 0.00022 -0.00025
Li7 0.00003 0.00002 -0.00045
Li8 0.00029 -0.00016 -0.00014
Li9 -0.00001 -0.00007 -0.00031
Li10 -0.00006 -0.00003 -0.00032
Li11 -0.00034 -0.00023 -0.00018
Li12 0.00230 -0.00098 -0.00065
Li13 0.00004 0.00030 -0.00015
Li14 0.00004 -0.00012 -0.00046
Li15 0.00022 0.00066 0.00065
Li16 0.00010 0.00044 -0.00150
Li17 -0.00013 -0.00009 -0.00067
Li18 -0.00006 0.00002 -0.00043
Li19 0.00002 -0.00004 -0.00033
Li20 -0.00004 -0.00010 -0.00031
Li21 0.00018 -0.00004 0.00012
Li22 -0.00030 0.00088 0.00105
Li23 0.00024 -0.00005 -0.00033
Li24 0.00003 0.00001 -0.00048
Li25 -0.00069 -0.00120 0.00049
Li26 0.00014 -0.00022 0.00005
Li27 -0.00004 0.00000 -0.00048
Li28 -0.00002 0.00025 -0.00036
Li29 0.00005 0.00000 -0.00021
Li30 0.00000 0.00003 -0.00032
N1 -0.00038 -0.00028 -0.00142
N2 -0.00182 0.00170 0.00004
N3 0.00075 0.00126 -0.00050
N4 -0.00144 -0.00086 -0.00293
N5 -0.00034 -0.00035 -0.00095
N6 -0.22421 -0.05567 -0.06447
O1 0.00003 -0.00017 0.00071
O2 -0.00002 0.00026 0.00064
O3 0.00014 -0.00011 0.00078
O4 0.00118 -0.00022 -0.00052
O5 -0.00009 -0.00009 0.00105
O6 0.00007 0.00002 0.00076
O7 -0.00002 0.00017 0.00064
O8 0.00037 -0.00120 0.00082
O9 -0.00018 0.00018 0.00109
O10 -0.00002 -0.00007 0.00085
O11 -0.00005 -0.00028 0.00085
O12 -0.00438 0.00143 0.00176

H6 moved by 0.01500 0.00000 0.00000; energy -15521.791826
H1 0.00134 0.00025 -0.00283
H2 -0.00010 0.00010 0.00105
H3 0.00073 0.00087 0.00016
H4 0.02387 0.02299 0.02650
H5 -0.00006 0.00007 -0.00060
H6 -0.24772 -0.20894 -0.21115
H7 0.00048 0.00022 -0.00041
H8 -0.00025 0.00154 0.00049
H9 -0.00131 -0.00021 0.00232
H10 0.00462 0.00223 0.00144
H11 -0.00092 -0.00022 0.00061
H12 0.00030 -0.00188 0.00159
Li1 0.00189 -0.00340 -0.00307
Li2 0.00067 0.00064 -0.00060
Li3 0.00002 0.00007 -0.00033
Li4 0.00028 -0.00029 -0.00041
Li5 -0.00011 -0.00039 0.00049
Li6 0.00016 0.00018 -0.00023
Li7 0.00030 0.00029 -0.00029
Li8 0.00422 0.00181 0.00195
Li9 0.00000 -0.00012 -0.00013
Li10 -0.00006 -0.00008 -0.00014
Li11 -0.00451 0.00242 -0.00277
Li12 0.00055 -0.00124 0.00076
Li13 -0.00009 0.00026 -0.00012
Li14 -0.00024 0.00016 -0.00029
Li15 -0.00061 0.00056 -0.00007
Li16 0.00013 -0.00006 -0.00044
Li17 -0.00009 -0.00005 -0.00033
Li18 -0.00026 0.00016 -0.00022
Li19 0.00002 -0.00005 -0.00010
Li20 -0.00005 -0.00011 -0.00008
Li21 0.00042 0.00002 0.00026
Li22 -0.00007 0.00001 -0.00043
Li23 0.00015 -0.00030 -0.00021
Li24 -0.00001 0.00005 -0.00014
Li25 0.00054 -0.00065 -0.00080
Li26 -0.00007 0.00004 0.00001
Li27 -0.00038 -0.00031 -0.00017
Li28 -0.00165 -0.00296 -0.00279
Li29 0.00005 0.00005 0.00007
Li30 0.00000 0.00007 -0.00005
N1 0.21889 0.18624 0.18760
N2 0.00030 -0.00115 -0.00010
N3 -0.00024 -0.00207 -0.00062
N4 -0.00179 -0.00058 0.00135
N5 -0.00035 0.00336 -0.00125
N6 0.00038 0.00129 -0.00028
O1 0.00001 -0.00030 0.00028
O2 -0.00001 0.00030 0.00027
O3 0.00062 0.00017 0.00304
O4 0.00042 -0.00066 0.00030
O5 -0.00011 0.00010 0.00070
O6 0.00008 -0.00025 0.00023
O7 0.00007 0.00022 -0.00070
O8 -0.00039 -0.00012 0.00073
O9 -0.00006 0.00011 0.00052
O10 -0.00002 0.00015 0.00035
O11 -0.00023 -0.00151 -0.00100
O12 0.00021 0.00094 0.00006

H6 moved by -0.01500 0.00000 0.00000; energy -15521.791839
H1 -0.00051 0.00104 0.00207
H2 -0.00002 0.00028 0.00021
H3 -0.00122 -0.00039 -0.00040
H4 -0.02379 -0.02117 -0.02580
H5 0.00012 0.00048 -0.00092
H6 0.24461 0.19675 0.19824
H7 0.00071 0.00010 -0.00083
H8 0.00038 -0.00135 0.00053
H9 0.00128 -0.00049 -0.00230
H10 -0.00479 -0.00172 -0.00073
H11 -0.00013 -0.00103 -0.00020
H12 0.00056 0.00153 -0.00047
Li1 -0.00183 0.00340 0.00403
Li2 -0.00028 -0.00028 0.00025
Li3 0.00002 0.00008 -0.00002
Li4 -0.00038 0.00025 -0.00012
Li5 -0.00045 -0.00005 0.00045
Li6 0.00016 0.00009 0.00020
Li7 -0.00025 -0.00022 0.00023
Li8 -0.00396 -0.00174 -0.00146
Li9 0.00000 -0.00006 0.00033
Li10 -0.00007 -0.00002 0.00031
Li11 0.00414 -0.00254 0.00282
Li12 -0.00065 0.00061 -0.00142
Li13 -0.00009 0.00017 0.00032
Li14 0.00032 -0.00036 0.00020
Li15 0.00030 -0.00033 0.00051
Li16 0.00016 0.00008 0.00011
Li17 -0.00016 -0.00008 -0.00011
Li18 0.00007 0.00015 0.00082
Li19 0.00002 -0.00009 0.00035
Li20 -0.00004 -0.00016 0.00039
Li21 -0.00004 0.00024 0.00111
Li22 0.00030 0.00006 -0.00035
Li23 0.00016 -0.00021 0.00026
Li24 0.00006 0.00001 0.00009
Li25 -0.00023 0.00012 -0.00011
Li26 -0.00006 0.00005 0.00032
Li27 0.00029 0.00025 0.00007
Li28 0.00214 0.00261 0.00284
Li29 0.00005 0.00004 0.00042
Li30 0.00000 0.00006 0.00029
N1 -0.21625 -0.17601 -0.17604
N2 0.00003 0.00028 0.00173
N3 0.00149 0.00193 -0.00197
N4 -0.00061 -0.00132 -0.00091
N5 -0.00162 -0.00322 -0.00057
N6 0.00013 0.00115 0.00119
O1 0.00001 -0.00029 -0.00050
O2 -0.00004 0.00026 -0.00070
O3 -0.00031 -0.00022 -0.00308
O4 0.00055 -0.00015 -0.00040
O5 -0.00011 0.00010 -0.00023
O6 0.00007 0.00026 -0.00049
O7 -0.00009 -0.00023 0.00027
O8 -0.00032 0.00015 -0.00036
O9 -0.00006 0.00010 -0.00028
O10 -0.00002 -0.00030 -0.00039
O11 0.00000 0.00116 0.00078
O12 0.00020 0.00024 -0.00060

H6 moved by 0.00466 0.01426 0.00000; energy -15521.791313
H1 -0.00022 -0.00051 0.00188
H2 0.00014 -0.00035 0.00134
H3 -0.00020 0.00030 -0.00018
H4 0.02829 0.02245 0.02928
H5 -0.00005 0.00043 -0.00037
H6 -0.27679 -0.24305 -0.24157
H7 0.00101 0.00056 0.00003
H8 0.00219 0.00517 0.00214
H9 -0.00075 -0.00302 -0.00057
H10 0.00092 0.00016 0.00081
H11 -0.00025 0.00024 -0.00002
H12 -0.00090 0.00155 0.00017
Li1 -0.00235 0.00102 -0.00273
Li2 -0.00010 -0.00047 -0.00030
Li3 0.00003 0.00010 -0.00043
Li4 -0.00017 0.00033 -0.00030
Li5 -0.00029 0.00004 -0.00001
Li6 0.00017 0.00008 -0.00022
Li7 -0.00010 -0.00039 -0.00009
Li8 -0.00146 -0.00187 -0.00239
Li9 -0.00001 -0.00005 -0.00009
Li10 -0.00005 -0.00001 -0.00011
Li11 0.00078 -0.00390 -0.00484
Li12 -0.00003 0.00115 0.00120
Li13 -0.00010 0.00015 -0.00010
Li14 0.00016 -0.00052 -0.00022
Li15 0.00017 -0.00045 0.00009
Li16 0.00016 0.00007 -0.00033
Li17 -0.00013 0.00001 -0.00060
Li18 -0.00060 0.00126 -0.00051
Li19 0.00004 -0.00012 -0.00008
Li20 -0.00006 -0.00019 -0.00005
Li21 0.00065 0.00106 -0.00022
Li22 0.00012 0.00026 -0.00096
Li23 0.00016 -0.00022 -0.00015
Li24 0.00003 0.00012 -0.00040
Li25 -0.00016 0.00017 -0.00046
Li26 -0.00007 0.00007 -0.00009
Li27 0.00007 0.00030 -0.00010
Li28 0.00121 0.00289 0.00280
Li29 0.00004 0.00006 -0.00001
Li30 0.00001 0.00008 -0.00014
N1 0.24754 0.21436 0.21527
N2 0.00109 0.00117 0.00201
N3 -0.00050 -0.00063 -0.00063
N4 -0.00117 -0.00015 -0.00178
N5 0.00156 -0.00042 -0.00107
N6 0.00033 0.00013 -0.00017
O1 0.00001 -0.00030 0.00035
O2 -0.00004 0.00031 -0.00001
O3 -0.00068 0.00047 -0.00142
O4 0.00055 -0.00017 0.00054
O5 -0.00011 0.00012 0.00061
O6 0.00008 0.00022 0.00044
O7 0.00018 0.00044 0.00166
O8 -0.00032 0.00014 0.00045
O9 -0.00006 0.00010 0.00058
O10 -0.00002 -0.00031 0.00047
O11 -0.00020 -0.00072 0.00133
O12 0.00021 0.00032 0.00020

H6 moved by -0.00466 -0.01426 0.00000; energy -15521.791364
H1 0.00108 0.00183 -0.00256
H2 -0.00025 0.00071 -0.00009
H3 -0.00028 0.00013 -0.00005
H4 -0.02708 -0.02161 -0.02846
H5 0.00011 0.00012 -0.00114
H6 0.26169 0.23772 0.22340
H7 0.00018 -0.00024 -0.00129
H8 -0.00211 -0.00516 -0.00116
H9 0.00066 0.00227 0.00060
H10 -0.00114 0.00038 -0.00007
H11 -0.00079 -0.00148 0.00040
H12 0.00171 -0.00188 0.00092
Li1 0.00237 -0.00101 0.00369
Li2 0.00049 0.00083 -0.00004
Li3 0.00002 0.00005 0.00008
Li4 0.00007 -0.00038 -0.00024
Li5 -0.00026 -0.00049 0.00094
Li6 0.00015 0.00020 0.00019
Li7 0.00014 0.00046 0.00003
Li8 0.00158 0.00197 0.00269
Li9 0.00001 -0.00013 0.00029
Li10 -0.00008 -0.00008 0.00028
Li11 -0.00112 0.00379 0.00496
Li12 -0.00008 -0.00173 -0.00187
Li13 -0.00008 0.00027 0.00030
Li14 -0.00008 0.00031 0.00013
Li15 -0.00048 0.00068 0.00035
Li16 0.00013 -0.00005 0.00000
Li17 -0.00012 -0.00015 0.00015
Li18 0.00040 -0.00094 0.00113
Li19 0.00000 -0.00002 0.00033
Li20 -0.00003 -0.00008 0.00036
Li21 -0.00027 -0.00079 0.00160
Li22 0.00011 -0.00021 0.00018
Li23 0.00015 -0.00029 0.00020
Li24 0.00002 -0.00006 0.00035
Li25 0.00046 -0.00068 -0.00045
Li26 -0.00006 0.00001 0.00042
Li27 -0.00015 -0.00037 0.00000
Li28 -0.00073 -0.00315 -0.00261
Li29 0.00005 0.00003 0.00050
Li30 0.00000 0.00005 0.00038
N1 -0.23386 -0.21003 -0.19861
N2 -0.00069 -0.00198 -0.00037
N3 0.00184 0.00048 -0.00201
N4 -0.00124 -0.00179 0.00217
N5 -0.00349 0.00056 -0.00074
N6 0.00018 0.00232 0.00110
O1 0.00001 -0.00028 -0.00056
O2 -0.00001 0.00025 -0.00042
O3 0.00096 -0.00052 0.00134
O4 0.00042 -0.00064 -0.00064
O5 -0.00011 0.00008 -0.00014
O6 0.00007 -0.00020 -0.00069
O7 -0.00021 -0.00046 -0.00207
O8 -0.00039 -0.00012 -0.00008
O9 -0.00006 0.00011 -0.00033
O10 -0.00002 0.00016 -0.00051
O11 -0.00003 0.00040 -0.00152
O12 0.00020 0.00086 -0.00075

H6 moved by 0.00233 0.00235 0.01463; energy -15521.790548
H1 -0.00163 0.00249 0.00086
H2 0.00005 0.00019 0.00000
H3 -0.00058 0.00001 -0.00073
H4 -0.01902 -0.01584 -0.00823
H5 0.00022 0.00032 -0.00101
H6 -0.28139 -0.24430 -0.34811
H7 0.00067 0.00059 -0.00075
H8 0.00024 0.00003 -0.00163
H9 0.00140 -0.00105 0.00214
H10 0.00017 0.00005 -0.00104
H11 -0.00056 -0.00116 -0.00033
H12 0.00047 0.00045 -0.00057
Li1 -0.00390 -0.00374 0.00092
Li2 0.00020 0.00031 0.00011
Li3 0.00002 0.00004 -0.00004
Li4 -0.00028 -0.00011 -0.00057
Li5 -0.00006 -0.00056 0.00062
Li6 0.00015 0.00015 0.00013
Li7 0.00002 0.00036 0.00003
Li8 0.00037 0.00332 0.00298
Li9 0.00002 -0.00010 0.00022
Li10 -0.00009 -0.00006 0.00021
Li11 -0.00145 -0.00228 0.01426
Li12 -0.00028 -0.00029 -0.00183
Li13 -0.00009 0.00022 0.00025
Li14 0.00005 0.00025 0.00023
Li15 -0.00014 0.00023 0.00064
Li16 0.00016 0.00004 -0.00005
Li17 -0.00036 -0.00033 -0.00002
Li18 -0.00030 -0.00075 0.00139
Li19 0.00000 -0.00002 0.00028
Li20 -0.00002 -0.00008 0.00031
Li21 0.00039 -0.00041 0.00172
Li22 -0.00007 -0.00024 -0.00030
Li23 0.00015 -0.00023 0.00014
Li24 0.00025 -0.00023 0.00017
Li25 -0.00004 -0.00003 -0.00036
Li26 -0.00007 0.00001 0.00030
Li27 0.00020 -0.00013 -0.00022
Li28 0.00299 0.00175 0.00368
Li29 0.00005 0.00001 0.00040
Li30 0.00000 0.00003 0.00028
N1 0.29613 0.25493 0.33494
N2 0.00086 -0.00002 0.00211
N3 0.00481 0.00573 0.00010
N4 -0.00047 -0.00159 0.00157
N5 -0.00125 -0.00106 -0.00081
N6 0.00021 0.00164 0.00161
O1 0.00001 -0.00026 -0.00039
O2 0.00003 0.00011 -0.00030
O3 0.00239 -0.00109 -0.00102
O4 0.00045 -0.00030 -0.00040
O5 -0.00011 0.00008 -0.00003
O6 0.00007 0.00006 -0.00052
O7 -0.00058 -0.00005 -0.00232
O8 -0.00033 -0.00012 -0.00011
O9 -0.00006 0.00009 -0.00016
O10 -0.00002 0.00007 -0.00029
O11 -0.00033 0.00223 0.00004
O12 0.00022 0.00067 -0.00050

H6 moved by -0.00233 -0.00235 -0.01463; energy -15521.790660
H1 0.00256 -0.00120 -0.00154
H2 -0.00018 0.00021 0.00125
H3 0.00010 0.00042 0.00050
H4 0.01803 0.01571 0.00845
H5 -0.00016 0.00024 -0.00050
H6 0.25806 0.22402 0.33189
H7 0.00052 -0.00029 -0.00050
H8 -0.00008 0.00021 0.00269
H9 -0.00149 0.00034 -0.00214
H10 -0.00030 0.00051 0.00180
H11 -0.00048 -0.00008 0.00073
H12 0.00041 -0.00081 0.00167
Li1 0.00393 0.00376 0.00011
Li2 0.00019 0.00004 -0.00046
Li3 0.00002 0.00011 -0.00031
Li4 0.00017 0.00007 0.00004
Li5 -0.00050 0.00012 0.00033
Li6 0.00016 0.00013 -0.00016
Li7 0.00002 -0.00029 -0.00009
Li8 -0.00007 -0.00329 -0.00258
Li9 -0.00002 -0.00007 -0.00002
Li10 -0.00004 -0.00003 -0.00004
Li11 0.00092 0.00193 -0.01386
Li12 0.00020 -0.00029 0.00121
Li13 -0.00009 0.00020 -0.00005
Li14 0.00003 -0.00046 -0.00031
Li15 -0.00017 -0.00001 -0.00021
Li16 0.00014 -0.00002 -0.00027
Li17 0.00011 0.00019 -0.00043
Li18 0.00007 0.00108 -0.00081
Li19 0.00004 -0.00012 -0.00003
Li20 -0.00006 -0.00018 0.00000
Li21 0.00001 0.00070 -0.00038
Li22 0.00031 0.00030 -0.00048
Li23 0.00016 -0.00028 -0.00009
Li24 -0.00020 0.00029 -0.00023
Li25 0.00035 -0.00050 -0.00056
Li26 -0.00007 0.00008 0.00003
Li27 -0.00027 0.00007 0.00011
Li28 -0.00252 -0.00189 -0.00349
Li29 0.00005 0.00008 0.00008
Li30 0.00000 0.00010 -0.00004
N1 -0.27205 -0.23461 -0.32002
N2 -0.00056 -0.00079 -0.00056
N3 -0.00354 -0.00593 -0.00262
N4 -0.00198 -0.00034 -0.00123
N5 -0.00078 0.00107 -0.00101
N6 0.00030 0.00078 -0.00070
O1 0.00001 -0.00033 0.00017
O2 -0.00007 0.00045 -0.00012
O3 -0.00205 0.00103 0.00092
O4 0.00052 -0.00052 0.00029
O5 -0.00011 0.00012 0.00050
O6 0.00008 -0.00005 0.00027
O7 0.00053 0.00007 0.00189
O8 -0.00039 0.00016 0.00048
O9 -0.00006 0.00011 0.00041
O10 -0.00002 -0.00022 0.00025
O11 0.00011 -0.00257 -0.00021
O12 0.00019 0.00051 -0.00005

H7 moved by 0.01500 0.00000 0.00000; energy -15521.789462
H1 0.01312 -0.00263 -0.00853
H2 -0.00090 -0.00066 0.00085
H3 -0.00030 -0.00027 -0.00015
H4 -0.00014 0.00026 0.00004
H5 -0.00052 0.00197 -0.00028
H6 0.00001 0.00034 0.00012
H7 -0.57117 -0.18387 0.10042
H8 -0.00100 -0.00020 0.00058
H9 0.00029 -0.00086 0.00021
H10 -0.00010 -0.00009 -0.00002
H11 0.00087 -0.00102 -0.00048
H12 0.00047 -0.00025 0.00033
Li1 -0.00012 -0.00010 0.00067
Li2 0.00011 -0.00346 0.00336
Li3 -0.00004 0.00000 -0.00002
Li4 -0.00005 -0.00003 0.00000
Li5 -0.00042 -0.00067 0.00046
Li6 0.00031 -0.00006 0.00031
Li7 0.00002 0.00005 0.00023
Li8 0.00012 0.00020 0.00044
Li9 0.00000 -0.00012 0.00038
Li10 -0.00007 -0.00007 0.00037
Li11 -0.00020 -0.00001 0.00034
Li12 0.00654 0.00091 -0.00216
Li13 -0.00024 0.00003 0.00035
Li14 0.00004 -0.00008 0.00021
Li15 -0.00164 -0.00083 0.00138
Li16 -0.00008 0.00029 -0.00005
Li17 -0.00013 -0.00007 0.00004
Li18 -0.00022 0.00019 0.00070
Li19 0.00001 -0.00002 0.00040
Li20 -0.00004 -0.00009 0.00043
Li21 0.00033 0.00007 0.00099
Li22 0.00020 -0.00005 -0.00024
Li23 0.00034 0.00003 0.00034
Li24 0.00003 0.00002 0.00024
Li25 0.00317 0.00235 0.00035
Li26 -0.00002 -0.00002 0.00032
Li27 -0.00004 -0.00004 0.00021
Li28 0.00040 -0.00024 0.00032
Li29 0.00005 0.00003 0.00048
Li30 0.00000 0.00006 0.00036
N1 -0.00015 -0.00057 -0.00061
N2 0.00158 0.00138 0.00042
N3 0.00191 0.00032 -0.00229
N4 0.54791 0.18476 -0.09476
N5 -0.00093 0.00136 -0.00184
N6 -0.00023 0.00144 0.00157
O1 0.00001 -0.00009 -0.00060
O2 -0.00002 0.00027 -0.00075
O3 0.00013 0.00004 -0.00054
O4 0.00033 -0.00026 -0.00015
O5 -0.00009 0.00006 -0.00037
O6 0.00008 0.00000 -0.00065
O7 0.00008 -0.00008 -0.00078
O8 0.00063 0.00004 -0.00149
O9 -0.00007 -0.00003 -0.00033
O10 -0.00002 -0.00006 -0.00054
O11 -0.00011 -0.00013 -0.00062
O12 -0.00011 0.00062 -0.00002

H7 moved by -0.01500 0.00000 0.00000; energy -15521.789680
H1 -0.01236 0.00389 0.00769
H2 0.00076 0.00104 0.00041
H3 -0.00019 0.00072 -0.00008
H4 0.00003 0.00037 0.00048
H5 0.00062 -0.00133 -0.00129
H6 0.00024 -0.00061 0.00008
H7 0.52508 0.16428 -0.08956
H8 0.00113 0.00038 0.00038
H9 -0.00042 0.00009 -0.00028
H10 -0.00004 0.00065 0.00076
H11 -0.00194 -0.00022 0.00093
H12 0.00039 -0.00009 0.00078
Li1 0.00011 0.00006 0.00029
Li2 0.00025 0.00379 -0.00372
Li3 0.00008 0.00015 -0.00033
Li4 -0.00005 -0.00001 -0.00052
Li5 -0.00013 0.00023 0.00046
Li6 0.00000 0.00034 -0.00033
Li7 0.00002 0.00001 -0.00029
Li8 0.00012 -0.00014 -0.00004
Li9 0.00000 -0.00006 -0.00018
Li10 -0.00006 -0.00002 -0.00019
Li11 -0.00022 -0.00019 -0.00016
Li12 -0.00652 -0.00152 0.00159
Li13 0.00006 0.00039 -0.00014
Li14 0.00004 -0.00013 -0.00029
Li15 0.00137 0.00088 -0.00080
Li16 0.00037 -0.00026 -0.00026
Li17 -0.00012 -0.00006 -0.00049
Li18 0.00000 0.00015 -0.00010
Li19 0.00003 -0.00011 -0.00015
Li20 -0.00005 -0.00017 -0.00011
Li21 0.00007 0.00022 0.00037
Li22 0.00002 0.00010 -0.00056
Li23 -0.00003 -0.00053 -0.00028
Li24 0.00002 0.00004 -0.00030
Li25 -0.00286 -0.00285 -0.00132
Li26 -0.00011 0.00011 0.00001
Li27 -0.00004 -0.00002 -0.00031
Li28 0.00009 0.00002 -0.00014
Li29 0.00005 0.00005 0.00001
Li30 0.00000 0.00008 -0.00011
N1 -0.00030 0.00003 -0.00094
N2 -0.00124 -0.00213 0.00127
N3 -0.00061 -0.00049 -0.00023
N4 -0.50297 -0.16667 0.08315
N5 -0.00106 -0.00125 -0.00001
N6 0.00075 0.00095 -0.00068
O1 0.00001 -0.00049 0.00038
O2 -0.00002 0.00029 0.00032
O3 0.00017 -0.00008 0.00044
O4 0.00064 -0.00053 0.00006
O5 -0.00012 0.00014 0.00083
O6 0.00007 0.00002 0.00038
O7 -0.00012 0.00007 0.00035
O8 -0.00140 0.00000 0.00180
O9 -0.00005 0.00024 0.00056
O10 -0.00002 -0.00010 0.00050
O11 -0.00011 -0.00023 0.00041
O12 0.00053 0.00053 -0.00051

H7 moved by 0.00466 0.01426 0.00000; energy -15521.791791
H1 0.04555 0.01484 -0.01091
H2 0.00014 0.00050 -0.00020
H3 -0.00004 -0.00109 -0.00061
H4 -0.00027 0.00052 0.00017
H5 0.00143 0.01050 -0.00080
H6 0.00014 0.00039 0.00047
H7 -0.34267 -0.15361 0.04366
H8 0.00054 -0.00205 0.00092
H9 0.00099 0.00347 0.00157
H10 -0.00076 0.00066 0.00095
H11 -0.00102 -0.00078 -0.00051
H12 0.00051 0.00028 0.00038
Li1 0.00013 0.00019 0.00039
Li2 -0.00035 0.00144 0.00109
Li3 0.00010 0.00025 -0.00002
Li4 -0.00005 0.00001 -0.00027
Li5 -0.00081 0.00119 0.00122
Li6 0.00007 0.00031 -0.00009
Li7 0.00003 0.00005 0.00002
Li8 0.00002 0.00022 0.00038
Li9 0.00000 -0.00006 0.00009
Li10 -0.00006 -0.00002 0.00008
Li11 -0.00012 0.00007 0.00029
Li12 -0.00166 -0.00189 -0.00161
Li13 -0.00001 0.00039 -0.00016
Li14 0.00003 -0.00009 0.00001
Li15 -0.00042 0.00480 -0.00865
Li16 0.00028 -0.00048 0.00002
Li17 -0.00013 -0.00011 -0.00019
Li18 0.00015 -0.00024 0.00023
Li19 0.00002 -0.00013 0.00015
Li20 -0.00004 -0.00018 0.00018
Li21 -0.00002 -0.00028 0.00060
Li22 0.00067 0.00112 0.00042
Li23 0.00001 -0.00062 0.00008
Li24 0.00003 -0.00001 0.00000
Li25 -0.00091 -0.00213 0.00057
Li26 -0.00014 0.00022 0.00032
Li27 -0.00004 0.00000 -0.00005
Li28 0.00009 0.00010 -0.00009
Li29 0.00005 0.00006 0.00030
Li30 0.00000 0.00008 0.00017
N1 -0.00005 -0.00099 -0.00072
N2 0.00402 -0.00389 0.00000
N3 0.00111 0.00124 -0.00306
N4 0.29308 0.12513 -0.02706
N5 -0.00111 -0.00027 0.00026
N6 0.00042 0.00143 0.00094
O1 0.00000 -0.00051 -0.00016
O2 -0.00002 0.00027 -0.00024
O3 0.00013 -0.00026 -0.00007
O4 0.00016 -0.00151 -0.00030
O5 -0.00008 0.00018 0.00031
O6 0.00007 0.00003 -0.00022
O7 0.00002 0.00011 -0.00037
O8 0.00049 0.00080 0.00194
O9 -0.00005 0.00021 -0.00006
O10 -0.00002 -0.00009 -0.00005
O11 -0.00012 -0.00007 -0.00003
O12 0.00042 0.00034 -0.00170

H7 moved by -0.00466 -0.01426 0.00000; energy -15521.791793
H1 -0.04333 -0.01330 0.01082
H2 -0.00024 -0.00009 0.00146
H3 -0.00043 0.00150 0.00039
H4 0.00017 0.00010 0.00036
H5 -0.00134 -0.01019 -0.00072
H6 0.00010 -0.00067 -0.00026
H7 0.32789 0.15673 -0.04190
H8 -0.00039 0.00219 0.00001
H9 -0.00111 -0.00414 -0.00155
H10 0.00060 -0.00013 -0.00021
H11 -0.00003 -0.00045 0.00099
H12 0.00034 -0.00062 0.00074
Li1 -0.00014 -0.00022 0.00056
Li2 0.00080 -0.00107 -0.00146
Li3 -0.00005 -0.00010 -0.00034
Li4 -0.00005 -0.00005 -0.00027
Li5 0.00027 -0.00164 -0.00030
Li6 0.00025 -0.00004 0.00005
Li7 0.00002 0.00002 -0.00009
Li8 0.00023 -0.00018 0.00000
Li9 0.00000 -0.00012 0.00010
Li10 -0.00006 -0.00008 0.00009
Li11 -0.00030 -0.00027 -0.00011
Li12 0.00146 0.00139 0.00097
Li13 -0.00018 0.00002 0.00035
Li14 0.00004 -0.00012 -0.00010
Li15 0.00005 -0.00470 0.00897
Li16 0.00001 0.00050 -0.00035
Li17 -0.00012 -0.00002 -0.00026
Li18 -0.00037 0.00058 0.00035
Li19 0.00002 -0.00001 0.00009
Li20 -0.00004 -0.00008 0.00013
Li21 0.00042 0.00057 0.00074
Li22 -0.00045 -0.00106 -0.00123
Li23 0.00031 0.00012 -0.00004
Li24 0.00002 0.00008 -0.00007
Li25 0.00114 0.00165 -0.00147
Li26 0.00000 -0.00013 0.00000
Li27 -0.00004 -0.00006 -0.00006
Li28 0.00039 -0.00032 0.00026
Li29 0.00004 0.00002 0.00018
Li30 0.00001 0.00005 0.00006
N1 -0.00041 0.00047 -0.00085
N2 -0.00357 0.00310 0.00160
N3 0.00019 -0.00137 0.00056
N4 -0.28062 -0.12974 0.02405
N5 -0.00089 0.00030 -0.00206
N6 -0.00006 0.00087 -0.00014
O1 0.00002 -0.00007 -0.00004
O2 -0.00002 0.00029 -0.00017
O3 0.00016 0.00022 0.00000
O4 0.00080 0.00070 0.00024
O5 -0.00013 0.00002 0.00017
O6 0.00007 -0.00001 -0.00002
O7 -0.00005 -0.00011 -0.00003
O8 -0.00122 -0.00075 -0.00159
O9 -0.00007 -0.00001 0.00032
O10 -0.00002 -0.00007 0.00003
O11 -0.00011 -0.00029 -0.00015
O12 -0.00001 0.00082 0.00117

H7 moved by 0.00233 0.00235 0.01463; energy -15521.793275
H1 0.04551 0.01698 -0.00500
H2 -0.00070 -0.00099 0.00075
H3 -0.00039 0.00014 -0.00023
H4 -0.00027 0.00001 -0.00012
H5 -0.00034 0.00256 -0.00426
H6 0.00031 0.00062 -0.00010
H7 -0.01547 -0.02886 -0.04764
H8 -0.00115 -0.00010 0.00534
H9 0.00018 -0.00032 -0.00064
H10 -0.00072 0.00020 -0.00022
H11 -0.00056 -0.00145 -0.00015
H12 0.00043 -0.00013 0.00019
Li1 -0.00011 -0.00010 0.00074
Li2 -0.00026 0.00084 -0.00038
Li3 0.00017 0.00021 0.00016
Li4 -0.00006 -0.00003 0.00020
Li5 -0.00011 0.00069 0.00037
Li6 0.00037 -0.00009 0.00012
Li7 0.00003 0.00008 0.00047
Li8 -0.00017 0.00049 0.00076
Li9 0.00001 -0.00012 0.00059
Li10 -0.00007 -0.00008 0.00057
Li11 0.00003 0.00027 0.00061
Li12 0.00317 -0.00129 -0.00094
Li13 -0.00036 -0.00007 0.00065
Li14 0.00004 -0.00006 0.00045
Li15 -0.00032 -0.00971 0.00708
Li16 0.00009 0.00030 0.00121
Li17 -0.00013 -0.00010 0.00028
Li18 0.00001 -0.00012 0.00108
Li19 0.00002 -0.00005 0.00063
Li20 -0.00004 -0.00011 0.00067
Li21 0.00013 -0.00021 0.00126
Li22 -0.00005 0.00007 -0.00058
Li23 0.00023 -0.00013 0.00045
Li24 0.00003 0.00000 0.00048
Li25 -0.00028 -0.00140 -0.00078
Li26 -0.00018 0.00017 0.00048
Li27 -0.00003 -0.00004 0.00041
Li28 0.00039 -0.00025 0.00039
Li29 0.00004 0.00006 0.00071
Li30 0.00001 0.00008 0.00059
N1 -0.00026 -0.00065 -0.00007
N2 -0.00029 0.00103 0.00120
N3 0.00162 0.00008 -0.00189
N4 -0.02700 0.01902 0.04339
N5 -0.00094 0.00155 -0.00144
N6 0.00001 0.00130 0.00401
O1 0.00003 -0.00020 -0.00102
O2 -0.00002 0.00027 -0.00119
O3 0.00013 -0.00018 -0.00096
O4 0.00103 -0.00065 0.00027
O5 -0.00022 0.00019 -0.00080
O6 0.00008 0.00000 -0.00112
O7 0.00007 -0.00008 -0.00131
O8 -0.00442 0.00109 -0.00158
O9 -0.00004 -0.00007 -0.00084
O10 -0.00002 -0.00005 -0.00098
O11 -0.00012 0.00005 -0.00101
O12 0.00092 -0.00060 -0.00135

H7 moved by -0.00233 -0.00235 -0.01463; energy -15521.793288
H1 -0.04455 -0.01494 0.00379
H2 0.00058 0.00137 0.00049
H3 -0.00009 0.00032 -0.00003
H4 0.00016 0.00063 0.00063
H5 0.00036 -0.00185 0.00280
H6 -0.00008 -0.00087 0.00029
H7 0.02391 0.03111 0.04532
H8 0.00123 0.00024 -0.00425
H9 -0.00031 -0.00044 0.00057
H10 0.00058 0.00036 0.00095
H11 -0.00050 0.00017 0.00052
H12 0.00043 -0.00019 0.00091
Li1 0.00010 0.00007 0.00020
Li2 0.00076 -0.00039 0.00009
Li3 -0.00012 -0.00006 -0.00051
Li4 -0.00005 -0.00001 -0.00073
Li5 -0.00045 -0.00114 0.00062
Li6 -0.00005 0.00038 -0.00016
Li7 0.00002 -0.00001 -0.00053
Li8 0.00041 -0.00044 -0.00036
Li9 -0.00001 -0.00005 -0.00040
Li10 -0.00006 -0.00001 -0.00040
Li11 -0.00045 -0.00046 -0.00043
Li12 -0.00320 0.00067 0.00021
Li13 0.00018 0.00050 -0.00046
Li14 0.00004 -0.00015 -0.00054
Li15 -0.00010 0.01020 -0.00666
Li16 0.00020 -0.00030 -0.00156
Li17 -0.00012 -0.00003 -0.00073
Li18 -0.00022 0.00045 -0.00049
Li19 0.00003 -0.00009 -0.00039
Li20 -0.00004 -0.00016 -0.00037
Li21 0.00027 0.00048 0.00008
Li22 0.00028 0.00000 -0.00015
Li23 0.00008 -0.00039 -0.00041
Li24 0.00002 0.00006 -0.00054
Li25 0.00065 0.00080 -0.00006
Li26 0.00005 -0.00008 -0.00015
Li27 -0.00005 -0.00002 -0.00052
Li28 0.00009 0.00003 -0.00024
Li29 0.00005 0.00003 -0.00023
Li30 0.00000 0.00006 -0.00035
N1 -0.00017 0.00008 -0.00147
N2 0.00066 -0.00176 0.00042
N3 -0.00034 -0.00021 -0.00060
N4 0.01734 -0.02388 -0.04153
N5 -0.00106 -0.00147 -0.00034
N6 0.00047 0.00102 -0.00312
O1 0.00000 -0.00039 0.00082
O2 -0.00002 0.00029 0.00077
O3 0.00017 0.00013 0.00089
O4 -0.00006 -0.00023 -0.00039
O5 0.00000 0.00000 0.00129
O6 0.00007 0.00002 0.00088
O7 -0.00010 0.00008 0.00090
O8 0.00371 -0.00108 0.00197
O9 -0.00008 0.00028 0.00109
O10 -0.00002 -0.00010 0.00095
O11 -0.00010 -0.00040 0.00083
O12 -0.00052 0.00183 0.00078

H8 moved by 0.01500 0.00000 0.00000; energy -15521.790735
H1 0.00086 0.00203 -0.00168
H2 -0.00108 -0.00131 0.00152
H3 -0.00023 0.00020 -0.00024
H4 -0.00010 0.00055 0.00016
H5 -0.00081 0.00075 -0.00015
H6 -0.00020 0.00221 -0.00004
H7 -0.00047 0.00101 -0.00179
H8 -0.38902 0.10992 0.24340
H9 -0.00060 -0.00081 -0.00010
H10 0.02768 -0.00696 -0.02271
H11 -0.00053 -0.00043 0.00010
H12 0.00153 0.00013 0.00035
Li1 0.00004 0.00015 0.00076
Li2 0.00076 0.00056 -0.00017
Li3 0.00003 0.00010 -0.00003
Li4 -0.00002 -0.00004 -0.00021
Li5 -0.00040 -0.00014 0.00086
Li6 0.00016 0.00018 0.00003
Li7 0.00024 0.00013 -0.00004
Li8 0.00072 0.00278 0.00433
Li9 0.00000 -0.00008 0.00018
Li10 -0.00006 -0.00004 0.00017
Li11 -0.00178 0.00080 0.00164
Li12 0.00902 0.00056 -0.00028
Li13 -0.00010 0.00025 0.00015
Li14 -0.00019 0.00000 -0.00002
Li15 -0.00072 0.00039 0.00033
Li16 0.00012 -0.00010 -0.00009
Li17 -0.00031 -0.00016 -0.00014
Li18 -0.00303 -0.00050 -0.00009
Li19 0.00003 -0.00007 0.00023
Li20 -0.00005 -0.00013 0.00026
Li21 0.00254 -0.00160 0.00157
Li22 0.00026 0.00022 -0.00001
Li23 0.00015 -0.00032 0.00011
Li24 0.00021 -0.00003 0.00005
Li25 0.00072 -0.00081 -0.00019
Li26 -0.00008 0.00007 0.00031
Li27 -0.00008 -0.00005 0.00000
Li28 0.00027 -0.00013 0.00037
Li29 0.00004 0.00004 0.00036
Li30 0.00001 0.00006 0.00023
N1 0.00091 -0.00272 -0.00155
N2 0.00036 0.00025 0.00029
N3 0.35586 -0.10422 -0.22379
N4 -0.00178 -0.00248 0.00278
N5 -0.00088 0.00010 -0.00171
N6 -0.00008 -0.00078 -0.00186
O1 0.00001 -0.00032 -0.00030
O2 -0.00002 0.00018 -0.00039
O3 0.00013 0.00094 0.00033
O4 0.00046 -0.00094 -0.00026
O5 -0.00011 0.00011 0.00007
O6 0.00008 -0.00001 -0.00031
O7 -0.00001 -0.00011 -0.00184
O8 -0.00039 0.00010 0.00010
O9 -0.00006 0.00011 -0.00010
O10 -0.00002 0.00005 -0.00020
O11 -0.00024 -0.00042 -0.00011
O12 0.00018 0.00084 -0.00067

H8 moved by -0.01500 0.00000 0.00000; energy -15521.790620
H1 0.00001 -0.00071 0.00092
H2 0.00093 0.00174 -0.00023
H3 -0.00025 0.00024 0.00001
H4 0.00000 0.00010 0.00036
H5 0.00087 -0.00019 -0.00136
H6 0.00043 -0.00253 0.00029
H7 0.00165 -0.00067 0.00058
H8 0.41178 -0.11949 -0.26779
H9 0.00049 0.00009 0.00008
H10 -0.02821 0.00834 0.02393
H11 -0.00050 -0.00081 0.00030
H12 -0.00065 -0.00049 0.00075
Li1 -0.00007 -0.00019 0.00018
Li2 -0.00036 -0.00018 -0.00020
Li3 0.00001 0.00005 -0.00033
Li4 -0.00009 0.00000 -0.00033
Li5 -0.00016 -0.00030 0.00008
Li6 0.00015 0.00010 -0.00007
Li7 -0.00020 -0.00007 -0.00003
Li8 -0.00052 -0.00273 -0.00397
Li9 0.00000 -0.00009 0.00001
Li10 -0.00006 -0.00005 -0.00001
Li11 0.00137 -0.00114 -0.00163
Li12 -0.00924 -0.00127 -0.00039
Li13 -0.00008 0.00017 0.00004
Li14 0.00028 -0.00022 -0.00008
Li15 0.00039 -0.00016 0.00009
Li16 0.00017 0.00012 -0.00025
Li17 0.00006 0.00003 -0.00032
Li18 0.00282 0.00096 0.00053
Li19 0.00002 -0.00007 0.00001
Li20 -0.00004 -0.00014 0.00004
Li21 -0.00218 0.00188 -0.00018
Li22 -0.00003 -0.00016 -0.00078
Li23 0.00016 -0.00019 -0.00007
Li24 -0.00017 0.00010 -0.00012
Li25 -0.00040 0.00027 -0.00073
Li26 -0.00006 0.00002 0.00001
Li27 0.00000 -0.00001 -0.00012
Li28 0.00022 -0.00010 -0.00020
Li29 0.00006 0.00005 0.00012
Li30 -0.00001 0.00007 -0.00001
N1 -0.00134 0.00230 -0.00003
N2 0.00002 -0.00110 0.00136
N3 -0.37667 0.11303 0.24632
N4 -0.00063 0.00056 -0.00230
N5 -0.00107 -0.00008 -0.00015
N6 0.00059 0.00326 0.00279
O1 0.00001 -0.00027 0.00011
O2 -0.00002 0.00038 -0.00001
O3 0.00016 -0.00099 -0.00041
O4 0.00051 0.00012 0.00019
O5 -0.00011 0.00009 0.00042
O6 0.00006 0.00003 0.00008
O7 0.00000 0.00011 0.00152
O8 -0.00032 -0.00007 0.00030
O9 -0.00006 0.00009 0.00037
O10 -0.00002 -0.00021 0.00019
O11 0.00001 0.00006 -0.00007
O12 0.00023 0.00034 0.00014

H8 moved by 0.00466 0.01426 0.00000; energy -15521.793402
H1 0.00184 0.00209 -0.00132
H2 -0.00177 0.00645 0.00184
H3 -0.00027 0.00072 -0.00028
H4 -0.00017 -0.00012 0.00015
H5 -0.00104 0.00098 0.00054
H6 0.00144 0.00537 -0.00102
H7 0.00001 -0.00161 -0.00074
H8 -0.01874 -0.03315 0.03538
H9 0.00046 0.00046 -0.00039
H10 -0.02792 0.00751 0.01427
H11 -0.00060 0.00008 0.00042
H12 0.00133 0.00018 0.00118
Li1 0.00064 0.00081 0.00026
Li2 0.00027 0.00033 -0.00031
Li3 0.00002 0.00011 -0.00005
Li4 0.00001 0.00001 -0.00034
Li5 -0.00075 0.00022 0.00076
Li6 0.00014 0.00017 0.00002
Li7 0.00029 0.00036 0.00006
Li8 0.00146 0.00366 0.00086
Li9 -0.00001 -0.00008 0.00015
Li10 -0.00006 -0.00004 0.00014
Li11 -0.00176 0.00302 0.00513
Li12 0.00603 -0.00135 0.00107
Li13 -0.00008 0.00024 0.00014
Li14 -0.00023 0.00023 0.00013
Li15 -0.00027 0.00021 -0.00004
Li16 0.00012 -0.00010 -0.00005
Li17 -0.00033 -0.00044 -0.00011
Li18 -0.00169 -0.00241 -0.00538
Li19 0.00002 -0.00004 0.00023
Li20 -0.00004 -0.00010 0.00027
Li21 0.00328 -0.00217 -0.00073
Li22 0.00060 0.00051 -0.00002
Li23 0.00015 -0.00032 0.00012
Li24 0.00023 -0.00034 0.00023
Li25 0.00067 -0.00095 -0.00011
Li26 -0.00006 0.00008 0.00030
Li27 -0.00010 0.00000 -0.00012
Li28 -0.00040 0.00058 -0.00049
Li29 0.00005 0.00000 0.00036
Li30 0.00000 0.00002 0.00024
N1 -0.00279 -0.00281 0.00009
N2 -0.00008 -0.00174 0.00144
N3 0.04196 0.01368 -0.04871
N4 -0.00250 0.00032 0.00169
N5 0.00020 -0.00066 -0.00108
N6 0.00004 -0.00095 -0.00301
O1 0.00001 -0.00031 -0.00027
O2 -0.00002 0.00006 -0.00035
O3 0.00032 0.00017 0.00101
O4 0.00049 -0.00087 -0.00028
O5 -0.00011 0.00009 0.00008
O6 0.00009 -0.00001 -0.00045
O7 0.00040 0.00036 -0.00294
O8 -0.00041 0.00023 0.00017
O9 -0.00006 0.00012 -0.00012
O10 -0.00003 0.00018 -0.00010
O11 -0.00049 0.00036 0.00066
O12 0.00015 0.00064 -0.00064

H8 moved by -0.00466 -0.01426 0.00000; energy -15521.793406
H1 -0.00094 -0.00083 0.00060
H2 0.00175 -0.00613 -0.00062
H3 -0.00022 -0.00027 0.00003
H4 0.00006 0.00076 0.00035
H5 0.00110 -0.00041 -0.00207
H6 -0.00111 -0.00553 0.00121
H7 0.00122 0.00193 -0.00041
H8 0.01225 0.03412 -0.02998
H9 -0.00057 -0.00119 0.00034
H10 0.02743 -0.00743 -0.01401
H11 -0.00043 -0.00134 -0.00004
H12 -0.00048 -0.00054 -0.00008
Li1 -0.00065 -0.00085 0.00071
Li2 0.00011 0.00001 -0.00003
Li3 0.00003 0.00004 -0.00030
Li4 -0.00011 -0.00005 -0.00018
Li5 0.00020 -0.00066 0.00017
Li6 0.00017 0.00011 -0.00005
Li7 -0.00025 -0.00031 -0.00012
Li8 -0.00132 -0.00364 -0.00040
Li9 0.00000 -0.00010 0.00005
Li10 -0.00007 -0.00006 0.00004
Li11 0.00137 -0.00331 -0.00493
Li12 -0.00621 0.00083 -0.00181
Li13 -0.00010 0.00018 0.00007
Li14 0.00032 -0.00045 -0.00021
Li15 -0.00004 0.00000 0.00048
Li16 0.00017 0.00012 -0.00027
Li17 0.00009 0.00031 -0.00033
Li18 0.00156 0.00287 0.00594
Li19 0.00003 -0.00010 0.00002
Li20 -0.00005 -0.00017 0.00005
Li21 -0.00297 0.00251 0.00219
Li22 -0.00037 -0.00045 -0.00077
Li23 0.00016 -0.00018 -0.00007
Li24 -0.00018 0.00041 -0.00028
Li25 -0.00037 0.00044 -0.00080
Li26 -0.00007 0.00001 0.00003
Li27 0.00002 -0.00007 0.00003
Li28 0.00088 -0.00081 0.00067
Li29 0.00004 0.00009 0.00013
Li30 0.00001 0.00011 0.00001
N1 0.00235 0.00234 -0.00162
N2 0.00046 0.00095 0.00023
N3 -0.03386 -0.01429 0.04220
N4 0.00009 -0.00219 -0.00139
N5 -0.00209 0.00065 -0.00071
N6 0.00046 0.00338 0.00396
O1 0.00001 -0.00028 0.00005
O2 -0.00002 0.00051 -0.00009
O3 -0.00001 -0.00020 -0.00113
O4 0.00048 0.00007 0.00017
O5 -0.00011 0.00011 0.00037
O6 0.00006 0.00002 0.00020
O7 -0.00046 -0.00036 0.00258
O8 -0.00031 -0.00020 0.00018
O9 -0.00006 0.00008 0.00036
O10 -0.00002 -0.00034 0.00005
O11 0.00027 -0.00071 -0.00090
O12 0.00026 0.00053 0.00009

H8 moved by 0.00233 0.00235 0.01463; energy -15521.792427
H1 0.00014 0.00073 -0.00073
H2 -0.00133 0.00013 -0.00166
H3 -0.00062 0.00032 -0.00053
H4 -0.00050 -0.00033 -0.00056
H5 -0.00047 0.00136 -0.00022
H6 0.00027 0.00269 -0.00255
H7 0.00048 0.00038 0.00390
H8 0.20979 -0.04154 -0.19818
H9 0.00010 -0.00106 -0.00053
H10 0.02392 -0.01195 -0.01316
H11 -0.00052 -0.00096 -0.00028
H12 0.00075 0.00118 -0.00035
Li1 0.00028 -0.00007 0.00144
Li2 -0.00012 -0.00043 0.00050
Li3 0.00001 0.00007 0.00020
Li4 0.00005 -0.00010 0.00008
Li5 -0.00040 -0.00011 0.00068
Li6 0.00016 0.00009 0.00041
Li7 0.00036 0.00017 0.00010
Li8 0.00347 -0.00154 0.00242
Li9 0.00000 -0.00010 0.00051
Li10 -0.00006 -0.00006 0.00050
Li11 -0.00310 0.00461 0.00748
Li12 0.00423 0.00097 -0.00282
Li13 -0.00010 0.00016 0.00052
Li14 -0.00033 0.00000 0.00028
Li15 0.00013 -0.00039 0.00088
Li16 0.00014 0.00008 0.00029
Li17 -0.00040 -0.00011 0.00025
Li18 -0.00256 -0.00566 0.00947
Li19 0.00004 -0.00005 0.00056
Li20 -0.00006 -0.00012 0.00058
Li21 0.00320 0.00197 0.00216
Li22 0.00026 0.00015 -0.00016
Li23 0.00017 -0.00020 0.00045
Li24 0.00030 0.00000 0.00020
Li25 0.00007 0.00024 0.00025
Li26 -0.00005 0.00004 0.00053
Li27 -0.00013 -0.00010 0.00029
Li28 0.00012 0.00001 0.00093
Li29 0.00003 0.00004 0.00067
Li30 0.00002 0.00006 0.00056
N1 -0.00113 -0.00416 0.00006
N2 0.00034 0.00065 0.00153
N3 -0.23097 0.05056 0.19482
N4 -0.00119 -0.00101 -0.00041
N5 -0.00289 0.00292 0.00123
N6 0.00004 -0.00038 0.00032
O1 0.00001 -0.00027 -0.00093
O2 -0.00002 0.00016 -0.00103
O3 0.00049 0.00149 -0.00025
O4 0.00048 -0.00018 -0.00085
O5 -0.00011 0.00009 -0.00062
O6 0.00001 -0.00005 -0.00090
O7 -0.00300 -0.00036 -0.00382
O8 -0.00024 0.00008 -0.00087
O9 -0.00006 0.00008 -0.00071
O10 -0.00001 0.00013 -0.00086
O11 0.00031 -0.00070 -0.00110
O12 0.00017 0.00040 -0.00099

H8 moved by -0.00233 -0.00235 -0.01463; energy -15521.792401
H1 0.00074 0.00054 0.00001
H2 0.00121 0.00038 0.00294
H3 0.00014 0.00013 0.00029
H4 0.00040 0.00097 0.00108
H5 0.00051 -0.00081 -0.00129
H6 -0.00004 -0.00299 0.00271
H7 0.00070 -0.00008 -0.00521
H8 -0.19995 0.04144 0.19962
H9 -0.00021 0.00034 0.00050
H10 -0.02325 0.01253 0.01385
H11 -0.00052 -0.00027 0.00069
H12 0.00013 -0.00152 0.00148
Li1 -0.00030 0.00005 -0.00051
Li2 0.00052 0.00080 -0.00086
Li3 0.00003 0.00008 -0.00055
Li4 -0.00015 0.00006 -0.00061
Li5 -0.00016 -0.00033 0.00027
Li6 0.00015 0.00019 -0.00044
Li7 -0.00031 -0.00010 -0.00016
Li8 -0.00332 0.00163 -0.00198
Li9 0.00000 -0.00007 -0.00031
Li10 -0.00007 -0.00003 -0.00032
Li11 0.00272 -0.00464 -0.00719
Li12 -0.00428 -0.00158 0.00225
Li13 -0.00008 0.00026 -0.00032
Li14 0.00040 -0.00021 -0.00036
Li15 -0.00045 0.00062 -0.00044
Li16 0.00015 -0.00006 -0.00061
Li17 0.00015 -0.00004 -0.00069
Li18 0.00234 0.00575 -0.00878
Li19 0.00001 -0.00009 -0.00030
Li20 -0.00002 -0.00015 -0.00027
Li21 -0.00282 -0.00171 -0.00084
Li22 -0.00003 -0.00009 -0.00061
Li23 0.00014 -0.00031 -0.00040
Li24 -0.00025 0.00005 -0.00026
Li25 0.00025 -0.00078 -0.00116
Li26 -0.00008 0.00005 -0.00020
Li27 0.00005 0.00005 -0.00040
Li28 0.00036 -0.00022 -0.00079
Li29 0.00006 0.00005 -0.00018
Li30 -0.00002 0.00007 -0.00031
N1 0.00066 0.00357 -0.00158
N2 0.00004 -0.00148 0.00011
N3 0.22183 -0.05038 -0.19783
N4 -0.00117 -0.00085 0.00076
N5 0.00091 -0.00291 -0.00302
N6 0.00047 0.00279 0.00052
O1 0.00001 -0.00032 0.00071
O2 -0.00003 0.00039 0.00060
O3 -0.00017 -0.00157 0.00016
O4 0.00049 -0.00064 0.00074
O5 -0.00011 0.00010 0.00109
O6 0.00014 0.00007 0.00064
O7 0.00286 0.00037 0.00336
O8 -0.00048 -0.00005 0.00124
O9 -0.00006 0.00012 0.00095
O10 -0.00003 -0.00028 0.00081
O11 -0.00052 0.00035 0.00093
O12 0.00024 0.00078 0.00044

H9 moved by 0.01500 0.00000 0.00000; energy -15521.791002
H1 0.00304 -0.00198 0.00151
H2 -0.00004 0.00016 0.00101
H3 0.03638 -0.01436 0.03291
H4 0.00099 0.00000 0.00071
H5 -0.00002 0.00051 -0.00058
H6 -0.00120 -0.00044 0.00181
H7 0.00095 0.00115 -0.00058
H8 -0.00047 0.00081 0.00064
H9 -0.35450 0.13501 -0.24554
H10 0.00169 0.00107 -0.00069
H11 -0.00028 0.00124 0.00160
H12 -0.00009 -0.00093 0.00068
Li1 0.00015 -0.00005 0.00023
Li2 0.00240 -0.00216 -0.00075
Li3 0.00028 0.00028 -0.00040
Li4 -0.00005 -0.00003 -0.00057
Li5 0.00038 0.00289 -0.00274
Li6 0.00039 -0.00007 -0.00037
Li7 0.00003 0.00002 -0.00036
Li8 0.00046 -0.00013 -0.00033
Li9 0.00001 -0.00012 -0.00024
Li10 -0.00007 -0.00008 -0.00026
Li11 -0.00051 -0.00025 -0.00038
Li12 0.00036 0.00037 0.00088
Li13 -0.00033 -0.00002 -0.00022
Li14 0.00004 -0.00013 -0.00038
Li15 -0.00257 -0.00124 0.00044
Li16 0.00016 -0.00001 -0.00038
Li17 -0.00013 -0.00004 -0.00057
Li18 -0.00033 0.00041 -0.00010
Li19 0.00002 -0.00007 -0.00018
Li20 -0.00004 -0.00014 -0.00015
Li21 0.00040 0.00034 0.00039
Li22 -0.00136 0.00145 -0.00199
Li23 0.00014 -0.00026 -0.00019
Li24 0.00003 0.00006 -0.00037
Li25 0.00024 -0.00015 -0.00073
Li26 -0.00033 0.00030 -0.00014
Li27 -0.00004 -0.00004 -0.00036
Li28 0.00010 -0.00020 -0.00023
Li29 0.00004 0.00008 -0.00010
Li30 0.00001 0.00010 -0.00022
N1 0.00046 0.00021 -0.00023
N2 0.31225 -0.12019 0.21319
N3 -0.00001 -0.00169 -0.00001
N4 -0.00004 -0.00148 -0.00144
N5 -0.00076 0.00050 -0.00131
N6 0.00139 -0.00130 -0.00070
O1 0.00003 -0.00030 0.00060
O2 -0.00002 0.00030 0.00043
O3 0.00015 0.00012 0.00064
O4 0.00060 -0.00050 0.00252
O5 -0.00012 0.00030 0.00085
O6 0.00008 -0.00001 0.00053
O7 0.00001 0.00005 0.00050
O8 -0.00050 0.00012 0.00021
O9 -0.00005 -0.00008 0.00074
O10 -0.00002 -0.00008 0.00064
O11 -0.00011 -0.00040 0.00052
O12 0.00033 0.00112 -0.00049

H9 moved by -0.01500 0.00000 0.00000; energy -15521.790928
H1 -0.00214 0.00323 -0.00220
H2 -0.00008 0.00022 0.00024
H3 -0.03794 0.01585 -0.03349
H4 -0.00112 0.00066 -0.00020
H5 0.00008 0.00006 -0.00094
H6 0.00139 0.00021 -0.00167
H7 0.00024 -0.00082 -0.00066
H8 0.00062 -0.00063 0.00039
H9 0.36941 -0.14695 0.26784
H10 -0.00185 -0.00052 0.00147
H11 -0.00079 -0.00246 -0.00125
H12 0.00097 0.00059 0.00040
Li1 -0.00016 0.00002 0.00072
Li2 -0.00205 0.00251 0.00035
Li3 -0.00024 -0.00013 0.00005
Li4 -0.00005 -0.00001 0.00004
Li5 -0.00099 -0.00333 0.00372
Li6 -0.00008 0.00035 0.00033
Li7 0.00002 0.00005 0.00030
Li8 -0.00022 0.00019 0.00073
Li9 -0.00001 -0.00005 0.00044
Li10 -0.00006 -0.00001 0.00043
Li11 0.00010 0.00005 0.00056
Li12 -0.00044 -0.00100 -0.00150
Li13 0.00015 0.00044 0.00042
Li14 0.00004 -0.00008 0.00029
Li15 0.00225 0.00157 0.00012
Li16 0.00013 0.00003 0.00005
Li17 -0.00012 -0.00010 0.00012
Li18 0.00012 -0.00009 0.00070
Li19 0.00002 -0.00007 0.00042
Li20 -0.00004 -0.00013 0.00046
Li21 0.00000 -0.00006 0.00096
Li22 0.00160 -0.00151 0.00137
Li23 0.00017 -0.00025 0.00023
Li24 0.00002 0.00000 0.00031
Li25 0.00008 -0.00039 -0.00019
Li26 0.00020 -0.00021 0.00047
Li27 -0.00004 -0.00002 0.00025
Li28 0.00038 -0.00002 0.00039
Li29 0.00006 0.00001 0.00059
Li30 -0.00001 0.00003 0.00046
N1 -0.00084 -0.00078 -0.00124
N2 -0.32585 0.12953 -0.23376
N3 0.00132 0.00154 -0.00259
N4 -0.00233 -0.00046 0.00185
N5 -0.00125 -0.00042 -0.00050
N6 -0.00084 0.00382 0.00163
O1 0.00000 -0.00028 -0.00081
O2 -0.00002 0.00026 -0.00086
O3 0.00015 -0.00017 -0.00072
O4 0.00039 -0.00032 -0.00268
O5 -0.00010 -0.00011 -0.00038
O6 0.00007 0.00002 -0.00079
O7 -0.00004 -0.00005 -0.00092
O8 -0.00022 -0.00009 0.00017
O9 -0.00007 0.00029 -0.00050
O10 -0.00002 -0.00007 -0.00068
O11 -0.00011 0.00005 -0.00071
O12 0.00007 0.00005 -0.00004

H9 moved by 0.00466 0.01426 0.00000; energy -15521.793602
H1 -0.00074 -0.00030 -0.00019
H2 -0.00009 0.00068 0.00075
H3 -0.00336 -0.00176 -0.00191
H4 0.00087 0.00003 0.00067
H5 -0.00046 -0.00077 -0.00086
H6 -0.00017 -0.00289 0.00033
H7 0.00028 0.00441 -0.00112
H8 -0.00052 0.00128 -0.00021
H9 0.01828 -0.01638 0.01371
H10 0.00144 0.00027 -0.00163
H11 0.00294 0.00166 0.00233
H12 0.00039 0.00062 0.00211
Li1 -0.00001 0.00004 0.00082
Li2 0.00411 -0.00155 0.00254
Li3 0.00028 0.00040 -0.00013
Li4 -0.00006 -0.00002 -0.00020
Li5 0.00148 0.00191 0.00009
Li6 0.00037 -0.00025 -0.00018
Li7 0.00002 -0.00003 -0.00002
Li8 0.00055 -0.00057 -0.00013
Li9 0.00000 -0.00014 0.00011
Li10 -0.00007 -0.00010 0.00009
Li11 -0.00064 -0.00069 -0.00006
Li12 0.00031 0.00217 -0.00076
Li13 -0.00031 -0.00017 0.00014
Li14 0.00004 -0.00017 -0.00004
Li15 -0.00237 -0.00199 0.00601
Li16 0.00021 0.00011 0.00002
Li17 -0.00013 0.00000 -0.00024
Li18 -0.00063 0.00083 0.00015
Li19 0.00003 -0.00007 0.00019
Li20 -0.00005 -0.00013 0.00022
Li21 0.00066 0.00070 0.00054
Li22 -0.00185 0.00318 -0.00647
Li23 0.00013 -0.00018 0.00017
Li24 0.00003 0.00010 -0.00004
Li25 -0.00035 0.00082 -0.00007
Li26 -0.00032 0.00037 0.00006
Li27 -0.00003 -0.00003 0.00001
Li28 0.00028 -0.00009 0.00055
Li29 0.00004 0.00010 0.00024
Li30 0.00001 0.00012 0.00011
N1 -0.00172 0.00174 -0.00234
N2 -0.01699 0.01168 -0.01291
N3 0.00033 -0.00120 0.00115
N4 0.00143 -0.00325 -0.00070
N5 -0.00112 -0.00125 -0.00195
N6 -0.00340 -0.00072 -0.00006
O1 0.00002 -0.00028 -0.00001
O2 -0.00002 0.00032 -0.00029
O3 0.00010 0.00033 -0.00020
O4 0.00096 0.00007 0.00243
O5 -0.00013 0.00036 0.00010
O6 0.00007 -0.00001 -0.00014
O7 0.00001 0.00002 -0.00006
O8 -0.00077 0.00048 -0.00107
O9 -0.00004 -0.00014 0.00006
O10 -0.00002 -0.00010 -0.00005
O11 -0.00008 -0.00057 -0.00019
O12 0.00072 0.00103 -0.00148

H9 moved by -0.00466 -0.01426 0.00000; energy -15521.793606
H1 0.00156 0.00160 -0.00056
H2 -0.00004 -0.00030 0.00052
H3 0.00288 0.00206 0.00189
H4 -0.00097 0.00058 -0.00015
H5 0.00051 0.00134 -0.00065
H6 0.00037 0.00268 -0.00021
H7 0.00096 -0.00411 -0.00013
H8 0.00067 -0.00110 0.00125
H9 -0.02455 0.01897 -0.01918
H10 -0.00157 0.00031 0.00242
H11 -0.00390 -0.00285 -0.00190
H12 0.00046 -0.00098 -0.00097
Li1 -0.00002 -0.00009 0.00012
Li2 -0.00381 0.00195 -0.00297
Li3 -0.00025 -0.00025 -0.00022
Li4 -0.00005 -0.00002 -0.00035
Li5 -0.00216 -0.00236 0.00077
Li6 -0.00007 0.00054 0.00014
Li7 0.00003 0.00010 -0.00005
Li8 -0.00032 0.00064 0.00052
Li9 0.00000 -0.00003 0.00008
Li10 -0.00006 0.00001 0.00007
Li11 0.00023 0.00051 0.00021
Li12 -0.00041 -0.00275 0.00017
Li13 0.00014 0.00060 0.00005
Li14 0.00004 -0.00004 -0.00005
Li15 0.00216 0.00231 -0.00552
Li16 0.00008 -0.00008 -0.00036
Li17 -0.00012 -0.00014 -0.00022
Li18 0.00041 -0.00050 0.00045
Li19 0.00001 -0.00007 0.00005
Li20 -0.00003 -0.00013 0.00008
Li21 -0.00026 -0.00042 0.00081
Li22 0.00214 -0.00320 0.00563
Li23 0.00018 -0.00033 -0.00013
Li24 0.00002 -0.00004 -0.00002
Li25 0.00065 -0.00134 -0.00085
Li26 0.00019 -0.00029 0.00026
Li27 -0.00005 -0.00003 -0.00013
Li28 0.00021 -0.00015 -0.00040
Li29 0.00006 -0.00001 0.00024
Li30 -0.00001 0.00002 0.00011
N1 0.00129 -0.00228 0.00085
N2 0.02347 -0.01573 0.01990
N3 0.00096 0.00099 -0.00373
N4 -0.00371 0.00125 0.00110
N5 -0.00087 0.00135 0.00010
N6 0.00389 0.00316 0.00094
O1 0.00000 -0.00030 -0.00018
O2 -0.00002 0.00024 -0.00011
O3 0.00020 -0.00038 0.00015
O4 -0.00002 -0.00088 -0.00257
O5 -0.00009 -0.00017 0.00040
O6 0.00007 0.00002 -0.00009
O7 -0.00005 -0.00003 -0.00034
O8 0.00005 -0.00044 0.00150
O9 -0.00007 0.00035 0.00021
O10 -0.00002 -0.00006 0.00003
O11 -0.00014 0.00023 0.00002
O12 -0.00030 0.00014 0.00100

H9 moved by 0.00233 0.00235 0.01463; energy -15521.791298
H1 -0.00033 0.00058 -0.00253
H2 0.00005 0.00039 0.00031
H3 -0.02819 0.01024 -0.01162
H4 -0.00008 0.00039 -0.00026
H5 -0.00001 0.00067 -0.00077
H6 0.00221 -0.00199 0.00231
H7 0.00082 0.00249 -0.00157
H8 -0.00018 0.00002 -0.00004
H9 -0.27411 0.10476 -0.29664
H10 -0.00029 -0.00076 -0.00004
H11 0.00014 -0.00033 -0.00141
H12 0.00047 0.00065 0.00064
Li1 0.00015 0.00034 0.00069
Li2 -0.00083 -0.00442 0.00226
Li3 -0.00015 0.00023 -0.00060
Li4 -0.00006 0.00001 -0.00024
Li5 -0.00351 0.00483 0.00079
Li6 0.00010 -0.00019 -0.00028
Li7 0.00001 -0.00001 -0.00001
Li8 0.00029 -0.00039 0.00021
Li9 -0.00001 -0.00012 0.00013
Li10 -0.00005 -0.00008 0.00011
Li11 -0.00037 -0.00048 0.00031
Li12 -0.00004 0.00033 -0.00159
Li13 -0.00003 -0.00015 0.00013
Li14 0.00005 -0.00015 -0.00003
Li15 0.00047 0.00328 0.01154
Li16 0.00003 0.00025 0.00008
Li17 -0.00012 -0.00005 -0.00025
Li18 -0.00018 0.00027 0.00012
Li19 0.00002 -0.00005 0.00015
Li20 -0.00004 -0.00011 0.00018
Li21 0.00026 0.00022 0.00051
Li22 0.00259 -0.00226 0.00388
Li23 0.00026 -0.00008 0.00012
Li24 0.00002 0.00004 -0.00006
Li25 0.00009 0.00027 0.00101
Li26 0.00013 0.00021 -0.00006
Li27 -0.00003 0.00000 -0.00003
Li28 0.00012 0.00019 0.00024
Li29 0.00006 0.00006 0.00023
Li30 -0.00001 0.00008 0.00011
N1 -0.00002 0.00052 0.00029
N2 0.29513 -0.11467 0.29233
N3 0.00087 0.00045 0.00028
N4 0.00284 -0.00650 0.00102
N5 -0.00122 -0.00082 -0.00023
N6 0.00023 0.00187 0.00069
O1 0.00009 -0.00019 0.00003
O2 -0.00003 0.00030 -0.00026
O3 0.00011 0.00003 -0.00021
O4 0.00364 0.00049 -0.00057
O5 -0.00013 0.00009 0.00013
O6 0.00007 0.00000 -0.00012
O7 0.00000 0.00016 -0.00013
O8 -0.00094 0.00113 -0.00114
O9 -0.00007 0.00002 0.00012
O10 -0.00002 -0.00009 -0.00001
O11 -0.00011 -0.00041 -0.00006
O12 -0.00021 -0.00151 -0.00023

H9 moved by -0.00233 -0.00235 -0.01463; energy -15521.791242
H1 0.00116 0.00071 0.00177
H2 -0.00018 0.00000 0.00095
H3 0.02869 -0.01035 0.01165
H4 -0.00003 0.00023 0.00077
H5 0.00008 -0.00008 -0.00075
H6 -0.00195 0.00167 -0.00214
H7 0.00038 -0.00216 0.00035
H8 0.00031 0.00017 0.00107
H9 0.29463 -0.11621 0.30704
H10 0.00016 0.00132 0.00078
H11 -0.00123 -0.00094 0.00179
H12 0.00038 -0.00099 0.00047
Li1 -0.00016 -0.00036 0.00025
Li2 0.00109 0.00473 -0.00265
Li3 0.00020 -0.00007 0.00024
Li4 -0.00004 -0.00005 -0.00030
Li5 0.00292 -0.00522 0.00011
Li6 0.00021 0.00047 0.00023
Li7 0.00003 0.00008 -0.00006
Li8 -0.00005 0.00044 0.00018
Li9 0.00001 -0.00005 0.00006
Li10 -0.00008 -0.00001 0.00006
Li11 -0.00004 0.00028 -0.00014
Li12 -0.00005 -0.00093 0.00096
Li13 -0.00015 0.00057 0.00005
Li14 0.00003 -0.00006 -0.00006
Li15 -0.00068 -0.00325 -0.01133
Li16 0.00027 -0.00023 -0.00041
Li17 -0.00013 -0.00008 -0.00021
Li18 -0.00003 0.00006 0.00046
Li19 0.00003 -0.00009 0.00009
Li20 -0.00004 -0.00015 0.00012
Li21 0.00014 0.00006 0.00083
Li22 -0.00233 0.00241 -0.00464
Li23 0.00005 -0.00044 -0.00008
Li24 0.00003 0.00002 -0.00001
Li25 0.00021 -0.00080 -0.00190
Li26 -0.00027 -0.00011 0.00039
Li27 -0.00005 -0.00006 -0.00008
Li28 0.00037 -0.00041 -0.00009
Li29 0.00003 0.00003 0.00025
Li30 0.00002 0.00005 0.00012
N1 -0.00035 -0.00102 -0.00171
N2 -0.31636 0.12523 -0.30118
N3 0.00042 -0.00063 -0.00282
N4 -0.00525 0.00462 -0.00066
N5 -0.00078 0.00090 -0.00157
N6 0.00035 0.00052 0.00021
O1 -0.00007 -0.00040 -0.00023
O2 -0.00002 0.00026 -0.00014
O3 0.00019 -0.00007 0.00015
O4 -0.00272 -0.00133 0.00049
O5 -0.00009 0.00011 0.00036
O6 0.00007 0.00001 -0.00011
O7 -0.00003 -0.00016 -0.00027
O8 0.00024 -0.00106 0.00155
O9 -0.00005 0.00019 0.00015
O10 -0.00002 -0.00006 0.00000
O11 -0.00011 0.00005 -0.00011
O12 0.00062 0.00269 -0.00032

H10 moved by 0.01500 0.00000 0.00000; energy -15521.792331
H1 0.00251 -0.00058 0.00175
H2 0.00104 0.00079 0.00057
H3 -0.00073 0.00035 -0.00023
H4 -0.00014 -0.00115 0.00001
H5 0.00007 0.00035 -0.00074
H6 0.00483 -0.00055 -0.00035
H7 0.00055 -0.00055 -0.00118
H8 0.02826 -0.03885 0.02629
H9 0.00171 0.00064 -0.00069
H10 -0.17948 0.20427 -0.12798
H11 -0.00050 -0.00062 0.00038
H12 0.00027 -0.00052 0.00101
Li1 -0.00033 -0.00040 0.00004
Li2 -0.00020 -0.00018 -0.00014
Li3 0.00001 0.00010 -0.00022
Li4 -0.00001 -0.00007 -0.00021
Li5 -0.00053 0.00006 0.00030
Li6 0.00015 0.00010 -0.00002
Li7 -0.00020 -0.00018 -0.00009
Li8 -0.00332 -0.00200 -0.00488
Li9 0.00000 -0.00010 0.00012
Li10 -0.00006 -0.00006 0.00011
Li11 0.00392 -0.00115 0.00253
Li12 -0.00172 0.00357 0.00198
Li13 -0.00009 0.00017 0.00010
Li14 0.00028 -0.00031 -0.00009
Li15 0.00022 -0.00027 0.00005
Li16 0.00015 0.00005 -0.00011
Li17 0.00016 0.00020 -0.00019
Li18 0.00260 0.00264 -0.00141
Li19 0.00002 -0.00009 0.00010
Li20 -0.00004 -0.00016 0.00013
Li21 -0.00208 0.00289 -0.00131
Li22 0.00036 0.00018 -0.00047
Li23 0.00016 -0.00023 0.00004
Li24 -0.00027 0.00030 0.00006
Li25 -0.00003 -0.00012 -0.00030
Li26 -0.00006 0.00006 0.00012
Li27 -0.00008 -0.00008 0.00000
Li28 0.00043 -0.00014 -0.00025
Li29 0.00005 0.00008 0.00022
Li30 0.00000 0.00010 0.00010
N1 -0.00367 0.00317 0.00217
N2 -0.00004 -0.00163 0.00242
N3 0.14747 -0.16989 0.10179
N4 -0.00224 0.00019 -0.00081
N5 -0.00064 -0.00202 -0.00091
N6 0.00045 0.00094 0.00026
O1 0.00001 -0.00029 -0.00009
O2 -0.00002 0.00051 -0.00023
O3 0.00031 -0.00040 -0.00073
O4 0.00053 -0.00024 0.00002
O5 -0.00011 0.00011 0.00023
O6 0.00008 -0.00003 -0.00004
O7 0.00039 -0.00032 0.00211
O8 -0.00038 0.00016 0.00012
O9 -0.00006 0.00009 0.00016
O10 -0.00002 -0.00027 -0.00006
O11 -0.00018 0.00115 -0.00139
O12 0.00020 0.00028 -0.00018

H10 moved by -0.01500 0.00000 0.00000; energy -15521.792326
H1 -0.00158 0.00188 -0.00252
H2 -0.00115 -0.00037 0.00069
H3 0.00026 0.00007 0.00000
H4 0.00003 0.00177 0.00050
H5 -0.00001 0.00020 -0.00077
H6 -0.00457 0.00036 0.00051
H7 0.00061 0.00085 -0.00008
H8 -0.02763 0.03766 -0.02544
H9 -0.00183 -0.00137 0.00065
H10 0.18085 -0.19564 0.12352
H11 -0.00054 -0.00062 0.00002
H12 0.00058 0.00019 0.00009
Li1 0.00034 0.00039 0.00093
Li2 0.00060 0.00054 -0.00020
Li3 0.00003 0.00006 -0.00013
Li4 -0.00009 0.00003 -0.00032
Li5 -0.00002 -0.00050 0.00064
Li6 0.00016 0.00018 -0.00001
Li7 0.00025 0.00025 0.00004
Li8 0.00365 0.00202 0.00520
Li9 0.00000 -0.00007 0.00008
Li10 -0.00007 -0.00004 0.00007
Li11 -0.00436 0.00092 -0.00226
Li12 0.00169 -0.00405 -0.00259
Li13 -0.00009 0.00025 0.00010
Li14 -0.00020 0.00010 0.00000
Li15 -0.00054 0.00050 0.00038
Li16 0.00014 -0.00003 -0.00021
Li17 -0.00041 -0.00033 -0.00026
Li18 -0.00276 -0.00233 0.00201
Li19 0.00002 -0.00005 0.00015
Li20 -0.00005 -0.00011 0.00018
Li21 0.00249 -0.00251 0.00260
Li22 -0.00013 -0.00012 -0.00031
Li23 0.00015 -0.00028 0.00001
Li24 0.00032 -0.00023 -0.00012
Li25 0.00035 -0.00041 -0.00060
Li26 -0.00008 0.00002 0.00021
Li27 0.00000 0.00002 -0.00010
Li28 0.00003 -0.00007 0.00043
Li29 0.00004 0.00001 0.00027
Li30 0.00001 0.00003 0.00014
N1 0.00320 -0.00379 -0.00377
N2 0.00044 0.00085 -0.00081
N3 -0.14837 0.16290 -0.09877
N4 -0.00026 -0.00208 0.00123
N5 -0.00132 0.00203 -0.00090
N6 0.00006 0.00148 0.00064
O1 0.00001 -0.00029 -0.00013
O2 -0.00003 0.00005 -0.00020
O3 0.00000 0.00036 0.00063
O4 0.00044 -0.00058 -0.00013
O5 -0.00011 0.00008 0.00024
O6 0.00006 0.00004 -0.00021
O7 -0.00041 0.00034 -0.00251
O8 -0.00033 -0.00013 0.00025
O9 -0.00006 0.00012 0.00008
O10 -0.00002 0.00012 0.00001
O11 -0.00005 -0.00152 0.00118
O12 0.00021 0.00090 -0.00037

H10 moved by 0.00466 0.01426 0.00000; energy -15521.792359
H1 0.00185 -0.00194 0.00069
H2 0.00057 0.00064 -0.00059
H3 -0.00109 0.00124 -0.00086
H4 -0.00181 0.00223 -0.00037
H5 -0.00003 0.00077 -0.00072
H6 0.00348 -0.00100 -0.00044
H7 0.00023 0.00045 -0.00090
H8 0.00143 -0.00181 -0.00386
H9 0.00124 -0.00032 -0.00132
H10 0.12948 -0.22798 0.15780
H11 -0.00053 -0.00082 0.00004
H12 0.00006 0.00016 -0.00004
Li1 0.00002 0.00049 0.00117
Li2 -0.00030 -0.00067 0.00024
Li3 0.00001 0.00011 -0.00007
Li4 -0.00001 -0.00002 0.00008
Li5 -0.00057 0.00016 0.00035
Li6 0.00017 0.00005 0.00018
Li7 -0.00019 -0.00042 0.00006
Li8 -0.00285 -0.00482 -0.00012
Li9 -0.00001 -0.00010 0.00034
Li10 -0.00006 -0.00005 0.00032
Li11 0.00288 -0.00271 0.00301
Li12 0.00176 0.01126 0.00357
Li13 -0.00010 0.00012 0.00030
Li14 0.00026 -0.00058 -0.00003
Li15 0.00031 -0.00077 0.00049
Li16 0.00014 0.00011 0.00012
Li17 0.00013 0.00040 -0.00021
Li18 0.00402 0.00221 0.00251
Li19 0.00004 -0.00012 0.00029
Li20 -0.00005 -0.00019 0.00032
Li21 -0.00231 0.00456 -0.00209
Li22 0.00044 0.00037 -0.00046
Li23 0.00018 -0.00019 0.00025
Li24 -0.00023 0.00050 0.00007
Li25 -0.00007 0.00029 0.00026
Li26 -0.00006 0.00007 0.00027
Li27 -0.00008 -0.00002 0.00030
Li28 0.00009 0.00050 0.00065
Li29 0.00004 0.00011 0.00040
Li30 0.00001 0.00013 0.00027
N1 -0.00062 0.00269 -0.00046
N2 0.00011 -0.00001 0.00267
N3 -0.13453 0.21793 -0.15761
N4 -0.00378 -0.00019 -0.00287
N5 -0.00171 -0.00314 0.00101
N6 0.00061 -0.00035 0.00028
O1 0.00001 -0.00028 -0.00046
O2 -0.00003 0.00059 -0.00071
O3 0.00015 0.00027 -0.00188
O4 0.00049 -0.00008 -0.00026
O5 -0.00011 0.00013 -0.00019
O6 0.00009 0.00000 -0.00025
O7 0.00114 0.00011 0.00218
O8 -0.00035 0.00025 -0.00047
O9 -0.00006 0.00007 -0.00020
O10 -0.00002 -0.00038 -0.00047
O11 -0.00014 -0.00010 -0.00213
O12 0.00020 0.00011 -0.00050

H10 moved by -0.00466 -0.01426 0.00000; energy -15521.792358
H1 -0.00093 0.00324 -0.00140
H2 -0.00069 -0.00025 0.00186
H3 0.00060 -0.00081 0.00062
H4 0.00170 -0.00162 0.00090
H5 0.00009 -0.00021 -0.00080
H6 -0.00319 0.00073 0.00065
H7 0.00095 -0.00013 -0.00036
H8 -0.00142 0.00227 0.00477
H9 -0.00136 -0.00042 0.00128
H10 -0.13875 0.23029 -0.16460
H11 -0.00051 -0.00043 0.00035
H12 0.00081 -0.00051 0.00115
Li1 -0.00005 -0.00054 -0.00022
Li2 0.00069 0.00103 -0.00058
Li3 0.00003 0.00005 -0.00029
Li4 -0.00009 -0.00003 -0.00062
Li5 0.00002 -0.00061 0.00059
Li6 0.00015 0.00023 -0.00021
Li7 0.00024 0.00050 -0.00012
Li8 0.00317 0.00491 0.00030
Li9 0.00001 -0.00008 -0.00014
Li10 -0.00007 -0.00004 -0.00015
Li11 -0.00341 0.00253 -0.00292
Li12 -0.00193 -0.01207 -0.00444
Li13 -0.00008 0.00030 -0.00010
Li14 -0.00019 0.00037 -0.00006
Li15 -0.00063 0.00099 -0.00005
Li16 0.00015 -0.00009 -0.00044
Li17 -0.00038 -0.00054 -0.00024
Li18 -0.00422 -0.00195 -0.00186
Li19 0.00001 -0.00002 -0.00005
Li20 -0.00003 -0.00008 -0.00001
Li21 0.00270 -0.00432 0.00359
Li22 -0.00021 -0.00031 -0.00032
Li23 0.00014 -0.00032 -0.00020
Li24 0.00028 -0.00044 -0.00013
Li25 0.00038 -0.00081 -0.00118
Li26 -0.00008 0.00001 0.00006
Li27 0.00000 -0.00004 -0.00041
Li28 0.00040 -0.00074 -0.00047
Li29 0.00005 -0.00002 0.00009
Li30 0.00000 0.00000 -0.00003
N1 0.00008 -0.00311 -0.00108
N2 0.00029 -0.00077 -0.00105
N3 0.14511 -0.22001 0.16293
N4 0.00136 -0.00173 0.00335
N5 -0.00021 0.00328 -0.00286
N6 -0.00011 0.00282 0.00067
O1 0.00001 -0.00030 0.00025
O2 -0.00002 -0.00003 0.00029
O3 0.00016 -0.00030 0.00183
O4 0.00048 -0.00074 0.00017
O5 -0.00011 0.00007 0.00066
O6 0.00006 0.00001 0.00000
O7 -0.00119 -0.00013 -0.00263
O8 -0.00036 -0.00023 0.00085
O9 -0.00006 0.00014 0.00045
O10 -0.00002 0.00023 0.00043
O11 -0.00009 -0.00025 0.00195
O12 0.00021 0.00107 -0.00004

H10 moved by 0.00233 0.00235 0.01463; energy -15521.792330
H1 0.00308 -0.00047 0.00050
H2 0.00034 -0.00039 -0.00056
H3 -0.00055 -0.00105 -0.00042
H4 -0.00135 0.00116 -0.00109
H5 0.00024 0.00048 -0.00105
H6 0.00224 -0.00023 -0.00165
H7 0.00015 0.00085 -0.00136
H8 -0.01967 0.01812 -0.01094
H9 -0.00072 -0.00197 -0.00026
H10 -0.12116 0.19374 -0.19651
H11 -0.00054 -0.00113 -0.00050
H12 -0.00010 0.00059 -0.00068
Li1 -0.00027 0.00156 0.00176
Li2 0.00029 -0.00001 0.00074
Li3 0.00003 0.00005 0.00017
Li4 -0.00039 0.00039 0.00023
Li5 0.00006 -0.00049 0.00076
Li6 0.00017 0.00013 0.00038
Li7 -0.00018 -0.00056 0.00053
Li8 -0.00535 -0.00138 0.01521
Li9 0.00000 -0.00004 0.00053
Li10 -0.00007 0.00000 0.00051
Li11 0.00350 -0.00400 0.00522
Li12 0.00170 0.00627 -0.00102
Li13 -0.00011 0.00020 0.00051
Li14 0.00025 -0.00070 0.00032
Li15 -0.00024 -0.00003 0.00094
Li16 0.00015 0.00007 0.00021
Li17 -0.00024 0.00012 -0.00039
Li18 -0.00193 0.00362 0.00158
Li19 0.00004 -0.00014 0.00052
Li20 -0.00006 -0.00021 0.00056
Li21 0.00180 0.00024 0.00187
Li22 -0.00020 -0.00023 -0.00011
Li23 0.00016 -0.00022 0.00038
Li24 0.00016 0.00023 -0.00008
Li25 -0.00005 0.00019 0.00000
Li26 -0.00007 0.00002 0.00051
Li27 0.00029 0.00038 0.00044
Li28 0.00051 0.00116 0.00123
Li29 0.00003 0.00007 0.00058
Li30 0.00002 0.00009 0.00045
N1 0.00320 -0.00401 0.00045
N2 0.00116 0.00270 -0.00002
N3 0.13576 -0.21171 0.18834
N4 -0.00273 -0.00182 0.00046
N5 -0.00180 -0.00101 0.00051
N6 0.00040 0.00096 0.00176
O1 0.00001 -0.00031 -0.00086
O2 -0.00003 0.00031 -0.00118
O3 -0.00030 -0.00084 -0.00400
O4 0.00052 -0.00018 -0.00081
O5 -0.00011 0.00011 -0.00058
O6 0.00012 0.00028 -0.00064
O7 0.00231 0.00162 0.00002
O8 -0.00035 -0.00013 -0.00076
O9 -0.00006 0.00011 -0.00059
O10 -0.00002 -0.00043 -0.00077
O11 -0.00030 -0.00276 -0.00043
O12 0.00021 0.00064 -0.00096

H10 moved by -0.00233 -0.00235 -0.01463; energy -15521.792314
H1 -0.00222 0.00175 -0.00123
H2 -0.00047 0.00077 0.00182
H3 0.00009 0.00150 0.00019
H4 0.00126 -0.00058 0.00161
H5 -0.00017 0.00007 -0.00047
H6 -0.00196 -0.00006 0.00183
H7 0.00104 -0.00054 0.00012
H8 0.01953 -0.01715 0.01192
H9 0.00059 0.00127 0.00024
H10 0.11742 -0.18332 0.19719
H11 -0.00049 -0.00011 0.00091
H12 0.00096 -0.00093 0.00179
Li1 0.00023 -0.00157 -0.00083
Li2 0.00010 0.00037 -0.00109
Li3 0.00002 0.00010 -0.00052
Li4 0.00028 -0.00042 -0.00076
Li5 -0.00062 0.00005 0.00018
Li6 0.00014 0.00015 -0.00041
Li7 0.00022 0.00062 -0.00058
Li8 0.00528 0.00147 -0.01450
Li9 0.00000 -0.00013 -0.00032
Li10 -0.00006 -0.00009 -0.00033
Li11 -0.00375 0.00384 -0.00499
Li12 -0.00181 -0.00684 0.00046
Li13 -0.00007 0.00022 -0.00030
Li14 -0.00016 0.00048 -0.00040
Li15 -0.00007 0.00025 -0.00051
Li16 0.00014 -0.00005 -0.00053
Li17 -0.00002 -0.00026 -0.00007
Li18 0.00176 -0.00339 -0.00095
Li19 0.00000 0.00000 -0.00027
Li20 -0.00002 -0.00006 -0.00025
Li21 -0.00141 0.00001 -0.00058
Li22 0.00044 0.00029 -0.00067
Li23 0.00015 -0.00029 -0.00033
Li24 -0.00011 -0.00018 0.00002
Li25 0.00036 -0.00072 -0.00090
Li26 -0.00006 0.00007 -0.00018
Li27 -0.00036 -0.00043 -0.00055
Li28 -0.00001 -0.00137 -0.00109
Li29 0.00007 0.00002 -0.00010
Li30 -0.00002 0.00004 -0.00021
N1 -0.00374 0.00355 -0.00188
N2 -0.00080 -0.00357 0.00168
N3 -0.13035 0.20097 -0.19126
N4 0.00027 -0.00005 -0.00010
N5 -0.00019 0.00107 -0.00232
N6 0.00011 0.00147 -0.00085
O1 0.00001 -0.00027 0.00065
O2 -0.00001 0.00024 0.00074
O3 0.00060 0.00072 0.00385
O4 0.00045 -0.00064 0.00070
O5 -0.00011 0.00009 0.00105
O6 0.00003 -0.00025 0.00038
O7 -0.00233 -0.00158 -0.00043
O8 -0.00036 0.00016 0.00112
O9 -0.00006 0.00009 0.00084
O10 -0.00002 0.00027 0.00072
O11 0.00008 0.00238 0.00029
O12 0.00020 0.00054 0.00041

H11 moved by 0.01500 0.00000 0.00000; energy -15521.793107
H1 0.00078 0.00079 -0.00070
H2 0.00034 0.00155 0.00131
H3 0.00239 -0.00198 0.00069
H4 0.00080 -0.00070 0.00227
H5 0.01252 0.04334 -0.03820
H6 -0.00026 0.00030 0.00005
H7 0.00199 -0.00083 -0.00073
H8 0.00006 0.00000 0.00054
H9 0.00020 0.00315 0.00007
H10 -0.00006 0.00026 0.00036
H11 -0.07536 -0.07720 0.04801
H12 0.00259 0.00064 -0.00169
Li1 0.00015 0.00017 0.00058
Li2 0.00031 0.00037 0.00001
Li3 0.00014 0.00013 -0.00019
Li4 -0.00005 0.00001 -0.00033
Li5 0.00202 0.00092 -0.00165
Li6 0.00012 0.00019 -0.00007
Li7 0.00003 0.00002 -0.00007
Li8 0.00025 -0.00004 0.00014
Li9 0.00000 -0.00007 0.00003
Li10 -0.00006 -0.00003 0.00002
Li11 -0.00035 -0.00023 0.00012
Li12 -0.00046 -0.00538 -0.00023
Li13 -0.00005 0.00027 0.00004
Li14 0.00004 -0.00012 -0.00008
Li15 -0.00018 0.00033 0.00044
Li16 0.00035 -0.00010 -0.00020
Li17 -0.00013 -0.00008 -0.00030
Li18 -0.00002 0.00001 0.00012
Li19 0.00003 -0.00009 0.00007
Li20 -0.00005 -0.00015 0.00010
Li21 0.00013 0.00006 0.00047
Li22 -0.00125 -0.00004 0.00353
Li23 0.00001 -0.00037 -0.00023
Li24 0.00003 0.00002 -0.00010
Li25 -0.00161 -0.00109 -0.00051
Li26 -0.00016 0.00008 0.00011
Li27 -0.00004 0.00000 -0.00011
Li28 0.00009 0.00008 -0.00019
Li29 0.00004 0.00005 0.00020
Li30 0.00001 0.00007 0.00007
N1 0.00013 -0.00066 -0.00101
N2 -0.00267 -0.00301 -0.00169
N3 0.00080 0.00025 -0.00111
N4 -0.00037 0.00012 0.00029
N5 -0.00215 -0.00100 -0.00032
N6 0.05751 0.04041 -0.01078
O1 0.00001 -0.00040 0.00000
O2 -0.00002 0.00027 -0.00010
O3 0.00020 -0.00009 0.00004
O4 0.00056 -0.00028 0.00020
O5 -0.00011 0.00015 0.00038
O6 0.00007 0.00002 -0.00002
O7 -0.00002 0.00019 -0.00010
O8 -0.00058 -0.00079 0.00088
O9 -0.00002 0.00014 0.00022
O10 -0.00002 -0.00009 0.00011
O11 -0.00019 -0.00025 0.00010
O12 0.00151 0.00075 -0.00090

H11 moved by -0.01500 0.00000 0.00000; energy -15521.793109
H1 0.00013 0.00049 -0.00001
H2 -0.00049 -0.00116 -0.00002
H3 -0.00288 0.00231 -0.00092
H4 -0.00102 0.00135 -0.00176
H5 -0.01221 -0.04174 0.03665
H6 0.00053 -0.00053 0.00014
H7 -0.00082 0.00112 -0.00054
H8 0.00009 0.00017 0.00050
H9 -0.00030 -0.00388 -0.00012
H10 -0.00010 0.00030 0.00041
H11 0.07713 0.07979 -0.05124
H12 -0.00171 -0.00097 0.00285
Li1 -0.00018 -0.00022 0.00035
Li2 0.00006 -0.00001 -0.00037
Li3 -0.00010 0.00002 -0.00017
Li4 -0.00005 -0.00005 -0.00021
Li5 -0.00264 -0.00139 0.00252
Li6 0.00019 0.00008 0.00003
Li7 0.00002 0.00005 0.00000
Li8 -0.00003 0.00010 0.00025
Li9 0.00000 -0.00010 0.00016
Li10 -0.00007 -0.00006 0.00015
Li11 -0.00005 0.00005 0.00005
Li12 0.00046 0.00477 -0.00031
Li13 -0.00012 0.00015 0.00016
Li14 0.00004 -0.00009 -0.00002
Li15 -0.00012 -0.00012 -0.00001
Li16 -0.00007 0.00013 -0.00013
Li17 -0.00012 -0.00005 -0.00016
Li18 -0.00020 0.00032 0.00047
Li19 0.00001 -0.00005 0.00017
Li20 -0.00004 -0.00011 0.00020
Li21 0.00027 0.00022 0.00088
Li22 0.00158 0.00005 -0.00430
Li23 0.00030 -0.00013 0.00027
Li24 0.00002 0.00004 0.00003
Li25 0.00194 0.00063 -0.00048
Li26 0.00003 0.00000 0.00021
Li27 -0.00004 -0.00006 -0.00001
Li28 0.00041 -0.00032 0.00034
Li29 0.00005 0.00004 0.00028
Li30 0.00000 0.00006 0.00016
N1 -0.00054 0.00003 -0.00043
N2 0.00305 0.00224 0.00337
N3 0.00051 -0.00041 -0.00149
N4 -0.00204 -0.00204 0.00012
N5 0.00013 0.00109 -0.00151
N6 -0.06015 -0.04269 0.01522
O1 0.00002 -0.00017 -0.00020
O2 -0.00002 0.00028 -0.00030
O3 0.00010 0.00005 -0.00010
O4 0.00041 -0.00053 -0.00030
O5 -0.00011 0.00004 0.00010
O6 0.00007 -0.00001 -0.00022
O7 -0.00002 -0.00020 -0.00030
O8 -0.00015 0.00084 -0.00050
O9 -0.00010 0.00006 0.00005
O10 -0.00002 -0.00007 -0.00013
O11 -0.00003 -0.00009 -0.00028
O12 -0.00108 0.00042 0.00041

H11 moved by 0.00466 0.01426 0.00000; energy -15521.790772
H1 0.00070 0.00137 -0.00111
H2 0.00143 0.00167 0.00116
H3 -0.00201 -0.00053 -0.00023
H4 -0.00023 -0.00096 -0.00116
H5 0.00107 0.02898 -0.02667
H6 0.00040 0.00073 -0.00062
H7 0.00064 -0.00021 -0.00139
H8 0.00025 0.00072 0.00005
H9 0.00177 0.00238 -0.00025
H10 -0.00007 0.00008 -0.00010
H11 -0.10038 -0.37757 0.30111
H12 -0.00007 -0.00214 0.00033
Li1 -0.00020 -0.00075 0.00106
Li2 0.00019 0.00034 0.00039
Li3 0.00006 -0.00009 0.00007
Li4 -0.00003 -0.00011 0.00015
Li5 -0.00084 -0.00071 0.00170
Li6 0.00019 0.00011 0.00039
Li7 0.00003 0.00005 0.00031
Li8 0.00003 0.00021 0.00027
Li9 0.00000 -0.00010 0.00052
Li10 -0.00007 -0.00006 0.00051
Li11 -0.00014 0.00001 0.00015
Li12 -0.00287 0.00733 -0.00274
Li13 -0.00013 0.00020 0.00051
Li14 0.00003 -0.00009 0.00030
Li15 -0.00017 0.00013 0.00079
Li16 0.00024 0.00031 -0.00005
Li17 -0.00010 0.00000 0.00020
Li18 -0.00030 0.00083 0.00100
Li19 0.00003 -0.00004 0.00052
Li20 -0.00005 -0.00010 0.00055
Li21 0.00031 0.00082 0.00144
Li22 0.00067 -0.00123 0.00204
Li23 0.00014 -0.00007 0.00030
Li24 0.00001 0.00010 0.00040
Li25 0.00178 0.00005 0.00163
Li26 -0.00011 -0.00011 0.00047
Li27 -0.00006 -0.00012 0.00036
Li28 0.00045 -0.00087 0.00085
Li29 0.00003 0.00003 0.00064
Li30 0.00001 0.00005 0.00052
N1 -0.00058 0.00213 -0.00111
N2 0.00004 0.00112 0.00133
N3 0.00059 -0.00159 -0.00088
N4 -0.00174 -0.00130 0.00226
N5 -0.00024 -0.00024 -0.00292
N6 0.09905 0.33882 -0.27406
O1 0.00001 -0.00020 -0.00095
O2 -0.00002 0.00030 -0.00099
O3 0.00018 0.00028 -0.00066
O4 0.00057 -0.00011 -0.00137
O5 -0.00012 0.00003 -0.00061
O6 0.00007 -0.00003 -0.00090
O7 -0.00001 -0.00035 -0.00092
O8 -0.00036 -0.00014 -0.00112
O9 -0.00005 0.00010 -0.00054
O10 -0.00002 -0.00006 -0.00086
O11 -0.00011 -0.00009 -0.00125
O12 0.00005 0.00073 -0.00087

H11 moved by -0.00466 -0.01426 0.00000; energy -15521.790887
H1 0.00020 -0.00006 0.00038
H2 -0.00153 -0.00128 0.00012
H3 0.00147 0.00103 -0.00003
H4 0.00008 0.00160 0.00162
H5 -0.00030 -0.02804 0.02433
H6 -0.00013 -0.00099 0.00082
H7 0.00053 0.00049 0.00012
H8 -0.00010 -0.00053 0.00098
H9 -0.00191 -0.00316 0.00019
H10 -0.00009 0.00048 0.00084
H11 0.09627 0.35773 -0.27461
H12 0.00096 0.00180 0.00074
Li1 0.00018 0.00072 -0.00011
Li2 0.00019 0.00003 -0.00074
Li3 -0.00002 0.00024 -0.00042
Li4 -0.00008 0.00007 -0.00068
Li5 0.00020 0.00025 -0.00065
Li6 0.00011 0.00017 -0.00042
Li7 0.00002 0.00002 -0.00037
Li8 0.00020 -0.00015 0.00014
Li9 -0.00001 -0.00007 -0.00032
Li10 -0.00006 -0.00003 -0.00033
Li11 -0.00027 -0.00020 0.00003
Li12 0.00267 -0.00786 0.00208
Li13 -0.00005 0.00023 -0.00030
Li14 0.00005 -0.00012 -0.00038
Li15 -0.00014 0.00010 -0.00035
Li16 0.00006 -0.00029 -0.00028
Li17 -0.00015 -0.00014 -0.00065
Li18 0.00009 -0.00049 -0.00039
Li19 0.00002 -0.00010 -0.00026
Li20 -0.00003 -0.00016 -0.00023
Li21 0.00009 -0.00053 -0.00008
Li22 -0.00036 0.00130 -0.00264
Li23 0.00017 -0.00044 -0.00025
Li24 0.00004 -0.00004 -0.00045
Li25 -0.00149 -0.00057 -0.00255
Li26 -0.00002 0.00019 -0.00014
Li27 -0.00002 0.00006 -0.00046
Li28 0.00004 0.00064 -0.00069
Li29 0.00006 0.00006 -0.00015
Li30 -0.00001 0.00008 -0.00027
N1 0.00013 -0.00271 -0.00034
N2 0.00032 -0.00207 0.00036
N3 0.00072 0.00140 -0.00171
N4 -0.00066 -0.00059 -0.00180
N5 -0.00176 0.00033 0.00108
N6 -0.09601 -0.31808 0.24950
O1 0.00001 -0.00038 0.00073
O2 -0.00002 0.00026 0.00056
O3 0.00012 -0.00032 0.00057
O4 0.00040 -0.00071 0.00122
O5 -0.00009 0.00016 0.00107
O6 0.00007 0.00005 0.00064
O7 -0.00002 0.00034 0.00049
O8 -0.00036 0.00016 0.00149
O9 -0.00007 0.00011 0.00078
O10 -0.00002 -0.00010 0.00081
O11 -0.00012 -0.00026 0.00104
O12 0.00037 0.00046 0.00031

H11 moved by 0.00233 0.00235 0.01463; energy -15521.792404
H1 0.00086 0.00143 -0.00172
H2 0.00155 0.00114 0.00075
H3 -0.00212 0.00033 -0.00244
H4 0.00229 -0.00303 0.00120
H5 0.00916 0.01738 -0.01041
H6 0.00053 -0.00028 -0.00057
H7 0.00006 -0.00054 -0.00090
H8 0.00000 0.00044 -0.00007
H9 0.00166 0.00220 -0.00213
H10 0.00010 0.00003 -0.00040
H11 0.02263 0.20472 -0.21117
H12 -0.00153 -0.00079 0.00070
Li1 0.00018 -0.00014 0.00110
Li2 -0.00001 0.00168 0.00153
Li3 -0.00016 -0.00056 0.00008
Li4 -0.00004 -0.00004 0.00003
Li5 -0.00194 -0.00472 0.00607
Li6 -0.00015 0.00053 0.00043
Li7 0.00003 0.00002 0.00022
Li8 0.00039 -0.00018 0.00034
Li9 -0.00001 -0.00004 0.00042
Li10 -0.00006 0.00000 0.00041
Li11 -0.00052 -0.00037 0.00035
Li12 -0.00178 0.00325 -0.00225
Li13 0.00023 0.00061 0.00055
Li14 0.00004 -0.00012 0.00020
Li15 -0.00010 0.00157 0.00189
Li16 0.00048 0.00050 -0.00076
Li17 -0.00011 -0.00003 0.00003
Li18 -0.00021 0.00056 0.00056
Li19 0.00004 -0.00003 0.00035
Li20 -0.00006 -0.00010 0.00038
Li21 0.00024 0.00056 0.00102
Li22 0.00316 -0.00359 0.01010
Li23 0.00002 0.00000 -0.00024
Li24 0.00001 0.00006 0.00023
Li25 -0.00288 0.00226 0.00039
Li26 0.00012 -0.00062 0.00047
Li27 -0.00006 -0.00005 0.00024
Li28 0.00004 -0.00029 0.00084
Li29 0.00004 -0.00003 0.00053
Li30 0.00002 -0.00001 0.00041
N1 -0.00126 0.00148 0.00020
N2 -0.00225 -0.00395 0.00165
N3 0.00065 -0.00076 -0.00016
N4 -0.00060 -0.00231 0.00126
N5 -0.00094 -0.00049 -0.00075
N6 -0.02840 -0.21675 0.20863
O1 0.00001 -0.00024 -0.00082
O2 -0.00002 0.00026 -0.00076
O3 0.00014 0.00014 -0.00058
O4 0.00064 -0.00039 -0.00395
O5 -0.00009 -0.00024 -0.00032
O6 0.00007 0.00001 -0.00063
O7 0.00000 0.00004 -0.00067
O8 -0.00025 -0.00280 -0.00015
O9 -0.00006 0.00037 -0.00016
O10 -0.00002 -0.00006 -0.00061
O11 -0.00013 -0.00034 -0.00083
O12 0.00032 0.00238 -0.00014

H11 moved by -0.00233 -0.00235 -0.01463; energy -15521.792411
H1 0.00003 -0.00015 0.00100
H2 -0.00166 -0.00078 0.00052
H3 0.00163 0.00017 0.00223
H4 -0.00239 0.00362 -0.00070
H5 -0.00921 -0.01747 0.00889
H6 -0.00027 0.00005 0.00075
H7 0.00112 0.00087 -0.00035
H8 0.00015 -0.00028 0.00111
H9 -0.00177 -0.00287 0.00211
H10 -0.00026 0.00054 0.00116
H11 -0.02605 -0.21628 0.21188
H12 0.00239 0.00050 0.00037
Li1 -0.00019 0.00012 -0.00017
Li2 0.00042 -0.00135 -0.00186
Li3 0.00021 0.00071 -0.00045
Li4 -0.00007 0.00000 -0.00058
Li5 0.00153 0.00426 -0.00518
Li6 0.00047 -0.00026 -0.00047
Li7 0.00002 0.00005 -0.00029
Li8 -0.00015 0.00023 0.00005
Li9 0.00001 -0.00013 -0.00023
Li10 -0.00007 -0.00009 -0.00025
Li11 0.00010 0.00018 -0.00017
Li12 0.00173 -0.00402 0.00162
Li13 -0.00042 -0.00020 -0.00036
Li14 0.00004 -0.00009 -0.00030
Li15 -0.00024 -0.00136 -0.00144
Li16 -0.00020 -0.00047 0.00043
Li17 -0.00014 -0.00010 -0.00050
Li18 0.00001 -0.00025 0.00002
Li19 0.00000 -0.00010 -0.00012
Li20 -0.00002 -0.00017 -0.00009
Li21 0.00015 -0.00030 0.00031
Li22 -0.00313 0.00360 -0.01110
Li23 0.00030 -0.00050 0.00028
Li24 0.00004 -0.00001 -0.00030
Li25 0.00316 -0.00268 -0.00132
Li26 -0.00025 0.00071 -0.00017
Li27 -0.00002 -0.00001 -0.00036
Li28 0.00044 0.00008 -0.00070
Li29 0.00006 0.00012 -0.00006
Li30 -0.00001 0.00014 -0.00019
N1 0.00082 -0.00210 -0.00164
N2 0.00265 0.00310 -0.00010
N3 0.00066 0.00061 -0.00244
N4 -0.00184 0.00043 -0.00087
N5 -0.00108 0.00059 -0.00098
N6 0.03142 0.23023 -0.20784
O1 0.00001 -0.00034 0.00064
O2 -0.00002 0.00029 0.00036
O3 0.00015 -0.00020 0.00053
O4 0.00032 -0.00034 0.00393
O5 -0.00012 0.00044 0.00081
O6 0.00007 0.00001 0.00040
O7 -0.00004 -0.00003 0.00028
O8 -0.00048 0.00284 0.00049
O9 -0.00005 -0.00017 0.00044
O10 -0.00002 -0.00009 0.00061
O11 -0.00009 -0.00001 0.00068
O12 0.00012 -0.00124 -0.00037

H12 moved by 0.01500 0.00000 0.00000; energy -15521.792333
H1 0.00047 0.00065 -0.00055
H2 0.02791 -0.03740 -0.02597
H3 0.00159 0.00122 0.00059
H4 0.00446 -0.00005 0.00070
H5 0.00001 -0.00043 -0.00018
H6 0.00000 -0.00146 0.00036
H7 0.00063 0.00023 -0.00064
H8 0.00115 0.00067 0.00057
H9 -0.00059 -0.00021 0.00010
H10 -0.00023 -0.00007 -0.00009
H11 0.00162 -0.00187 -0.00197
H12 -0.18028 0.19342 0.12569
Li1 0.00406 -0.00104 -0.00184
Li2 0.00045 0.00034 -0.00009
Li3 0.00002 0.00004 -0.00017
Li4 0.00018 -0.00022 -0.00022
Li5 0.00011 -0.00062 0.00064
Li6 0.00016 0.00015 0.00003
Li7 -0.00002 -0.00002 -0.00008
Li8 0.00030 -0.00003 0.00056
Li9 0.00000 -0.00011 0.00013
Li10 -0.00006 -0.00007 0.00012
Li11 -0.00053 -0.00048 0.00053
Li12 -0.00176 0.00352 -0.00260
Li13 -0.00010 0.00022 0.00015
Li14 0.00008 -0.00016 -0.00010
Li15 -0.00042 0.00040 0.00039
Li16 0.00015 0.00005 -0.00022
Li17 0.00016 0.00019 -0.00026
Li18 0.00253 0.00267 0.00206
Li19 0.00002 -0.00007 0.00011
Li20 -0.00004 -0.00014 0.00014
Li21 -0.00208 0.00275 0.00262
Li22 -0.00029 -0.00034 -0.00042
Li23 0.00016 -0.00023 0.00000
Li24 -0.00027 0.00029 -0.00012
Li25 -0.00004 -0.00011 -0.00061
Li26 -0.00007 0.00001 0.00017
Li27 -0.00027 -0.00024 0.00001
Li28 -0.00326 -0.00215 0.00520
Li29 0.00005 0.00007 0.00026
Li30 0.00000 0.00010 0.00014
N1 -0.00348 0.00313 -0.00372
N2 -0.00005 -0.00170 -0.00086
N3 0.00097 -0.00209 -0.00128
N4 -0.00102 -0.00122 0.00042
N5 0.14756 -0.16070 -0.09995
N6 -0.00076 0.00236 0.00145
O1 0.00001 -0.00028 -0.00016
O2 -0.00002 0.00050 -0.00020
O3 0.00029 -0.00039 0.00059
O4 0.00053 -0.00023 -0.00013
O5 -0.00011 0.00010 0.00022
O6 0.00007 -0.00018 -0.00009
O7 -0.00007 0.00132 0.00105
O8 -0.00036 -0.00030 0.00009
O9 -0.00006 0.00010 0.00013
O10 -0.00001 -0.00011 -0.00011
O11 0.00030 -0.00050 -0.00240
O12 0.00018 0.00073 -0.00021

H12 moved by -0.01500 0.00000 0.00000; energy -15521.792328
H1 0.00043 0.00063 -0.00019
H2 -0.02854 0.03914 0.02706
H3 -0.00205 -0.00077 -0.00083
H4 -0.00458 0.00061 -0.00022
H5 0.00008 0.00099 -0.00135
H6 0.00025 0.00120 -0.00017
H7 0.00056 0.00008 -0.00061
H8 -0.00102 -0.00053 0.00047
H9 0.00047 -0.00048 -0.00013
H10 0.00008 0.00063 0.00083
H11 -0.00268 0.00062 0.00233
H12 0.17957 -0.20166 -0.12985
Li1 -0.00405 0.00104 0.00287
Li2 -0.00005 0.00002 -0.00025
Li3 0.00002 0.00011 -0.00018
Li4 -0.00029 0.00018 -0.00031
Li5 -0.00066 0.00017 0.00030
Li6 0.00015 0.00013 -0.00006
Li7 0.00007 0.00009 0.00003
Li8 -0.00004 0.00006 -0.00014
Li9 0.00000 -0.00006 0.00007
Li10 -0.00007 -0.00002 0.00006
Li11 0.00008 0.00027 -0.00033
Li12 0.00162 -0.00423 0.00199
Li13 -0.00008 0.00020 0.00005
Li14 0.00000 -0.00005 0.00002
Li15 0.00010 -0.00017 0.00005
Li16 0.00014 -0.00003 -0.00011
Li17 -0.00041 -0.00033 -0.00019
Li18 -0.00280 -0.00233 -0.00147
Li19 0.00002 -0.00007 0.00014
Li20 -0.00004 -0.00013 0.00018
Li21 0.00247 -0.00256 -0.00134
Li22 0.00052 0.00040 -0.00035
Li23 0.00015 -0.00028 0.00005
Li24 0.00032 -0.00024 0.00006
Li25 0.00035 -0.00041 -0.00030
Li26 -0.00007 0.00008 0.00016
Li27 0.00019 0.00018 -0.00011
Li28 0.00365 0.00196 -0.00512
Li29 0.00005 0.00002 0.00023
Li30 0.00000 0.00004 0.00010
N1 0.00304 -0.00360 0.00213
N2 0.00041 0.00081 0.00247
N3 0.00031 0.00200 -0.00129
N4 -0.00142 -0.00065 0.00000
N5 -0.14729 0.16744 0.10376
N6 0.00134 0.00008 -0.00055
O1 0.00001 -0.00030 -0.00006
O2 -0.00003 0.00005 -0.00023
O3 0.00000 0.00033 -0.00069
O4 0.00044 -0.00058 0.00002
O5 -0.00011 0.00010 0.00025
O6 0.00008 0.00020 -0.00017
O7 0.00005 -0.00131 -0.00149
O8 -0.00035 0.00033 0.00027
O9 -0.00006 0.00011 0.00011
O10 -0.00003 -0.00004 0.00006
O11 -0.00055 0.00014 0.00223
O12 0.00023 0.00045 -0.00034

H12 moved by 0.00466 0.01426 0.00000; energy -15521.792391
H1 0.00044 0.00046 -0.00021
H2 0.00129 -0.00206 0.00493
H3 0.00111 0.00028 0.00122
H4 0.00321 -0.00045 0.00083
H5 -0.00034 0.00058 -0.00047
H6 -0.00153 0.00171 0.00070
H7 0.00053 0.00066 -0.00067
H8 0.00070 0.00053 0.00176
H9 -0.00094 0.00073 0.00076
H10 -0.00047 0.00063 0.00096
H11 0.00090 -0.00323 -0.00086
H12 0.13676 -0.22518 -0.16492
Li1 0.00319 -0.00263 -0.00258
Li2 0.00054 0.00053 -0.00010
Li3 0.00001 -0.00001 -0.00036
Li4 0.00017 -0.00050 -0.00027
Li5 0.00020 -0.00112 0.00021
Li6 0.00016 0.00015 -0.00012
Li7 -0.00002 0.00004 -0.00039
Li8 -0.00005 0.00061 -0.00035
Li9 0.00001 -0.00015 -0.00005
Li10 -0.00008 -0.00011 -0.00007
Li11 -0.00015 0.00040 -0.00061
Li12 0.00194 0.01163 -0.00441
Li13 -0.00010 0.00023 -0.00001
Li14 0.00008 -0.00010 -0.00039
Li15 -0.00046 0.00051 0.00034
Li16 0.00014 0.00012 -0.00045
Li17 0.00013 0.00040 -0.00024
Li18 0.00395 0.00234 -0.00185
Li19 0.00002 -0.00006 -0.00011
Li20 -0.00004 -0.00012 -0.00008
Li21 -0.00229 0.00453 0.00356
Li22 -0.00039 -0.00084 -0.00079
Li23 0.00017 -0.00018 -0.00021
Li24 -0.00023 0.00050 -0.00013
Li25 -0.00007 0.00029 -0.00119
Li26 -0.00005 -0.00004 -0.00002
Li27 -0.00026 -0.00050 -0.00014
Li28 -0.00287 -0.00505 0.00008
Li29 0.00004 0.00009 0.00008
Li30 0.00001 0.00012 -0.00004
N1 -0.00045 0.00242 -0.00107
N2 0.00010 -0.00008 -0.00111
N3 -0.00017 -0.00327 -0.00326
N4 -0.00085 -0.00259 0.00045
N5 -0.14307 0.21511 0.16389
N6 -0.00238 0.00199 0.00361
O1 0.00001 -0.00025 0.00019
O2 -0.00003 0.00059 0.00027
O3 0.00013 0.00028 0.00179
O4 0.00048 -0.00007 0.00015
O5 -0.00011 0.00009 0.00060
O6 0.00007 -0.00029 0.00033
O7 -0.00004 0.00007 0.00182
O8 -0.00037 -0.00047 0.00042
O9 -0.00006 0.00008 0.00054
O10 0.00000 -0.00008 0.00010
O11 0.00109 -0.00006 -0.00252
O12 0.00021 0.00083 0.00039

H12 moved by -0.00466 -0.01426 0.00000; energy -15521.792385
H1 0.00046 0.00084 -0.00052
H2 -0.00129 0.00215 -0.00380
H3 -0.00157 0.00018 -0.00146
H4 -0.00336 0.00108 -0.00031
H5 0.00040 -0.00004 -0.00105
H6 0.00179 -0.00195 -0.00049
H7 0.00065 -0.00034 -0.00059
H8 -0.00056 -0.00037 -0.00072
H9 0.00084 -0.00143 -0.00080
H10 0.00030 -0.00005 -0.00020
H11 -0.00197 0.00198 0.00127
H12 -0.12710 0.22346 0.15864
Li1 -0.00310 0.00258 0.00345
Li2 -0.00014 -0.00017 -0.00026
Li3 0.00004 0.00016 0.00001
Li4 -0.00027 0.00045 -0.00026
Li5 -0.00076 0.00068 0.00074
Li6 0.00015 0.00012 0.00008
Li7 0.00007 0.00003 0.00032
Li8 0.00028 -0.00054 0.00076
Li9 -0.00001 -0.00002 0.00025
Li10 -0.00005 0.00002 0.00024
Li11 -0.00026 -0.00057 0.00079
Li12 -0.00193 -0.01201 0.00355
Li13 -0.00008 0.00020 0.00020
Li14 -0.00001 -0.00011 0.00030
Li15 0.00015 -0.00029 0.00009
Li16 0.00015 -0.00010 0.00012
Li17 -0.00038 -0.00054 -0.00021
Li18 -0.00419 -0.00194 0.00250
Li19 0.00002 -0.00008 0.00035
Li20 -0.00004 -0.00015 0.00039
Li21 0.00270 -0.00421 -0.00206
Li22 0.00062 0.00090 0.00002
Li23 0.00014 -0.00033 0.00025
Li24 0.00028 -0.00044 0.00007
Li25 0.00038 -0.00082 0.00027
Li26 -0.00008 0.00013 0.00034
Li27 0.00017 0.00043 0.00003
Li28 0.00327 0.00479 -0.00013
Li29 0.00006 0.00000 0.00041
Li30 -0.00001 0.00001 0.00028
N1 0.00009 -0.00308 -0.00047
N2 0.00026 -0.00081 0.00273
N3 0.00140 0.00305 0.00064
N4 -0.00157 0.00066 0.00002
N5 0.13212 -0.21347 -0.15796
N6 0.00286 0.00047 -0.00265
O1 0.00001 -0.00033 -0.00040
O2 -0.00002 -0.00002 -0.00069
O3 0.00015 -0.00034 -0.00184
O4 0.00049 -0.00075 -0.00024
O5 -0.00011 0.00011 -0.00013
O6 0.00008 0.00030 -0.00058
O7 0.00001 -0.00007 -0.00223
O8 -0.00035 0.00050 -0.00004
O9 -0.00006 0.00013 -0.00029
O10 -0.00004 -0.00008 -0.00014
O11 -0.00130 -0.00028 0.00230
O12 0.00020 0.00035 -0.00093

H12 moved by 0.00233 0.00235 0.01463; energy -15521.791890
H1 0.00048 0.00109 -0.00106
H2 0.02591 -0.02587 -0.01497
H3 0.00122 0.00208 0.00022
H4 -0.00010 0.00002 -0.00120
H5 0.00035 -0.00047 -0.00128
H6 0.00083 -0.00066 -0.00093
H7 0.00037 0.00013 -0.00094
H8 0.00010 0.00093 -0.00027
H9 -0.00013 0.00135 -0.00006
H10 0.00029 -0.00045 -0.00076
H11 -0.00227 -0.00065 0.00024
H12 0.13303 -0.22948 -0.23020
Li1 -0.00171 0.00282 0.00412
Li2 0.00067 0.00059 0.00015
Li3 0.00003 0.00005 0.00016
Li4 -0.00013 0.00037 0.00009
Li5 0.00005 -0.00046 0.00114
Li6 0.00017 0.00019 0.00031
Li7 -0.00031 -0.00037 0.00034
Li8 -0.00014 -0.00102 0.00125
Li9 -0.00001 -0.00003 0.00045
Li10 -0.00005 0.00001 0.00044
Li11 -0.00002 -0.00155 0.00125
Li12 -0.00156 -0.00218 -0.00290
Li13 -0.00010 0.00026 0.00042
Li14 0.00039 -0.00051 0.00033
Li15 -0.00065 0.00057 0.00059
Li16 0.00013 -0.00002 0.00010
Li17 0.00013 -0.00005 -0.00039
Li18 0.00366 -0.00216 0.00120
Li19 0.00002 -0.00012 0.00047
Li20 -0.00004 -0.00018 0.00050
Li21 -0.00271 0.00203 0.00328
Li22 -0.00023 -0.00014 0.00039
Li23 0.00016 -0.00028 0.00030
Li24 -0.00025 0.00004 -0.00012
Li25 0.00024 -0.00051 -0.00028
Li26 -0.00007 0.00002 0.00049
Li27 0.00003 0.00038 0.00049
Li28 0.00391 -0.00084 0.01636
Li29 0.00006 0.00004 0.00054
Li30 -0.00002 0.00006 0.00041
N1 -0.00440 0.00510 -0.00040
N2 -0.00087 -0.00372 -0.00096
N3 0.00129 -0.00053 -0.00052
N4 -0.00121 -0.00127 0.00163
N5 -0.15622 0.25079 0.22765
N6 0.00069 0.00262 0.00200
O1 0.00001 -0.00032 -0.00075
O2 -0.00002 0.00039 -0.00101
O3 0.00063 0.00073 -0.00319
O4 0.00046 -0.00050 -0.00075
O5 -0.00011 0.00008 -0.00042
O6 0.00007 0.00021 -0.00072
O7 0.00015 0.00283 0.00035
O8 -0.00036 -0.00026 -0.00045
O9 -0.00006 0.00014 -0.00051
O10 -0.00006 -0.00035 -0.00051
O11 -0.00196 -0.00180 -0.00118
O12 0.00020 0.00085 -0.00098

H12 moved by -0.00233 -0.00235 -0.01463; energy -15521.791892
H1 0.00041 0.00019 0.00034
H2 -0.02542 0.02540 0.01606
H3 -0.00173 -0.00168 -0.00047
H4 0.00000 0.00063 0.00173
H5 -0.00029 0.00103 -0.00024
H6 -0.00061 0.00044 0.00115
H7 0.00082 0.00018 -0.00031
H8 0.00006 -0.00076 0.00131
H9 0.00001 -0.00210 0.00003
H10 -0.00045 0.00101 0.00152
H11 0.00124 -0.00056 0.00018
H12 -0.12258 0.21711 0.22776
Li1 0.00161 -0.00288 -0.00318
Li2 -0.00030 -0.00024 -0.00051
Li3 0.00001 0.00010 -0.00051
Li4 0.00003 -0.00041 -0.00062
Li5 -0.00062 0.00003 -0.00021
Li6 0.00015 0.00009 -0.00035
Li7 0.00036 0.00043 -0.00040
Li8 0.00037 0.00107 -0.00087
Li9 0.00001 -0.00014 -0.00025
Li10 -0.00008 -0.00011 -0.00026
Li11 -0.00038 0.00135 -0.00109
Li12 0.00144 0.00146 0.00234
Li13 -0.00008 0.00016 -0.00023
Li14 -0.00030 0.00030 -0.00042
Li15 0.00035 -0.00036 -0.00016
Li16 0.00016 0.00004 -0.00043
Li17 -0.00037 -0.00008 -0.00007
Li18 -0.00390 0.00255 -0.00058
Li19 0.00002 -0.00002 -0.00022
Li20 -0.00004 -0.00008 -0.00019
Li21 0.00312 -0.00164 -0.00193
Li22 0.00048 0.00021 -0.00118
Li23 0.00015 -0.00023 -0.00026
Li24 0.00030 0.00003 0.00005
Li25 0.00007 -0.00003 -0.00063
Li26 -0.00006 0.00007 -0.00017
Li27 -0.00012 -0.00044 -0.00059
Li28 -0.00323 0.00044 -0.01580
Li29 0.00003 0.00005 -0.00006
Li30 0.00002 0.00007 -0.00017
N1 0.00400 -0.00567 -0.00107
N2 0.00128 0.00296 0.00266
N3 0.00003 0.00036 -0.00206
N4 -0.00123 -0.00060 -0.00122
N5 0.14389 -0.23776 -0.22632
N6 -0.00013 -0.00021 -0.00115
O1 0.00001 -0.00027 0.00054
O2 -0.00003 0.00017 0.00058
O3 -0.00032 -0.00073 0.00309
O4 0.00051 -0.00032 0.00066
O5 -0.00011 0.00011 0.00090
O6 0.00007 -0.00019 0.00047
O7 -0.00018 -0.00281 -0.00072
O8 -0.00035 0.00030 0.00083
O9 -0.00006 0.00007 0.00076
O10 0.00002 0.00019 0.00047
O11 0.00169 0.00142 0.00098
O12 0.00021 0.00032 0.00043

Li1 moved by 0.01500 0.00000 0.00000; energy -15521.792972
H1 0.00029 0.00075 -0.00004
H2 -0.00164 -0.00099 0.00322
H3 -0.00055 -0.00013 -0.00006
H4 -0.00434 0.00274 0.00105
H5 0.00004 0.00037 -0.00099
H6 0.00198 -0.00325 -0.00375
H7 0.00048 0.00033 -0.00075
H8 0.00012 0.00074 0.00070
H9 0.00010 -0.00041 0.00013
H10 -0.00041 0.00042 0.00015
H11 -0.00035 -0.00087 0.00041
H12 0.00449 0.00183 -0.00216
Li1 -0.09440 -0.00259 0.00020
Li2 0.00018 0.00021 -0.00001
Li3 0.00003 0.00006 -0.00006
Li4 -0.00777 0.00065 0.00033
Li5 -0.00027 -0.00031 0.00056
Li6 0.00017 0.00015 0.00010
Li7 -0.00152 -0.00071 0.00057
Li8 -0.00612 -0.00185 -0.00042
Li9 0.00020 -0.00002 0.00023
Li10 -0.00027 0.00002 0.00022
Li11 0.00423 0.00040 -0.00145
Li12 0.00072 0.00013 -0.00058
Li13 -0.00011 0.00022 0.00022
Li14 0.00145 -0.00074 0.00037
Li15 -0.00015 0.00013 0.00038
Li16 0.00014 0.00001 -0.00004
Li17 -0.00149 -0.00054 -0.00067
Li18 -0.00611 0.00119 0.00063
Li19 -0.00007 -0.00010 0.00034
Li20 0.00007 -0.00018 0.00039
Li21 0.00405 0.00015 0.00114
Li22 0.00011 -0.00006 -0.00031
Li23 0.00017 -0.00025 0.00013
Li24 0.00130 -0.00046 -0.00042
Li25 0.00014 -0.00019 -0.00040
Li26 -0.00007 0.00003 0.00028
Li27 0.00478 0.00111 -0.00012
Li28 0.05556 -0.00006 -0.00071
Li29 -0.00005 0.00002 0.00022
Li30 0.00010 0.00004 0.00010
N1 0.01043 0.00680 0.01032
N2 0.00031 0.00005 0.00073
N3 0.00002 0.00010 -0.00101
N4 -0.00110 -0.00165 0.00026
N5 0.00900 0.00042 -0.00535
N6 0.00011 0.00138 0.00070
O1 0.00001 -0.00026 -0.00027
O2 -0.00001 -0.00062 -0.00002
O3 0.01137 -0.00067 0.00090
O4 0.00048 -0.00039 -0.00029
O5 -0.00011 0.00012 -0.00008
O6 0.00001 0.00176 -0.00033
O7 0.00011 -0.00028 0.00024
O8 -0.00035 -0.00001 -0.00005
O9 -0.00006 0.00004 -0.00010
O10 0.00001 -0.00115 -0.00067
O11 0.01429 -0.00423 -0.00367
O12 0.00021 0.00061 -0.00047

Li1 moved by -0.01500 0.00000 0.00000; energy -15521.792972
H1 0.00061 0.00054 -0.00068
H2 0.00150 0.00132 -0.00186
H3 0.00007 0.00058 -0.00018
H4 0.00431 -0.00206 -0.00036
H5 0.00002 0.00018 -0.00052
H6 -0.00173 0.00294 0.00387
H7 0.00071 -0.00002 -0.00050
H8 0.00002 -0.00057 0.00033
H9 -0.00021 -0.00031 -0.00016
H10 0.00026 0.00013 0.00060
H11 -0.00068 -0.00037 -0.00001
H12 -0.00361 -0.00214 0.00317
Li1 0.09444 0.00264 0.00076
Li2 0.00021 0.00015 -0.00034
Li3 0.00002 0.00009 -0.00029
Li4 0.00766 -0.00069 -0.00110
Li5 -0.00029 -0.00013 0.00039
Li6 0.00014 0.00012 -0.00013
Li7 0.00157 0.00078 -0.00064
Li8 0.00633 0.00209 0.00082
Li9 -0.00020 -0.00015 -0.00003
Li10 0.00014 -0.00012 -0.00004
Li11 -0.00463 -0.00067 0.00162
Li12 -0.00082 -0.00073 -0.00005
Li13 -0.00007 0.00020 -0.00002
Li14 -0.00137 0.00051 -0.00045
Li15 -0.00017 0.00009 0.00005
Li16 0.00015 0.00001 -0.00028
Li17 0.00124 0.00040 0.00022
Li18 0.00589 -0.00104 -0.00005
Li19 0.00012 -0.00004 -0.00009
Li20 -0.00015 -0.00009 -0.00008
Li21 -0.00365 0.00021 0.00020
Li22 0.00012 0.00012 -0.00046
Li23 0.00015 -0.00025 -0.00008
Li24 -0.00125 0.00054 0.00038
Li25 0.00017 -0.00034 -0.00051
Li26 -0.00006 0.00006 0.00005
Li27 -0.00486 -0.00117 0.00011
Li28 -0.05508 -0.00012 0.00082
Li29 0.00015 0.00007 0.00027
Li30 -0.00010 0.00009 0.00014
N1 -0.01153 -0.00789 -0.01242
N2 0.00007 -0.00088 0.00093
N3 0.00129 -0.00025 -0.00155
N4 -0.00134 -0.00024 0.00016
N5 -0.01050 0.00004 0.00310
N6 0.00040 0.00105 0.00020
O1 0.00001 -0.00032 0.00005
O2 -0.00004 0.00118 -0.00042
O3 -0.01026 0.00004 -0.00045
O4 0.00049 -0.00042 0.00019
O5 -0.00011 0.00007 0.00054
O6 0.00014 -0.00174 0.00008
O7 -0.00015 0.00027 -0.00065
O8 -0.00036 0.00004 0.00042
O9 -0.00006 0.00016 0.00034
O10 -0.00005 0.00099 0.00062
O11 -0.01527 0.00454 0.00404
O12 0.00020 0.00057 -0.00008

Li1 moved by 0.00466 0.01426 0.00000; energy -15521.792946
H1 0.00026 0.00082 0.00002
H2 0.00033 0.00272 -0.00256
H3 -0.00048 -0.00046 0.00016
H4 0.00099 -0.00343 0.00247
H5 0.00012 0.00046 -0.00115
H6 -0.00253 0.00097 -0.00459
H7 0.00048 0.00044 -0.00077
H8 0.00025 0.00107 0.00036
H9 -0.00004 -0.00030 0.00036
H10 -0.00055 0.00096 0.00179
H11 -0.00028 -0.00149 0.00024
H12 0.00070 -0.00183 0.00305
Li1 -0.03163 -0.09250 -0.00344
Li2 0.00022 0.00028 0.00010
Li3 0.00001 0.00009 0.00002
Li4 -0.00181 -0.00866 0.00038
Li5 -0.00015 -0.00050 0.00059
Li6 0.00014 0.00007 0.00016
Li7 -0.00004 0.00256 -0.00237
Li8 -0.00328 0.02570 -0.00025
Li9 0.00026 -0.00074 0.00028
Li10 -0.00033 -0.00070 0.00026
Li11 0.00166 0.00480 -0.00097
Li12 0.00052 0.00122 -0.00129
Li13 -0.00008 0.00014 0.00027
Li14 0.00006 0.00158 -0.00118
Li15 -0.00018 0.00021 0.00051
Li16 0.00016 0.00008 -0.00005
Li17 0.00012 0.00289 0.00237
Li18 -0.00160 0.02719 -0.00093
Li19 -0.00012 0.00022 0.00002
Li20 0.00009 0.00018 0.00004
Li21 0.00107 0.00528 -0.00001
Li22 0.00000 -0.00026 -0.00030
Li23 0.00015 -0.00019 0.00012
Li24 -0.00023 0.00207 0.00122
Li25 0.00007 -0.00005 -0.00043
Li26 -0.00005 0.00005 0.00036
Li27 0.00037 -0.00398 0.00014
Li28 0.01733 -0.01419 -0.00030
Li29 -0.00008 0.00038 0.00067
Li30 0.00013 0.00041 0.00055
N1 0.01043 0.01587 0.01177
N2 0.00034 0.00039 0.00031
N3 0.00162 -0.00602 -0.00132
N4 -0.00101 -0.00192 0.00027
N5 0.00379 0.01305 -0.00557
N6 -0.00007 0.00165 0.00147
O1 0.00001 -0.00010 -0.00067
O2 -0.00014 0.00128 0.00169
O3 0.00216 0.01605 0.00024
O4 0.00048 -0.00029 -0.00046
O5 -0.00011 0.00027 0.00013
O6 0.00011 -0.00186 -0.00042
O7 -0.00132 -0.00906 0.00044
O8 -0.00035 -0.00008 -0.00013
O9 -0.00005 -0.00025 -0.00018
O10 -0.00013 0.00074 -0.00259
O11 0.00196 0.01617 -0.00044
O12 0.00022 0.00061 -0.00050

Li1 moved by -0.00466 -0.01426 0.00000; energy -15521.792946
H1 0.00064 0.00047 -0.00075
H2 -0.00047 -0.00236 0.00379
H3 0.00000 0.00090 -0.00040
H4 -0.00105 0.00418 -0.00179
H5 -0.00006 0.00009 -0.00037
H6 0.00278 -0.00126 0.00472
H7 0.00071 -0.00013 -0.00048
H8 -0.00010 -0.00090 0.00067
H9 -0.00007 -0.00042 -0.00039
H10 0.00040 -0.00040 -0.00104
H11 -0.00075 0.00026 0.00017
H12 0.00015 0.00151 -0.00189
Li1 0.03201 0.09261 0.00615
Li2 0.00017 0.00008 -0.00045
Li3 0.00003 0.00007 -0.00037
Li4 0.00170 0.00862 -0.00116
Li5 -0.00041 0.00006 0.00035
Li6 0.00017 0.00021 -0.00019
Li7 0.00011 -0.00249 0.00236
Li8 0.00367 -0.02631 0.00061
Li9 -0.00026 0.00057 -0.00008
Li10 0.00020 0.00061 -0.00009
Li11 -0.00213 -0.00500 0.00112
Li12 -0.00062 -0.00183 0.00066
Li13 -0.00010 0.00028 -0.00007
Li14 0.00000 -0.00178 0.00112
Li15 -0.00013 0.00001 -0.00007
Li16 0.00013 -0.00005 -0.00027
Li17 -0.00040 -0.00302 -0.00277
Li18 0.00128 -0.02617 0.00147
Li19 0.00016 -0.00036 0.00023
Li20 -0.00018 -0.00045 0.00027
Li21 -0.00063 -0.00498 0.00133
Li22 0.00023 0.00032 -0.00048
Li23 0.00016 -0.00032 -0.00007
Li24 0.00030 -0.00202 -0.00126
Li25 0.00023 -0.00047 -0.00047
Li26 -0.00008 0.00003 -0.00003
Li27 -0.00045 0.00392 -0.00025
Li28 -0.01681 0.01394 0.00041
Li29 0.00018 -0.00029 -0.00018
Li30 -0.00012 -0.00028 -0.00031
N1 -0.01195 -0.01745 -0.01439
N2 0.00004 -0.00122 0.00135
N3 -0.00030 0.00586 -0.00121
N4 -0.00143 0.00004 0.00014
N5 -0.00512 -0.01225 0.00295
N6 0.00059 0.00078 -0.00057
O1 0.00001 -0.00048 0.00045
O2 0.00010 -0.00074 -0.00212
O3 -0.00167 -0.01634 -0.00018
O4 0.00049 -0.00053 0.00035
O5 -0.00010 -0.00008 0.00033
O6 0.00004 0.00188 0.00016
O7 0.00128 0.00906 -0.00091
O8 -0.00037 0.00011 0.00050
O9 -0.00006 0.00046 0.00042
O10 0.00009 -0.00087 0.00254
O11 -0.00247 -0.01618 0.00047
O12 0.00019 0.00056 -0.00005

Li1 moved by 0.00233 0.00235 0.01463; energy -15521.792986
H1 0.00036 0.00063 -0.00001
H2 -0.00168 -0.00416 0.00667
H3 0.00015 0.00005 0.00023
H4 0.00216 0.00421 0.01556
H5 -0.00019 0.00019 -0.00038
H6 -0.00356 -0.00244 0.00019
H7 0.00075 0.00007 -0.00039
H8 0.00039 -0.00001 0.00149
H9 -0.00027 0.00008 0.00025
H10 -0.00063 0.00126 0.00181
H11 -0.00035 -0.00022 0.00075
H12 -0.00138 -0.00257 0.00506
Li1 -0.01479 -0.01990 -0.08969
Li2 0.00024 0.00033 0.00152
Li3 0.00001 0.00008 0.00154
Li4 -0.00055 -0.00098 0.03015
Li5 -0.00022 -0.00037 0.00232
Li6 0.00014 0.00018 0.00172
Li7 -0.00034 -0.00242 0.00106
Li8 -0.00149 0.00376 -0.01006
Li9 0.00005 -0.00016 0.00195
Li10 -0.00011 -0.00011 0.00211
Li11 0.00206 0.00130 -0.00739
Li12 -0.00008 -0.00078 0.00052
Li13 -0.00008 0.00026 0.00185
Li14 0.00043 -0.00131 0.00022
Li15 -0.00028 0.00036 0.00199
Li16 0.00014 -0.00004 0.00158
Li17 0.00001 0.00312 0.00149
Li18 -0.00047 0.00416 -0.00987
Li19 0.00022 -0.00039 0.00165
Li20 -0.00023 -0.00047 0.00163
Li21 -0.00020 0.00082 -0.00565
Li22 0.00013 -0.00002 0.00139
Li23 0.00016 -0.00031 0.00167
Li24 -0.00017 0.00170 0.00056
Li25 0.00022 -0.00037 0.00131
Li26 -0.00005 0.00006 0.00187
Li27 0.00028 -0.00041 0.00323
Li28 0.00806 -0.00252 -0.01650
Li29 -0.00020 0.00046 0.00178
Li30 0.00023 0.00048 0.00162
N1 0.01298 0.01092 0.01650
N2 0.00008 -0.00071 -0.00136
N3 0.00073 -0.00144 0.00181
N4 -0.00122 -0.00080 -0.00162
N5 -0.00221 0.00211 0.01164
N6 0.00017 0.00117 -0.00184
O1 -0.00001 -0.00050 -0.00363
O2 0.00092 0.00229 -0.00467
O3 0.00246 0.00299 0.02050
O4 0.00049 -0.00049 -0.00361
O5 -0.00009 0.00031 -0.00325
O6 0.00007 -0.00005 -0.00200
O7 -0.00011 -0.00183 0.00602
O8 -0.00028 -0.00012 -0.00322
O9 -0.00006 0.00008 -0.00317
O10 -0.00102 -0.00206 -0.00505
O11 -0.00192 0.00382 0.02184
O12 0.00012 0.00077 -0.00369

Li1 moved by -0.00233 -0.00235 -0.01463; energy -15521.792972
H1 0.00053 0.00065 -0.00071
H2 0.00156 0.00462 -0.00546
H3 -0.00064 0.00040 -0.00047
H4 -0.00244 -0.00378 -0.01546
H5 0.00025 0.00037 -0.00113
H6 0.00385 0.00216 -0.00009
H7 0.00044 0.00024 -0.00085
H8 -0.00025 0.00017 -0.00046
H9 0.00017 -0.00080 -0.00028
H10 0.00048 -0.00071 -0.00106
H11 -0.00069 -0.00101 -0.00035
H12 0.00228 0.00225 -0.00398
Li1 0.01584 0.02084 0.09049
Li2 0.00014 0.00003 -0.00187
Li3 0.00003 0.00007 -0.00189
Li4 0.00039 0.00087 -0.02984
Li5 -0.00033 -0.00007 -0.00138
Li6 0.00017 0.00010 -0.00175
Li7 0.00040 0.00246 -0.00114
Li8 0.00172 -0.00350 0.01051
Li9 -0.00004 -0.00002 -0.00175
Li10 -0.00002 0.00001 -0.00193
Li11 -0.00248 -0.00148 0.00761
Li12 -0.00001 0.00018 -0.00114
Li13 -0.00010 0.00016 -0.00164
Li14 -0.00035 0.00110 -0.00033
Li15 -0.00003 -0.00014 -0.00155
Li16 0.00016 0.00006 -0.00190
Li17 -0.00029 -0.00319 -0.00194
Li18 0.00024 -0.00401 0.01043
Li19 -0.00017 0.00025 -0.00140
Li20 0.00014 0.00020 -0.00133
Li21 0.00060 -0.00056 0.00702
Li22 0.00010 0.00008 -0.00217
Li23 0.00015 -0.00020 -0.00162
Li24 0.00023 -0.00162 -0.00064
Li25 0.00009 -0.00015 -0.00221
Li26 -0.00009 0.00003 -0.00154
Li27 -0.00033 0.00034 -0.00334
Li28 -0.00757 0.00228 0.01668
Li29 0.00028 -0.00036 -0.00130
Li30 -0.00022 -0.00034 -0.00138
N1 -0.01454 -0.01254 -0.01898
N2 0.00030 -0.00013 0.00301
N3 0.00058 0.00130 -0.00440
N4 -0.00122 -0.00108 0.00203
N5 0.00049 -0.00178 -0.01368
N6 0.00034 0.00126 0.00274
O1 0.00003 -0.00009 0.00341
O2 -0.00093 -0.00169 0.00423
O3 -0.00164 -0.00355 -0.02004
O4 0.00048 -0.00033 0.00351
O5 -0.00012 -0.00011 0.00372
O6 0.00008 0.00006 0.00179
O7 0.00007 0.00181 -0.00642
O8 -0.00044 0.00015 0.00359
O9 -0.00006 0.00013 0.00341
O10 0.00093 0.00186 0.00496
O11 0.00112 -0.00359 -0.02150
O12 0.00030 0.00041 0.00315

Li2 moved by 0.01500 0.00000 0.00000; energy -15521.792921
H1 -0.00099 0.00166 -0.00369
H2 0.00008 0.00066 0.00058
H3 -0.00172 -0.00146 -0.00318
H4 -0.00025 0.00037 0.00044
H5 0.00013 0.00084 -0.00048
H6 0.00060 -0.00059 0.00010
H7 0.00050 -0.00047 -0.00096
H8 0.00063 -0.00002 0.00011
H9 0.00220 0.00314 -0.00185
H10 -0.00048 -0.00012 0.00060
H11 -0.00040 -0.00065 -0.00003
H12 0.00068 0.00011 0.00097
Li1 -0.00002 0.00002 0.00052
Li2 -0.10148 -0.00352 -0.00360
Li3 -0.00144 -0.00043 0.00021
Li4 -0.00004 0.00000 -0.00030
Li5 -0.00525 0.00048 -0.00038
Li6 -0.00724 0.00091 0.00052
Li7 0.00003 0.00001 -0.00007
Li8 0.00012 -0.00011 0.00011
Li9 -0.00020 0.00009 0.00003
Li10 0.00013 0.00012 0.00004
Li11 -0.00021 -0.00022 0.00005
Li12 -0.00098 0.00011 -0.00023
Li13 0.00444 0.00137 -0.00001
Li14 0.00004 -0.00013 -0.00008
Li15 0.05489 0.00015 0.00023
Li16 0.00181 -0.00058 -0.00032
Li17 -0.00012 -0.00006 -0.00026
Li18 -0.00012 0.00026 0.00018
Li19 0.00015 -0.00020 -0.00013
Li20 -0.00015 -0.00024 -0.00010
Li21 0.00020 0.00024 0.00053
Li22 0.00444 -0.00051 -0.00117
Li23 -0.00115 -0.00095 -0.00043
Li24 0.00002 0.00003 -0.00006
Li25 -0.00605 -0.00091 -0.00007
Li26 0.00129 -0.00057 0.00059
Li27 -0.00006 -0.00001 -0.00008
Li28 0.00025 -0.00006 0.00012
Li29 0.00014 -0.00003 0.00038
Li30 -0.00009 0.00000 0.00027
N1 -0.00043 0.00023 -0.00088
N2 0.01621 0.00317 0.01319
N3 0.00065 0.00030 -0.00097
N4 0.01181 0.00136 -0.00101
N5 -0.00114 -0.00104 -0.00090
N6 0.00056 0.00156 0.00053
O1 0.00005 -0.00127 0.00011
O2 -0.00002 0.00030 -0.00004
O3 0.00015 0.00000 0.00001
O4 0.01361 -0.00246 0.00240
O5 0.00011 -0.00088 0.00016
O6 0.00007 0.00000 -0.00005
O7 -0.00003 0.00002 -0.00008
O8 0.01380 -0.00227 -0.00163
O9 -0.00016 0.00197 0.00009
O10 -0.00002 -0.00009 -0.00003
O11 -0.00010 -0.00022 -0.00003
O12 0.00049 0.00065 0.00003

Li2 moved by -0.01500 0.00000 0.00000; energy -15521.792916
H1 0.00194 -0.00036 0.00294
H2 -0.00020 -0.00027 0.00068
H3 0.00122 0.00184 0.00284
H4 0.00014 0.00026 0.00008
H5 -0.00007 -0.00028 -0.00103
H6 -0.00035 0.00033 0.00009
H7 0.00064 0.00068 -0.00012
H8 -0.00049 0.00018 0.00091
H9 -0.00225 -0.00374 0.00193
H10 0.00032 0.00067 0.00015
H11 -0.00064 -0.00058 0.00043
H12 0.00018 -0.00044 0.00014
Li1 0.00000 -0.00005 0.00043
Li2 0.10154 0.00376 0.00314
Li3 0.00148 0.00058 -0.00056
Li4 -0.00007 -0.00004 -0.00024
Li5 0.00468 -0.00104 0.00133
Li6 0.00756 -0.00063 -0.00034
Li7 0.00002 0.00006 0.00001
Li8 0.00012 0.00016 0.00028
Li9 0.00020 -0.00026 0.00017
Li10 -0.00026 -0.00022 0.00013
Li11 -0.00020 0.00002 0.00013
Li12 0.00089 -0.00070 -0.00040
Li13 -0.00463 -0.00095 0.00012
Li14 0.00004 -0.00008 -0.00001
Li15 -0.05512 -0.00009 0.00021
Li16 -0.00152 0.00057 -0.00004
Li17 -0.00013 -0.00007 -0.00019
Li18 -0.00009 0.00007 0.00041
Li19 -0.00011 0.00006 0.00038
Li20 0.00006 -0.00002 0.00041
Li21 0.00020 0.00004 0.00082
Li22 -0.00421 0.00065 0.00039
Li23 0.00147 0.00045 0.00048
Li24 0.00003 0.00003 0.00001
Li25 0.00634 0.00056 -0.00083
Li26 -0.00143 0.00068 -0.00028
Li27 -0.00003 -0.00005 -0.00003
Li28 0.00024 -0.00017 0.00004
Li29 -0.00005 0.00011 0.00010
Li30 0.00009 0.00013 -0.00003
N1 -0.00002 -0.00077 -0.00066
N2 -0.01512 -0.00350 -0.01089
N3 0.00066 -0.00045 -0.00160
N4 -0.01473 -0.00357 0.00173
N5 -0.00085 0.00111 -0.00091
N6 -0.00005 0.00087 0.00037
O1 -0.00003 0.00069 -0.00031
O2 -0.00003 0.00026 -0.00038
O3 0.00015 -0.00005 -0.00008
O4 -0.01334 0.00219 -0.00305
O5 -0.00032 0.00107 0.00032
O6 0.00008 0.00002 -0.00020
O7 -0.00001 -0.00002 -0.00033
O8 -0.01382 0.00175 0.00143
O9 0.00004 -0.00176 0.00016
O10 -0.00002 -0.00007 0.00000
O11 -0.00012 -0.00014 -0.00015
O12 -0.00008 0.00052 -0.00057

Li2 moved by 0.00466 0.01426 0.00000; energy -15521.792961
H1 0.00002 -0.00030 0.00179
H2 0.00016 0.00076 0.00060
H3 0.00068 0.00249 0.00197
H4 -0.00014 0.00055 0.00062
H5 -0.00002 0.00159 -0.00054
H6 0.00071 -0.00107 0.00029
H7 -0.00287 0.00232 0.00008
H8 0.00060 0.00010 -0.00027
H9 -0.00157 -0.00025 -0.00455
H10 -0.00055 -0.00058 0.00043
H11 -0.00030 -0.00053 0.00156
H12 0.00065 0.00022 0.00101
Li1 0.00002 0.00008 0.00061
Li2 -0.03492 -0.08972 -0.00882
Li3 0.00019 0.00261 -0.00276
Li4 -0.00006 -0.00008 -0.00027
Li5 -0.00072 0.02059 -0.00005
Li6 -0.00147 -0.00797 0.00021
Li7 0.00001 0.00004 -0.00002
Li8 0.00020 -0.00028 0.00009
Li9 -0.00014 -0.00065 0.00010
Li10 0.00008 -0.00060 0.00008
Li11 -0.00030 -0.00039 0.00008
Li12 -0.00072 0.00174 -0.00205
Li13 0.00017 -0.00331 -0.00005
Li14 0.00005 -0.00010 -0.00004
Li15 0.01667 -0.01351 0.00031
Li16 0.00025 0.00231 0.00142
Li17 -0.00012 -0.00001 -0.00031
Li18 -0.00018 0.00038 0.00012
Li19 0.00009 0.00027 0.00036
Li20 -0.00012 0.00018 0.00038
Li21 0.00024 0.00036 0.00048
Li22 0.00093 0.00482 -0.00049
Li23 0.00017 0.00241 0.00232
Li24 0.00002 0.00008 -0.00011
Li25 -0.00232 0.02532 -0.00094
Li26 -0.00024 0.00169 -0.00107
Li27 -0.00003 -0.00009 -0.00006
Li28 0.00022 0.00000 0.00020
Li29 0.00011 0.00030 -0.00005
Li30 -0.00006 0.00031 -0.00017
N1 -0.00061 0.00057 -0.00125
N2 0.01284 0.01759 0.01492
N3 0.00070 0.00048 -0.00035
N4 0.00884 0.00890 -0.00523
N5 -0.00121 -0.00128 -0.00087
N6 0.00106 -0.00445 -0.00061
O1 -0.00001 0.00066 0.00155
O2 -0.00002 0.00041 -0.00038
O3 0.00015 0.00008 -0.00010
O4 0.00247 0.01623 -0.00004
O5 -0.00018 0.00097 -0.00148
O6 0.00007 -0.00026 -0.00004
O7 -0.00003 0.00002 -0.00004
O8 0.00173 0.01743 0.00094
O9 -0.00002 -0.00154 0.00032
O10 -0.00002 0.00007 0.00021
O11 -0.00010 -0.00029 -0.00003
O12 -0.00112 -0.00760 -0.00003

Li2 moved by -0.00466 -0.01426 0.00000; energy -15521.792954
H1 0.00094 0.00163 -0.00266
H2 -0.00028 -0.00037 0.00066
H3 -0.00119 -0.00208 -0.00216
H4 0.00003 0.00008 -0.00010
H5 0.00007 -0.00101 -0.00097
H6 -0.00046 0.00080 -0.00009
H7 0.00406 -0.00208 -0.00119
H8 -0.00045 0.00007 0.00129
H9 0.00149 -0.00034 0.00451
H10 0.00039 0.00114 0.00032
H11 -0.00075 -0.00070 -0.00116
H12 0.00020 -0.00056 0.00009
Li1 -0.00003 -0.00011 0.00033
Li2 0.03506 0.09006 0.00676
Li3 -0.00017 -0.00246 0.00236
Li4 -0.00004 0.00004 -0.00026
Li5 0.00009 -0.02049 0.00100
Li6 0.00179 0.00825 -0.00001
Li7 0.00003 0.00002 -0.00004
Li8 0.00003 0.00033 0.00031
Li9 0.00014 0.00048 0.00010
Li10 -0.00021 0.00051 0.00010
Li11 -0.00012 0.00019 0.00010
Li12 0.00063 -0.00233 0.00144
Li13 -0.00035 0.00373 0.00026
Li14 0.00003 -0.00011 -0.00005
Li15 -0.01710 0.01377 0.00019
Li16 0.00002 -0.00228 -0.00178
Li17 -0.00013 -0.00012 -0.00015
Li18 -0.00004 -0.00005 0.00047
Li19 -0.00005 -0.00041 -0.00012
Li20 0.00004 -0.00044 -0.00007
Li21 0.00016 -0.00007 0.00087
Li22 -0.00065 -0.00475 -0.00028
Li23 0.00017 -0.00292 -0.00232
Li24 0.00003 -0.00003 0.00005
Li25 0.00276 -0.02650 0.00008
Li26 0.00012 -0.00161 0.00138
Li27 -0.00005 0.00003 -0.00005
Li28 0.00027 -0.00023 -0.00004
Li29 -0.00001 -0.00021 0.00054
Li30 0.00006 -0.00018 0.00041
N1 0.00016 -0.00110 -0.00029
N2 -0.01145 -0.01772 -0.01220
N3 0.00061 -0.00063 -0.00222
N4 -0.01208 -0.01149 0.00641
N5 -0.00078 0.00135 -0.00094
N6 -0.00054 0.00686 0.00147
O1 0.00003 -0.00123 -0.00176
O2 -0.00002 0.00014 -0.00004
O3 0.00015 -0.00013 0.00002
O4 -0.00174 -0.01676 -0.00026
O5 -0.00003 -0.00079 0.00196
O6 0.00007 0.00028 -0.00021
O7 -0.00001 -0.00002 -0.00037
O8 -0.00222 -0.01765 -0.00079
O9 -0.00010 0.00175 -0.00006
O10 -0.00002 -0.00022 -0.00025
O11 -0.00012 -0.00007 -0.00015
O12 0.00151 0.00879 -0.00045

Li2 moved by 0.00233 0.00235 0.01463; energy -15521.792952
H1 -0.00368 -0.00052 0.00964
H2 -0.00039 0.00007 0.00074
H3 0.00133 0.00618 0.00530
H4 -0.00003 0.00094 0.00053
H5 -0.00012 -0.00025 -0.00109
H6 -0.00014 -0.00033 0.00048
H7 0.00348 0.00064 -0.00134
H8 0.00024 -0.00008 0.00104
H9 -0.00057 0.00309 0.00114
H10 -0.00016 0.00051 0.00126
H11 -0.00029 -0.00009 0.00198
H12 0.00057 -0.00002 0.00097
Li1 0.00015 0.00023 0.00213
Li2 -0.01995 -0.02242 -0.09258
Li3 -0.00046 -0.00218 0.00111
Li4 -0.00005 -0.00002 0.00145
Li5 -0.00182 0.00311 -0.00891
Li6 -0.00059 -0.00099 0.02884
Li7 0.00003 0.00008 0.00166
Li8 0.00003 0.00008 0.00194
Li9 -0.00006 -0.00019 0.00204
Li10 0.00000 -0.00014 0.00187
Li11 -0.00030 -0.00022 0.00184
Li12 0.00007 -0.00189 0.00147
Li13 0.00034 -0.00028 0.00347
Li14 0.00003 -0.00005 0.00165
Li15 0.00938 -0.00193 -0.01661
Li16 0.00011 0.00185 0.00022
Li17 -0.00013 -0.00012 0.00143
Li18 -0.00003 0.00001 0.00201
Li19 0.00017 0.00032 0.00159
Li20 -0.00021 0.00025 0.00167
Li21 0.00014 0.00000 0.00224
Li22 0.00146 0.00058 -0.00720
Li23 0.00029 0.00268 0.00191
Li24 0.00003 -0.00002 0.00162
Li25 -0.00039 0.00335 -0.01124
Li26 0.00037 -0.00102 0.00075
Li27 -0.00004 -0.00002 0.00166
Li28 0.00026 -0.00003 0.00168
Li29 -0.00006 -0.00022 0.00164
Li30 0.00012 -0.00020 0.00156
N1 -0.00003 -0.00071 -0.00310
N2 0.01367 0.00613 0.02324
N3 0.00055 0.00008 -0.00387
N4 -0.00507 -0.00233 0.01343
N5 -0.00084 0.00012 -0.00291
N6 -0.00013 0.00083 0.00328
O1 0.00066 0.00130 -0.00409
O2 -0.00003 0.00013 -0.00366
O3 0.00015 -0.00011 -0.00347
O4 0.00403 0.00240 0.02098
O5 -0.00068 -0.00141 -0.00463
O6 0.00007 -0.00004 -0.00334
O7 -0.00004 0.00008 -0.00356
O8 -0.00121 0.00358 0.02183
O9 -0.00011 -0.00004 -0.00206
O10 -0.00001 0.00013 -0.00338
O11 -0.00009 -0.00017 -0.00340
O12 -0.00005 -0.00066 0.00509

Li2 moved by -0.00233 -0.00235 -0.01463; energy -15521.792954
H1 0.00446 0.00184 -0.01023
H2 0.00026 0.00031 0.00051
H3 -0.00183 -0.00563 -0.00545
H4 -0.00007 -0.00030 -0.00002
H5 0.00019 0.00081 -0.00043
H6 0.00039 0.00007 -0.00029
H7 -0.00227 -0.00033 0.00017
H8 -0.00009 0.00024 -0.00002
H9 0.00054 -0.00365 -0.00109
H10 0.00001 0.00006 -0.00049
H11 -0.00076 -0.00114 -0.00158
H12 0.00029 -0.00031 0.00012
Li1 -0.00017 -0.00027 -0.00119
Li2 0.01922 0.02184 0.09289
Li3 0.00049 0.00235 -0.00145
Li4 -0.00005 -0.00002 -0.00199
Li5 0.00126 -0.00368 0.00981
Li6 0.00098 0.00135 -0.02973
Li7 0.00002 -0.00002 -0.00173
Li8 0.00021 -0.00002 -0.00154
Li9 0.00006 0.00002 -0.00185
Li10 -0.00013 0.00005 -0.00170
Li11 -0.00011 0.00002 -0.00166
Li12 -0.00016 0.00126 -0.00210
Li13 -0.00055 0.00072 -0.00328
Li14 0.00005 -0.00016 -0.00174
Li15 -0.00973 0.00220 0.01706
Li16 0.00017 -0.00185 -0.00054
Li17 -0.00012 -0.00001 -0.00188
Li18 -0.00018 0.00031 -0.00142
Li19 -0.00013 -0.00047 -0.00134
Li20 0.00014 -0.00052 -0.00136
Li21 0.00026 0.00028 -0.00089
Li22 -0.00122 -0.00056 0.00641
Li23 0.00005 -0.00324 -0.00188
Li24 0.00002 0.00008 -0.00168
Li25 0.00071 -0.00370 0.01037
Li26 -0.00050 0.00111 -0.00041
Li27 -0.00004 -0.00004 -0.00177
Li28 0.00023 -0.00019 -0.00152
Li29 0.00015 0.00031 -0.00115
Li30 -0.00012 0.00034 -0.00132
N1 -0.00041 0.00016 0.00157
N2 -0.01203 -0.00602 -0.02061
N3 0.00075 -0.00023 0.00130
N4 0.00238 0.00011 -0.01285
N5 -0.00115 -0.00004 0.00112
N6 0.00064 0.00161 -0.00236
O1 -0.00067 -0.00191 0.00389
O2 -0.00002 0.00044 0.00324
O3 0.00015 0.00006 0.00339
O4 -0.00359 -0.00267 -0.02170
O5 0.00050 0.00163 0.00514
O6 0.00007 0.00006 0.00309
O7 0.00001 -0.00008 0.00315
O8 0.00114 -0.00420 -0.02220
O9 0.00000 0.00024 0.00228
O10 -0.00003 -0.00029 0.00335
O11 -0.00013 -0.00018 0.00321
O12 0.00046 0.00186 -0.00565

Li3 moved by 0.01500 0.00000 0.00000; energy -15521.793057
H1 0.00048 0.00059 -0.00070
H2 -0.00007 0.00021 0.00064
H3 -0.00048 0.00006 -0.00024
H4 -0.00005 0.00031 0.00025
H5 -0.00012 0.00042 -0.00048
H6 0.00013 -0.00013 0.00010
H7 0.00054 0.00025 -0.00048
H8 0.00008 0.00007 0.00050
H9 0.00020 -0.00017 -0.00027
H10 -0.00009 0.00027 0.00039
H11 -0.00040 -0.00061 -0.00001
H12 0.00043 -0.00018 0.00056
Li1 0.00000 -0.00003 0.00047
Li2 -0.00127 0.00085 -0.00054
Li3 -0.08316 0.00228 -0.00281
Li4 0.00005 -0.00011 -0.00046
Li5 -0.00790 -0.00091 -0.00016
Li6 -0.00638 0.00145 0.00066
Li7 -0.00009 -0.00007 0.00019
Li8 0.00011 0.00002 0.00019
Li9 -0.00142 -0.00061 -0.00015
Li10 0.00124 -0.00066 -0.00025
Li11 -0.00020 -0.00011 0.00009
Li12 0.00001 -0.00023 -0.00017
Li13 0.00407 -0.00043 0.00120
Li14 0.00015 -0.00020 0.00015
Li15 0.00103 0.00075 -0.00003
Li16 -0.00591 -0.00144 -0.00113
Li17 0.00008 0.00011 -0.00023
Li18 -0.00009 0.00019 0.00029
Li19 -0.00160 -0.00064 0.00034
Li20 0.00127 -0.00064 0.00038
Li21 0.00019 0.00016 0.00067
Li22 0.00459 -0.00120 -0.00027
Li23 0.00428 0.00010 -0.00113
Li24 -0.00016 0.00020 -0.00003
Li25 0.00132 0.00038 -0.00005
Li26 0.05531 -0.00002 0.00024
Li27 -0.00015 -0.00012 -0.00026
Li28 0.00024 -0.00012 0.00008
Li29 0.00493 0.00119 -0.00020
Li30 -0.00746 0.00077 0.00114
N1 -0.00022 -0.00025 -0.00077
N2 0.00005 0.00034 0.00083
N3 0.00065 -0.00006 -0.00128
N4 -0.00133 -0.00217 0.00053
N5 -0.00099 0.00002 -0.00091
N6 0.00001 0.00176 0.00062
O1 0.01163 -0.00117 -0.00106
O2 -0.00007 0.00218 -0.00020
O3 0.00015 -0.00004 -0.00003
O4 0.00654 -0.00353 0.00314
O5 0.00002 -0.00026 0.00016
O6 0.00010 -0.00096 0.00006
O7 -0.00002 0.00000 -0.00029
O8 -0.00046 0.00045 0.00013
O9 0.00835 0.00122 -0.00063
O10 0.00001 -0.00103 -0.00016
O11 -0.00011 -0.00017 0.00001
O12 0.01191 0.00172 0.00135

Li3 moved by -0.01500 0.00000 0.00000; energy -15521.793057
H1 0.00041 0.00070 -0.00002
H2 -0.00006 0.00018 0.00062
H3 0.00000 0.00039 0.00000
H4 -0.00005 0.00032 0.00027
H5 0.00018 0.00014 -0.00103
H6 0.00012 -0.00014 0.00010
H7 0.00065 0.00006 -0.00077
H8 0.00006 0.00009 0.00053
H9 -0.00031 -0.00055 0.00023
H10 -0.00007 0.00029 0.00037
H11 -0.00064 -0.00062 0.00041
H12 0.00043 -0.00015 0.00054
Li1 -0.00001 0.00000 0.00048
Li2 0.00165 -0.00048 0.00018
Li3 0.08301 -0.00231 0.00246
Li4 -0.00016 0.00007 -0.00007
Li5 0.00735 0.00045 0.00086
Li6 0.00671 -0.00097 -0.00070
Li7 0.00014 0.00013 -0.00025
Li8 0.00013 0.00004 0.00020
Li9 0.00143 0.00045 0.00036
Li10 -0.00137 0.00056 0.00042
Li11 -0.00021 -0.00009 0.00009
Li12 -0.00009 -0.00036 -0.00046
Li13 -0.00425 0.00077 -0.00100
Li14 -0.00007 -0.00001 -0.00024
Li15 -0.00135 -0.00054 0.00047
Li16 0.00622 0.00129 0.00078
Li17 -0.00033 -0.00025 -0.00022
Li18 -0.00012 0.00014 0.00030
Li19 0.00164 0.00048 -0.00008
Li20 -0.00136 0.00039 -0.00008
Li21 0.00021 0.00012 0.00068
Li22 -0.00436 0.00126 -0.00043
Li23 -0.00397 -0.00053 0.00118
Li24 0.00021 -0.00014 -0.00003
Li25 -0.00101 -0.00090 -0.00085
Li26 -0.05542 0.00010 0.00012
Li27 0.00007 0.00006 0.00016
Li28 0.00025 -0.00010 0.00009
Li29 -0.00484 -0.00110 0.00058
Li30 0.00749 -0.00064 -0.00067
N1 -0.00023 -0.00028 -0.00077
N2 0.00032 -0.00118 0.00082
N3 0.00066 -0.00009 -0.00130
N4 -0.00111 0.00029 -0.00010
N5 -0.00100 0.00006 -0.00090
N6 0.00049 0.00067 0.00029
O1 -0.01098 0.00011 0.00038
O2 0.00003 -0.00162 -0.00023
O3 0.00015 -0.00001 -0.00005
O4 -0.00620 0.00236 -0.00290
O5 -0.00024 0.00045 0.00032
O6 0.00005 0.00098 -0.00031
O7 -0.00002 0.00000 -0.00012
O8 -0.00026 -0.00042 0.00023
O9 -0.00918 -0.00055 0.00041
O10 -0.00005 0.00088 0.00013
O11 -0.00011 -0.00018 -0.00020
O12 -0.01070 0.00000 -0.00132

Li3 moved by 0.00466 0.01426 0.00000; energy -15521.793068
H1 0.00051 0.00060 -0.00086
H2 -0.00002 0.00021 0.00068
H3 -0.00054 -0.00014 0.00011
H4 -0.00001 0.00023 0.00023
H5 -0.00019 0.00056 -0.00038
H6 0.00012 -0.00010 0.00006
H7 0.00051 0.00038 -0.00047
H8 0.00010 0.00011 0.00049
H9 0.00022 -0.00004 -0.00002
H10 -0.00006 0.00030 0.00035
H11 -0.00043 -0.00080 -0.00046
H12 0.00039 -0.00025 0.00055
Li1 -0.00002 -0.00001 0.00048
Li2 -0.00075 0.00307 -0.00283
Li3 -0.02375 -0.07823 -0.01216
Li4 0.00001 0.00027 -0.00001
Li5 -0.00323 -0.00895 0.00282
Li6 -0.00061 0.02725 -0.00005
Li7 -0.00006 0.00036 -0.00036
Li8 0.00012 0.00007 0.00010
Li9 0.00016 0.00271 0.00272
Li10 -0.00025 0.00170 0.00126
Li11 -0.00020 -0.00004 -0.00001
Li12 -0.00005 -0.00008 -0.00011
Li13 0.00061 0.00504 0.00059
Li14 0.00012 0.00022 -0.00036
Li15 0.00070 0.00217 -0.00096
Li16 -0.00241 0.02523 0.00409
Li17 0.00002 -0.00068 -0.00026
Li18 -0.00012 0.00011 0.00026
Li19 -0.00017 0.00341 -0.00309
Li20 -0.00010 0.00181 -0.00115
Li21 0.00022 0.00009 0.00064
Li22 0.00262 -0.00422 -0.00034
Li23 0.00173 0.00516 -0.00007
Li24 -0.00013 -0.00056 -0.00006
Li25 0.00110 0.00193 0.00101
Li26 0.01690 -0.01448 0.00029
Li27 -0.00010 0.00026 0.00020
Li28 0.00025 -0.00010 0.00009
Li29 0.00053 -0.00384 -0.00001
Li30 -0.00164 -0.00835 0.00037
N1 -0.00026 -0.00023 -0.00068
N2 0.00006 0.00084 0.00151
N3 0.00063 -0.00014 -0.00121
N4 -0.00133 -0.00279 0.00068
N5 -0.00099 0.00007 -0.00094
N6 0.00009 0.00225 -0.00018
O1 0.00329 0.01437 -0.00130
O2 0.00000 -0.00154 -0.00019
O3 0.00015 -0.00032 0.00004
O4 -0.00097 0.00951 0.00600
O5 -0.00120 -0.00851 0.00013
O6 0.00005 0.00094 0.00190
O7 -0.00002 0.00013 0.00008
O8 0.00085 -0.00854 0.00040
O9 0.00354 0.01381 0.00273
O10 -0.00004 0.00085 -0.00172
O11 -0.00011 -0.00001 -0.00023
O12 0.00410 0.01692 -0.00047

Li3 moved by -0.00466 -0.01426 0.00000; energy -15521.793066
H1 0.00039 0.00069 0.00013
H2 -0.00010 0.00018 0.00057
H3 0.00006 0.00059 -0.00034
H4 -0.00010 0.00040 0.00028
H5 0.00025 -0.00001 -0.00113
H6 0.00013 -0.00016 0.00014
H7 0.00068 -0.00008 -0.00078
H8 0.00004 0.00005 0.00053
H9 -0.00033 -0.00068 -0.00001
H10 -0.00009 0.00026 0.00041
H11 -0.00061 -0.00044 0.00086
H12 0.00047 -0.00008 0.00056
Li1 0.00000 -0.00003 0.00047
Li2 0.00112 -0.00272 0.00252
Li3 0.02351 0.07839 0.01048
Li4 -0.00012 -0.00031 -0.00052
Li5 0.00267 0.00847 -0.00212
Li6 0.00100 -0.02768 0.00006
Li7 0.00010 -0.00030 0.00030
Li8 0.00011 -0.00002 0.00029
Li9 -0.00013 -0.00289 -0.00257
Li10 0.00011 -0.00178 -0.00111
Li11 -0.00021 -0.00015 0.00019
Li12 -0.00004 -0.00052 -0.00053
Li13 -0.00083 -0.00462 -0.00038
Li14 -0.00004 -0.00043 0.00027
Li15 -0.00100 -0.00193 0.00141
Li16 0.00257 -0.02462 -0.00425
Li17 -0.00027 0.00055 -0.00019
Li18 -0.00009 0.00022 0.00033
Li19 0.00018 -0.00354 0.00327
Li20 0.00003 -0.00208 0.00144
Li21 0.00018 0.00019 0.00070
Li22 -0.00238 0.00428 -0.00046
Li23 -0.00136 -0.00565 0.00013
Li24 0.00018 0.00062 0.00001
Li25 -0.00079 -0.00247 -0.00190
Li26 -0.01705 0.01457 0.00007
Li27 0.00002 -0.00032 -0.00031
Li28 0.00023 -0.00012 0.00007
Li29 -0.00043 0.00392 0.00051
Li30 0.00165 0.00848 0.00011
N1 -0.00020 -0.00031 -0.00086
N2 0.00032 -0.00168 0.00015
N3 0.00068 -0.00001 -0.00137
N4 -0.00111 0.00090 -0.00026
N5 -0.00101 0.00000 -0.00087
N6 0.00042 0.00018 0.00110
O1 -0.00305 -0.01526 0.00088
O2 -0.00005 0.00210 -0.00023
O3 0.00015 0.00028 -0.00012
O4 0.00129 -0.01112 -0.00552
O5 0.00099 0.00870 0.00040
O6 0.00010 -0.00091 -0.00215
O7 -0.00002 -0.00014 -0.00050
O8 -0.00157 0.00858 -0.00008
O9 -0.00383 -0.01333 -0.00262
O10 0.00000 -0.00102 0.00168
O11 -0.00011 -0.00035 0.00004
O12 -0.00275 -0.01480 0.00081

Li3 moved by 0.00233 0.00235 0.01463; energy -15521.792914
H1 0.00052 0.00020 -0.00008
H2 -0.00011 0.00017 0.00105
H3 0.00000 -0.00001 -0.00001
H4 0.00017 0.00044 0.00046
H5 -0.00026 0.00068 -0.00009
H6 -0.00003 -0.00034 0.00029
H7 0.00072 0.00032 -0.00029
H8 0.00022 0.00017 0.00084
H9 -0.00020 -0.00017 -0.00045
H10 -0.00012 0.00041 0.00070
H11 -0.00050 -0.00039 0.00030
H12 0.00043 -0.00037 0.00092
Li1 0.00010 0.00015 0.00214
Li2 0.00026 -0.00204 0.00100
Li3 -0.01553 -0.02380 -0.09834
Li4 0.00009 0.00034 0.00119
Li5 -0.00128 0.00063 0.03109
Li6 0.00006 0.00440 -0.01031
Li7 0.00015 -0.00028 0.00139
Li8 0.00006 0.00002 0.00182
Li9 0.00033 0.00314 0.00195
Li10 -0.00037 0.00156 0.00075
Li11 -0.00032 -0.00027 0.00173
Li12 -0.00012 -0.00005 0.00127
Li13 -0.00060 0.00076 -0.00626
Li14 -0.00008 -0.00040 0.00135
Li15 -0.00027 -0.00074 0.00053
Li16 -0.00159 0.00864 -0.00880
Li17 -0.00010 -0.00014 0.00155
Li18 -0.00011 0.00018 0.00209
Li19 -0.00043 -0.00282 0.00110
Li20 0.00036 -0.00123 0.00039
Li21 0.00020 0.00016 0.00233
Li22 0.00108 -0.00065 0.00303
Li23 0.00181 0.00066 -0.00643
Li24 0.00000 -0.00004 0.00189
Li25 0.00081 0.00148 0.00055
Li26 0.00828 -0.00223 -0.01667
Li27 -0.00020 0.00034 0.00143
Li28 0.00030 -0.00012 0.00174
Li29 0.00018 -0.00047 0.00351
Li30 -0.00006 -0.00114 0.02910
N1 -0.00027 -0.00017 -0.00295
N2 -0.00069 0.00113 -0.00137
N3 0.00053 -0.00034 -0.00355
N4 -0.00145 -0.00093 -0.00137
N5 -0.00087 0.00022 -0.00326
N6 0.00092 0.00003 -0.00286
O1 0.00189 0.00053 0.01836
O2 -0.00003 0.00014 -0.00231
O3 0.00015 -0.00005 -0.00323
O4 0.00441 0.00639 0.01623
O5 -0.00026 -0.00143 0.00608
O6 0.00079 0.00176 -0.00426
O7 -0.00002 0.00021 -0.00353
O8 -0.00047 -0.00086 0.00614
O9 -0.00015 0.00588 0.01804
O10 -0.00067 -0.00163 -0.00459
O11 -0.00011 -0.00036 -0.00348
O12 0.00240 0.00237 0.02010

Li3 moved by -0.00233 -0.00235 -0.01463; energy -15521.792921
H1 0.00038 0.00109 -0.00064
H2 -0.00002 0.00021 0.00020
H3 -0.00049 0.00046 -0.00022
H4 -0.00027 0.00019 0.00006
H5 0.00032 -0.00012 -0.00142
H6 0.00028 0.00008 -0.00009
H7 0.00046 -0.00001 -0.00096
H8 -0.00008 0.00000 0.00018
H9 0.00010 -0.00055 0.00041
H10 -0.00004 0.00015 0.00005
H11 -0.00054 -0.00085 0.00010
H12 0.00043 0.00004 0.00019
Li1 -0.00012 -0.00018 -0.00119
Li2 0.00011 0.00237 -0.00137
Li3 0.01462 0.02313 0.09786
Li4 -0.00020 -0.00039 -0.00172
Li5 0.00066 -0.00104 -0.02929
Li6 0.00028 -0.00394 0.01033
Li7 -0.00011 0.00036 -0.00145
Li8 0.00017 0.00003 -0.00142
Li9 -0.00031 -0.00338 -0.00176
Li10 0.00023 -0.00166 -0.00056
Li11 -0.00009 0.00008 -0.00155
Li12 0.00003 -0.00055 -0.00191
Li13 0.00041 -0.00032 0.00646
Li14 0.00017 0.00019 -0.00143
Li15 -0.00003 0.00095 -0.00012
Li16 0.00189 -0.00871 0.00835
Li17 -0.00015 0.00000 -0.00200
Li18 -0.00010 0.00015 -0.00149
Li19 0.00046 0.00271 -0.00083
Li20 -0.00044 0.00097 -0.00006
Li21 0.00020 0.00013 -0.00098
Li22 -0.00082 0.00071 -0.00381
Li23 -0.00150 -0.00120 0.00647
Li24 0.00005 0.00010 -0.00196
Li25 -0.00050 -0.00199 -0.00148
Li26 -0.00842 0.00234 0.01699
Li27 0.00013 -0.00041 -0.00153
Li28 0.00018 -0.00010 -0.00158
Li29 -0.00011 0.00057 -0.00302
Li30 0.00011 0.00135 -0.02970
N1 -0.00018 -0.00037 0.00140
N2 0.00104 -0.00194 0.00301
N3 0.00078 0.00018 0.00098
N4 -0.00099 -0.00096 0.00181
N5 -0.00112 -0.00015 0.00145
N6 -0.00039 0.00239 0.00375
O1 -0.00135 -0.00167 -0.01922
O2 -0.00002 0.00042 0.00185
O3 0.00015 0.00001 0.00314
O4 -0.00360 -0.00734 -0.01603
O5 0.00005 0.00164 -0.00563
O6 -0.00067 -0.00178 0.00401
O7 -0.00002 -0.00022 0.00312
O8 -0.00023 0.00089 -0.00575
O9 -0.00041 -0.00528 -0.01833
O10 0.00067 0.00150 0.00458
O11 -0.00011 0.00001 0.00329
O12 -0.00100 -0.00027 -0.01960

Li4 moved by 0.01500 0.00000 0.00000; energy -15521.793038
H1 0.00045 0.00064 -0.00036
H2 -0.00029 -0.00002 0.00093
H3 -0.00025 0.00023 -0.00013
H4 -0.00034 0.00053 0.00022
H5 0.00003 0.00027 -0.00076
H6 0.00046 -0.00036 -0.00015
H7 0.00059 0.00016 -0.00063
H8 0.00011 0.00013 0.00060
H9 -0.00005 -0.00037 -0.00003
H10 -0.00004 0.00031 0.00003
H11 -0.00052 -0.00059 0.00021
H12 0.00066 -0.00001 0.00041
Li1 -0.00772 0.00066 0.00124
Li2 0.00021 0.00017 -0.00018
Li3 0.00013 0.00011 -0.00005
Li4 -0.08552 -0.01130 0.00066
Li5 -0.00028 -0.00021 0.00047
Li6 0.00035 0.00007 0.00000
Li7 -0.00643 -0.00017 0.00068
Li8 -0.00122 -0.00072 -0.00013
Li9 0.00467 -0.00119 0.00017
Li10 -0.00768 -0.00072 0.00003
Li11 0.00122 -0.00053 -0.00016
Li12 -0.00001 -0.00034 -0.00022
Li13 -0.00030 0.00013 0.00008
Li14 0.00422 -0.00018 0.00102
Li15 -0.00017 0.00010 0.00022
Li16 0.00008 0.00002 -0.00021
Li17 -0.00654 -0.00046 -0.00094
Li18 -0.00152 -0.00043 0.00061
Li19 -0.00132 0.00056 -0.00046
Li20 0.00123 0.00043 -0.00023
Li21 0.00141 -0.00042 0.00096
Li22 0.00011 0.00004 -0.00039
Li23 0.00026 -0.00021 -0.00011
Li24 0.00416 0.00000 -0.00113
Li25 0.00016 -0.00026 -0.00045
Li26 -0.00017 0.00008 0.00031
Li27 0.05567 0.00030 -0.00010
Li28 0.00479 0.00112 -0.00026
Li29 -0.00138 0.00061 0.00071
Li30 0.00131 0.00064 0.00053
N1 -0.00041 -0.00103 -0.00072
N2 0.00019 -0.00041 0.00084
N3 0.00029 0.00134 -0.00113
N4 -0.00122 -0.00095 0.00022
N5 -0.00074 -0.00061 -0.00089
N6 0.00026 0.00121 0.00042
O1 0.00005 0.00069 0.00028
O2 0.01216 0.00227 -0.00226
O3 0.00894 0.00172 0.00136
O4 0.00048 -0.00043 -0.00011
O5 -0.00006 0.00105 -0.00016
O6 0.00016 0.00043 -0.00020
O7 0.00001 -0.00025 -0.00009
O8 -0.00037 -0.00001 0.00026
O9 -0.00009 -0.00159 0.00009
O10 0.01373 0.00331 0.00318
O11 0.00585 0.00386 -0.00385
O12 0.00020 0.00064 -0.00028

Li4 moved by -0.01500 0.00000 0.00000; energy -15521.793040
H1 0.00045 0.00065 -0.00037
H2 0.00017 0.00040 0.00032
H3 -0.00024 0.00022 -0.00011
H4 0.00023 0.00010 0.00029
H5 0.00003 0.00028 -0.00076
H6 -0.00021 0.00010 0.00035
H7 0.00060 0.00015 -0.00062
H8 0.00004 0.00003 0.00042
H9 -0.00006 -0.00035 -0.00001
H10 -0.00012 0.00025 0.00073
H11 -0.00052 -0.00064 0.00019
H12 0.00019 -0.00032 0.00070
Li1 0.00771 -0.00069 -0.00005
Li2 0.00018 0.00019 -0.00018
Li3 -0.00008 0.00004 -0.00031
Li4 0.08531 0.01130 -0.00160
Li5 -0.00028 -0.00023 0.00047
Li6 -0.00004 0.00021 -0.00003
Li7 0.00647 0.00044 -0.00074
Li8 0.00146 0.00078 0.00054
Li9 -0.00467 0.00102 0.00012
Li10 0.00755 0.00063 -0.00009
Li11 -0.00163 0.00032 0.00032
Li12 -0.00008 -0.00025 -0.00041
Li13 0.00012 0.00029 0.00012
Li14 -0.00414 -0.00011 -0.00111
Li15 -0.00014 0.00012 0.00022
Li16 0.00021 0.00000 -0.00012
Li17 0.00630 0.00013 0.00050
Li18 0.00130 0.00075 -0.00001
Li19 0.00135 -0.00070 0.00070
Li20 -0.00131 -0.00071 0.00055
Li21 -0.00102 0.00071 0.00038
Li22 0.00012 0.00002 -0.00039
Li23 0.00006 -0.00030 0.00015
Li24 -0.00411 0.00014 0.00108
Li25 0.00015 -0.00027 -0.00046
Li26 0.00004 0.00001 0.00002
Li27 -0.05574 -0.00035 -0.00002
Li28 -0.00431 -0.00135 0.00033
Li29 0.00148 -0.00053 -0.00023
Li30 -0.00131 -0.00050 -0.00028
N1 -0.00004 0.00050 -0.00082
N2 0.00019 -0.00042 0.00082
N3 0.00103 -0.00149 -0.00145
N4 -0.00122 -0.00094 0.00021
N5 -0.00125 0.00069 -0.00092
N6 0.00025 0.00122 0.00048
O1 -0.00003 -0.00127 -0.00050
O2 -0.01296 -0.00232 0.00240
O3 -0.00801 -0.00215 -0.00184
O4 0.00049 -0.00038 0.00002
O5 -0.00015 -0.00086 0.00062
O6 -0.00002 -0.00041 -0.00006
O7 -0.00005 0.00024 -0.00032
O8 -0.00035 0.00004 0.00011
O9 -0.00002 0.00180 0.00016
O10 -0.01300 -0.00282 -0.00264
O11 -0.00664 -0.00392 0.00334
O12 0.00021 0.00053 -0.00026

Li4 moved by 0.00466 0.01426 0.00000; energy -15521.792982
H1 0.00044 0.00066 -0.00033
H2 -0.00003 0.00043 0.00068
H3 -0.00026 0.00016 -0.00009
H4 0.00011 -0.00012 -0.00013
H5 0.00004 0.00030 -0.00080
H6 -0.00003 0.00023 -0.00009
H7 0.00058 0.00019 -0.00064
H8 0.00006 0.00014 0.00046
H9 -0.00006 -0.00036 0.00001
H10 -0.00011 0.00031 0.00067
H11 -0.00049 -0.00071 0.00020
H12 0.00031 -0.00053 0.00099
Li1 -0.00177 -0.00865 0.00121
Li2 0.00022 0.00011 -0.00016
Li3 -0.00003 0.00040 0.00018
Li4 -0.03740 -0.08566 -0.00373
Li5 -0.00026 -0.00021 0.00051
Li6 0.00003 -0.00054 0.00001
Li7 -0.00196 0.02667 -0.00031
Li8 0.00019 0.00284 0.00271
Li9 0.00260 -0.00465 0.00012
Li10 -0.00310 -0.00904 0.00000
Li11 -0.00036 0.00167 0.00139
Li12 0.00002 -0.00011 -0.00049
Li13 0.00002 -0.00048 0.00009
Li14 0.00127 0.00512 0.00025
Li15 -0.00018 0.00004 0.00022
Li16 0.00023 0.00029 -0.00041
Li17 -0.00210 0.02707 -0.00050
Li18 0.00000 0.00287 -0.00240
Li19 -0.00102 0.00274 -0.00244
Li20 0.00092 0.00204 -0.00127
Li21 0.00002 0.00177 -0.00048
Li22 0.00010 0.00004 -0.00035
Li23 0.00010 0.00011 -0.00033
Li24 0.00129 0.00519 -0.00041
Li25 0.00016 -0.00019 -0.00050
Li26 -0.00001 0.00036 0.00054
Li27 0.01708 -0.01469 -0.00005
Li28 0.00054 -0.00390 0.00000
Li29 -0.00096 0.00315 0.00308
Li30 0.00096 0.00225 0.00158
N1 -0.00016 0.00046 -0.00174
N2 0.00021 -0.00032 0.00078
N3 0.00082 -0.00139 -0.00139
N4 -0.00120 -0.00102 0.00025
N5 -0.00098 0.00080 -0.00008
N6 0.00022 0.00123 0.00057
O1 0.00016 0.00126 -0.00203
O2 0.00498 0.01675 -0.00032
O3 0.00498 0.01285 -0.00332
O4 0.00049 -0.00023 -0.00031
O5 -0.00001 0.00163 0.00210
O6 0.00146 -0.00863 -0.00024
O7 -0.00108 -0.00835 -0.00020
O8 -0.00035 0.00018 0.00044
O9 -0.00010 -0.00279 0.00006
O10 0.00730 0.01883 0.00226
O11 0.00587 0.01121 0.00447
O12 0.00020 0.00029 -0.00030

Li4 moved by -0.00466 -0.01426 0.00000; energy -15521.792984
H1 0.00046 0.00063 -0.00040
H2 -0.00010 -0.00005 0.00058
H3 -0.00022 0.00028 -0.00015
H4 -0.00021 0.00075 0.00065
H5 0.00002 0.00025 -0.00072
H6 0.00028 -0.00050 0.00029
H7 0.00061 0.00012 -0.00061
H8 0.00008 0.00003 0.00057
H9 -0.00005 -0.00036 -0.00004
H10 -0.00004 0.00025 0.00009
H11 -0.00054 -0.00053 0.00020
H12 0.00055 0.00020 0.00012
Li1 0.00176 0.00863 -0.00001
Li2 0.00017 0.00025 -0.00019
Li3 0.00008 -0.00026 -0.00054
Li4 0.03716 0.08553 0.00134
Li5 -0.00030 -0.00023 0.00043
Li6 0.00028 0.00082 -0.00005
Li7 0.00213 -0.02729 0.00029
Li8 0.00007 -0.00279 -0.00237
Li9 -0.00260 0.00448 0.00005
Li10 0.00297 0.00895 -0.00007
Li11 -0.00007 -0.00186 -0.00124
Li12 -0.00011 -0.00049 -0.00014
Li13 -0.00020 0.00090 0.00011
Li14 -0.00123 -0.00534 -0.00032
Li15 -0.00013 0.00018 0.00021
Li16 0.00006 -0.00027 0.00008
Li17 0.00173 -0.02653 0.00008
Li18 -0.00024 -0.00254 0.00294
Li19 0.00106 -0.00288 0.00272
Li20 -0.00100 -0.00230 0.00160
Li21 0.00040 -0.00150 0.00181
Li22 0.00014 0.00002 -0.00043
Li23 0.00021 -0.00061 0.00037
Li24 -0.00119 -0.00512 0.00037
Li25 0.00015 -0.00033 -0.00041
Li26 -0.00013 -0.00027 -0.00021
Li27 -0.01715 0.01463 -0.00002
Li28 -0.00005 0.00367 0.00018
Li29 0.00106 -0.00306 -0.00255
Li30 -0.00096 -0.00212 -0.00132
N1 -0.00029 -0.00101 0.00020
N2 0.00017 -0.00051 0.00088
N3 0.00049 0.00123 -0.00118
N4 -0.00123 -0.00087 0.00018
N5 -0.00101 -0.00071 -0.00173
N6 0.00029 0.00120 0.00034
O1 -0.00013 -0.00183 0.00182
O2 -0.00607 -0.01732 0.00087
O3 -0.00453 -0.01317 0.00309
O4 0.00048 -0.00058 0.00021
O5 -0.00021 -0.00145 -0.00162
O6 -0.00132 0.00864 -0.00007
O7 0.00104 0.00835 -0.00015
O8 -0.00037 -0.00015 -0.00006
O9 -0.00002 0.00300 0.00019
O10 -0.00621 -0.01778 -0.00126
O11 -0.00621 -0.01127 -0.00478
O12 0.00021 0.00089 -0.00024

Li4 moved by 0.00233 0.00235 0.01463; energy -15521.792939
H1 0.00047 0.00028 -0.00015
H2 -0.00011 0.00004 0.00096
H3 0.00009 0.00010 -0.00006
H4 0.00018 0.00036 0.00051
H5 -0.00021 0.00030 -0.00030
H6 -0.00001 -0.00008 -0.00024
H7 0.00085 0.00008 -0.00019
H8 0.00013 0.00000 0.00086
H9 -0.00035 -0.00019 0.00003
H10 -0.00002 0.00063 0.00082
H11 -0.00057 -0.00018 0.00044
H12 0.00048 -0.00023 0.00096
Li1 -0.00038 -0.00077 0.03001
Li2 0.00017 0.00017 0.00155
Li3 -0.00017 0.00046 0.00133
Li4 -0.01442 -0.01868 -0.09580
Li5 -0.00023 -0.00026 0.00222
Li6 0.00014 0.00007 0.00177
Li7 -0.00030 0.00392 -0.01011
Li8 0.00040 0.00303 0.00196
Li9 0.00092 -0.00094 0.00338
Li10 -0.00137 -0.00158 0.03015
Li11 -0.00048 0.00146 0.00070
Li12 -0.00015 -0.00050 0.00127
Li13 -0.00009 0.00013 0.00207
Li14 -0.00034 0.00076 -0.00615
Li15 -0.00021 0.00021 0.00200
Li16 -0.00004 -0.00025 0.00137
Li17 -0.00179 0.00417 -0.01050
Li18 -0.00072 -0.00214 0.00133
Li19 -0.00001 -0.00201 0.00102
Li20 -0.00004 -0.00107 0.00037
Li21 0.00071 -0.00088 0.00115
Li22 0.00014 0.00010 0.00131
Li23 0.00036 -0.00056 0.00135
Li24 0.00171 0.00076 -0.00655
Li25 0.00016 -0.00032 0.00135
Li26 0.00016 0.00043 0.00171
Li27 0.00859 -0.00243 -0.01689
Li28 0.00064 -0.00065 0.00326
Li29 -0.00051 0.00338 0.00218
Li30 0.00057 0.00187 0.00085
N1 -0.00104 -0.00172 -0.00359
N2 0.00017 -0.00051 -0.00112
N3 0.00056 -0.00034 -0.00294
N4 -0.00134 -0.00041 -0.00214
N5 -0.00054 0.00150 -0.00380
N6 0.00041 0.00075 -0.00195
O1 0.00097 -0.00186 -0.00498
O2 0.00059 0.00334 0.02024
O3 0.00413 -0.00160 0.01573
O4 0.00049 -0.00061 -0.00359
O5 -0.00098 0.00228 -0.00412
O6 0.00033 -0.00143 0.00579
O7 -0.00030 -0.00128 0.00547
O8 -0.00030 0.00013 -0.00319
O9 -0.00006 -0.00053 -0.00177
O10 0.00531 0.00458 0.02251
O11 -0.00288 0.00810 0.01359
O12 0.00010 0.00065 -0.00347

Li4 moved by -0.00233 -0.00235 -0.01463; energy -15521.792949
H1 0.00043 0.00100 -0.00057
H2 -0.00002 0.00034 0.00029
H3 -0.00057 0.00034 -0.00017
H4 -0.00029 0.00027 0.00001
H5 0.00027 0.00025 -0.00121
H6 0.00026 -0.00019 0.00045
H7 0.00034 0.00023 -0.00106
H8 0.00001 0.00017 0.00016
H9 0.00025 -0.00053 -0.00007
H10 -0.00013 -0.00007 -0.00007
H11 -0.00047 -0.00105 -0.00004
H12 0.00038 -0.00010 0.00014
Li1 0.00042 0.00081 -0.02990
Li2 0.00022 0.00019 -0.00190
Li3 0.00021 -0.00031 -0.00169
Li4 0.01339 0.01784 0.09519
Li5 -0.00032 -0.00018 -0.00128
Li6 0.00017 0.00021 -0.00180
Li7 0.00036 -0.00367 0.01010
Li8 -0.00014 -0.00303 -0.00157
Li9 -0.00090 0.00076 -0.00318
Li10 0.00119 0.00143 -0.02915
Li11 0.00005 -0.00167 -0.00050
Li12 0.00007 -0.00010 -0.00190
Li13 -0.00009 0.00029 -0.00186
Li14 0.00041 -0.00095 0.00607
Li15 -0.00010 0.00001 -0.00156
Li16 0.00033 0.00027 -0.00170
Li17 0.00154 -0.00449 0.00999
Li18 0.00050 0.00249 -0.00072
Li19 0.00004 0.00184 -0.00079
Li20 -0.00003 0.00080 -0.00009
Li21 -0.00030 0.00116 0.00022
Li22 0.00009 -0.00003 -0.00209
Li23 -0.00004 0.00005 -0.00131
Li24 -0.00166 -0.00073 0.00649
Li25 0.00015 -0.00021 -0.00226
Li26 -0.00028 -0.00034 -0.00138
Li27 -0.00868 0.00239 0.01679
Li28 -0.00018 0.00044 -0.00310
Li29 0.00062 -0.00324 -0.00169
Li30 -0.00057 -0.00171 -0.00064
N1 0.00062 0.00121 0.00207
N2 0.00021 -0.00033 0.00278
N3 0.00075 0.00018 0.00035
N4 -0.00110 -0.00147 0.00256
N5 -0.00148 -0.00145 0.00200
N6 0.00009 0.00168 0.00285
O1 -0.00091 0.00124 0.00474
O2 -0.00084 -0.00297 -0.02043
O3 -0.00342 0.00111 -0.01640
O4 0.00047 -0.00021 0.00349
O5 0.00074 -0.00204 0.00457
O6 -0.00017 0.00144 -0.00601
O7 0.00027 0.00129 -0.00591
O8 -0.00042 -0.00009 0.00356
O9 -0.00006 0.00074 0.00206
O10 -0.00431 -0.00367 -0.02155
O11 0.00230 -0.00813 -0.01433
O12 0.00031 0.00053 0.00293

Li5 moved by 0.01500 0.00000 0.00000; energy -15521.793018
H1 0.00041 0.00063 -0.00045
H2 -0.00062 0.00025 0.00025
H3 -0.00269 -0.00139 -0.00135
H4 -0.00050 0.00080 0.00027
H5 -0.00147 0.00048 -0.00095
H6 0.00029 -0.00020 0.00031
H7 0.00045 -0.00037 -0.00034
H8 -0.00005 -0.00038 0.00049
H9 0.00063 0.00128 -0.00366
H10 -0.00033 0.00006 0.00080
H11 0.00180 -0.00192 -0.00171
H12 0.00082 0.00021 0.00077
Li1 0.00000 0.00012 0.00051
Li2 -0.00476 0.00145 -0.00116
Li3 -0.00760 -0.00053 0.00027
Li4 -0.00005 0.00000 -0.00022
Li5 -0.08811 -0.00390 0.02152
Li6 -0.00121 0.00081 0.00057
Li7 0.00001 0.00004 0.00002
Li8 0.00011 -0.00002 0.00031
Li9 -0.00009 -0.00002 0.00030
Li10 0.00003 0.00002 0.00029
Li11 -0.00020 -0.00013 0.00021
Li12 0.00076 -0.00066 -0.00009
Li13 0.00111 0.00071 0.00048
Li14 0.00005 -0.00010 0.00001
Li15 0.00269 -0.00017 -0.00137
Li16 -0.00226 -0.00010 0.00041
Li17 -0.00011 -0.00009 -0.00018
Li18 -0.00009 0.00006 0.00026
Li19 -0.00014 0.00003 -0.00008
Li20 0.00009 -0.00005 -0.00001
Li21 0.00020 0.00003 0.00060
Li22 0.05514 -0.00023 -0.00140
Li23 0.00165 0.00033 -0.00042
Li24 0.00001 0.00000 0.00001
Li25 0.00559 0.00017 -0.00008
Li26 0.00481 -0.00104 0.00043
Li27 -0.00004 -0.00001 -0.00001
Li28 0.00024 0.00003 0.00007
Li29 0.00027 -0.00010 0.00023
Li30 -0.00021 -0.00007 0.00012
N1 -0.00003 -0.00079 -0.00098
N2 0.00521 0.00124 0.00509
N3 0.00079 0.00094 -0.00141
N4 -0.00165 -0.00115 0.00025
N5 -0.00097 -0.00028 -0.00069
N6 0.00557 0.00090 -0.00232
O1 0.00001 0.00074 0.00000
O2 -0.00002 0.00031 -0.00030
O3 0.00015 -0.00007 -0.00016
O4 0.00462 -0.00593 -0.00461
O5 -0.00009 -0.00173 0.00010
O6 0.00007 0.00000 -0.00011
O7 -0.00003 0.00004 -0.00030
O8 -0.00058 0.00024 0.00058
O9 -0.00014 0.00100 -0.00037
O10 -0.00002 -0.00010 -0.00017
O11 -0.00010 -0.00018 -0.00012
O12 0.02050 0.00878 -0.01056

Li5 moved by -0.01500 0.00000 0.00000; energy -15521.793029
H1 0.00049 0.00065 -0.00028
H2 0.00049 0.00013 0.00101
H3 0.00219 0.00191 0.00097
H4 0.00040 -0.00017 0.00025
H5 0.00154 -0.00005 -0.00076
H6 -0.00004 -0.00006 -0.00011
H7 0.00073 0.00068 -0.00091
H8 0.00019 0.00054 0.00054
H9 -0.00074 -0.00210 0.00369
H10 0.00018 0.00050 -0.00005
H11 -0.00285 0.00070 0.00216
H12 0.00004 -0.00054 0.00033
Li1 -0.00002 -0.00015 0.00044
Li2 0.00516 -0.00096 0.00081
Li3 0.00765 0.00069 -0.00039
Li4 -0.00005 -0.00004 -0.00031
Li5 0.08703 0.00296 -0.02023
Li6 0.00152 -0.00053 -0.00060
Li7 0.00003 0.00003 -0.00008
Li8 0.00013 0.00007 0.00008
Li9 0.00009 -0.00016 -0.00011
Li10 -0.00015 -0.00012 -0.00012
Li11 -0.00022 -0.00006 -0.00004
Li12 -0.00084 0.00006 -0.00053
Li13 -0.00129 -0.00029 -0.00029
Li14 0.00003 -0.00011 -0.00010
Li15 -0.00301 0.00035 0.00181
Li16 0.00256 0.00009 -0.00070
Li17 -0.00014 -0.00004 -0.00027
Li18 -0.00013 0.00027 0.00033
Li19 0.00018 -0.00017 0.00032
Li20 -0.00017 -0.00021 0.00032
Li21 0.00020 0.00025 0.00074
Li22 -0.05483 0.00010 0.00069
Li23 -0.00134 -0.00082 0.00044
Li24 0.00004 0.00006 -0.00007
Li25 -0.00528 -0.00058 -0.00082
Li26 -0.00495 0.00112 -0.00020
Li27 -0.00004 -0.00005 -0.00010
Li28 0.00024 -0.00025 0.00009
Li29 -0.00017 0.00019 0.00025
Li30 0.00021 0.00020 0.00011
N1 -0.00042 0.00025 -0.00055
N2 -0.00436 -0.00231 -0.00317
N3 0.00052 -0.00109 -0.00116
N4 -0.00079 -0.00073 0.00016
N5 -0.00103 0.00036 -0.00112
N6 -0.00561 0.00185 0.00379
O1 0.00001 -0.00132 -0.00020
O2 -0.00002 0.00025 -0.00012
O3 0.00015 0.00002 0.00008
O4 -0.00420 0.00482 0.00430
O5 -0.00012 0.00192 0.00037
O6 0.00008 0.00001 -0.00013
O7 -0.00001 -0.00004 -0.00012
O8 -0.00015 -0.00022 -0.00021
O9 0.00002 -0.00080 0.00062
O10 -0.00002 -0.00005 0.00013
O11 -0.00012 -0.00018 -0.00006
O12 -0.01902 -0.00677 0.00903

Li5 moved by 0.00466 0.01426 0.00000; energy -15521.793192
H1 0.00066 0.00059 -0.00178
H2 0.00003 0.00023 0.00104
H3 -0.00233 -0.00197 -0.00425
H4 0.00022 -0.00022 0.00007
H5 -0.00124 0.00539 0.00963
H6 0.00001 0.00016 -0.00019
H7 0.00011 0.00156 0.00018
H8 0.00010 0.00036 0.00054
H9 0.00310 0.00129 0.00309
H10 0.00011 0.00051 0.00016
H11 0.00132 -0.00186 -0.00483
H12 0.00018 -0.00082 0.00057
Li1 -0.00009 -0.00023 0.00039
Li2 -0.00061 0.02059 -0.00055
Li3 -0.00299 -0.00859 0.00232
Li4 -0.00004 -0.00001 -0.00030
Li5 -0.03110 -0.05785 0.01449
Li6 -0.00091 0.00309 0.00248
Li7 0.00002 0.00009 -0.00016
Li8 0.00011 0.00012 0.00004
Li9 0.00001 0.00022 0.00041
Li10 -0.00008 0.00026 0.00039
Li11 -0.00018 0.00000 -0.00010
Li12 0.00021 0.00093 0.00077
Li13 0.00089 0.00224 0.00144
Li14 0.00005 -0.00005 -0.00017
Li15 0.00048 0.00494 0.00011
Li16 -0.00056 0.00573 -0.00619
Li17 -0.00011 -0.00014 -0.00029
Li18 -0.00017 0.00029 0.00030
Li19 0.00002 0.00034 -0.00039
Li20 -0.00007 0.00024 -0.00028
Li21 0.00025 0.00026 0.00070
Li22 0.01727 -0.01367 -0.00090
Li23 0.00114 0.00190 -0.00169
Li24 0.00001 -0.00004 -0.00010
Li25 0.00243 0.00546 0.00026
Li26 0.00240 -0.00417 0.00063
Li27 -0.00005 -0.00002 -0.00009
Li28 0.00031 -0.00032 0.00006
Li29 0.00001 -0.00063 0.00014
Li30 0.00005 -0.00058 0.00004
N1 -0.00030 0.00012 -0.00031
N2 -0.00004 0.00830 -0.00129
N3 0.00049 -0.00070 -0.00116
N4 -0.00187 -0.00636 0.00031
N5 -0.00079 0.00044 -0.00140
N6 -0.00211 0.01145 0.00256
O1 0.00008 0.00117 -0.00155
O2 -0.00002 0.00001 -0.00006
O3 0.00015 0.00000 0.00017
O4 -0.00266 0.00576 -0.00709
O5 -0.00012 -0.00275 0.00024
O6 0.00008 0.00012 0.00028
O7 -0.00002 -0.00008 -0.00002
O8 0.00086 -0.00872 0.00015
O9 0.00002 0.00163 0.00202
O10 -0.00002 0.00009 -0.00011
O11 -0.00011 -0.00011 -0.00005
O12 0.01536 0.02406 -0.01072

Li5 moved by -0.00466 -0.01426 0.00000; energy -15521.793200
H1 0.00024 0.00068 0.00107
H2 -0.00016 0.00015 0.00021
H3 0.00188 0.00254 0.00398
H4 -0.00033 0.00086 0.00044
H5 0.00124 -0.00489 -0.01101
H6 0.00024 -0.00043 0.00039
H7 0.00106 -0.00123 -0.00141
H8 0.00003 -0.00019 0.00050
H9 -0.00324 -0.00209 -0.00310
H10 -0.00026 0.00005 0.00060
H11 -0.00232 0.00063 0.00521
H12 0.00068 0.00049 0.00054
Li1 0.00007 0.00020 0.00056
Li2 0.00104 -0.02075 0.00019
Li3 0.00303 0.00879 -0.00243
Li4 -0.00006 -0.00003 -0.00023
Li5 0.02984 0.05790 -0.01213
Li6 0.00121 -0.00282 -0.00255
Li7 0.00003 -0.00003 0.00010
Li8 0.00013 -0.00007 0.00036
Li9 -0.00001 -0.00039 -0.00021
Li10 -0.00005 -0.00035 -0.00022
Li11 -0.00023 -0.00020 0.00028
Li12 -0.00028 -0.00154 -0.00138
Li13 -0.00107 -0.00181 -0.00125
Li14 0.00003 -0.00016 0.00009
Li15 -0.00081 -0.00470 0.00031
Li16 0.00085 -0.00569 0.00574
Li17 -0.00014 0.00000 -0.00015
Li18 -0.00005 0.00003 0.00029
Li19 0.00002 -0.00048 0.00063
Li20 -0.00002 -0.00051 0.00059
Li21 0.00015 0.00002 0.00065
Li22 -0.01714 0.01378 0.00008
Li23 -0.00082 -0.00243 0.00171
Li24 0.00004 0.00010 0.00004
Li25 -0.00204 -0.00597 -0.00119
Li26 -0.00254 0.00428 -0.00027
Li27 -0.00003 -0.00004 -0.00002
Li28 0.00017 0.00010 0.00010
Li29 0.00008 0.00072 0.00035
Li30 -0.00005 0.00072 0.00020
N1 -0.00015 -0.00066 -0.00123
N2 0.00060 -0.00930 0.00309
N3 0.00082 0.00055 -0.00142
N4 -0.00057 0.00447 0.00006
N5 -0.00120 -0.00036 -0.00041
N6 0.00250 -0.00894 -0.00159
O1 -0.00007 -0.00177 0.00134
O2 -0.00002 0.00055 -0.00036
O3 0.00015 -0.00005 -0.00026
O4 0.00301 -0.00744 0.00650
O5 -0.00009 0.00295 0.00024
O6 0.00007 -0.00011 -0.00054
O7 -0.00002 0.00008 -0.00040
O8 -0.00157 0.00874 0.00028
O9 -0.00013 -0.00141 -0.00179
O10 -0.00002 -0.00024 0.00007
O11 -0.00011 -0.00024 -0.00014
O12 -0.01365 -0.02201 0.00889

Li5 moved by 0.00233 0.00235 0.01463; energy -15521.793055
H1 0.00025 0.00012 0.00093
H2 -0.00022 0.00051 0.00136
H3 -0.00102 -0.00629 0.00979
H4 0.00023 0.00030 0.00069
H5 -0.00143 0.01064 0.00911
H6 0.00014 -0.00058 0.00029
H7 0.00050 0.00111 -0.00072
H8 0.00044 0.00026 0.00063
H9 -0.00262 0.00074 0.00088
H10 -0.00024 0.00022 0.00071
H11 -0.00204 0.00091 0.00485
H12 0.00060 -0.00056 0.00128
Li1 0.00006 0.00006 0.00228
Li2 -0.00129 0.00351 -0.00951
Li3 -0.00174 0.00127 0.02966
Li4 -0.00005 0.00002 0.00147
Li5 0.00615 -0.00314 -0.08616
Li6 -0.00043 0.00300 0.00166
Li7 0.00002 -0.00003 0.00169
Li8 0.00009 -0.00002 0.00182
Li9 0.00013 0.00026 0.00163
Li10 -0.00018 0.00030 0.00161
Li11 -0.00036 -0.00033 0.00177
Li12 0.00008 0.00092 0.00129
Li13 0.00044 0.00173 0.00090
Li14 0.00004 -0.00016 0.00168
Li15 0.00181 0.00046 -0.00681
Li16 -0.00013 -0.00461 0.00137
Li17 -0.00012 -0.00005 0.00155
Li18 -0.00020 0.00035 0.00211
Li19 -0.00018 -0.00045 0.00160
Li20 0.00014 -0.00048 0.00160
Li21 0.00027 0.00031 0.00234
Li22 0.00867 -0.00231 -0.01743
Li23 0.00012 -0.00143 0.00054
Li24 0.00002 0.00005 0.00173
Li25 0.00054 0.00091 -0.00807
Li26 0.00102 -0.00028 0.00370
Li27 -0.00004 0.00002 0.00168
Li28 0.00035 -0.00022 0.00189
Li29 0.00012 0.00004 0.00206
Li30 -0.00007 0.00007 0.00212
N1 -0.00045 0.00025 -0.00300
N2 0.00542 0.00192 0.00998
N3 0.00049 -0.00036 -0.00334
N4 -0.00102 -0.00243 0.00314
N5 -0.00088 -0.00012 -0.00368
N6 -0.00442 0.00125 0.01293
O1 0.00067 -0.00174 -0.00451
O2 -0.00002 0.00031 -0.00353
O3 0.00015 0.00006 -0.00352
O4 -0.00456 -0.00724 0.01283
O5 -0.00002 -0.00025 -0.00197
O6 0.00005 0.00019 -0.00362
O7 -0.00003 0.00001 -0.00363
O8 -0.00031 -0.00042 0.00579
O9 -0.00108 0.00195 -0.00473
O10 -0.00001 -0.00029 -0.00355
O11 -0.00009 -0.00026 -0.00361
O12 -0.00383 0.00012 0.02438

Li5 moved by -0.00233 -0.00235 -0.01463; energy -15521.793041
H1 0.00064 0.00116 -0.00166
H2 0.00009 -0.00012 -0.00010
H3 0.00053 0.00659 -0.00988
H4 -0.00034 0.00033 -0.00017
H5 0.00135 -0.00982 -0.01046
H6 0.00011 0.00032 -0.00010
H7 0.00068 -0.00079 -0.00054
H8 -0.00030 -0.00009 0.00040
H9 0.00249 -0.00153 -0.00083
H10 0.00009 0.00033 0.00004
H11 0.00095 -0.00215 -0.00439
H12 0.00027 0.00023 -0.00017
Li1 -0.00008 -0.00009 -0.00134
Li2 0.00168 -0.00301 0.00918
Li3 0.00185 -0.00114 -0.03087
Li4 -0.00005 -0.00006 -0.00201
Li5 -0.00635 0.00268 0.08754
Li6 0.00073 -0.00276 -0.00169
Li7 0.00003 0.00010 -0.00176
Li8 0.00015 0.00008 -0.00143
Li9 -0.00013 -0.00044 -0.00143
Li10 0.00006 -0.00039 -0.00143
Li11 -0.00005 0.00014 -0.00160
Li12 -0.00016 -0.00151 -0.00191
Li13 -0.00061 -0.00132 -0.00069
Li14 0.00004 -0.00005 -0.00177
Li15 -0.00212 -0.00023 0.00723
Li16 0.00044 0.00469 -0.00167
Li17 -0.00013 -0.00009 -0.00200
Li18 -0.00002 -0.00002 -0.00152
Li19 0.00023 0.00032 -0.00135
Li20 -0.00023 0.00022 -0.00128
Li21 0.00013 -0.00003 -0.00099
Li22 -0.00846 0.00238 0.01662
Li23 0.00018 0.00093 -0.00047
Li24 0.00003 0.00001 -0.00179
Li25 -0.00022 -0.00146 0.00713
Li26 -0.00119 0.00037 -0.00338
Li27 -0.00004 -0.00008 -0.00179
Li28 0.00013 -0.00001 -0.00173
Li29 -0.00003 0.00004 -0.00158
Li30 0.00007 0.00007 -0.00189
N1 0.00000 -0.00079 0.00146
N2 -0.00464 -0.00303 -0.00806
N3 0.00082 0.00021 0.00078
N4 -0.00142 0.00053 -0.00271
N5 -0.00112 0.00019 0.00187
N6 0.00442 0.00157 -0.01148
O1 -0.00068 0.00119 0.00432
O2 -0.00003 0.00025 0.00311
O3 0.00015 -0.00010 0.00344
O4 0.00508 0.00590 -0.01357
O5 -0.00020 0.00044 0.00241
O6 0.00010 -0.00018 0.00338
O7 0.00000 -0.00001 0.00322
O8 -0.00041 0.00047 -0.00544
O9 0.00100 -0.00178 0.00502
O10 -0.00004 0.00014 0.00352
O11 -0.00013 -0.00009 0.00343
O12 0.00462 0.00136 -0.02520

Li6 moved by 0.01500 0.00000 0.00000; energy -15521.792980
H1 0.00035 0.00063 -0.00057
H2 -0.00007 0.00021 0.00061
H3 -0.00050 0.00003 -0.00040
H4 -0.00006 0.00031 0.00025
H5 0.00007 0.00019 -0.00065
H6 0.00013 -0.00012 0.00009
H7 0.00075 0.00001 -0.00041
H8 0.00008 0.00007 0.00052
H9 0.00018 -0.00021 -0.00014
H10 -0.00008 0.00029 0.00039
H11 -0.00055 -0.00057 -0.00012
H12 0.00044 -0.00016 0.00056
Li1 0.00001 -0.00004 0.00046
Li2 -0.00721 0.00088 -0.00002
Li3 -0.00653 0.00128 0.00054
Li4 0.00014 -0.00021 -0.00028
Li5 -0.00165 -0.00089 0.00020
Li6 -0.09348 0.01018 -0.00933
Li7 0.00013 0.00014 0.00016
Li8 0.00012 0.00004 0.00019
Li9 -0.00746 -0.00084 -0.00055
Li10 0.00454 -0.00125 0.00031
Li11 -0.00021 -0.00008 0.00008
Li12 -0.00009 -0.00036 -0.00018
Li13 0.05531 -0.00004 0.00032
Li14 -0.00006 0.00000 0.00015
Li15 0.00468 0.00112 0.00010
Li16 0.00406 0.00047 -0.00120
Li17 -0.00002 0.00003 -0.00045
Li18 -0.00010 0.00017 0.00027
Li19 0.00140 0.00056 0.00044
Li20 -0.00143 0.00042 0.00038
Li21 0.00019 0.00015 0.00065
Li22 0.00148 -0.00060 -0.00071
Li23 -0.00597 -0.00087 -0.00076
Li24 -0.00007 0.00012 -0.00024
Li25 -0.00099 -0.00096 0.00003
Li26 0.00424 -0.00034 0.00128
Li27 -0.00024 -0.00023 -0.00007
Li28 0.00023 -0.00013 0.00006
Li29 0.00137 0.00062 -0.00003
Li30 -0.00147 0.00071 -0.00022
N1 -0.00022 -0.00027 -0.00076
N2 0.00037 -0.00119 0.00082
N3 0.00066 -0.00007 -0.00128
N4 -0.00092 -0.00146 0.00042
N5 -0.00100 0.00002 -0.00087
N6 0.00030 0.00240 0.00080
O1 0.00705 -0.00343 0.00303
O2 0.00002 0.00125 -0.00008
O3 0.00015 -0.00003 -0.00011
O4 0.01277 -0.00177 -0.00157
O5 0.01190 0.00110 0.00157
O6 0.00005 -0.00191 -0.00006
O7 -0.00002 0.00000 -0.00018
O8 0.01694 -0.00658 0.00700
O9 -0.00011 0.00039 -0.00002
O10 -0.00001 0.00086 -0.00010
O11 -0.00011 -0.00017 0.00004
O12 0.00049 0.00017 -0.00038

Li6 moved by -0.01500 0.00000 0.00000; energy -15521.792976
H1 0.00055 0.00066 -0.00016
H2 -0.00005 0.00018 0.00064
H3 0.00002 0.00041 0.00016
H4 -0.00005 0.00032 0.00026
H5 -0.00002 0.00037 -0.00087
H6 0.00013 -0.00014 0.00010
H7 0.00043 0.00030 -0.00084
H8 0.00007 0.00010 0.00051
H9 -0.00029 -0.00051 0.00010
H10 -0.00007 0.00027 0.00037
H11 -0.00049 -0.00067 0.00053
H12 0.00042 -0.00017 0.00055
Li1 -0.00002 0.00000 0.00049
Li2 0.00759 -0.00052 -0.00055
Li3 0.00655 -0.00132 -0.00089
Li4 -0.00025 0.00017 -0.00025
Li5 0.00108 0.00045 0.00074
Li6 0.09371 -0.00948 0.00891
Li7 -0.00008 -0.00008 -0.00022
Li8 0.00011 0.00001 0.00021
Li9 0.00744 0.00067 0.00098
Li10 -0.00466 0.00116 -0.00022
Li11 -0.00020 -0.00011 0.00010
Li12 0.00000 -0.00024 -0.00046
Li13 -0.05545 0.00045 -0.00014
Li14 0.00014 -0.00021 -0.00024
Li15 -0.00500 -0.00090 0.00043
Li16 -0.00378 -0.00052 0.00089
Li17 -0.00023 -0.00016 0.00000
Li18 -0.00012 0.00016 0.00032
Li19 -0.00136 -0.00072 -0.00021
Li20 0.00134 -0.00067 -0.00006
Li21 0.00021 0.00014 0.00070
Li22 -0.00125 0.00067 -0.00005
Li23 0.00627 0.00054 0.00081
Li24 0.00012 -0.00006 0.00018
Li25 0.00131 0.00044 -0.00094
Li26 -0.00437 0.00051 -0.00095
Li27 0.00015 0.00017 -0.00003
Li28 0.00026 -0.00009 0.00010
Li29 -0.00127 -0.00052 0.00051
Li30 0.00147 -0.00058 0.00047
N1 -0.00023 -0.00027 -0.00078
N2 0.00001 0.00035 0.00083
N3 0.00066 -0.00008 -0.00129
N4 -0.00152 -0.00042 0.00001
N5 -0.00100 0.00006 -0.00094
N6 0.00021 0.00003 0.00011
O1 -0.00639 0.00317 -0.00358
O2 -0.00007 -0.00069 -0.00034
O3 0.00015 -0.00002 0.00003
O4 -0.01247 0.00148 0.00199
O5 -0.01276 -0.00142 -0.00161
O6 0.00010 0.00192 -0.00019
O7 -0.00002 0.00000 -0.00024
O8 -0.01686 0.00586 -0.00589
O9 -0.00001 -0.00019 0.00027
O10 -0.00003 -0.00102 0.00006
O11 -0.00011 -0.00018 -0.00023
O12 -0.00008 0.00100 -0.00017

Li6 moved by 0.00466 0.01426 0.00000; energy -15521.793026
H1 0.00046 0.00047 0.00020
H2 -0.00004 0.00024 0.00064
H3 -0.00008 0.00041 -0.00028
H4 -0.00005 0.00033 0.00029
H5 -0.00002 0.00045 -0.00083
H6 0.00017 -0.00021 0.00011
H7 0.00045 0.00035 -0.00080
H8 0.00011 0.00010 0.00046
H9 -0.00018 -0.00064 -0.00029
H10 -0.00012 0.00020 0.00039
H11 -0.00048 -0.00065 0.00049
H12 0.00044 -0.00015 0.00060
Li1 0.00001 -0.00010 0.00052
Li2 -0.00137 -0.00795 -0.00013
Li3 -0.00090 0.02792 -0.00043
Li4 -0.00006 -0.00074 -0.00022
Li5 -0.00008 0.00232 0.00267
Li6 -0.01947 -0.08546 -0.00186
Li7 0.00002 0.00043 0.00041
Li8 0.00013 0.00005 0.00026
Li9 -0.00298 -0.00889 0.00015
Li10 0.00245 -0.00456 0.00026
Li11 -0.00023 -0.00008 0.00016
Li12 -0.00007 -0.00010 -0.00046
Li13 0.01710 -0.01437 0.00004
Li14 0.00005 0.00027 0.00038
Li15 0.00031 -0.00345 -0.00030
Li16 0.00186 0.00538 -0.00112
Li17 -0.00013 0.00027 -0.00061
Li18 -0.00011 0.00023 0.00027
Li19 0.00105 0.00236 0.00160
Li20 -0.00109 0.00307 0.00283
Li21 0.00019 0.00020 0.00065
Li22 -0.00004 0.00167 0.00076
Li23 -0.00256 0.02538 -0.00039
Li24 0.00004 0.00035 -0.00039
Li25 0.00025 0.00236 -0.00280
Li26 0.00088 0.00487 0.00055
Li27 -0.00003 -0.00074 -0.00001
Li28 0.00023 -0.00020 0.00012
Li29 0.00093 0.00209 -0.00116
Li30 -0.00096 0.00301 -0.00263
N1 -0.00025 -0.00018 -0.00086
N2 0.00008 0.00039 0.00015
N3 0.00068 -0.00008 -0.00126
N4 -0.00130 -0.00017 0.00093
N5 -0.00102 -0.00003 -0.00093
N6 0.00024 0.00011 0.00019
O1 -0.00096 0.01034 0.00537
O2 0.00001 0.00172 -0.00202
O3 0.00015 0.00013 -0.00038
O4 0.00307 0.01565 -0.00051
O5 0.00381 0.01549 -0.00057
O6 0.00005 -0.00295 -0.00010
O7 -0.00002 -0.00028 -0.00024
O8 -0.00054 0.01830 -0.00146
O9 0.00115 -0.00813 0.00033
O10 -0.00003 0.00149 0.00159
O11 -0.00011 -0.00004 0.00011
O12 -0.00114 -0.00822 -0.00045

Li6 moved by -0.00466 -0.01426 0.00000; energy -15521.793020
H1 0.00044 0.00082 -0.00093
H2 -0.00008 0.00015 0.00062
H3 -0.00040 0.00003 0.00004
H4 -0.00005 0.00030 0.00023
H5 0.00008 0.00010 -0.00069
H6 0.00008 -0.00006 0.00008
H7 0.00073 -0.00004 -0.00045
H8 0.00003 0.00007 0.00057
H9 0.00008 -0.00008 0.00025
H10 -0.00004 0.00035 0.00036
H11 -0.00056 -0.00059 -0.00009
H12 0.00041 -0.00018 0.00051
Li1 -0.00003 0.00007 0.00043
Li2 0.00176 0.00831 -0.00045
Li3 0.00087 -0.02706 0.00004
Li4 -0.00004 0.00070 -0.00031
Li5 -0.00050 -0.00275 -0.00168
Li6 0.01999 0.08594 0.00307
Li7 0.00002 -0.00036 -0.00047
Li8 0.00010 0.00000 0.00014
Li9 0.00297 0.00872 0.00030
Li10 -0.00258 0.00447 -0.00006
Li11 -0.00019 -0.00012 0.00002
Li12 -0.00001 -0.00049 -0.00017
Li13 -0.01728 0.01479 0.00012
Li14 0.00003 -0.00048 -0.00047
Li15 -0.00062 0.00367 0.00073
Li16 -0.00163 -0.00538 0.00080
Li17 -0.00012 -0.00041 0.00016
Li18 -0.00011 0.00010 0.00033
Li19 -0.00101 -0.00250 -0.00138
Li20 0.00099 -0.00334 -0.00256
Li21 0.00021 0.00008 0.00070
Li22 0.00029 -0.00162 -0.00152
Li23 0.00301 -0.02655 0.00041
Li24 0.00001 -0.00030 0.00033
Li25 0.00009 -0.00289 0.00193
Li26 -0.00098 -0.00478 -0.00024
Li27 -0.00005 0.00068 -0.00009
Li28 0.00026 -0.00003 0.00004
Li29 -0.00084 -0.00201 0.00163
Li30 0.00097 -0.00288 0.00282
N1 -0.00020 -0.00036 -0.00068
N2 0.00030 -0.00121 0.00151
N3 0.00064 -0.00007 -0.00132
N4 -0.00114 -0.00173 -0.00050
N5 -0.00098 0.00011 -0.00088
N6 0.00026 0.00233 0.00071
O1 0.00162 -0.01014 -0.00618
O2 -0.00006 -0.00117 0.00160
O3 0.00015 -0.00017 0.00030
O4 -0.00233 -0.01617 0.00061
O5 -0.00492 -0.01635 0.00009
O6 0.00010 0.00297 -0.00015
O7 -0.00002 0.00028 -0.00018
O8 0.00010 -0.01851 0.00204
O9 -0.00126 0.00833 -0.00003
O10 -0.00001 -0.00164 -0.00163
O11 -0.00011 -0.00031 -0.00030
O12 0.00153 0.00940 -0.00016

Li6 moved by 0.00233 0.00235 0.01463; energy -15521.792879
H1 0.00048 0.00029 -0.00001
H2 -0.00020 0.00011 0.00096
H3 0.00006 0.00024 -0.00035
H4 0.00011 0.00051 0.00045
H5 -0.00012 0.00018 -0.00049
H6 -0.00008 -0.00028 0.00030
H7 0.00090 -0.00001 -0.00052
H8 0.00013 0.00010 0.00092
H9 -0.00039 -0.00045 -0.00027
H10 -0.00009 0.00047 0.00075
H11 -0.00057 -0.00019 0.00061
H12 0.00047 -0.00028 0.00090
Li1 0.00011 0.00011 0.00217
Li2 -0.00045 -0.00115 0.02953
Li3 -0.00015 0.00437 -0.01055
Li4 -0.00002 -0.00013 0.00152
Li5 0.00018 0.00255 0.00200
Li6 -0.02134 -0.01204 -0.10416
Li7 -0.00008 0.00042 0.00148
Li8 0.00006 0.00013 0.00185
Li9 -0.00190 -0.00123 0.02869
Li10 0.00106 -0.00073 0.00343
Li11 -0.00032 -0.00017 0.00176
Li12 0.00003 -0.00049 0.00121
Li13 0.00848 -0.00232 -0.01674
Li14 0.00015 0.00028 0.00150
Li15 0.00016 -0.00074 0.00354
Li16 0.00174 0.00033 -0.00638
Li17 0.00001 -0.00033 0.00113
Li18 -0.00010 0.00011 0.00202
Li19 0.00073 0.00175 0.00077
Li20 -0.00079 0.00309 0.00196
Li21 0.00020 0.00009 0.00227
Li22 -0.00019 0.00164 0.00049
Li23 -0.00165 0.00411 -0.00995
Li24 -0.00012 -0.00024 0.00136
Li25 -0.00021 -0.00246 0.00075
Li26 -0.00055 0.00072 -0.00624
Li27 -0.00007 -0.00014 0.00188
Li28 0.00029 -0.00016 0.00175
Li29 -0.00003 -0.00096 0.00050
Li30 0.00012 -0.00210 0.00111
N1 -0.00021 -0.00035 -0.00298
N2 -0.00037 -0.00146 -0.00164
N3 0.00055 -0.00026 -0.00360
N4 -0.00092 0.00063 -0.00267
N5 -0.00088 0.00030 -0.00317
N6 0.00045 0.00071 -0.00122
O1 0.00426 0.00622 0.01574
O2 0.00061 -0.00100 -0.00472
O3 0.00016 -0.00019 -0.00348
O4 0.00112 0.00140 0.01985
O5 0.00228 0.00169 0.01997
O6 0.00007 -0.00060 -0.00226
O7 -0.00003 0.00000 -0.00337
O8 0.00700 -0.00154 0.02555
O9 0.00009 -0.00095 0.00592
O10 -0.00062 0.00184 -0.00414
O11 -0.00011 -0.00001 -0.00339
O12 0.00044 -0.00142 0.00568

Li6 moved by -0.00233 -0.00235 -0.01463; energy -15521.792876
H1 0.00042 0.00100 -0.00071
H2 0.00008 0.00027 0.00029
H3 -0.00054 0.00021 0.00011
H4 -0.00022 0.00012 0.00007
H5 0.00018 0.00037 -0.00103
H6 0.00033 0.00002 -0.00011
H7 0.00029 0.00031 -0.00074
H8 0.00001 0.00007 0.00011
H9 0.00028 -0.00028 0.00023
H10 -0.00007 0.00009 0.00001
H11 -0.00047 -0.00105 -0.00020
H12 0.00039 -0.00005 0.00021
Li1 -0.00013 -0.00015 -0.00122
Li2 0.00077 0.00143 -0.02902
Li3 0.00017 -0.00440 0.01014
Li4 -0.00008 0.00009 -0.00205
Li5 -0.00075 -0.00294 -0.00106
Li6 0.02238 0.01344 0.10422
Li7 0.00013 -0.00036 -0.00153
Li8 0.00018 -0.00008 -0.00145
Li9 0.00199 0.00110 -0.02930
Li10 -0.00122 0.00063 -0.00326
Li11 -0.00010 -0.00003 -0.00158
Li12 -0.00011 -0.00011 -0.00185
Li13 -0.00867 0.00273 0.01694
Li14 -0.00008 -0.00050 -0.00158
Li15 -0.00044 0.00094 -0.00310
Li16 -0.00145 -0.00029 0.00606
Li17 -0.00027 0.00020 -0.00157
Li18 -0.00012 0.00022 -0.00143
Li19 -0.00069 -0.00191 -0.00051
Li20 0.00070 -0.00341 -0.00166
Li21 0.00020 0.00020 -0.00093
Li22 0.00043 -0.00156 -0.00128
Li23 0.00196 -0.00444 0.01005
Li24 0.00018 0.00030 -0.00141
Li25 0.00053 0.00191 -0.00167
Li26 0.00042 -0.00066 0.00656
Li27 -0.00001 0.00008 -0.00199
Li28 0.00019 -0.00006 -0.00159
Li29 0.00012 0.00106 0.00000
Li30 -0.00010 0.00226 -0.00086
N1 -0.00024 -0.00019 0.00144
N2 0.00072 0.00061 0.00328
N3 0.00076 0.00011 0.00102
N4 -0.00150 -0.00249 0.00309
N5 -0.00111 -0.00022 0.00136
N6 0.00005 0.00172 0.00214
O1 -0.00409 -0.00667 -0.01627
O2 -0.00069 0.00159 0.00432
O3 0.00014 0.00015 0.00339
O4 -0.00069 -0.00166 -0.01929
O5 -0.00346 -0.00251 -0.02062
O6 0.00008 0.00061 0.00197
O7 -0.00001 -0.00001 0.00295
O8 -0.00703 0.00086 -0.02450
O9 -0.00022 0.00117 -0.00570
O10 0.00060 -0.00203 0.00412
O11 -0.00011 -0.00034 0.00320
O12 -0.00004 0.00257 -0.00620

Li7 moved by 0.01500 0.00000 0.00000; energy -15521.793019
H1 0.00045 0.00062 -0.00035
H2 -0.00010 0.00014 0.00070
H3 -0.00024 0.00023 -0.00013
H4 -0.00038 0.00054 0.00002
H5 0.00003 0.00028 -0.00076
H6 0.00040 -0.00035 0.00009
H7 0.00059 0.00016 -0.00062
H8 0.00029 0.00030 0.00079
H9 -0.00005 -0.00036 -0.00003
H10 -0.00031 0.00012 0.00023
H11 -0.00051 -0.00061 0.00020
H12 0.00039 -0.00020 0.00022
Li1 -0.00155 0.00041 0.00027
Li2 0.00020 0.00017 -0.00017
Li3 -0.00009 0.00003 -0.00001
Li4 -0.00650 -0.00015 0.00043
Li5 -0.00029 -0.00022 0.00047
Li6 0.00026 0.00011 -0.00013
Li7 -0.08815 0.01449 0.00060
Li8 -0.00680 -0.00079 -0.00029
Li9 0.00133 -0.00063 -0.00027
Li10 -0.00157 -0.00060 -0.00035
Li11 0.00434 -0.00130 0.00030
Li12 -0.00007 -0.00025 -0.00022
Li13 -0.00020 0.00016 -0.00006
Li14 0.05580 -0.00047 -0.00005
Li15 -0.00016 0.00010 0.00022
Li16 0.00001 0.00003 -0.00016
Li17 0.00405 0.00009 -0.00128
Li18 0.00112 0.00074 0.00062
Li19 -0.00642 0.00076 0.00004
Li20 0.00487 0.00097 0.00020
Li21 -0.00109 0.00077 0.00102
Li22 0.00013 0.00003 -0.00039
Li23 0.00037 -0.00018 0.00003
Li24 -0.00646 0.00001 -0.00075
Li25 0.00017 -0.00025 -0.00045
Li26 0.00004 0.00001 0.00028
Li27 0.00408 0.00017 0.00101
Li28 0.00141 0.00060 -0.00026
Li29 0.00138 -0.00052 0.00064
Li30 -0.00153 -0.00046 0.00052
N1 0.00001 0.00051 -0.00071
N2 0.00019 -0.00041 0.00084
N3 0.00045 0.00054 -0.00129
N4 -0.00123 -0.00094 0.00018
N5 -0.00068 -0.00136 -0.00075
N6 0.00025 0.00122 0.00045
O1 -0.00005 0.00147 -0.00011
O2 0.01294 -0.00282 -0.00292
O3 0.00795 -0.00290 0.00257
O4 0.00048 -0.00047 -0.00005
O5 -0.00005 -0.00086 -0.00020
O6 0.01412 -0.00406 0.00341
O7 0.00651 -0.00384 -0.00401
O8 -0.00037 0.00005 0.00025
O9 -0.00002 -0.00086 0.00055
O10 0.00013 -0.00057 -0.00005
O11 -0.00010 0.00003 -0.00001
O12 0.00019 0.00062 -0.00035

Li7 moved by -0.01500 0.00000 0.00000; energy -15521.793019
H1 0.00045 0.00067 -0.00037
H2 -0.00002 0.00024 0.00055
H3 -0.00024 0.00022 -0.00011
H4 0.00027 0.00009 0.00050
H5 0.00003 0.00028 -0.00075
H6 -0.00015 0.00008 0.00011
H7 0.00059 0.00015 -0.00063
H8 -0.00015 -0.00013 0.00024
H9 -0.00006 -0.00035 -0.00001
H10 0.00015 0.00044 0.00053
H11 -0.00052 -0.00062 0.00020
H12 0.00047 -0.00014 0.00089
Li1 0.00154 -0.00045 0.00069
Li2 0.00019 0.00019 -0.00018
Li3 0.00014 0.00012 -0.00034
Li4 0.00640 -0.00008 -0.00096
Li5 -0.00027 -0.00022 0.00047
Li6 0.00005 0.00017 0.00010
Li7 0.08814 -0.01446 -0.00118
Li8 0.00703 0.00085 0.00090
Li9 -0.00132 0.00048 0.00048
Li10 0.00143 0.00050 0.00051
Li11 -0.00476 0.00111 -0.00022
Li12 -0.00001 -0.00035 -0.00042
Li13 0.00002 0.00026 0.00026
Li14 -0.05571 0.00027 -0.00007
Li15 -0.00015 0.00012 0.00021
Li16 0.00028 -0.00001 -0.00017
Li17 -0.00431 -0.00031 0.00083
Li18 -0.00134 -0.00042 -0.00004
Li19 0.00646 -0.00090 0.00003
Li20 -0.00495 -0.00123 0.00021
Li21 0.00149 -0.00048 0.00033
Li22 0.00011 0.00003 -0.00039
Li23 -0.00006 -0.00033 0.00002
Li24 0.00651 0.00024 0.00070
Li25 0.00014 -0.00028 -0.00046
Li26 -0.00017 0.00007 0.00004
Li27 -0.00416 -0.00015 -0.00112
Li28 -0.00092 -0.00081 0.00041
Li29 -0.00129 0.00059 -0.00014
Li30 0.00154 0.00060 -0.00030
N1 -0.00046 -0.00105 -0.00083
N2 0.00019 -0.00043 0.00082
N3 0.00086 -0.00069 -0.00128
N4 -0.00121 -0.00094 0.00024
N5 -0.00132 0.00143 -0.00107
N6 0.00025 0.00122 0.00045
O1 0.00007 -0.00206 -0.00009
O2 -0.01378 0.00405 0.00309
O3 -0.00708 0.00317 -0.00300
O4 0.00049 -0.00035 -0.00005
O5 -0.00016 0.00105 0.00066
O6 -0.01315 0.00339 -0.00306
O7 -0.00708 0.00356 0.00329
O8 -0.00035 -0.00002 0.00012
O9 -0.00010 0.00107 -0.00031
O10 -0.00017 0.00041 0.00001
O11 -0.00012 -0.00038 -0.00018
O12 0.00022 0.00056 -0.00020

Li7 moved by 0.00466 0.01426 0.00000; energy -15521.793079
H1 0.00047 0.00055 -0.00036
H2 -0.00009 0.00022 0.00073
H3 -0.00025 0.00024 -0.00016
H4 -0.00042 0.00080 0.00029
H5 0.00002 0.00029 -0.00075
H6 0.00045 -0.00070 0.00045
H7 0.00061 0.00016 -0.00059
H8 0.00023 0.00045 0.00067
H9 -0.00007 -0.00042 -0.00005
H10 -0.00035 -0.00016 -0.00015
H11 -0.00053 -0.00060 0.00018
H12 0.00037 -0.00015 0.00006
Li1 -0.00119 0.00287 -0.00231
Li2 0.00017 0.00019 -0.00012
Li3 -0.00011 0.00042 -0.00048
Li4 -0.00241 0.02738 -0.00067
Li5 -0.00028 -0.00016 0.00040
Li6 0.00029 0.00049 0.00025
Li7 -0.01364 -0.07984 0.00151
Li8 -0.00281 -0.00826 0.00033
Li9 -0.00013 0.00180 0.00131
Li10 -0.00002 0.00295 0.00279
Li11 0.00233 -0.00470 0.00005
Li12 0.00000 -0.00010 -0.00009
Li13 -0.00022 0.00055 0.00039
Li14 0.01774 -0.01502 -0.00004
Li15 -0.00014 0.00013 0.00027
Li16 -0.00012 -0.00056 -0.00017
Li17 0.00133 0.00519 -0.00051
Li18 0.00081 0.00224 0.00181
Li19 -0.00113 -0.00746 0.00004
Li20 0.00040 -0.00414 0.00015
Li21 -0.00087 0.00272 0.00300
Li22 0.00011 0.00009 -0.00045
Li23 0.00042 -0.00095 0.00002
Li24 -0.00229 0.02675 0.00108
Li25 0.00013 -0.00034 -0.00045
Li26 0.00007 0.00040 -0.00011
Li27 0.00141 0.00528 0.00019
Li28 0.00113 0.00217 -0.00131
Li29 -0.00008 0.00193 -0.00096
Li30 0.00004 0.00315 -0.00265
N1 -0.00002 0.00097 0.00018
N2 0.00021 -0.00039 0.00087
N3 0.00049 0.00105 -0.00209
N4 -0.00126 -0.00089 0.00006
N5 -0.00064 -0.00213 -0.00071
N6 0.00028 0.00115 0.00045
O1 0.00006 -0.00225 -0.00010
O2 0.00131 0.01662 -0.00051
O3 -0.00043 0.01052 0.00545
O4 0.00047 -0.00078 -0.00004
O5 -0.00023 0.00096 -0.00206
O6 0.00124 0.01641 -0.00005
O7 -0.00211 0.00855 -0.00743
O8 -0.00038 0.00018 -0.00007
O9 -0.00019 0.00096 0.00244
O10 -0.00137 -0.00933 -0.00002
O11 0.00094 -0.00817 -0.00003
O12 0.00018 0.00074 0.00000

Li7 moved by -0.00466 -0.01426 0.00000; energy -15521.793079
H1 0.00042 0.00074 -0.00037
H2 -0.00003 0.00017 0.00053
H3 -0.00023 0.00021 -0.00008
H4 0.00031 -0.00017 0.00022
H5 0.00003 0.00026 -0.00076
H6 -0.00020 0.00044 -0.00026
H7 0.00057 0.00014 -0.00066
H8 -0.00009 -0.00029 0.00036
H9 -0.00004 -0.00030 0.00002
H10 0.00020 0.00072 0.00090
H11 -0.00050 -0.00064 0.00022
H12 0.00049 -0.00018 0.00104
Li1 0.00118 -0.00290 0.00323
Li2 0.00022 0.00016 -0.00022
Li3 0.00015 -0.00027 0.00013
Li4 0.00218 -0.02674 0.00009
Li5 -0.00028 -0.00028 0.00055
Li6 0.00002 -0.00021 -0.00028
Li7 0.01360 0.07983 -0.00064
Li8 0.00304 0.00831 0.00029
Li9 0.00015 -0.00199 -0.00109
Li10 -0.00014 -0.00304 -0.00256
Li11 -0.00274 0.00450 0.00015
Li12 -0.00009 -0.00050 -0.00054
Li13 0.00004 -0.00013 -0.00019
Li14 -0.01766 0.01481 -0.00008
Li15 -0.00018 0.00010 0.00016
Li16 0.00041 0.00058 -0.00016
Li17 -0.00164 -0.00534 0.00004
Li18 -0.00102 -0.00191 -0.00124
Li19 0.00117 0.00732 0.00002
Li20 -0.00049 0.00388 0.00014
Li21 0.00126 -0.00243 -0.00168
Li22 0.00012 -0.00003 -0.00032
Li23 -0.00011 0.00044 0.00002
Li24 0.00247 -0.02737 -0.00120
Li25 0.00017 -0.00019 -0.00046
Li26 -0.00021 -0.00031 0.00044
Li27 -0.00144 -0.00533 -0.00032
Li28 -0.00064 -0.00240 0.00146
Li29 0.00016 -0.00183 0.00146
Li30 0.00000 -0.00303 0.00295
N1 -0.00042 -0.00150 -0.00173
N2 0.00017 -0.00045 0.00078
N3 0.00082 -0.00121 -0.00049
N4 -0.00118 -0.00099 0.00036
N5 -0.00136 0.00220 -0.00111
N6 0.00023 0.00129 0.00046
O1 -0.00004 0.00167 -0.00012
O2 -0.00161 -0.01577 0.00027
O3 0.00134 -0.00977 -0.00615
O4 0.00050 -0.00003 -0.00007
O5 0.00001 -0.00075 0.00252
O6 -0.00083 -0.01668 -0.00001
O7 0.00154 -0.00930 0.00646
O8 -0.00034 -0.00015 0.00044
O9 0.00007 -0.00078 -0.00220
O10 0.00133 0.00917 -0.00008
O11 -0.00116 0.00782 -0.00011
O12 0.00023 0.00044 -0.00054

Li7 moved by 0.00233 0.00235 0.01463; energy -15521.793025
H1 0.00050 0.00019 -0.00013
H2 -0.00012 0.00029 0.00100
H3 0.00006 0.00005 -0.00007
H4 -0.00001 0.00043 0.00012
H5 -0.00022 0.00036 -0.00032
H6 -0.00005 -0.00023 0.00025
H7 0.00085 0.00013 -0.00015
H8 0.00011 0.00026 0.00069
H9 -0.00038 -0.00025 0.00003
H10 -0.00021 0.00030 0.00082
H11 -0.00056 -0.00025 0.00040
H12 0.00036 -0.00051 0.00087
Li1 0.00024 -0.00210 0.00143
Li2 0.00015 0.00020 0.00153
Li3 0.00020 -0.00028 0.00124
Li4 -0.00041 0.00380 -0.01041
Li5 -0.00023 -0.00036 0.00220
Li6 0.00038 0.00059 0.00142
Li7 -0.01024 -0.01053 -0.08613
Li8 -0.00165 -0.00120 0.02654
Li9 -0.00014 0.00155 0.00068
Li10 -0.00001 0.00334 0.00191
Li11 0.00075 -0.00120 0.00332
Li12 0.00005 -0.00007 0.00134
Li13 -0.00034 0.00067 0.00158
Li14 0.00880 -0.00262 -0.01690
Li15 -0.00020 0.00025 0.00198
Li16 0.00009 -0.00008 0.00176
Li17 0.00160 0.00092 -0.00671
Li18 0.00060 0.00188 0.00113
Li19 -0.00085 -0.00119 0.02541
Li20 0.00055 -0.00067 0.00350
Li21 -0.00068 0.00286 0.00254
Li22 0.00015 0.00000 0.00128
Li23 0.00022 -0.00036 0.00177
Li24 -0.00177 0.00584 -0.01005
Li25 0.00015 -0.00025 0.00140
Li26 -0.00023 -0.00030 0.00154
Li27 -0.00043 0.00074 -0.00616
Li28 0.00008 -0.00091 0.00037
Li29 0.00042 -0.00110 0.00052
Li30 -0.00035 -0.00253 0.00116
N1 -0.00049 0.00121 -0.00336
N2 0.00021 -0.00034 -0.00110
N3 0.00121 -0.00118 -0.00423
N4 -0.00137 -0.00048 -0.00225
N5 -0.00081 -0.00023 -0.00260
N6 0.00039 0.00069 -0.00189
O1 0.00001 -0.00043 -0.00190
O2 -0.00127 0.00379 0.02110
O3 0.00417 0.00629 0.01568
O4 0.00048 -0.00047 -0.00334
O5 -0.00102 -0.00183 -0.00479
O6 0.00489 0.00076 0.02219
O7 -0.00428 -0.00499 0.01112
O8 -0.00030 -0.00030 -0.00325
O9 0.00084 0.00211 -0.00408
O10 -0.00023 -0.00159 0.00610
O11 0.00015 -0.00160 0.00546
O12 0.00015 0.00095 -0.00363

Li7 moved by -0.00233 -0.00235 -0.01463; energy -15521.793023
H1 0.00040 0.00110 -0.00060
H2 0.00000 0.00010 0.00025
H3 -0.00054 0.00040 -0.00017
H4 -0.00010 0.00020 0.00040
H5 0.00028 0.00020 -0.00120
H6 0.00030 -0.00004 -0.00005
H7 0.00034 0.00018 -0.00110
H8 0.00003 -0.00010 0.00035
H9 0.00027 -0.00047 -0.00006
H10 0.00006 0.00025 -0.00007
H11 -0.00048 -0.00098 0.00000
H12 0.00050 0.00018 0.00023
Li1 -0.00024 0.00210 -0.00046
Li2 0.00023 0.00016 -0.00188
Li3 -0.00016 0.00043 -0.00160
Li4 0.00030 -0.00403 0.00982
Li5 -0.00033 -0.00008 -0.00126
Li6 -0.00006 -0.00030 -0.00146
Li7 0.01079 0.01115 0.08634
Li8 0.00195 0.00130 -0.02689
Li9 0.00015 -0.00170 -0.00050
Li10 -0.00014 -0.00337 -0.00173
Li11 -0.00120 0.00101 -0.00315
Li12 -0.00014 -0.00053 -0.00197
Li13 0.00015 -0.00024 -0.00138
Li14 -0.00873 0.00240 0.01683
Li15 -0.00012 -0.00002 -0.00155
Li16 0.00020 0.00009 -0.00208
Li17 -0.00186 -0.00103 0.00628
Li18 -0.00081 -0.00157 -0.00053
Li19 0.00083 0.00098 -0.02446
Li20 -0.00060 0.00039 -0.00319
Li21 0.00107 -0.00262 -0.00120
Li22 0.00009 0.00006 -0.00206
Li23 0.00010 -0.00016 -0.00172
Li24 0.00181 -0.00561 0.01008
Li25 0.00016 -0.00027 -0.00231
Li26 0.00009 0.00038 -0.00122
Li27 0.00035 -0.00082 0.00606
Li28 0.00040 0.00069 -0.00019
Li29 -0.00033 0.00118 -0.00006
Li30 0.00036 0.00263 -0.00094
N1 0.00006 -0.00177 0.00182
N2 0.00017 -0.00050 0.00275
N3 0.00008 0.00104 0.00166
N4 -0.00106 -0.00140 0.00267
N5 -0.00118 0.00031 0.00076
N6 0.00012 0.00174 0.00280
O1 0.00001 -0.00016 0.00173
O2 0.00068 -0.00270 -0.02102
O3 -0.00371 -0.00618 -0.01609
O4 0.00049 -0.00035 0.00324
O5 0.00077 0.00199 0.00521
O6 -0.00423 -0.00129 -0.02194
O7 0.00365 0.00436 -0.01243
O8 -0.00041 0.00032 0.00362
O9 -0.00092 -0.00187 0.00431
O10 0.00018 0.00142 -0.00611
O11 -0.00037 0.00126 -0.00568
O12 0.00026 0.00023 0.00308

Li8 moved by 0.01500 0.00000 0.00000; energy -15521.792962
H1 0.00028 0.00091 -0.00015
H2 -0.00004 -0.00049 0.00065
H3 -0.00037 0.00029 0.00000
H4 -0.00194 0.00194 -0.00262
H5 0.00018 0.00008 -0.00092
H6 0.00419 -0.00305 0.00010
H7 0.00060 0.00004 -0.00090
H8 0.00068 0.00130 0.00364
H9 0.00029 -0.00001 0.00005
H10 -0.00361 -0.00175 -0.00413
H11 -0.00038 -0.00075 0.00047
H12 0.00060 -0.00039 0.00030
Li1 -0.00622 -0.00172 0.00007
Li2 0.00019 0.00027 -0.00028
Li3 0.00001 0.00008 -0.00023
Li4 -0.00139 0.00048 0.00014
Li5 -0.00029 -0.00023 0.00045
Li6 0.00016 0.00015 -0.00008
Li7 -0.00688 -0.00078 -0.00074
Li8 -0.09575 0.00024 -0.00350
Li9 0.00009 -0.00005 0.00016
Li10 -0.00016 0.00000 0.00017
Li11 0.05515 -0.00008 0.00090
Li12 -0.00118 -0.00092 -0.00078
Li13 -0.00010 0.00022 0.00003
Li14 0.00470 -0.00126 0.00014
Li15 -0.00016 0.00019 0.00012
Li16 0.00013 -0.00001 -0.00023
Li17 0.00129 0.00054 -0.00064
Li18 0.00427 -0.00020 0.00175
Li19 -0.00014 -0.00013 0.00006
Li20 0.00015 -0.00020 0.00009
Li21 -0.00655 0.00115 0.00125
Li22 0.00012 0.00000 -0.00041
Li23 0.00017 -0.00027 -0.00004
Li24 -0.00162 0.00066 -0.00052
Li25 0.00016 -0.00033 -0.00060
Li26 -0.00006 0.00005 0.00011
Li27 0.00118 0.00053 0.00037
Li28 0.00387 0.00061 -0.00049
Li29 0.00016 0.00008 0.00005
Li30 -0.00011 0.00011 -0.00009
N1 0.01348 -0.00290 0.00775
N2 0.00004 -0.00092 0.00093
N3 0.00923 0.00003 -0.00549
N4 -0.00101 -0.00110 0.00066
N5 -0.00030 -0.00017 -0.00101
N6 0.00014 0.00202 0.00079
O1 0.00001 -0.00024 0.00002
O2 0.00000 0.00128 0.00027
O3 0.01464 0.00375 0.00354
O4 0.00049 -0.00043 0.00007
O5 -0.00011 0.00007 0.00029
O6 0.00007 0.00094 -0.00041
O7 0.01183 0.00151 -0.00150
O8 -0.00037 0.00002 0.00034
O9 -0.00006 0.00008 0.00032
O10 -0.00007 -0.00187 0.00013
O11 0.00004 0.00009 -0.00031
O12 0.00021 0.00059 -0.00015

Li8 moved by -0.01500 0.00000 0.00000; energy -15521.792958
H1 0.00062 0.00037 -0.00057
H2 -0.00009 0.00088 0.00060
H3 -0.00011 0.00016 -0.00024
H4 0.00183 -0.00134 0.00320
H5 -0.00013 0.00048 -0.00059
H6 -0.00399 0.00284 0.00000
H7 0.00059 0.00026 -0.00034
H8 -0.00055 -0.00123 -0.00272
H9 -0.00039 -0.00071 -0.00008
H10 0.00337 0.00231 0.00499
H11 -0.00066 -0.00049 -0.00007
H12 0.00026 0.00006 0.00081
Li1 0.00623 0.00150 0.00087
Li2 0.00019 0.00009 -0.00007
Li3 0.00003 0.00007 -0.00012
Li4 0.00130 -0.00053 -0.00068
Li5 -0.00027 -0.00021 0.00050
Li6 0.00015 0.00013 0.00005
Li7 0.00694 0.00085 0.00048
Li8 0.09619 -0.00035 0.00389
Li9 -0.00010 -0.00012 0.00004
Li10 0.00004 -0.00009 0.00001
Li11 -0.05557 -0.00006 -0.00073
Li12 0.00109 0.00033 0.00014
Li13 -0.00008 0.00020 0.00017
Li14 -0.00462 0.00105 -0.00013
Li15 -0.00015 0.00003 0.00032
Li16 0.00016 0.00003 -0.00010
Li17 -0.00154 -0.00069 0.00020
Li18 -0.00449 0.00046 -0.00116
Li19 0.00019 -0.00001 0.00019
Li20 -0.00024 -0.00006 0.00022
Li21 0.00696 -0.00067 0.00011
Li22 0.00011 0.00006 -0.00037
Li23 0.00014 -0.00023 0.00009
Li24 0.00166 -0.00059 0.00045
Li25 0.00015 -0.00019 -0.00031
Li26 -0.00007 0.00004 0.00022
Li27 -0.00126 -0.00058 -0.00047
Li28 -0.00339 -0.00076 0.00065
Li29 -0.00006 0.00000 0.00043
Li30 0.00011 0.00002 0.00033
N1 -0.01452 0.00284 -0.00985
N2 0.00033 0.00008 0.00073
N3 -0.00731 -0.00046 0.00255
N4 -0.00142 -0.00078 -0.00024
N5 -0.00170 0.00025 -0.00080
N6 0.00037 0.00041 0.00012
O1 0.00001 -0.00035 -0.00023
O2 -0.00005 -0.00073 -0.00070
O3 -0.01365 -0.00321 -0.00308
O4 0.00048 -0.00038 -0.00017
O5 -0.00011 0.00012 0.00017
O6 0.00007 -0.00092 0.00015
O7 -0.01269 -0.00214 0.00164
O8 -0.00034 0.00001 0.00003
O9 -0.00006 0.00012 -0.00008
O10 0.00002 0.00172 -0.00017
O11 -0.00026 -0.00044 0.00012
O12 0.00020 0.00058 -0.00040

Li8 moved by 0.00466 0.01426 0.00000; energy -15521.792950
H1 0.00059 -0.00006 -0.00023
H2 -0.00008 0.00067 0.00064
H3 -0.00036 0.00032 -0.00036
H4 -0.00322 0.00460 -0.00226
H5 -0.00005 0.00045 -0.00065
H6 0.00310 -0.00352 0.00347
H7 0.00075 0.00027 -0.00031
H8 0.00287 0.00324 -0.00093
H9 -0.00010 -0.00081 -0.00029
H10 -0.00309 -0.00457 -0.00136
H11 -0.00054 -0.00046 0.00006
H12 0.00045 0.00036 -0.00063
Li1 -0.00390 0.02644 -0.00007
Li2 0.00007 -0.00005 -0.00010
Li3 0.00001 0.00013 -0.00021
Li4 -0.00118 0.00318 0.00246
Li5 -0.00033 -0.00011 0.00040
Li6 0.00017 0.00016 0.00006
Li7 -0.00290 -0.00825 -0.00013
Li8 -0.02934 -0.09292 0.00171
Li9 -0.00006 0.00028 0.00048
Li10 -0.00001 0.00032 0.00048
Li11 0.01698 -0.01420 0.00043
Li12 0.00027 0.00118 0.00118
Li13 -0.00010 0.00024 0.00018
Li14 0.00265 -0.00469 0.00004
Li15 -0.00003 -0.00011 0.00028
Li16 0.00012 -0.00004 -0.00011
Li17 0.00073 0.00199 -0.00168
Li18 0.00077 0.00512 0.00074
Li19 0.00018 -0.00070 0.00017
Li20 -0.00017 -0.00082 0.00021
Li21 -0.00114 0.02721 0.00247
Li22 0.00017 0.00013 -0.00045
Li23 0.00018 -0.00033 0.00007
Li24 -0.00086 0.00328 -0.00305
Li25 0.00009 -0.00012 -0.00032
Li26 -0.00005 0.00010 0.00014
Li27 0.00100 0.00228 0.00133
Li28 0.00205 0.00527 -0.00050
Li29 -0.00002 0.00038 -0.00007
Li30 0.00006 0.00041 -0.00023
N1 0.00057 0.01493 -0.00484
N2 0.00032 0.00005 0.00121
N3 0.00094 0.00723 0.00166
N4 -0.00139 -0.00057 -0.00091
N5 -0.00145 -0.00647 -0.00036
N6 0.00034 0.00062 0.00022
O1 0.00001 -0.00061 -0.00015
O2 0.00006 0.00169 -0.00221
O3 0.00684 0.01870 0.00180
O4 0.00049 -0.00037 -0.00007
O5 -0.00011 0.00025 -0.00012
O6 0.00021 0.00162 0.00175
O7 0.00628 0.01787 -0.00153
O8 -0.00034 0.00009 0.00002
O9 -0.00005 0.00025 0.00033
O10 -0.00008 -0.00308 -0.00002
O11 0.00135 -0.00888 0.00040
O12 0.00020 0.00051 -0.00027

Li8 moved by -0.00466 -0.01426 0.00000; energy -15521.792948
H1 0.00030 0.00135 -0.00050
H2 -0.00005 -0.00027 0.00061
H3 -0.00012 0.00012 0.00012
H4 0.00310 -0.00397 0.00269
H5 0.00010 0.00010 -0.00086
H6 -0.00282 0.00325 -0.00326
H7 0.00043 0.00004 -0.00094
H8 -0.00274 -0.00314 0.00191
H9 -0.00001 0.00008 0.00025
H10 0.00289 0.00517 0.00229
H11 -0.00049 -0.00078 0.00034
H12 0.00043 -0.00068 0.00173
Li1 0.00373 -0.02580 0.00104
Li2 0.00032 0.00041 -0.00025
Li3 0.00003 0.00002 -0.00015
Li4 0.00108 -0.00322 -0.00295
Li5 -0.00023 -0.00033 0.00054
Li6 0.00014 0.00011 -0.00009
Li7 0.00295 0.00832 -0.00014
Li8 0.02972 0.09286 -0.00320
Li9 0.00006 -0.00045 -0.00028
Li10 -0.00012 -0.00041 -0.00031
Li11 -0.01737 0.01398 -0.00020
Li12 -0.00034 -0.00177 -0.00184
Li13 -0.00008 0.00018 0.00002
Li14 -0.00257 0.00448 -0.00015
Li15 -0.00029 0.00033 0.00015
Li16 0.00017 0.00006 -0.00022
Li17 -0.00098 -0.00211 0.00125
Li18 -0.00103 -0.00479 -0.00013
Li19 -0.00014 0.00056 0.00007
Li20 0.00009 0.00055 0.00010
Li21 0.00164 -0.02763 -0.00115
Li22 0.00007 -0.00007 -0.00033
Li23 0.00013 -0.00018 -0.00002
Li24 0.00090 -0.00322 0.00304
Li25 0.00022 -0.00040 -0.00059
Li26 -0.00008 -0.00001 0.00019
Li27 -0.00109 -0.00235 -0.00142
Li28 -0.00152 -0.00548 0.00068
Li29 0.00011 -0.00029 0.00056
Li30 -0.00006 -0.00027 0.00046
N1 -0.00124 -0.01529 0.00318
N2 0.00006 -0.00088 0.00045
N3 0.00050 -0.00745 -0.00433
N4 -0.00105 -0.00132 0.00133
N5 -0.00057 0.00653 -0.00141
N6 0.00017 0.00181 0.00069
O1 0.00001 0.00003 -0.00006
O2 -0.00010 -0.00112 0.00179
O3 -0.00542 -0.01750 -0.00081
O4 0.00048 -0.00045 -0.00003
O5 -0.00011 -0.00005 0.00059
O6 -0.00007 -0.00161 -0.00199
O7 -0.00746 -0.01905 0.00214
O8 -0.00037 -0.00006 0.00036
O9 -0.00006 -0.00005 -0.00008
O10 0.00004 0.00292 -0.00002
O11 -0.00157 0.00853 -0.00065
O12 0.00021 0.00067 -0.00027

Li8 moved by 0.00233 0.00235 0.01463; energy -15521.793040
H1 0.00069 -0.00030 0.00033
H2 -0.00034 0.00088 0.00155
H3 0.00001 -0.00032 -0.00003
H4 0.00194 -0.00241 0.00302
H5 -0.00019 0.00054 -0.00043
H6 0.00266 -0.00411 0.00365
H7 0.00086 0.00028 -0.00009
H8 0.00461 0.00004 0.00222
H9 -0.00054 -0.00056 0.00007
H10 -0.00571 0.00064 0.01485
H11 -0.00056 -0.00052 0.00035
H12 0.00079 -0.00078 0.00145
Li1 -0.00188 0.00378 -0.00983
Li2 0.00009 0.00007 0.00160
Li3 0.00001 -0.00001 0.00145
Li4 -0.00070 0.00330 0.00161
Li5 -0.00018 -0.00041 0.00210
Li6 0.00015 0.00021 0.00163
Li7 -0.00180 -0.00123 0.02706
Li8 -0.01876 -0.01214 -0.08298
Li9 -0.00019 0.00032 0.00161
Li10 0.00014 0.00038 0.00163
Li11 0.00912 -0.00231 -0.01624
Li12 0.00052 0.00177 0.00180
Li13 -0.00009 0.00029 0.00176
Li14 0.00127 -0.00097 0.00324
Li15 -0.00012 0.00011 0.00203
Li16 0.00014 0.00003 0.00157
Li17 -0.00005 -0.00102 -0.00006
Li18 -0.00071 0.00136 -0.00654
Li19 0.00001 -0.00016 0.00205
Li20 -0.00003 -0.00024 0.00196
Li21 -0.00007 0.00675 -0.00947
Li22 0.00009 -0.00006 0.00117
Li23 0.00016 -0.00024 0.00168
Li24 -0.00013 -0.00237 0.00092
Li25 0.00004 -0.00004 0.00133
Li26 -0.00005 -0.00003 0.00178
Li27 0.00059 0.00177 0.00070
Li28 0.00147 0.00115 -0.00609
Li29 0.00026 -0.00026 0.00161
Li30 -0.00022 -0.00025 0.00150
N1 0.00586 -0.00058 0.01700
N2 0.00040 0.00040 -0.00111
N3 -0.00377 0.00269 0.00814
N4 -0.00147 -0.00056 -0.00277
N5 -0.00127 -0.00144 0.00226
N6 0.00039 0.00053 -0.00150
O1 0.00001 -0.00032 -0.00328
O2 0.00088 -0.00122 -0.00497
O3 0.00602 0.00493 0.02268
O4 0.00049 -0.00029 -0.00343
O5 -0.00009 -0.00012 -0.00322
O6 -0.00084 0.00228 -0.00450
O7 0.00025 0.00236 0.02099
O8 -0.00026 -0.00015 -0.00322
O9 -0.00008 0.00034 -0.00321
O10 -0.00004 -0.00081 -0.00186
O11 0.00005 -0.00164 0.00597
O12 0.00013 0.00069 -0.00354

Li8 moved by -0.00233 -0.00235 -0.01463; energy -15521.793038
H1 0.00020 0.00160 -0.00107
H2 0.00021 -0.00050 -0.00029
H3 -0.00050 0.00077 -0.00020
H4 -0.00208 0.00309 -0.00254
H5 0.00025 0.00001 -0.00108
H6 -0.00249 0.00391 -0.00351
H7 0.00033 0.00003 -0.00115
H8 -0.00453 0.00008 -0.00130
H9 0.00044 -0.00015 -0.00010
H10 0.00584 -0.00013 -0.01443
H11 -0.00048 -0.00072 0.00006
H12 0.00008 0.00045 -0.00034
Li1 0.00187 -0.00400 0.01073
Li2 0.00030 0.00029 -0.00195
Li3 0.00003 0.00016 -0.00180
Li4 0.00061 -0.00329 -0.00214
Li5 -0.00038 -0.00003 -0.00116
Li6 0.00016 0.00007 -0.00167
Li7 0.00178 0.00125 -0.02637
Li8 0.01810 0.01104 0.08269
Li9 0.00019 -0.00049 -0.00142
Li10 -0.00026 -0.00046 -0.00145
Li11 -0.00955 0.00214 0.01642
Li12 -0.00060 -0.00240 -0.00245
Li13 -0.00009 0.00013 -0.00156
Li14 -0.00116 0.00075 -0.00332
Li15 -0.00019 0.00012 -0.00160
Li16 0.00015 -0.00001 -0.00189
Li17 -0.00019 0.00087 -0.00042
Li18 0.00050 -0.00102 0.00717
Li19 0.00003 0.00003 -0.00179
Li20 -0.00006 -0.00003 -0.00165
Li21 0.00049 -0.00630 0.01093
Li22 0.00014 0.00012 -0.00195
Li23 0.00015 -0.00026 -0.00163
Li24 0.00016 0.00240 -0.00100
Li25 0.00028 -0.00049 -0.00224
Li26 -0.00008 0.00012 -0.00145
Li27 -0.00067 -0.00182 -0.00083
Li28 -0.00099 -0.00140 0.00625
Li29 -0.00016 0.00034 -0.00113
Li30 0.00022 0.00038 -0.00126
N1 -0.00684 0.00061 -0.01899
N2 -0.00002 -0.00125 0.00277
N3 0.00555 -0.00321 -0.01109
N4 -0.00096 -0.00133 0.00320
N5 -0.00073 0.00155 -0.00409
N6 0.00012 0.00191 0.00240
O1 0.00001 -0.00027 0.00306
O2 -0.00089 0.00174 0.00451
O3 -0.00466 -0.00385 -0.02171
O4 0.00048 -0.00052 0.00333
O5 -0.00013 0.00031 0.00368
O6 0.00095 -0.00222 0.00422
O7 -0.00048 -0.00254 -0.02120
O8 -0.00045 0.00018 0.00359
O9 -0.00004 -0.00013 0.00345
O10 -0.00001 0.00065 0.00185
O11 -0.00026 0.00127 -0.00614
O12 0.00028 0.00048 0.00299

Li9 moved by 0.01500 0.00000 0.00000; energy -15521.793026
H1 0.00044 0.00063 -0.00036
H2 -0.00005 0.00019 0.00061
H3 -0.00025 0.00022 -0.00014
H4 -0.00005 0.00033 0.00028
H5 0.00003 0.00028 -0.00075
H6 0.00012 -0.00014 0.00012
H7 0.00060 0.00015 -0.00062
H8 0.00007 0.00008 0.00051
H9 -0.00005 -0.00036 -0.00003
H10 -0.00008 0.00027 0.00038
H11 -0.00052 -0.00061 0.00019
H12 0.00043 -0.00015 0.00054
Li1 0.00019 0.00019 0.00046
Li2 -0.00001 0.00010 -0.00019
Li3 -0.00140 0.00069 0.00028
Li4 0.00461 0.00119 -0.00032
Li5 -0.00037 -0.00018 0.00061
Li6 -0.00729 -0.00056 -0.00082
Li7 0.00135 -0.00055 -0.00031
Li8 0.00021 -0.00007 0.00001
Li9 -0.08724 -0.00928 0.00050
Li10 0.05552 0.00019 0.00007
Li11 -0.00032 -0.00021 -0.00015
Li12 -0.00005 -0.00030 -0.00031
Li13 0.00472 -0.00089 0.00058
Li14 -0.00138 -0.00069 -0.00032
Li15 0.00006 0.00000 0.00016
Li16 0.00119 0.00062 -0.00074
Li17 0.00116 -0.00064 0.00003
Li18 -0.00001 0.00007 0.00050
Li19 0.00414 -0.00016 0.00123
Li20 -0.00647 -0.00024 0.00087
Li21 0.00012 0.00006 0.00084
Li22 0.00021 0.00006 -0.00026
Li23 -0.00129 0.00034 -0.00039
Li24 -0.00137 -0.00060 0.00031
Li25 0.00006 -0.00022 -0.00060
Li26 0.00125 0.00055 0.00053
Li27 -0.00741 0.00071 0.00008
Li28 0.00005 0.00008 0.00010
Li29 0.00421 0.00005 -0.00083
Li30 -0.00641 -0.00032 -0.00060
N1 -0.00022 -0.00027 -0.00072
N2 0.00020 -0.00044 0.00081
N3 0.00067 -0.00008 -0.00129
N4 -0.00121 -0.00094 0.00024
N5 -0.00101 0.00003 -0.00096
N6 0.00026 0.00125 0.00045
O1 0.01376 0.00306 0.00311
O2 0.00905 0.00181 0.00106
O3 0.00020 -0.00100 -0.00015
O4 0.00055 0.00053 0.00024
O5 0.01154 0.00158 -0.00148
O6 0.00015 -0.00029 -0.00005
O7 -0.00006 0.00188 -0.00022
O8 -0.00010 0.00103 -0.00022
O9 -0.00001 0.00051 0.00008
O10 0.00735 0.00274 -0.00263
O11 -0.00007 -0.00109 -0.00002
O12 0.00017 -0.00117 -0.00035

Li9 moved by -0.01500 0.00000 0.00000; energy -15521.793026
H1 0.00045 0.00065 -0.00037
H2 -0.00007 0.00019 0.00064
H3 -0.00023 0.00022 -0.00010
H4 -0.00006 0.00030 0.00023
H5 0.00003 0.00028 -0.00077
H6 0.00013 -0.00012 0.00007
H7 0.00059 0.00016 -0.00063
H8 0.00007 0.00009 0.00052
H9 -0.00006 -0.00036 0.00000
H10 -0.00008 0.00028 0.00037
H11 -0.00052 -0.00062 0.00021
H12 0.00043 -0.00018 0.00057
Li1 -0.00021 -0.00023 0.00049
Li2 0.00040 0.00026 -0.00016
Li3 0.00145 -0.00055 -0.00064
Li4 -0.00472 -0.00123 -0.00031
Li5 -0.00019 -0.00026 0.00033
Li6 0.00761 0.00083 0.00056
Li7 -0.00130 0.00060 0.00023
Li8 0.00002 0.00012 0.00039
Li9 0.08717 0.00907 -0.00065
Li10 -0.05565 -0.00029 0.00010
Li11 -0.00009 0.00001 0.00033
Li12 -0.00003 -0.00029 -0.00033
Li13 -0.00490 0.00131 -0.00029
Li14 0.00147 0.00049 0.00024
Li15 -0.00038 0.00022 0.00027
Li16 -0.00090 -0.00060 0.00042
Li17 -0.00142 0.00052 -0.00049
Li18 -0.00021 0.00026 0.00009
Li19 -0.00409 -0.00005 -0.00097
Li20 0.00638 0.00017 -0.00056
Li21 0.00028 0.00022 0.00051
Li22 0.00002 0.00000 -0.00052
Li23 0.00160 -0.00084 0.00043
Li24 0.00142 0.00065 -0.00035
Li25 0.00025 -0.00031 -0.00031
Li26 -0.00139 -0.00045 -0.00020
Li27 0.00733 -0.00077 0.00004
Li28 0.00043 -0.00030 0.00006
Li29 -0.00411 0.00011 0.00132
Li30 0.00642 0.00026 0.00084
N1 -0.00023 -0.00027 -0.00082
N2 0.00019 -0.00040 0.00085
N3 0.00065 -0.00008 -0.00129
N4 -0.00123 -0.00095 0.00018
N5 -0.00098 0.00005 -0.00086
N6 0.00025 0.00118 0.00045
O1 -0.01296 -0.00301 -0.00275
O2 -0.00847 -0.00164 -0.00189
O3 0.00010 0.00096 0.00007
O4 0.00042 -0.00135 -0.00034
O5 -0.01249 -0.00196 0.00251
O6 0.00000 0.00030 -0.00020
O7 0.00002 -0.00189 -0.00020
O8 -0.00061 -0.00099 0.00059
O9 -0.00011 -0.00030 0.00016
O10 -0.00800 -0.00255 0.00223
O11 -0.00016 0.00073 -0.00017
O12 0.00024 0.00234 -0.00018

Li9 moved by 0.00466 0.01426 0.00000; energy -15521.792978
H1 0.00045 0.00062 -0.00028
H2 -0.00004 0.00024 0.00062
H3 -0.00021 0.00025 -0.00013
H4 -0.00002 0.00025 0.00022
H5 0.00002 0.00031 -0.00077
H6 0.00010 -0.00009 0.00009
H7 0.00057 0.00019 -0.00066
H8 0.00007 0.00009 0.00050
H9 -0.00008 -0.00040 -0.00004
H10 -0.00009 0.00027 0.00043
H11 -0.00051 -0.00063 0.00024
H12 0.00040 -0.00021 0.00062
Li1 0.00012 -0.00063 0.00050
Li2 0.00030 -0.00046 -0.00021
Li3 -0.00092 0.00324 0.00277
Li4 0.00035 -0.00387 -0.00025
Li5 -0.00024 0.00008 0.00080
Li6 -0.00287 -0.00865 0.00000
Li7 -0.00010 0.00193 0.00121
Li8 0.00018 0.00035 0.00047
Li9 -0.03589 -0.08670 -0.00275
Li10 0.01705 -0.01464 0.00011
Li11 -0.00029 0.00019 0.00039
Li12 -0.00004 -0.00024 -0.00036
Li13 0.00251 -0.00434 0.00024
Li14 0.00014 0.00271 0.00253
Li15 -0.00023 -0.00055 0.00008
Li16 0.00103 0.00194 -0.00148
Li17 -0.00024 0.00172 -0.00148
Li18 -0.00005 0.00046 -0.00001
Li19 0.00118 0.00512 0.00020
Li20 -0.00203 0.02649 0.00026
Li21 0.00012 0.00040 0.00043
Li22 0.00008 0.00031 -0.00006
Li23 -0.00087 0.00294 -0.00273
Li24 0.00015 0.00259 -0.00248
Li25 0.00020 0.00011 -0.00081
Li26 0.00088 0.00207 0.00166
Li27 -0.00166 -0.00833 0.00005
Li28 0.00010 -0.00070 0.00008
Li29 0.00134 0.00517 -0.00008
Li30 -0.00210 0.02711 -0.00055
N1 -0.00021 -0.00014 -0.00090
N2 0.00018 -0.00027 0.00074
N3 0.00069 -0.00029 -0.00130
N4 -0.00124 -0.00084 0.00032
N5 -0.00101 0.00015 -0.00081
N6 0.00024 0.00104 0.00042
O1 0.00718 0.01841 0.00208
O2 0.00476 0.01327 -0.00339
O3 0.00015 0.00089 -0.00186
O4 0.00065 0.00115 -0.00180
O5 0.00430 0.01617 0.00045
O6 -0.00103 -0.00841 -0.00005
O7 -0.00001 -0.00177 -0.00019
O8 -0.00013 0.00169 0.00203
O9 0.00133 -0.00845 -0.00004
O10 0.00521 0.01240 0.00372
O11 -0.00009 0.00070 0.00165
O12 0.00013 -0.00232 -0.00048

Li9 moved by -0.00466 -0.01426 0.00000; energy -15521.792981
H1 0.00044 0.00067 -0.00045
H2 -0.00008 0.00015 0.00063
H3 -0.00027 0.00020 -0.00011
H4 -0.00009 0.00038 0.00030
H5 0.00004 0.00025 -0.00074
H6 0.00016 -0.00018 0.00011
H7 0.00062 0.00011 -0.00059
H8 0.00007 0.00008 0.00053
H9 -0.00003 -0.00032 0.00001
H10 -0.00007 0.00028 0.00033
H11 -0.00053 -0.00060 0.00016
H12 0.00045 -0.00011 0.00049
Li1 -0.00014 0.00060 0.00045
Li2 0.00009 0.00082 -0.00014
Li3 0.00098 -0.00308 -0.00308
Li4 -0.00045 0.00383 -0.00027
Li5 -0.00032 -0.00052 0.00014
Li6 0.00319 0.00893 -0.00027
Li7 0.00013 -0.00185 -0.00129
Li8 0.00005 -0.00029 -0.00008
Li9 0.03573 0.08641 0.00116
Li10 -0.01718 0.01455 0.00011
Li11 -0.00013 -0.00039 -0.00021
Li12 -0.00005 -0.00035 -0.00027
Li13 -0.00269 0.00476 -0.00006
Li14 -0.00003 -0.00292 -0.00267
Li15 -0.00009 0.00077 0.00035
Li16 -0.00073 -0.00190 0.00115
Li17 0.00001 -0.00186 0.00101
Li18 -0.00017 -0.00013 0.00060
Li19 -0.00118 -0.00526 0.00007
Li20 0.00207 -0.02744 0.00007
Li21 0.00028 -0.00012 0.00092
Li22 0.00016 -0.00025 -0.00072
Li23 0.00117 -0.00345 0.00282
Li24 -0.00013 -0.00253 0.00238
Li25 0.00011 -0.00063 -0.00010
Li26 -0.00102 -0.00199 -0.00132
Li27 0.00158 0.00827 0.00008
Li28 0.00038 0.00048 0.00008
Li29 -0.00120 -0.00508 0.00058
Li30 0.00199 -0.02630 0.00080
N1 -0.00024 -0.00040 -0.00064
N2 0.00020 -0.00057 0.00092
N3 0.00062 0.00014 -0.00128
N4 -0.00120 -0.00105 0.00011
N5 -0.00098 -0.00007 -0.00100
N6 0.00027 0.00140 0.00049
O1 -0.00603 -0.01781 -0.00126
O2 -0.00465 -0.01300 0.00281
O3 0.00015 -0.00095 0.00178
O4 0.00033 -0.00196 0.00171
O5 -0.00551 -0.01704 0.00097
O6 0.00118 0.00842 -0.00014
O7 -0.00003 0.00177 -0.00023
O8 -0.00059 -0.00167 -0.00165
O9 -0.00145 0.00865 0.00023
O10 -0.00538 -0.01227 -0.00389
O11 -0.00013 -0.00103 -0.00184
O12 0.00028 0.00350 -0.00006

Li9 moved by 0.00233 0.00235 0.01463; energy -15521.792946
H1 0.00048 0.00023 -0.00011
H2 -0.00017 0.00012 0.00102
H3 0.00010 0.00011 -0.00009
H4 0.00018 0.00044 0.00047
H5 -0.00019 0.00029 -0.00032
H6 -0.00010 -0.00025 0.00028
H7 0.00086 0.00007 -0.00016
H8 0.00016 0.00011 0.00091
H9 -0.00039 -0.00024 0.00004
H10 -0.00006 0.00051 0.00077
H11 -0.00058 -0.00017 0.00047
H12 0.00045 -0.00034 0.00093
Li1 0.00016 0.00005 0.00229
Li2 0.00012 0.00009 0.00177
Li3 -0.00052 0.00348 0.00180
Li4 0.00050 -0.00049 0.00300
Li5 -0.00008 0.00009 0.00200
Li6 -0.00191 -0.00124 0.02943
Li7 -0.00023 0.00163 0.00059
Li8 0.00019 0.00044 0.00167
Li9 -0.01482 -0.01794 -0.09525
Li10 0.00859 -0.00246 -0.01674
Li11 -0.00047 0.00015 0.00160
Li12 -0.00005 -0.00035 0.00138
Li13 0.00121 -0.00051 0.00350
Li14 0.00033 0.00302 0.00178
Li15 -0.00014 0.00010 0.00203
Li16 0.00017 -0.00081 0.00018
Li17 0.00038 -0.00116 0.00008
Li18 -0.00020 -0.00010 0.00182
Li19 -0.00037 0.00059 -0.00603
Li20 -0.00036 0.00413 -0.00989
Li21 0.00032 -0.00011 0.00213
Li22 -0.00002 0.00043 0.00111
Li23 0.00013 -0.00247 0.00091
Li24 -0.00056 -0.00219 0.00104
Li25 -0.00004 -0.00059 0.00108
Li26 0.00049 0.00179 0.00094
Li27 -0.00102 -0.00125 0.02821
Li28 0.00026 -0.00026 0.00202
Li29 0.00174 0.00086 -0.00621
Li30 -0.00171 0.00398 -0.01019
N1 -0.00026 -0.00040 -0.00303
N2 0.00022 -0.00059 -0.00113
N3 0.00052 -0.00038 -0.00356
N4 -0.00134 -0.00028 -0.00223
N5 -0.00088 0.00044 -0.00327
N6 0.00044 0.00066 -0.00189
O1 0.00525 0.00426 0.02224
O2 0.00386 -0.00118 0.01578
O3 -0.00046 -0.00161 -0.00473
O4 0.00128 -0.00185 -0.00479
O5 0.00049 0.00341 0.02042
O6 -0.00011 -0.00142 0.00561
O7 -0.00004 -0.00003 -0.00243
O8 -0.00104 0.00210 -0.00439
O9 0.00026 -0.00135 0.00604
O10 -0.00164 0.00703 0.01532
O11 0.00047 0.00141 -0.00410
O12 0.00011 0.00003 -0.00217

Li9 moved by -0.00233 -0.00235 -0.01463; energy -15521.792945
H1 0.00042 0.00105 -0.00062
H2 0.00004 0.00027 0.00023
H3 -0.00058 0.00033 -0.00015
H4 -0.00028 0.00019 0.00005
H5 0.00025 0.00026 -0.00119
H6 0.00035 -0.00001 -0.00008
H7 0.00032 0.00024 -0.00109
H8 -0.00002 0.00006 0.00012
H9 0.00028 -0.00048 -0.00008
H10 -0.00009 0.00004 -0.00002
H11 -0.00046 -0.00107 -0.00007
H12 0.00040 0.00001 0.00017
Li1 -0.00018 -0.00008 -0.00134
Li2 0.00026 0.00027 -0.00212
Li3 0.00058 -0.00327 -0.00215
Li4 -0.00064 0.00047 -0.00354
Li5 -0.00047 -0.00052 -0.00106
Li6 0.00214 0.00146 -0.02865
Li7 0.00027 -0.00157 -0.00064
Li8 0.00004 -0.00039 -0.00127
Li9 0.01395 0.01691 0.09534
Li10 -0.00872 0.00239 0.01692
Li11 0.00006 -0.00035 -0.00142
Li12 -0.00004 -0.00025 -0.00201
Li13 -0.00136 0.00093 -0.00330
Li14 -0.00022 -0.00328 -0.00188
Li15 -0.00018 0.00012 -0.00159
Li16 0.00013 0.00083 -0.00054
Li17 -0.00062 0.00103 -0.00052
Li18 -0.00001 0.00044 -0.00122
Li19 0.00041 -0.00070 0.00629
Li20 0.00029 -0.00422 0.01025
Li21 0.00008 0.00040 -0.00078
Li22 0.00025 -0.00036 -0.00189
Li23 0.00017 0.00193 -0.00088
Li24 0.00060 0.00227 -0.00108
Li25 0.00034 0.00006 -0.00199
Li26 -0.00062 -0.00168 -0.00063
Li27 0.00102 0.00127 -0.02912
Li28 0.00022 0.00004 -0.00186
Li29 -0.00164 -0.00080 0.00670
Li30 0.00171 -0.00404 0.01038
N1 -0.00019 -0.00014 0.00149
N2 0.00016 -0.00024 0.00278
N3 0.00079 0.00023 0.00099
N4 -0.00110 -0.00160 0.00265
N5 -0.00111 -0.00036 0.00146
N6 0.00007 0.00177 0.00279
O1 -0.00419 -0.00378 -0.02144
O2 -0.00349 0.00129 -0.01680
O3 0.00079 0.00159 0.00468
O4 -0.00028 0.00100 0.00467
O5 -0.00092 -0.00342 -0.01968
O6 0.00026 0.00146 -0.00589
O7 0.00000 0.00003 0.00198
O8 0.00029 -0.00203 0.00473
O9 -0.00037 0.00155 -0.00576
O10 0.00120 -0.00682 -0.01594
O11 -0.00072 -0.00180 0.00392
O12 0.00030 0.00114 0.00167

Li10 moved by 0.01500 0.00000 0.00000; energy -15521.793030
H1 0.00045 0.00065 -0.00037
H2 -0.00007 0.00019 0.00065
H3 -0.00024 0.00022 -0.00010
H4 -0.00006 0.00030 0.00023
H5 0.00003 0.00028 -0.00077
H6 0.00013 -0.00012 0.00007
H7 0.00059 0.00016 -0.00063
H8 0.00007 0.00009 0.00052
H9 -0.00006 -0.00036 0.00000
H10 -0.00008 0.00028 0.00037
H11 -0.00052 -0.00062 0.00021
H12 0.00043 -0.00018 0.00057
Li1 -0.00022 -0.00022 0.00050
Li2 0.00039 0.00026 -0.00016
Li3 0.00132 -0.00053 -0.00059
Li4 -0.00767 -0.00073 -0.00013
Li5 -0.00019 -0.00027 0.00034
Li6 0.00476 0.00128 0.00028
Li7 -0.00148 0.00060 0.00019
Li8 0.00002 0.00012 0.00040
Li9 0.05558 -0.00024 0.00016
Li10 -0.08656 0.00686 -0.00051
Li11 -0.00009 0.00001 0.00032
Li12 -0.00003 -0.00030 -0.00033
Li13 -0.00775 0.00089 -0.00102
Li14 0.00134 0.00047 0.00025
Li15 -0.00037 0.00023 0.00028
Li16 -0.00100 -0.00071 0.00061
Li17 -0.00155 0.00051 -0.00047
Li18 -0.00021 0.00026 0.00008
Li19 -0.00640 0.00016 -0.00062
Li20 0.00412 -0.00004 -0.00091
Li21 0.00028 0.00022 0.00052
Li22 0.00002 0.00000 -0.00053
Li23 0.00146 -0.00081 0.00039
Li24 0.00128 0.00063 -0.00035
Li25 0.00024 -0.00031 -0.00032
Li26 -0.00156 -0.00048 -0.00027
Li27 0.00464 -0.00122 -0.00011
Li28 0.00043 -0.00030 0.00006
Li29 -0.00635 -0.00009 0.00097
Li30 0.00411 0.00027 0.00120
N1 -0.00023 -0.00027 -0.00082
N2 0.00019 -0.00040 0.00084
N3 0.00065 -0.00007 -0.00129
N4 -0.00123 -0.00095 0.00018
N5 -0.00098 0.00005 -0.00086
N6 0.00025 0.00119 0.00045
O1 0.01170 -0.00169 -0.00159
O2 0.00880 -0.00126 -0.00145
O3 0.00016 0.00096 0.00008
O4 0.00049 -0.00134 -0.00032
O5 0.01242 -0.00188 0.00221
O6 0.00006 0.00031 -0.00019
O7 -0.00005 -0.00188 -0.00020
O8 -0.00049 -0.00099 0.00056
O9 0.00014 -0.00028 0.00018
O10 0.00880 -0.00193 0.00154
O11 -0.00010 0.00074 -0.00018
O12 0.00013 0.00236 -0.00017

Li10 moved by -0.01500 0.00000 0.00000; energy -15521.793032
H1 0.00045 0.00063 -0.00035
H2 -0.00005 0.00019 0.00061
H3 -0.00025 0.00022 -0.00014
H4 -0.00005 0.00033 0.00028
H5 0.00003 0.00028 -0.00075
H6 0.00012 -0.00014 0.00012
H7 0.00060 0.00015 -0.00062
H8 0.00007 0.00008 0.00051
H9 -0.00005 -0.00036 -0.00003
H10 -0.00008 0.00027 0.00038
H11 -0.00052 -0.00061 0.00019
H12 0.00043 -0.00015 0.00054
Li1 0.00020 0.00019 0.00045
Li2 0.00000 0.00009 -0.00019
Li3 -0.00128 0.00070 0.00024
Li4 0.00757 0.00069 -0.00017
Li5 -0.00037 -0.00017 0.00060
Li6 -0.00444 -0.00100 -0.00023
Li7 0.00152 -0.00052 -0.00024
Li8 0.00022 -0.00007 -0.00001
Li9 -0.05558 0.00008 0.00004
Li10 0.08646 -0.00694 0.00042
Li11 -0.00032 -0.00021 -0.00014
Li12 -0.00005 -0.00030 -0.00031
Li13 0.00759 -0.00047 0.00098
Li14 -0.00126 -0.00069 -0.00035
Li15 0.00006 -0.00001 0.00016
Li16 0.00130 0.00074 -0.00094
Li17 0.00131 -0.00065 0.00003
Li18 -0.00001 0.00007 0.00051
Li19 0.00645 -0.00010 0.00086
Li20 -0.00421 -0.00030 0.00122
Li21 0.00012 0.00006 0.00083
Li22 0.00021 0.00006 -0.00025
Li23 -0.00115 0.00029 -0.00033
Li24 -0.00123 -0.00056 0.00028
Li25 0.00006 -0.00022 -0.00059
Li26 0.00142 0.00056 0.00059
Li27 -0.00472 0.00116 -0.00009
Li28 0.00005 0.00007 0.00010
Li29 0.00644 -0.00002 -0.00048
Li30 -0.00411 -0.00005 -0.00096
N1 -0.00022 -0.00027 -0.00072
N2 0.00019 -0.00044 0.00081
N3 0.00067 -0.00008 -0.00129
N4 -0.00121 -0.00094 0.00025
N5 -0.00101 0.00003 -0.00095
N6 0.00026 0.00125 0.00045
O1 -0.01244 0.00170 0.00191
O2 -0.00949 0.00141 0.00060
O3 0.00014 -0.00100 -0.00017
O4 0.00048 0.00052 0.00022
O5 -0.01189 0.00151 -0.00120
O6 0.00009 -0.00029 -0.00005
O7 0.00001 0.00188 -0.00022
O8 -0.00022 0.00102 -0.00020
O9 -0.00026 0.00049 0.00007
O10 -0.00824 0.00215 -0.00196
O11 -0.00012 -0.00109 -0.00001
O12 0.00028 -0.00119 -0.00036

Li10 moved by 0.00466 0.01426 0.00000; energy -15521.793059
H1 0.00046 0.00062 -0.00028
H2 -0.00005 0.00024 0.00063
H3 -0.00021 0.00025 -0.00011
H4 -0.00002 0.00024 0.00020
H5 0.00002 0.00031 -0.00077
H6 0.00010 -0.00008 0.00007
H7 0.00057 0.00019 -0.00066
H8 0.00007 0.00009 0.00050
H9 -0.00009 -0.00040 -0.00003
H10 -0.00009 0.00028 0.00043
H11 -0.00051 -0.00064 0.00025
H12 0.00041 -0.00022 0.00063
Li1 -0.00001 -0.00076 0.00052
Li2 0.00042 -0.00040 -0.00019
Li3 -0.00015 0.00181 0.00105
Li4 -0.00306 -0.00902 -0.00009
Li5 -0.00018 0.00005 0.00071
Li6 0.00044 -0.00365 0.00024
Li7 -0.00097 0.00337 0.00286
Li8 0.00013 0.00041 0.00061
Li9 0.01750 -0.01481 0.00006
Li10 -0.02034 -0.08031 0.00035
Li11 -0.00022 0.00027 0.00054
Li12 -0.00003 -0.00024 -0.00036
Li13 -0.00183 -0.00840 -0.00034
Li14 0.00097 0.00212 0.00137
Li15 -0.00036 -0.00047 0.00012
Li16 0.00042 0.00194 -0.00185
Li17 -0.00113 0.00305 -0.00300
Li18 -0.00011 0.00052 -0.00013
Li19 -0.00220 0.02657 -0.00184
Li20 0.00137 0.00511 -0.00030
Li21 0.00017 0.00046 0.00033
Li22 0.00002 0.00028 -0.00013
Li23 0.00000 0.00160 -0.00114
Li24 0.00097 0.00215 -0.00143
Li25 0.00025 0.00007 -0.00070
Li26 0.00006 0.00270 0.00278
Li27 0.00250 -0.00465 -0.00004
Li28 0.00022 -0.00083 0.00007
Li29 -0.00233 0.02712 0.00050
Li30 0.00145 0.00526 0.00040
N1 -0.00021 -0.00014 -0.00094
N2 0.00017 -0.00026 0.00074
N3 0.00069 -0.00029 -0.00131
N4 -0.00125 -0.00084 0.00028
N5 -0.00100 0.00016 -0.00079
N6 0.00024 0.00102 0.00041
O1 0.00246 0.01524 -0.00098
O2 0.00092 0.01243 -0.00399
O3 0.00015 0.00152 -0.00183
O4 0.00043 0.00055 -0.00197
O5 0.00257 0.01536 0.00141
O6 0.00119 -0.00818 -0.00009
O7 -0.00004 -0.00296 -0.00020
O8 -0.00045 0.00104 0.00219
O9 -0.00128 -0.00872 0.00002
O10 0.00066 0.01186 0.00407
O11 -0.00012 0.00127 0.00159
O12 0.00021 -0.00120 -0.00044

Li10 moved by -0.00466 -0.01426 0.00000; energy -15521.793061
H1 0.00044 0.00067 -0.00044
H2 -0.00007 0.00015 0.00062
H3 -0.00027 0.00020 -0.00013
H4 -0.00008 0.00039 0.00031
H5 0.00004 0.00025 -0.00074
H6 0.00015 -0.00018 0.00013
H7 0.00062 0.00011 -0.00059
H8 0.00007 0.00007 0.00053
H9 -0.00002 -0.00032 0.00000
H10 -0.00007 0.00028 0.00033
H11 -0.00053 -0.00060 0.00015
H12 0.00045 -0.00011 0.00048
Li1 -0.00001 0.00073 0.00043
Li2 -0.00003 0.00076 -0.00016
Li3 0.00021 -0.00167 -0.00139
Li4 0.00295 0.00898 -0.00019
Li5 -0.00037 -0.00049 0.00023
Li6 -0.00013 0.00392 -0.00029
Li7 0.00101 -0.00331 -0.00296
Li8 0.00011 -0.00035 -0.00021
Li9 -0.01750 0.01463 0.00011
Li10 0.02030 0.08025 0.00098
Li11 -0.00020 -0.00046 -0.00036
Li12 -0.00005 -0.00036 -0.00027
Li13 0.00166 0.00883 0.00030
Li14 -0.00089 -0.00232 -0.00148
Li15 0.00005 0.00069 0.00031
Li16 -0.00010 -0.00191 0.00155
Li17 0.00089 -0.00318 0.00251
Li18 -0.00011 -0.00019 0.00073
Li19 0.00236 -0.02740 0.00213
Li20 -0.00151 -0.00539 0.00059
Li21 0.00023 -0.00017 0.00102
Li22 0.00022 -0.00022 -0.00065
Li23 0.00030 -0.00210 0.00121
Li24 -0.00092 -0.00210 0.00135
Li25 0.00005 -0.00059 -0.00021
Li26 -0.00022 -0.00261 -0.00240
Li27 -0.00258 0.00459 -0.00004
Li28 0.00026 0.00060 0.00009
Li29 0.00230 -0.02635 -0.00003
Li30 -0.00140 -0.00512 -0.00017
N1 -0.00024 -0.00040 -0.00060
N2 0.00021 -0.00058 0.00091
N3 0.00063 0.00014 -0.00127
N4 -0.00119 -0.00104 0.00014
N5 -0.00099 -0.00008 -0.00102
N6 0.00027 0.00141 0.00050
O1 -0.00267 -0.01553 0.00095
O2 -0.00172 -0.01278 0.00282
O3 0.00015 -0.00157 0.00174
O4 0.00054 -0.00135 0.00187
O5 -0.00256 -0.01545 -0.00077
O6 -0.00104 0.00820 -0.00011
O7 0.00001 0.00296 -0.00022
O8 -0.00027 -0.00103 -0.00182
O9 0.00116 0.00893 0.00016
O10 -0.00001 -0.01115 -0.00480
O11 -0.00010 -0.00161 -0.00179
O12 0.00020 0.00238 -0.00011

Li10 moved by 0.00233 0.00235 0.01463; energy -15521.792940
H1 0.00048 0.00024 -0.00011
H2 -0.00017 0.00012 0.00102
H3 0.00010 0.00011 -0.00007
H4 0.00017 0.00043 0.00045
H5 -0.00020 0.00029 -0.00033
H6 -0.00010 -0.00025 0.00027
H7 0.00086 0.00007 -0.00018
H8 0.00016 0.00011 0.00090
H9 -0.00039 -0.00025 0.00004
H10 -0.00006 0.00051 0.00077
H11 -0.00058 -0.00017 0.00048
H12 0.00045 -0.00034 0.00094
Li1 0.00010 -0.00002 0.00246
Li2 0.00020 0.00010 0.00162
Li3 -0.00020 0.00163 0.00047
Li4 -0.00126 -0.00152 0.02897
Li5 -0.00005 0.00007 0.00194
Li6 0.00096 -0.00030 0.00334
Li7 -0.00072 0.00350 0.00189
Li8 0.00018 0.00048 0.00176
Li9 0.00865 -0.00253 -0.01673
Li10 -0.01250 -0.01240 -0.09720
Li11 -0.00043 0.00018 0.00165
Li12 -0.00005 -0.00035 0.00137
Li13 -0.00214 -0.00097 0.03038
Li14 0.00069 0.00166 0.00070
Li15 -0.00022 0.00012 0.00224
Li16 -0.00020 -0.00178 0.00100
Li17 0.00003 -0.00221 0.00072
Li18 -0.00024 -0.00008 0.00177
Li19 -0.00167 0.00270 -0.01033
Li20 0.00166 0.00069 -0.00637
Li21 0.00033 -0.00008 0.00206
Li22 -0.00007 0.00043 0.00111
Li23 0.00057 -0.00140 0.00034
Li24 -0.00009 -0.00087 0.00024
Li25 0.00002 -0.00059 0.00110
Li26 0.00010 0.00321 0.00201
Li27 0.00081 -0.00091 0.00321
Li28 0.00032 -0.00033 0.00186
Li29 -0.00031 0.00450 -0.00974
Li30 -0.00039 0.00091 -0.00602
N1 -0.00024 -0.00039 -0.00304
N2 0.00019 -0.00056 -0.00112
N3 0.00052 -0.00038 -0.00356
N4 -0.00134 -0.00028 -0.00223
N5 -0.00090 0.00045 -0.00325
N6 0.00043 0.00064 -0.00188
O1 0.00046 0.00171 0.02005
O2 -0.00090 -0.00146 0.01578
O3 0.00081 -0.00132 -0.00472
O4 -0.00034 -0.00215 -0.00489
O5 0.00275 0.00278 0.02119
O6 0.00024 -0.00131 0.00563
O7 -0.00005 -0.00062 -0.00241
O8 0.00068 0.00169 -0.00405
O9 -0.00015 -0.00145 0.00599
O10 0.00351 0.00575 0.01676
O11 -0.00068 0.00170 -0.00408
O12 0.00013 0.00056 -0.00218

Li10 moved by -0.00233 -0.00235 -0.01463; energy -15521.792935
H1 0.00041 0.00105 -0.00061
H2 0.00004 0.00027 0.00023
H3 -0.00058 0.00033 -0.00017
H4 -0.00028 0.00020 0.00006
H5 0.00025 0.00026 -0.00119
H6 0.00035 -0.00002 -0.00007
H7 0.00032 0.00024 -0.00107
H8 -0.00002 0.00006 0.00012
H9 0.00029 -0.00047 -0.00007
H10 -0.00010 0.00004 -0.00001
H11 -0.00046 -0.00106 -0.00007
H12 0.00040 0.00001 0.00016
Li1 -0.00012 -0.00001 -0.00152
Li2 0.00019 0.00026 -0.00197
Li3 0.00025 -0.00146 -0.00084
Li4 0.00121 0.00154 -0.03033
Li5 -0.00050 -0.00051 -0.00100
Li6 -0.00061 0.00056 -0.00337
Li7 0.00076 -0.00349 -0.00196
Li8 0.00005 -0.00043 -0.00135
Li9 -0.00865 0.00234 0.01692
Li10 0.01305 0.01301 0.09759
Li11 0.00002 -0.00038 -0.00146
Li12 -0.00004 -0.00025 -0.00201
Li13 0.00184 0.00131 -0.02935
Li14 -0.00061 -0.00189 -0.00077
Li15 -0.00009 0.00010 -0.00179
Li16 0.00050 0.00178 -0.00134
Li17 -0.00027 0.00210 -0.00115
Li18 0.00003 0.00042 -0.00117
Li19 0.00172 -0.00264 0.01060
Li20 -0.00175 -0.00093 0.00669
Li21 0.00006 0.00037 -0.00070
Li22 0.00029 -0.00036 -0.00189
Li23 -0.00026 0.00089 -0.00032
Li24 0.00014 0.00093 -0.00028
Li25 0.00028 0.00006 -0.00202
Li26 -0.00026 -0.00306 -0.00168
Li27 -0.00091 0.00085 -0.00332
Li28 0.00017 0.00010 -0.00170
Li29 0.00039 -0.00459 0.01016
Li30 0.00040 -0.00079 0.00625
N1 -0.00021 -0.00015 0.00150
N2 0.00019 -0.00027 0.00278
N3 0.00079 0.00023 0.00098
N4 -0.00110 -0.00160 0.00265
N5 -0.00110 -0.00038 0.00144
N6 0.00008 0.00179 0.00279
O1 -0.00095 -0.00178 -0.01972
O2 0.00006 0.00122 -0.01717
O3 -0.00055 0.00130 0.00465
O4 0.00128 0.00130 0.00475
O5 -0.00243 -0.00312 -0.02012
O6 -0.00010 0.00134 -0.00591
O7 0.00001 0.00063 0.00195
O8 -0.00136 -0.00162 0.00442
O9 0.00003 0.00164 -0.00572
O10 -0.00338 -0.00574 -0.01712
O11 0.00048 -0.00208 0.00391
O12 0.00028 0.00061 0.00167

Li11 moved by 0.01500 0.00000 0.00000; energy -15521.792969
H1 0.00062 0.00039 -0.00057
H2 -0.00002 0.00085 0.00045
H3 -0.00010 0.00019 -0.00027
H4 0.00174 -0.00269 0.00408
H5 -0.00009 0.00045 -0.00063
H6 -0.00423 0.00225 -0.00072
H7 0.00060 0.00024 -0.00039
H8 -0.00149 -0.00102 -0.00198
H9 -0.00036 -0.00071 -0.00008
H10 0.00405 0.00222 0.00307
H11 -0.00067 -0.00050 -0.00011
H12 0.00012 -0.00001 0.00076
Li1 0.00442 0.00057 0.00200
Li2 0.00019 0.00008 -0.00025
Li3 0.00003 0.00008 -0.00029
Li4 0.00137 -0.00063 -0.00066
Li5 -0.00027 -0.00020 0.00031
Li6 0.00015 0.00012 -0.00012
Li7 0.00457 0.00121 0.00010
Li8 0.05548 -0.00002 0.00094
Li9 -0.00011 -0.00013 -0.00015
Li10 0.00005 -0.00009 -0.00015
Li11 -0.09457 -0.00230 0.00052
Li12 0.00073 0.00012 -0.00005
Li13 -0.00008 0.00019 -0.00001
Li14 -0.00763 0.00056 -0.00093
Li15 -0.00014 0.00002 0.00013
Li16 0.00016 0.00003 -0.00028
Li17 -0.00149 -0.00053 0.00020
Li18 -0.00612 0.00138 -0.00004
Li19 0.00019 -0.00002 0.00000
Li20 -0.00024 -0.00007 0.00003
Li21 0.00405 0.00004 0.00020
Li22 0.00011 0.00006 -0.00055
Li23 0.00014 -0.00024 -0.00009
Li24 0.00131 -0.00047 0.00036
Li25 0.00014 -0.00019 -0.00051
Li26 -0.00007 0.00004 0.00005
Li27 -0.00164 -0.00075 -0.00061
Li28 -0.00596 -0.00224 0.00072
Li29 -0.00005 0.00002 0.00026
Li30 0.00010 0.00004 0.00014
N1 0.01102 0.00705 -0.01223
N2 0.00031 0.00003 0.00093
N3 0.01018 -0.00004 0.00267
N4 -0.00138 -0.00077 -0.00003
N5 -0.00164 0.00020 -0.00117
N6 0.00037 0.00051 0.00037
O1 0.00001 -0.00035 0.00011
O2 0.00002 -0.00062 -0.00042
O3 0.01072 -0.00028 -0.00061
O4 0.00048 -0.00038 0.00019
O5 -0.00011 0.00013 0.00053
O6 0.00012 -0.00104 0.00051
O7 0.01512 -0.00472 0.00391
O8 -0.00035 0.00002 0.00038
O9 -0.00006 0.00012 0.00028
O10 -0.00008 0.00171 0.00019
O11 0.00002 -0.00048 -0.00051
O12 0.00021 0.00057 -0.00004

Li11 moved by -0.01500 0.00000 0.00000; energy -15521.792976
H1 0.00028 0.00089 -0.00016
H2 -0.00011 -0.00047 0.00081
H3 -0.00039 0.00025 0.00003
H4 -0.00184 0.00338 -0.00364
H5 0.00015 0.00011 -0.00088
H6 0.00441 -0.00256 0.00109
H7 0.00058 0.00007 -0.00086
H8 0.00165 0.00124 0.00311
H9 0.00025 -0.00001 0.00005
H10 -0.00423 -0.00168 -0.00241
H11 -0.00036 -0.00073 0.00051
H12 0.00073 -0.00032 0.00035
Li1 -0.00444 -0.00053 -0.00106
Li2 0.00020 0.00027 -0.00009
Li3 0.00001 0.00007 -0.00006
Li4 -0.00147 0.00061 0.00014
Li5 -0.00029 -0.00024 0.00063
Li6 0.00016 0.00016 0.00009
Li7 -0.00453 -0.00114 -0.00007
Li8 -0.05524 0.00003 -0.00059
Li9 0.00011 -0.00004 0.00035
Li10 -0.00018 0.00000 0.00033
Li11 0.09410 0.00201 -0.00034
Li12 -0.00081 -0.00071 -0.00059
Li13 -0.00010 0.00023 0.00021
Li14 0.00773 -0.00077 0.00062
Li15 -0.00017 0.00020 0.00031
Li16 0.00013 -0.00001 -0.00005
Li17 0.00124 0.00040 -0.00066
Li18 0.00592 -0.00087 0.00062
Li19 -0.00015 -0.00012 0.00025
Li20 0.00016 -0.00020 0.00029
Li21 -0.00365 0.00016 0.00113
Li22 0.00013 0.00000 -0.00023
Li23 0.00017 -0.00027 0.00013
Li24 -0.00126 0.00051 -0.00041
Li25 0.00017 -0.00033 -0.00040
Li26 -0.00006 0.00005 0.00028
Li27 0.00155 0.00068 0.00049
Li28 0.00647 0.00183 -0.00055
Li29 0.00015 0.00007 0.00022
Li30 -0.00010 0.00009 0.00010
N1 -0.01083 -0.00705 0.01013
N2 0.00007 -0.00086 0.00072
N3 -0.00936 -0.00050 -0.00570
N4 -0.00107 -0.00112 0.00045
N5 -0.00035 -0.00013 -0.00063
N6 0.00014 0.00192 0.00053
O1 0.00001 -0.00023 -0.00033
O2 -0.00007 0.00118 -0.00001
O3 -0.01125 0.00083 0.00107
O4 0.00049 -0.00044 -0.00029
O5 -0.00011 0.00006 -0.00007
O6 0.00003 0.00106 -0.00077
O7 -0.01440 0.00406 -0.00377
O8 -0.00036 0.00001 -0.00001
O9 -0.00006 0.00008 -0.00004
O10 0.00004 -0.00186 -0.00023
O11 -0.00024 0.00014 0.00033
O12 0.00020 0.00061 -0.00051

Li11 moved by 0.00466 0.01426 0.00000; energy -15521.792945
H1 0.00070 -0.00021 -0.00040
H2 0.00011 0.00117 0.00079
H3 -0.00023 0.00031 -0.00049
H4 -0.00275 0.00154 0.00488
H5 -0.00009 0.00055 -0.00061
H6 0.00112 -0.00406 -0.00179
H7 0.00068 0.00032 -0.00024
H8 0.00051 0.00260 0.00361
H9 -0.00029 -0.00102 -0.00030
H10 0.00023 -0.00142 -0.00204
H11 -0.00070 -0.00043 -0.00017
H12 -0.00002 0.00048 -0.00084
Li1 0.00191 0.00489 0.00145
Li2 0.00008 -0.00010 -0.00026
Li3 0.00001 0.00014 -0.00039
Li4 0.00000 0.00168 0.00090
Li5 -0.00031 -0.00010 0.00018
Li6 0.00017 0.00015 -0.00012
Li7 0.00029 -0.00383 -0.00023
Li8 0.01729 -0.01405 0.00051
Li9 -0.00014 0.00022 0.00023
Li10 0.00007 0.00027 0.00021
Li11 -0.03175 -0.09265 0.00559
Li12 0.00054 0.00120 0.00066
Li13 -0.00010 0.00022 0.00000
Li14 -0.00169 -0.00871 -0.00093
Li15 -0.00003 -0.00017 0.00011
Li16 0.00013 -0.00003 -0.00030
Li17 0.00014 0.00292 -0.00279
Li18 -0.00145 0.02662 0.00155
Li19 0.00030 -0.00069 -0.00004
Li20 -0.00031 -0.00079 -0.00001
Li21 0.00099 0.00524 0.00134
Li22 0.00014 0.00015 -0.00066
Li23 0.00017 -0.00032 -0.00012
Li24 -0.00024 0.00210 -0.00127
Li25 0.00008 -0.00008 -0.00047
Li26 -0.00006 0.00010 -0.00005
Li27 -0.00018 0.00269 0.00250
Li28 -0.00331 0.02617 0.00005
Li29 -0.00008 0.00039 -0.00019
Li30 0.00013 0.00043 -0.00031
N1 0.01121 0.01638 -0.01417
N2 0.00033 0.00034 0.00135
N3 0.00473 0.01217 0.00252
N4 -0.00156 -0.00049 -0.00080
N5 -0.00004 -0.00587 -0.00083
N6 0.00045 0.00024 0.00035
O1 0.00001 -0.00066 0.00020
O2 -0.00015 0.00131 -0.00217
O3 0.00182 0.01645 -0.00009
O4 0.00048 -0.00035 0.00031
O5 -0.00011 0.00028 0.00030
O6 -0.00003 0.00080 0.00244
O7 0.00236 0.01600 0.00039
O8 -0.00035 0.00010 0.00037
O9 -0.00006 0.00026 0.00067
O10 0.00002 -0.00199 0.00026
O11 -0.00142 -0.00930 -0.00080
O12 0.00021 0.00049 0.00010

Li11 moved by -0.00466 -0.01426 0.00000; energy -15521.792950
H1 0.00020 0.00150 -0.00032
H2 -0.00023 -0.00079 0.00046
H3 -0.00025 0.00013 0.00025
H4 0.00264 -0.00088 -0.00444
H5 0.00014 0.00001 -0.00091
H6 -0.00091 0.00368 0.00215
H7 0.00050 -0.00002 -0.00101
H8 -0.00035 -0.00242 -0.00260
H9 0.00018 0.00030 0.00027
H10 -0.00038 0.00196 0.00285
H11 -0.00034 -0.00081 0.00057
H12 0.00088 -0.00081 0.00193
Li1 -0.00186 -0.00492 -0.00053
Li2 0.00031 0.00046 -0.00009
Li3 0.00003 0.00002 0.00004
Li4 -0.00008 -0.00173 -0.00141
Li5 -0.00025 -0.00034 0.00076
Li6 0.00014 0.00013 0.00009
Li7 -0.00025 0.00390 0.00015
Li8 -0.01709 0.01413 -0.00017
Li9 0.00014 -0.00040 -0.00003
Li10 -0.00020 -0.00036 -0.00004
Li11 0.03096 0.09235 -0.00367
Li12 -0.00061 -0.00179 -0.00130
Li13 -0.00008 0.00020 0.00020
Li14 0.00178 0.00851 0.00061
Li15 -0.00028 0.00039 0.00033
Li16 0.00017 0.00005 -0.00002
Li17 -0.00037 -0.00306 0.00239
Li18 0.00134 -0.02699 -0.00102
Li19 -0.00025 0.00055 0.00029
Li20 0.00022 0.00052 0.00033
Li21 -0.00064 -0.00497 -0.00002
Li22 0.00009 -0.00009 -0.00011
Li23 0.00014 -0.00019 0.00017
Li24 0.00027 -0.00203 0.00124
Li25 0.00023 -0.00045 -0.00043
Li26 -0.00008 -0.00001 0.00038
Li27 0.00007 -0.00275 -0.00255
Li28 0.00364 -0.02573 0.00006
Li29 0.00018 -0.00030 0.00068
Li30 -0.00013 -0.00029 0.00055
N1 -0.01061 -0.01592 0.01157
N2 0.00005 -0.00117 0.00031
N3 -0.00408 -0.01305 -0.00590
N4 -0.00088 -0.00139 0.00122
N5 -0.00196 0.00595 -0.00093
N6 0.00005 0.00218 0.00055
O1 0.00001 0.00007 -0.00042
O2 0.00010 -0.00073 0.00173
O3 -0.00172 -0.01625 0.00016
O4 0.00049 -0.00047 -0.00042
O5 -0.00010 -0.00008 0.00016
O6 0.00018 -0.00080 -0.00270
O7 -0.00211 -0.01634 -0.00059
O8 -0.00037 -0.00007 0.00000
O9 -0.00005 -0.00005 -0.00044
O10 -0.00006 0.00184 -0.00031
O11 0.00120 0.00895 0.00055
O12 0.00020 0.00069 -0.00065

Li11 moved by 0.00233 0.00235 0.01463; energy -15521.793005
H1 0.00039 -0.00008 0.00014
H2 -0.00030 0.00074 0.00160
H3 0.00001 -0.00021 0.00000
H4 0.00323 0.00230 0.00264
H5 -0.00019 0.00049 -0.00045
H6 -0.00280 -0.00456 0.01469
H7 0.00085 0.00032 -0.00007
H8 0.00157 0.00497 0.00705
H9 -0.00058 -0.00049 0.00022
H10 0.00269 0.00246 0.00458
H11 -0.00053 -0.00053 0.00036
H12 0.00074 -0.00089 0.00159
Li1 -0.00073 0.00026 -0.00636
Li2 0.00013 0.00013 0.00156
Li3 0.00002 -0.00001 0.00143
Li4 -0.00013 0.00163 0.00028
Li5 -0.00016 -0.00044 0.00211
Li6 0.00015 0.00022 0.00162
Li7 0.00081 -0.00062 0.00317
Li8 0.00950 -0.00225 -0.01613
Li9 -0.00027 0.00035 0.00159
Li10 0.00020 0.00040 0.00154
Li11 -0.01438 -0.01055 -0.08836
Li12 0.00034 0.00077 0.00091
Li13 -0.00009 0.00030 0.00175
Li14 -0.00177 -0.00189 0.02979
Li15 -0.00016 0.00016 0.00201
Li16 0.00015 0.00003 0.00154
Li17 -0.00047 -0.00238 0.00073
Li18 -0.00146 0.00529 -0.00950
Li19 0.00011 -0.00020 0.00191
Li20 -0.00013 -0.00026 0.00211
Li21 0.00167 0.00118 -0.00553
Li22 0.00008 -0.00008 0.00118
Li23 0.00016 -0.00025 0.00166
Li24 0.00041 -0.00108 0.00023
Li25 0.00006 -0.00008 0.00129
Li26 -0.00005 -0.00004 0.00176
Li27 -0.00005 0.00331 0.00174
Li28 -0.00057 0.00380 -0.01002
Li29 0.00023 -0.00026 0.00164
Li30 -0.00017 -0.00025 0.00147
N1 -0.00783 -0.00475 0.01024
N2 0.00038 0.00023 -0.00116
N3 0.00493 0.00181 0.01315
N4 -0.00128 -0.00072 -0.00248
N5 -0.00091 -0.00050 0.00212
N6 0.00035 0.00061 -0.00142
O1 0.00001 -0.00038 -0.00324
O2 -0.00099 -0.00162 -0.00537
O3 0.00051 0.00239 0.02047
O4 0.00048 -0.00032 -0.00341
O5 -0.00012 -0.00010 -0.00317
O6 0.00102 0.00201 -0.00416
O7 0.00556 0.00042 0.02267
O8 -0.00026 -0.00016 -0.00317
O9 -0.00004 0.00038 -0.00318
O10 -0.00002 -0.00027 -0.00175
O11 -0.00042 -0.00142 0.00587
O12 0.00013 0.00072 -0.00351

Li11 moved by -0.00233 -0.00235 -0.01463; energy -15521.793004
H1 0.00051 0.00137 -0.00087
H2 0.00017 -0.00036 -0.00035
H3 -0.00049 0.00066 -0.00023
H4 -0.00334 -0.00166 -0.00223
H5 0.00024 0.00006 -0.00106
H6 0.00322 0.00449 -0.01479
H7 0.00033 -0.00001 -0.00118
H8 -0.00143 -0.00491 -0.00612
H9 0.00048 -0.00022 -0.00026
H10 -0.00294 -0.00195 -0.00391
H11 -0.00050 -0.00071 0.00005
H12 0.00012 0.00057 -0.00048
Li1 0.00072 -0.00030 0.00732
Li2 0.00026 0.00023 -0.00191
Li3 0.00003 0.00016 -0.00178
Li4 0.00004 -0.00165 -0.00083
Li5 -0.00040 0.00000 -0.00116
Li6 0.00017 0.00006 -0.00165
Li7 -0.00073 0.00067 -0.00322
Li8 -0.00927 0.00228 0.01653
Li9 0.00026 -0.00051 -0.00138
Li10 -0.00032 -0.00048 -0.00136
Li11 0.01469 0.01118 0.08828
Li12 -0.00041 -0.00137 -0.00153
Li13 -0.00009 0.00012 -0.00155
Li14 0.00175 0.00158 -0.02906
Li15 -0.00015 0.00006 -0.00158
Li16 0.00014 0.00000 -0.00186
Li17 0.00023 0.00222 -0.00120
Li18 0.00124 -0.00480 0.01016
Li19 -0.00006 0.00005 -0.00166
Li20 0.00004 -0.00001 -0.00178
Li21 -0.00127 -0.00087 0.00689
Li22 0.00016 0.00014 -0.00195
Li23 0.00015 -0.00026 -0.00160
Li24 -0.00036 0.00113 -0.00031
Li25 0.00025 -0.00045 -0.00220
Li26 -0.00008 0.00012 -0.00143
Li27 -0.00005 -0.00330 -0.00184
Li28 0.00104 -0.00421 0.01014
Li29 -0.00013 0.00034 -0.00115
Li30 0.00017 0.00037 -0.00123
N1 0.00761 0.00441 -0.01181
N2 0.00000 -0.00107 0.00281
N3 -0.00453 -0.00285 -0.01666
N4 -0.00117 -0.00116 0.00290
N5 -0.00110 0.00058 -0.00394
N6 0.00016 0.00182 0.00230
O1 0.00001 -0.00021 0.00302
O2 0.00091 0.00214 0.00489
O3 -0.00073 -0.00194 -0.02004
O4 0.00049 -0.00050 0.00330
O5 -0.00009 0.00029 0.00362
O6 -0.00084 -0.00195 0.00389
O7 -0.00508 -0.00099 -0.02260
O8 -0.00045 0.00019 0.00353
O9 -0.00007 -0.00016 0.00342
O10 -0.00002 0.00010 0.00174
O11 0.00020 0.00104 -0.00603
O12 0.00028 0.00045 0.00296

Li12 moved by 0.01500 0.00000 0.00000; energy -15521.793244
H1 -0.00005 -0.00209 0.00092
H2 0.00892 0.00358 -0.00166
H3 0.00018 0.00045 -0.00002
H4 0.00051 0.00017 0.00056
H5 0.00660 -0.00353 -0.00361
H6 0.00072 -0.00030 -0.00021
H7 0.00707 -0.00359 0.00217
H8 0.00924 0.00359 0.00290
H9 0.00035 -0.00011 -0.00012
H10 -0.00182 0.00274 0.00204
H11 -0.00101 -0.00336 -0.00108
H12 -0.00123 0.00247 -0.00114
Li1 0.00076 0.00033 0.00026
Li2 -0.00075 -0.00022 0.00016
Li3 0.00007 0.00005 -0.00025
Li4 -0.00002 0.00004 -0.00039
Li5 0.00052 -0.00023 0.00047
Li6 0.00011 0.00012 0.00007
Li7 -0.00001 0.00009 0.00007
Li8 -0.00102 0.00072 0.00084
Li9 -0.00001 -0.00008 0.00009
Li10 -0.00006 -0.00004 0.00008
Li11 0.00057 0.00025 0.00029
Li12 -0.05805 0.01806 -0.00010
Li13 -0.00004 0.00019 0.00018
Li14 0.00007 -0.00004 0.00008
Li15 0.00064 0.00012 0.00021
Li16 0.00032 0.00014 -0.00016
Li17 -0.00006 -0.00019 -0.00022
Li18 0.00239 -0.00121 0.00031
Li19 0.00002 -0.00006 0.00013
Li20 -0.00004 -0.00012 0.00016
Li21 -0.00310 -0.00053 0.00062
Li22 -0.00082 -0.00037 -0.00071
Li23 0.00006 -0.00022 0.00002
Li24 -0.00005 -0.00009 -0.00003
Li25 -0.00383 -0.00015 -0.00040
Li26 -0.00011 0.00002 0.00008
Li27 -0.00008 0.00003 -0.00016
Li28 -0.00090 0.00057 -0.00056
Li29 0.00005 0.00003 0.00025
Li30 -0.00001 0.00005 0.00012
N1 -0.00047 -0.00039 -0.00076
N2 -0.00005 -0.00185 0.00083
N3 0.00405 -0.00375 -0.00666
N4 0.01294 -0.00461 0.00474
N5 0.00217 -0.00389 0.00478
N6 0.01470 -0.00293 -0.00461
O1 0.00001 -0.00032 -0.00010
O2 -0.00002 0.00026 -0.00021
O3 0.00022 -0.00147 -0.00004
O4 0.00053 0.00070 -0.00005
O5 -0.00010 0.00010 0.00021
O6 0.00007 0.00001 -0.00019
O7 -0.00010 0.00063 -0.00025
O8 -0.00020 -0.00042 0.00036
O9 -0.00005 0.00012 0.00014
O10 -0.00002 -0.00007 0.00004
O11 -0.00020 0.00047 -0.00006
O12 0.00036 0.00015 -0.00044

Li12 moved by -0.01500 0.00000 0.00000; energy -15521.793245
H1 0.00100 0.00334 -0.00164
H2 -0.00913 -0.00330 0.00297
H3 -0.00067 -0.00001 -0.00022
H4 -0.00062 0.00046 -0.00004
H5 -0.00643 0.00401 0.00201
H6 -0.00047 0.00004 0.00041
H7 -0.00599 0.00397 -0.00350
H8 -0.00901 -0.00332 -0.00181
H9 -0.00045 -0.00061 0.00008
H10 0.00160 -0.00227 -0.00131
H11 -0.00008 0.00215 0.00149
H12 0.00215 -0.00271 0.00223
Li1 -0.00078 -0.00037 0.00069
Li2 0.00113 0.00058 -0.00050
Li3 -0.00003 0.00010 -0.00010
Li4 -0.00009 -0.00008 -0.00014
Li5 -0.00108 -0.00022 0.00047
Li6 0.00020 0.00016 -0.00010
Li7 0.00005 -0.00002 -0.00013
Li8 0.00125 -0.00066 -0.00044
Li9 0.00001 -0.00009 0.00011
Li10 -0.00007 -0.00005 0.00009
Li11 -0.00098 -0.00045 -0.00011
Li12 0.05796 -0.01866 0.00009
Li13 -0.00014 0.00023 0.00002
Li14 0.00001 -0.00016 -0.00017
Li15 -0.00095 0.00011 0.00022
Li16 -0.00003 -0.00012 -0.00016
Li17 -0.00019 0.00005 -0.00022
Li18 -0.00261 0.00154 0.00032
Li19 0.00002 -0.00008 0.00012
Li20 -0.00004 -0.00015 0.00015
Li21 0.00350 0.00081 0.00065
Li22 0.00106 0.00043 -0.00006
Li23 0.00025 -0.00029 0.00002
Li24 0.00010 0.00015 -0.00003
Li25 0.00414 -0.00038 -0.00040
Li26 -0.00002 0.00007 0.00025
Li27 -0.00001 -0.00009 0.00005
Li28 0.00139 -0.00080 0.00072
Li29 0.00004 0.00006 0.00024
Li30 0.00001 0.00009 0.00012
N1 0.00002 -0.00015 -0.00078
N2 0.00044 0.00102 0.00084
N3 -0.00249 0.00377 0.00436
N4 -0.01571 0.00329 -0.00488
N5 -0.00441 0.00379 -0.00633
N6 -0.01386 0.00479 0.00496
O1 0.00001 -0.00027 -0.00011
O2 -0.00002 0.00030 -0.00021
O3 0.00008 0.00142 -0.00005
O4 0.00044 -0.00152 -0.00006
O5 -0.00012 0.00009 0.00026
O6 0.00007 0.00000 -0.00007
O7 0.00007 -0.00064 -0.00017
O8 -0.00051 0.00045 0.00002
O9 -0.00007 0.00008 0.00010
O10 -0.00002 -0.00009 -0.00008
O11 -0.00002 -0.00082 -0.00014
O12 0.00005 0.00103 -0.00010

Li12 moved by 0.00466 0.01426 0.00000; energy -15521.793259
H1 -0.00457 0.00905 -0.00281
H2 0.00353 -0.00006 -0.00139
H3 0.00053 0.00252 -0.00025
H4 -0.00073 0.00202 0.00049
H5 0.00321 -0.00292 -0.00082
H6 -0.00057 0.00154 -0.00013
H7 0.00380 -0.00304 -0.00055
H8 0.00379 -0.00024 0.00258
H9 0.00073 0.00196 0.00011
H10 0.00304 0.01163 0.00510
H11 -0.00544 0.00766 0.00265
H12 0.00356 0.01116 -0.00396
Li1 0.00064 0.00149 -0.00035
Li2 0.00028 0.00196 -0.00199
Li3 0.00010 0.00027 0.00000
Li4 -0.00008 0.00020 -0.00053
Li5 -0.00038 0.00113 0.00149
Li6 0.00008 0.00035 -0.00020
Li7 0.00006 0.00023 0.00019
Li8 -0.00083 0.00191 0.00226
Li9 -0.00001 -0.00003 0.00004
Li10 -0.00006 0.00001 0.00003
Li11 0.00042 0.00138 0.00092
Li12 -0.00061 -0.05849 -0.00051
Li13 -0.00001 0.00042 -0.00009
Li14 0.00000 0.00010 0.00021
Li15 -0.00024 0.00146 -0.00082
Li16 0.00022 -0.00054 -0.00016
Li17 -0.00020 -0.00050 -0.00022
Li18 0.00225 -0.00378 0.00027
Li19 0.00001 -0.00011 0.00015
Li20 -0.00003 -0.00016 0.00018
Li21 -0.00160 -0.00439 0.00058
Li22 0.00022 0.00182 0.00140
Li23 0.00003 -0.00068 0.00003
Li24 0.00009 -0.00041 -0.00002
Li25 -0.00047 -0.00532 -0.00039
Li26 -0.00014 0.00024 0.00034
Li27 -0.00001 0.00019 -0.00029
Li28 -0.00072 0.00183 -0.00200
Li29 0.00007 0.00002 0.00027
Li30 -0.00002 0.00004 0.00015
N1 0.00152 -0.00619 -0.00079
N2 -0.00147 -0.00869 0.00088
N3 -0.00087 0.00364 -0.00697
N4 -0.00391 0.01231 -0.00378
N5 -0.00283 0.00329 0.00514
N6 -0.00215 0.01434 0.00408
O1 0.00001 -0.00051 -0.00008
O2 -0.00002 0.00010 -0.00019
O3 0.00021 -0.00222 -0.00003
O4 0.00048 -0.00178 -0.00004
O5 -0.00010 0.00017 0.00039
O6 0.00007 0.00011 -0.00032
O7 -0.00021 0.00106 -0.00137
O8 -0.00045 0.00041 0.00154
O9 -0.00005 0.00022 -0.00004
O10 -0.00002 -0.00001 0.00016
O11 -0.00030 0.00088 0.00109
O12 0.00011 0.00098 -0.00162

Li12 moved by -0.00466 -0.01426 0.00000; energy -15521.793268
H1 0.00538 -0.00770 0.00210
H2 -0.00369 0.00049 0.00266
H3 -0.00104 -0.00207 0.00001
H4 0.00063 -0.00138 0.00003
H5 -0.00320 0.00350 -0.00067
H6 0.00082 -0.00181 0.00034
H7 -0.00257 0.00333 -0.00068
H8 -0.00361 0.00035 -0.00154
H9 -0.00082 -0.00269 -0.00014
H10 -0.00314 -0.01089 -0.00420
H11 0.00450 -0.00897 -0.00223
H12 -0.00276 -0.01167 0.00522
Li1 -0.00065 -0.00152 0.00130
Li2 0.00009 -0.00161 0.00161
Li3 -0.00006 -0.00012 -0.00036
Li4 -0.00002 -0.00024 0.00000
Li5 -0.00020 -0.00156 -0.00056
Li6 0.00023 -0.00007 0.00017
Li7 -0.00001 -0.00017 -0.00025
Li8 0.00107 -0.00186 -0.00185
Li9 0.00001 -0.00014 0.00016
Li10 -0.00007 -0.00010 0.00014
Li11 -0.00085 -0.00158 -0.00073
Li12 0.00053 0.05789 -0.00070
Li13 -0.00016 0.00000 0.00028
Li14 0.00007 -0.00031 -0.00030
Li15 -0.00006 -0.00125 0.00124
Li16 0.00008 0.00056 -0.00016
Li17 -0.00005 0.00037 -0.00023
Li18 -0.00246 0.00411 0.00031
Li19 0.00003 -0.00003 0.00010
Li20 -0.00006 -0.00010 0.00013
Li21 0.00200 0.00467 0.00067
Li22 0.00004 -0.00175 -0.00221
Li23 0.00029 0.00017 0.00002
Li24 -0.00004 0.00047 -0.00003
Li25 0.00078 0.00479 -0.00039
Li26 0.00001 -0.00015 -0.00002
Li27 -0.00007 -0.00025 0.00018
Li28 0.00119 -0.00205 0.00218
Li29 0.00003 0.00007 0.00021
Li30 0.00002 0.00010 0.00009
N1 -0.00197 0.00565 -0.00079
N2 0.00185 0.00785 0.00086
N3 0.00247 -0.00344 0.00476
N4 0.00120 -0.01408 0.00391
N5 0.00054 -0.00357 -0.00659
N6 0.00293 -0.01202 -0.00346
O1 0.00002 -0.00007 -0.00013
O2 -0.00002 0.00046 -0.00024
O3 0.00009 0.00218 -0.00005
O4 0.00049 0.00097 -0.00006
O5 -0.00011 0.00002 0.00009
O6 0.00008 -0.00010 0.00007
O7 0.00017 -0.00106 0.00096
O8 -0.00026 -0.00037 -0.00117
O9 -0.00006 -0.00001 0.00029
O10 -0.00002 -0.00015 -0.00019
O11 0.00008 -0.00123 -0.00127
O12 0.00030 0.00018 0.00108

Li12 moved by 0.00233 0.00235 0.01463; energy -15521.793169
H1 -0.00039 0.00412 -0.00218
H2 0.00149 -0.00090 -0.00277
H3 -0.00123 0.00150 -0.00145
H4 -0.00119 -0.00061 -0.00153
H5 0.00302 0.00011 -0.00119
H6 0.00114 0.00136 -0.00186
H7 -0.00004 -0.00149 -0.00048
H8 0.00168 0.00184 -0.00170
H9 0.00127 -0.00081 -0.00133
H10 0.00249 0.00577 -0.00034
H11 -0.00137 -0.00198 -0.00106
H12 -0.00145 -0.00132 -0.00213
Li1 -0.00007 -0.00065 0.00133
Li2 0.00019 -0.00138 0.00163
Li3 0.00018 0.00027 0.00138
Li4 0.00004 -0.00019 0.00128
Li5 0.00000 0.00102 0.00204
Li6 0.00027 -0.00002 0.00150
Li7 0.00012 0.00027 0.00162
Li8 -0.00060 0.00212 0.00254
Li9 0.00001 -0.00013 0.00179
Li10 -0.00007 -0.00008 0.00178
Li11 0.00024 0.00110 0.00127
Li12 -0.00647 -0.00808 -0.06712
Li13 -0.00021 0.00007 0.00161
Li14 -0.00006 0.00015 0.00162
Li15 -0.00031 -0.00070 0.00146
Li16 0.00018 -0.00006 0.00167
Li17 -0.00013 -0.00015 0.00159
Li18 0.00055 -0.00065 0.00352
Li19 0.00001 -0.00005 0.00187
Li20 -0.00004 -0.00011 0.00190
Li21 -0.00046 -0.00072 0.01441
Li22 -0.00004 0.00209 0.00193
Li23 0.00012 -0.00031 0.00185
Li24 0.00003 -0.00006 0.00182
Li25 -0.00035 -0.00106 0.01707
Li26 -0.00022 0.00027 0.00172
Li27 -0.00013 -0.00019 0.00149
Li28 0.00040 -0.00145 0.00159
Li29 0.00005 0.00007 0.00198
Li30 0.00000 0.00008 0.00185
N1 0.00007 -0.00131 0.00261
N2 -0.00011 -0.00191 0.00312
N3 -0.00274 -0.00395 0.00274
N4 0.00670 -0.00644 0.01720
N5 0.00269 0.00440 0.00609
N6 -0.00547 0.01019 0.01763
O1 0.00001 -0.00032 -0.00346
O2 -0.00002 0.00025 -0.00356
O3 0.00017 -0.00055 -0.00279
O4 0.00049 -0.00052 -0.00261
O5 -0.00011 0.00022 -0.00319
O6 0.00008 -0.00009 -0.00365
O7 0.00023 -0.00086 -0.00459
O8 0.00015 0.00110 -0.00387
O9 -0.00005 0.00000 -0.00337
O10 -0.00003 0.00005 -0.00344
O11 -0.00044 0.00118 -0.00408
O12 -0.00030 -0.00046 -0.00480

Li12 moved by -0.00233 -0.00235 -0.01463; energy -15521.793178
H1 0.00137 -0.00295 0.00148
H2 -0.00155 0.00134 0.00398
H3 0.00074 -0.00106 0.00121
H4 0.00109 0.00124 0.00205
H5 -0.00302 0.00047 -0.00033
H6 -0.00089 -0.00162 0.00206
H7 0.00122 0.00180 -0.00075
H8 -0.00155 -0.00170 0.00269
H9 -0.00138 0.00009 0.00129
H10 -0.00263 -0.00522 0.00106
H11 0.00028 0.00083 0.00149
H12 0.00234 0.00108 0.00319
Li1 0.00007 0.00061 -0.00039
Li2 0.00019 0.00176 -0.00197
Li3 -0.00014 -0.00013 -0.00174
Li4 -0.00014 0.00015 -0.00182
Li5 -0.00057 -0.00148 -0.00109
Li6 0.00003 0.00031 -0.00153
Li7 -0.00007 -0.00020 -0.00169
Li8 0.00085 -0.00204 -0.00213
Li9 -0.00001 -0.00004 -0.00160
Li10 -0.00006 -0.00001 -0.00160
Li11 -0.00066 -0.00130 -0.00110
Li12 0.00594 0.00705 0.06688
Li13 0.00004 0.00035 -0.00141
Li14 0.00014 -0.00036 -0.00171
Li15 0.00000 0.00093 -0.00101
Li16 0.00011 0.00009 -0.00200
Li17 -0.00012 0.00002 -0.00204
Li18 -0.00075 0.00097 -0.00292
Li19 0.00003 -0.00009 -0.00163
Li20 -0.00005 -0.00015 -0.00159
Li21 0.00084 0.00098 -0.01270
Li22 0.00030 -0.00207 -0.00272
Li23 0.00019 -0.00019 -0.00181
Li24 0.00002 0.00012 -0.00188
Li25 0.00070 0.00059 -0.01848
Li26 0.00009 -0.00018 -0.00140
Li27 0.00005 0.00013 -0.00160
Li28 0.00007 0.00121 -0.00143
Li29 0.00005 0.00002 -0.00149
Li30 0.00000 0.00006 -0.00161
N1 -0.00052 0.00076 -0.00414
N2 0.00049 0.00112 -0.00148
N3 0.00441 0.00419 -0.00469
N4 -0.00967 0.00515 -0.01734
N5 -0.00478 -0.00445 -0.00761
N6 0.00659 -0.00833 -0.01727
O1 0.00001 -0.00026 0.00325
O2 -0.00003 0.00031 0.00314
O3 0.00013 0.00050 0.00273
O4 0.00048 -0.00029 0.00248
O5 -0.00011 -0.00003 0.00366
O6 0.00007 0.00010 0.00340
O7 -0.00025 0.00085 0.00417
O8 -0.00088 -0.00110 0.00426
O9 -0.00006 0.00021 0.00362
O10 -0.00001 -0.00020 0.00341
O11 0.00021 -0.00152 0.00388
O12 0.00072 0.00166 0.00430

Li13 moved by 0.01500 0.00000 0.00000; energy -15521.793058
H1 0.00057 0.00065 -0.00016
H2 -0.00005 0.00018 0.00064
H3 0.00002 0.00042 0.00014
H4 -0.00005 0.00032 0.00026
H5 -0.00003 0.00038 -0.00090
H6 0.00013 -0.00014 0.00010
H7 0.00044 0.00030 -0.00090
H8 0.00006 0.00010 0.00051
H9 -0.00029 -0.00052 0.00011
H10 -0.00007 0.00026 0.00036
H11 -0.00048 -0.00067 0.00054
H12 0.00042 -0.00017 0.00054
Li1 -0.00002 0.00000 0.00048
Li2 0.00473 -0.00103 -0.00020
Li3 0.00418 -0.00049 -0.00127
Li4 -0.00026 0.00016 -0.00026
Li5 0.00092 0.00042 0.00072
Li6 0.05552 0.00012 -0.00002
Li7 -0.00009 -0.00007 -0.00025
Li8 0.00011 0.00001 0.00020
Li9 0.00481 0.00108 0.00042
Li10 -0.00774 0.00062 -0.00071
Li11 -0.00020 -0.00011 0.00009
Li12 0.00001 -0.00024 -0.00046
Li13 -0.08279 0.00114 0.00261
Li14 0.00014 -0.00020 -0.00024
Li15 -0.00784 -0.00054 0.00056
Li16 -0.00594 -0.00127 0.00077
Li17 -0.00023 -0.00016 -0.00001
Li18 -0.00012 0.00016 0.00031
Li19 -0.00158 -0.00064 -0.00009
Li20 0.00127 -0.00066 -0.00009
Li21 0.00021 0.00014 0.00068
Li22 -0.00135 0.00068 -0.00004
Li23 0.00427 0.00002 0.00119
Li24 0.00012 -0.00005 0.00015
Li25 0.00132 0.00037 -0.00085
Li26 -0.00664 0.00116 -0.00052
Li27 0.00016 0.00015 -0.00005
Li28 0.00026 -0.00009 0.00009
Li29 -0.00137 -0.00051 0.00050
Li30 0.00128 -0.00054 0.00046
N1 -0.00023 -0.00027 -0.00077
N2 0.00007 0.00034 0.00083
N3 0.00066 -0.00008 -0.00128
N4 -0.00146 -0.00039 0.00004
N5 -0.00100 0.00006 -0.00092
N6 0.00015 -0.00001 0.00014
O1 0.01066 -0.00031 0.00005
O2 0.00001 -0.00069 -0.00039
O3 0.00015 -0.00002 0.00005
O4 0.00760 -0.00278 -0.00249
O5 0.00865 0.00113 0.00087
O6 0.00003 0.00189 -0.00015
O7 -0.00002 -0.00001 -0.00021
O8 0.01080 0.00085 -0.00111
O9 0.00006 -0.00024 0.00021
O10 0.00002 -0.00103 0.00012
O11 -0.00011 -0.00017 -0.00020
O12 0.00011 0.00104 -0.00023

Li13 moved by -0.01500 0.00000 0.00000; energy -15521.793060
H1 0.00033 0.00064 -0.00057
H2 -0.00007 0.00020 0.00061
H3 -0.00050 0.00003 -0.00038
H4 -0.00005 0.00031 0.00025
H5 0.00009 0.00018 -0.00061
H6 0.00012 -0.00012 0.00009
H7 0.00074 0.00001 -0.00035
H8 0.00008 0.00007 0.00052
H9 0.00019 -0.00020 -0.00014
H10 -0.00008 0.00029 0.00039
H11 -0.00055 -0.00056 -0.00014
H12 0.00044 -0.00016 0.00056
Li1 0.00001 -0.00004 0.00047
Li2 -0.00434 0.00139 -0.00007
Li3 -0.00414 0.00072 0.00091
Li4 0.00015 -0.00020 -0.00027
Li5 -0.00148 -0.00086 0.00023
Li6 -0.05524 0.00016 0.00001
Li7 0.00014 0.00013 0.00019
Li8 0.00012 0.00004 0.00020
Li9 -0.00481 -0.00125 -0.00032
Li10 0.00760 -0.00072 0.00112
Li11 -0.00021 -0.00009 0.00009
Li12 -0.00009 -0.00036 -0.00017
Li13 0.08280 -0.00055 -0.00244
Li14 -0.00007 -0.00001 0.00015
Li15 0.00752 0.00078 -0.00036
Li16 0.00621 0.00147 -0.00112
Li17 -0.00002 0.00003 -0.00044
Li18 -0.00010 0.00017 0.00029
Li19 0.00163 0.00051 0.00035
Li20 -0.00135 0.00038 0.00038
Li21 0.00019 0.00015 0.00066
Li22 0.00159 -0.00063 -0.00075
Li23 -0.00396 -0.00060 -0.00114
Li24 -0.00007 0.00011 -0.00021
Li25 -0.00101 -0.00091 -0.00005
Li26 0.00648 -0.00127 0.00085
Li27 -0.00024 -0.00021 -0.00006
Li28 0.00023 -0.00013 0.00008
Li29 0.00146 0.00058 0.00000
Li30 -0.00128 0.00068 -0.00023
N1 -0.00022 -0.00027 -0.00077
N2 0.00032 -0.00117 0.00083
N3 0.00065 -0.00007 -0.00130
N4 -0.00098 -0.00149 0.00039
N5 -0.00099 0.00002 -0.00089
N6 0.00036 0.00245 0.00077
O1 -0.01126 0.00018 -0.00072
O2 -0.00006 0.00125 -0.00004
O3 0.00015 -0.00003 -0.00013
O4 -0.00599 0.00234 0.00275
O5 -0.00816 -0.00138 -0.00085
O6 0.00012 -0.00187 -0.00011
O7 -0.00002 0.00001 -0.00020
O8 -0.01233 -0.00138 0.00206
O9 -0.00018 0.00045 0.00004
O10 -0.00006 0.00087 -0.00015
O11 -0.00011 -0.00018 0.00001
O12 0.00030 0.00014 -0.00032

Li13 moved by 0.00466 0.01426 0.00000; energy -15521.793065
H1 0.00054 0.00046 0.00030
H2 -0.00003 0.00023 0.00065
H3 0.00004 0.00055 -0.00011
H4 -0.00005 0.00033 0.00029
H5 -0.00006 0.00051 -0.00092
H6 0.00017 -0.00021 0.00012
H7 0.00037 0.00044 -0.00100
H8 0.00011 0.00010 0.00046
H9 -0.00035 -0.00072 -0.00024
H10 -0.00012 0.00019 0.00038
H11 -0.00045 -0.00067 0.00069
H12 0.00044 -0.00016 0.00060
Li1 0.00000 -0.00009 0.00054
Li2 0.00270 -0.00408 -0.00025
Li3 0.00076 0.00491 -0.00070
Li4 -0.00019 -0.00063 -0.00022
Li5 0.00056 0.00184 0.00167
Li6 0.01714 -0.01437 -0.00009
Li7 -0.00006 0.00036 0.00029
Li8 0.00013 0.00004 0.00027
Li9 0.00045 -0.00393 0.00036
Li10 -0.00181 -0.00866 0.00013
Li11 -0.00022 -0.00009 0.00017
Li12 -0.00005 -0.00007 -0.00053
Li13 -0.02488 -0.07828 0.01056
Li14 0.00012 0.00021 0.00026
Li15 -0.00311 -0.00862 -0.00244
Li16 -0.00227 0.02470 -0.00414
Li17 -0.00019 0.00022 -0.00048
Li18 -0.00011 0.00023 0.00028
Li19 -0.00011 0.00334 0.00321
Li20 -0.00012 0.00180 0.00143
Li21 0.00020 0.00020 0.00066
Li22 -0.00081 0.00296 0.00234
Li23 0.00167 0.00514 0.00015
Li24 0.00009 0.00031 -0.00027
Li25 0.00110 0.00195 -0.00190
Li26 -0.00089 0.02792 0.00007
Li27 0.00010 -0.00064 -0.00002
Li28 0.00024 -0.00019 0.00013
Li29 0.00018 0.00280 -0.00240
Li30 -0.00017 0.00177 -0.00106
N1 -0.00025 -0.00018 -0.00088
N2 0.00007 0.00084 0.00013
N3 0.00068 -0.00008 -0.00127
N4 -0.00138 0.00009 0.00086
N5 -0.00102 -0.00002 -0.00095
N6 0.00015 -0.00064 -0.00001
O1 0.00335 0.01442 0.00114
O2 -0.00004 0.00119 -0.00221
O3 0.00015 0.00013 -0.00034
O4 0.00019 0.01085 -0.00501
O5 0.00389 0.01332 -0.00271
O6 0.00010 -0.00178 -0.00015
O7 -0.00002 -0.00029 -0.00027
O8 0.00291 0.01569 0.00096
O9 -0.00115 -0.00844 0.00030
O10 -0.00004 0.00086 0.00165
O11 -0.00011 -0.00004 0.00003
O12 0.00143 -0.00802 -0.00054

Li13 moved by -0.00466 -0.01426 0.00000; energy -15521.793060
H1 0.00035 0.00083 -0.00103
H2 -0.00009 0.00015 0.00061
H3 -0.00052 -0.00010 -0.00013
H4 -0.00006 0.00030 0.00023
H5 0.00012 0.00004 -0.00060
H6 0.00008 -0.00005 0.00008
H7 0.00081 -0.00013 -0.00025
H8 0.00003 0.00006 0.00057
H9 0.00024 0.00000 0.00021
H10 -0.00004 0.00036 0.00037
H11 -0.00058 -0.00057 -0.00029
H12 0.00042 -0.00017 0.00051
Li1 -0.00002 0.00006 0.00041
Li2 -0.00231 0.00444 -0.00013
Li3 -0.00068 -0.00476 0.00036
Li4 0.00009 0.00059 -0.00030
Li5 -0.00113 -0.00229 -0.00071
Li6 -0.01681 0.01465 0.00010
Li7 0.00010 -0.00029 -0.00035
Li8 0.00011 0.00001 0.00013
Li9 -0.00045 0.00376 -0.00015
Li10 0.00167 0.00857 0.00030
Li11 -0.00019 -0.00011 0.00000
Li12 -0.00004 -0.00053 -0.00010
Li13 0.02496 0.07868 -0.01173
Li14 -0.00004 -0.00042 -0.00035
Li15 0.00280 0.00889 0.00263
Li16 0.00269 -0.02527 0.00398
Li17 -0.00006 -0.00036 0.00003
Li18 -0.00010 0.00010 0.00031
Li19 0.00019 -0.00349 -0.00302
Li20 0.00002 -0.00206 -0.00114
Li21 0.00020 0.00008 0.00068
Li22 0.00105 -0.00290 -0.00308
Li23 -0.00141 -0.00566 -0.00008
Li24 -0.00004 -0.00025 0.00021
Li25 -0.00080 -0.00246 0.00101
Li26 0.00068 -0.02712 0.00029
Li27 -0.00018 0.00058 -0.00009
Li28 0.00025 -0.00004 0.00003
Li29 -0.00011 -0.00271 0.00283
Li30 0.00020 -0.00165 0.00127
N1 -0.00020 -0.00036 -0.00066
N2 0.00031 -0.00167 0.00152
N3 0.00064 -0.00007 -0.00131
N4 -0.00106 -0.00198 -0.00043
N5 -0.00098 0.00010 -0.00086
N6 0.00036 0.00307 0.00092
O1 -0.00353 -0.01471 -0.00155
O2 0.00000 -0.00065 0.00179
O3 0.00015 -0.00018 0.00026
O4 0.00146 -0.01085 0.00552
O5 -0.00393 -0.01339 0.00304
O6 0.00005 0.00180 -0.00010
O7 -0.00002 0.00029 -0.00015
O8 -0.00459 -0.01663 0.00032
O9 0.00102 0.00865 0.00001
O10 0.00000 -0.00099 -0.00169
O11 -0.00011 -0.00032 -0.00022
O12 -0.00102 0.00918 -0.00006

Li13 moved by 0.00233 0.00235 0.01463; energy -15521.792974
H1 0.00048 0.00036 0.00000
H2 -0.00020 0.00011 0.00097
H3 0.00005 0.00018 -0.00051
H4 0.00011 0.00052 0.00045
H5 -0.00014 0.00021 -0.00051
H6 -0.00008 -0.00028 0.00030
H7 0.00078 -0.00013 -0.00014
H8 0.00013 0.00011 0.00091
H9 -0.00044 -0.00028 0.00003
H10 -0.00008 0.00047 0.00075
H11 -0.00056 -0.00020 0.00072
H12 0.00048 -0.00029 0.00090
Li1 0.00010 0.00012 0.00219
Li2 0.00103 -0.00079 0.00322
Li3 0.00165 0.00095 -0.00694
Li4 -0.00012 -0.00010 0.00171
Li5 0.00036 0.00145 0.00122
Li6 0.00894 -0.00237 -0.01689
Li7 -0.00015 0.00042 0.00145
Li8 0.00005 0.00013 0.00187
Li9 0.00097 -0.00057 0.00351
Li10 -0.00207 -0.00136 0.02959
Li11 -0.00031 -0.00017 0.00178
Li12 0.00004 -0.00047 0.00116
Li13 -0.01055 -0.00232 -0.09459
Li14 0.00020 0.00027 0.00142
Li15 -0.00185 -0.00386 0.03030
Li16 -0.00020 -0.00052 -0.00995
Li17 -0.00001 -0.00036 0.00122
Li18 -0.00010 0.00011 0.00204
Li19 0.00010 0.00361 0.00205
Li20 -0.00020 0.00148 0.00076
Li21 0.00020 0.00009 0.00229
Li22 -0.00055 0.00340 0.00177
Li23 -0.00012 0.00069 -0.00613
Li24 -0.00008 -0.00025 0.00139
Li25 0.00006 -0.00115 -0.00003
Li26 -0.00159 0.00491 -0.01035
Li27 0.00002 -0.00011 0.00174
Li28 0.00030 -0.00016 0.00177
Li29 -0.00054 -0.00237 0.00129
Li30 0.00051 -0.00108 0.00050
N1 -0.00020 -0.00035 -0.00300
N2 0.00102 -0.00141 -0.00159
N3 0.00054 -0.00027 -0.00361
N4 -0.00200 0.00071 -0.00294
N5 -0.00088 0.00030 -0.00320
N6 0.00043 0.00034 -0.00133
O1 0.00117 0.00401 0.01846
O2 -0.00072 -0.00138 -0.00502
O3 0.00013 -0.00018 -0.00348
O4 -0.00171 -0.00364 0.01463
O5 0.00335 -0.00135 0.01701
O6 0.00008 -0.00003 -0.00224
O7 -0.00003 -0.00002 -0.00340
O8 0.00116 0.00388 0.02028
O9 -0.00024 -0.00124 0.00601
O10 0.00062 0.00156 -0.00402
O11 -0.00008 0.00001 -0.00345
O12 0.00070 -0.00129 0.00563

Li13 moved by -0.00233 -0.00235 -0.01463; energy -15521.792970
H1 0.00042 0.00093 -0.00072
H2 0.00007 0.00027 0.00028
H3 -0.00054 0.00027 0.00026
H4 -0.00021 0.00011 0.00006
H5 0.00019 0.00035 -0.00101
H6 0.00033 0.00002 -0.00011
H7 0.00040 0.00043 -0.00111
H8 0.00001 0.00006 0.00012
H9 0.00034 -0.00043 -0.00006
H10 -0.00007 0.00009 0.00000
H11 -0.00047 -0.00104 -0.00031
H12 0.00038 -0.00004 0.00021
Li1 -0.00012 -0.00015 -0.00124
Li2 -0.00062 0.00115 -0.00357
Li3 -0.00160 -0.00082 0.00658
Li4 0.00002 0.00007 -0.00224
Li5 -0.00092 -0.00188 -0.00029
Li6 -0.00862 0.00266 0.01685
Li7 0.00020 -0.00036 -0.00151
Li8 0.00018 -0.00008 -0.00147
Li9 -0.00102 0.00042 -0.00332
Li10 0.00206 0.00135 -0.03024
Li11 -0.00010 -0.00003 -0.00160
Li12 -0.00012 -0.00013 -0.00180
Li13 0.00992 0.00216 0.09493
Li14 -0.00012 -0.00049 -0.00150
Li15 0.00148 0.00394 -0.02906
Li16 0.00049 0.00073 0.00959
Li17 -0.00024 0.00023 -0.00166
Li18 -0.00011 0.00022 -0.00144
Li19 -0.00003 -0.00382 -0.00182
Li20 0.00010 -0.00176 -0.00044
Li21 0.00020 0.00020 -0.00094
Li22 0.00079 -0.00328 -0.00254
Li23 0.00043 -0.00117 0.00619
Li24 0.00013 0.00031 -0.00144
Li25 0.00025 0.00062 -0.00091
Li26 0.00144 -0.00500 0.01061
Li27 -0.00011 0.00005 -0.00184
Li28 0.00018 -0.00007 -0.00161
Li29 0.00062 0.00248 -0.00079
Li30 -0.00051 0.00122 -0.00024
N1 -0.00025 -0.00019 0.00146
N2 -0.00060 0.00055 0.00324
N3 0.00078 0.00012 0.00103
N4 -0.00047 -0.00258 0.00334
N5 -0.00111 -0.00023 0.00139
N6 0.00008 0.00210 0.00226
O1 -0.00164 -0.00409 -0.01930
O2 0.00070 0.00197 0.00463
O3 0.00016 0.00014 0.00340
O4 0.00336 0.00349 -0.01386
O5 -0.00315 0.00114 -0.01707
O6 0.00007 0.00005 0.00196
O7 -0.00001 0.00002 0.00298
O8 -0.00210 -0.00404 -0.01964
O9 0.00013 0.00146 -0.00579
O10 -0.00069 -0.00175 0.00399
O11 -0.00014 -0.00036 0.00326
O12 -0.00029 0.00245 -0.00615

Li14 moved by 0.01500 0.00000 0.00000; energy -15521.793040
H1 0.00045 0.00067 -0.00037
H2 -0.00003 0.00024 0.00054
H3 -0.00024 0.00022 -0.00011
H4 0.00028 0.00008 0.00051
H5 0.00003 0.00028 -0.00075
H6 -0.00016 0.00008 0.00012
H7 0.00059 0.00015 -0.00063
H8 -0.00016 -0.00013 0.00021
H9 -0.00006 -0.00036 -0.00001
H10 0.00016 0.00044 0.00053
H11 -0.00052 -0.00062 0.00020
H12 0.00047 -0.00013 0.00090
Li1 0.00140 -0.00044 0.00071
Li2 0.00019 0.00019 -0.00018
Li3 0.00013 0.00013 -0.00033
Li4 0.00413 -0.00003 -0.00130
Li5 -0.00027 -0.00022 0.00047
Li6 0.00006 0.00018 0.00011
Li7 0.05577 0.00043 0.00004
Li8 0.00478 0.00125 0.00046
Li9 -0.00142 0.00047 0.00052
Li10 0.00123 0.00052 0.00047
Li11 -0.00789 0.00059 -0.00048
Li12 -0.00001 -0.00035 -0.00041
Li13 0.00001 0.00026 0.00024
Li14 -0.08529 -0.01245 -0.00169
Li15 -0.00015 0.00012 0.00021
Li16 0.00027 -0.00002 -0.00017
Li17 -0.00656 -0.00034 0.00049
Li18 -0.00150 -0.00043 -0.00002
Li19 0.00405 -0.00125 0.00014
Li20 -0.00751 -0.00081 0.00010
Li21 0.00141 -0.00043 0.00037
Li22 0.00011 0.00003 -0.00039
Li23 -0.00004 -0.00034 0.00002
Li24 0.00418 -0.00003 0.00107
Li25 0.00014 -0.00028 -0.00046
Li26 -0.00017 0.00008 0.00003
Li27 -0.00646 -0.00034 -0.00075
Li28 -0.00107 -0.00088 0.00045
Li29 -0.00138 0.00060 -0.00020
Li30 0.00132 0.00062 -0.00026
N1 -0.00042 -0.00103 -0.00081
N2 0.00019 -0.00043 0.00082
N3 0.00092 -0.00073 -0.00130
N4 -0.00121 -0.00094 0.00024
N5 -0.00137 0.00144 -0.00106
N6 0.00025 0.00121 0.00046
O1 -0.00004 -0.00203 -0.00009
O2 0.01345 0.00350 0.00287
O3 0.00807 0.00236 -0.00214
O4 0.00049 -0.00036 -0.00004
O5 -0.00008 0.00102 0.00059
O6 0.01316 0.00285 -0.00279
O7 0.00644 0.00379 0.00332
O8 -0.00035 -0.00001 0.00012
O9 -0.00003 0.00104 -0.00023
O10 0.00009 0.00040 0.00001
O11 -0.00008 -0.00038 -0.00018
O12 0.00022 0.00057 -0.00019

Li14 moved by -0.01500 0.00000 0.00000; energy -15521.793039
H1 0.00045 0.00062 -0.00035
H2 -0.00010 0.00014 0.00072
H3 -0.00024 0.00023 -0.00013
H4 -0.00038 0.00055 0.00001
H5 0.00003 0.00028 -0.00076
H6 0.00041 -0.00035 0.00008
H7 0.00059 0.00016 -0.00062
H8 0.00030 0.00029 0.00082
H9 -0.00005 -0.00036 -0.00003
H10 -0.00031 0.00012 0.00023
H11 -0.00051 -0.00061 0.00020
H12 0.00039 -0.00020 0.00021
Li1 -0.00142 0.00042 0.00022
Li2 0.00020 0.00017 -0.00017
Li3 -0.00008 0.00002 -0.00003
Li4 -0.00423 0.00007 0.00077
Li5 -0.00029 -0.00022 0.00047
Li6 0.00025 0.00010 -0.00014
Li7 -0.05574 -0.00037 -0.00007
Li8 -0.00454 -0.00120 -0.00016
Li9 0.00143 -0.00065 -0.00033
Li10 -0.00136 -0.00060 -0.00028
Li11 0.00747 -0.00078 0.00089
Li12 -0.00008 -0.00025 -0.00022
Li13 -0.00020 0.00016 -0.00004
Li14 0.08548 0.01216 0.00114
Li15 -0.00016 0.00010 0.00022
Li16 0.00003 0.00004 -0.00016
Li17 0.00631 0.00040 -0.00094
Li18 0.00129 0.00077 0.00062
Li19 -0.00401 0.00111 0.00018
Li20 0.00743 0.00055 -0.00001
Li21 -0.00100 0.00070 0.00097
Li22 0.00013 0.00003 -0.00039
Li23 0.00035 -0.00016 0.00003
Li24 -0.00413 0.00001 -0.00113
Li25 0.00017 -0.00024 -0.00045
Li26 0.00003 0.00001 0.00030
Li27 0.00638 0.00009 0.00065
Li28 0.00154 0.00065 -0.00028
Li29 0.00146 -0.00050 0.00068
Li30 -0.00132 -0.00050 0.00051
N1 -0.00004 0.00049 -0.00073
N2 0.00019 -0.00041 0.00084
N3 0.00040 0.00058 -0.00127
N4 -0.00123 -0.00094 0.00018
N5 -0.00063 -0.00137 -0.00075
N6 0.00025 0.00122 0.00045
O1 0.00006 0.00145 -0.00011
O2 -0.01274 -0.00231 -0.00272
O3 -0.00839 -0.00203 0.00167
O4 0.00048 -0.00045 -0.00006
O5 -0.00013 -0.00083 -0.00013
O6 -0.01376 -0.00348 0.00311
O7 -0.00590 -0.00408 -0.00405
O8 -0.00037 0.00004 0.00025
O9 -0.00009 -0.00083 0.00047
O10 -0.00013 -0.00056 -0.00005
O11 -0.00014 0.00002 -0.00001
O12 0.00019 0.00061 -0.00035

Li14 moved by 0.00466 0.01426 0.00000; energy -15521.792972
H1 0.00047 0.00056 -0.00036
H2 -0.00007 0.00025 0.00068
H3 -0.00025 0.00024 -0.00015
H4 -0.00021 0.00068 0.00044
H5 0.00002 0.00029 -0.00075
H6 0.00028 -0.00056 0.00049
H7 0.00061 0.00016 -0.00058
H8 0.00011 0.00032 0.00046
H9 -0.00007 -0.00042 -0.00004
H10 -0.00020 -0.00009 -0.00005
H11 -0.00053 -0.00060 0.00018
H12 0.00039 -0.00013 0.00027
Li1 -0.00016 0.00172 -0.00084
Li2 0.00017 0.00020 -0.00013
Li3 -0.00003 0.00044 -0.00055
Li4 0.00123 0.00521 -0.00058
Li5 -0.00027 -0.00016 0.00040
Li6 0.00022 0.00050 0.00033
Li7 0.01699 -0.01464 0.00000
Li8 0.00047 -0.00382 0.00031
Li9 -0.00100 0.00309 0.00293
Li10 0.00089 0.00216 0.00152
Li11 -0.00197 -0.00870 -0.00038
Li12 0.00002 -0.00012 -0.00014
Li13 -0.00015 0.00057 0.00047
Li14 -0.03814 -0.08667 0.00112
Li15 -0.00013 0.00013 0.00027
Li16 -0.00003 -0.00056 -0.00016
Li17 -0.00212 0.02648 0.00017
Li18 0.00003 0.00284 0.00293
Li19 0.00256 -0.00448 0.00011
Li20 -0.00307 -0.00899 0.00002
Li21 0.00000 0.00177 0.00181
Li22 0.00011 0.00009 -0.00045
Li23 0.00028 -0.00097 0.00002
Li24 0.00130 0.00520 0.00037
Li25 0.00013 -0.00034 -0.00044
Li26 0.00000 0.00040 -0.00019
Li27 -0.00214 0.02722 -0.00054
Li28 0.00033 0.00258 -0.00238
Li29 -0.00096 0.00319 -0.00255
Li30 0.00096 0.00229 -0.00132
N1 -0.00016 0.00048 0.00018
N2 0.00021 -0.00039 0.00086
N3 0.00068 0.00066 -0.00212
N4 -0.00125 -0.00089 0.00007
N5 -0.00083 -0.00126 -0.00080
N6 0.00028 0.00114 0.00044
O1 -0.00005 -0.00330 -0.00010
O2 0.00676 0.01870 0.00148
O3 0.00512 0.01279 0.00335
O4 0.00048 -0.00073 -0.00004
O5 0.00002 0.00154 -0.00171
O6 0.00632 0.01782 -0.00135
O7 0.00615 0.01097 -0.00494
O8 -0.00036 0.00016 -0.00011
O9 0.00007 0.00155 0.00207
O10 0.00138 -0.00878 0.00000
O11 -0.00115 -0.00846 -0.00003
O12 0.00020 0.00071 0.00003

Li14 moved by -0.00466 -0.01426 0.00000; energy -15521.792975
H1 0.00042 0.00073 -0.00037
H2 -0.00005 0.00014 0.00058
H3 -0.00024 0.00021 -0.00009
H4 0.00010 -0.00005 0.00007
H5 0.00004 0.00026 -0.00077
H6 -0.00003 0.00030 -0.00029
H7 0.00057 0.00015 -0.00067
H8 0.00004 -0.00015 0.00057
H9 -0.00003 -0.00030 0.00001
H10 0.00004 0.00064 0.00081
H11 -0.00050 -0.00064 0.00022
H12 0.00046 -0.00020 0.00084
Li1 0.00016 -0.00176 0.00177
Li2 0.00022 0.00016 -0.00023
Li3 0.00007 -0.00029 0.00020
Li4 -0.00129 -0.00524 0.00007
Li5 -0.00029 -0.00028 0.00054
Li6 0.00009 -0.00022 -0.00037
Li7 -0.01695 0.01471 -0.00002
Li8 -0.00023 0.00388 0.00009
Li9 0.00101 -0.00326 -0.00269
Li10 -0.00102 -0.00226 -0.00133
Li11 0.00154 0.00850 0.00080
Li12 -0.00011 -0.00047 -0.00049
Li13 -0.00003 -0.00015 -0.00027
Li14 0.03830 0.08649 -0.00310
Li15 -0.00018 0.00009 0.00016
Li16 0.00032 0.00058 -0.00017
Li17 0.00198 -0.02729 -0.00061
Li18 -0.00022 -0.00251 -0.00238
Li19 -0.00252 0.00434 0.00012
Li20 0.00298 0.00872 0.00005
Li21 0.00039 -0.00148 -0.00048
Li22 0.00013 -0.00003 -0.00033
Li23 0.00004 0.00047 0.00002
Li24 -0.00130 -0.00515 -0.00041
Li25 0.00018 -0.00018 -0.00047
Li26 -0.00013 -0.00031 0.00052
Li27 0.00194 -0.02660 0.00045
Li28 0.00013 -0.00280 0.00250
Li29 0.00104 -0.00311 0.00308
Li30 -0.00096 -0.00215 0.00158
N1 -0.00029 -0.00100 -0.00172
N2 0.00017 -0.00045 0.00079
N3 0.00063 -0.00083 -0.00046
N4 -0.00119 -0.00099 0.00036
N5 -0.00117 0.00134 -0.00101
N6 0.00023 0.00129 0.00047
O1 0.00007 0.00271 -0.00011
O2 -0.00572 -0.01697 -0.00089
O3 -0.00497 -0.01255 -0.00358
O4 0.00049 -0.00008 -0.00006
O5 -0.00022 -0.00134 0.00218
O6 -0.00730 -0.01901 0.00215
O7 -0.00607 -0.01126 0.00440
O8 -0.00036 -0.00013 0.00049
O9 -0.00019 -0.00135 -0.00182
O10 -0.00142 0.00862 -0.00009
O11 0.00093 0.00811 -0.00010
O12 0.00021 0.00046 -0.00057

Li14 moved by 0.00233 0.00235 0.01463; energy -15521.792953
H1 0.00050 0.00019 -0.00013
H2 -0.00011 0.00030 0.00098
H3 0.00006 0.00004 -0.00007
H4 0.00011 0.00033 0.00004
H5 -0.00022 0.00036 -0.00031
H6 -0.00012 -0.00028 0.00049
H7 0.00084 0.00013 -0.00016
H8 0.00008 0.00027 0.00076
H9 -0.00038 -0.00026 0.00003
H10 -0.00012 0.00027 0.00068
H11 -0.00055 -0.00025 0.00039
H12 0.00037 -0.00049 0.00098
Li1 0.00051 -0.00108 0.00072
Li2 0.00015 0.00020 0.00153
Li3 0.00022 -0.00024 0.00117
Li4 0.00163 0.00077 -0.00670
Li5 -0.00023 -0.00036 0.00220
Li6 0.00035 0.00058 0.00150
Li7 0.00863 -0.00231 -0.01690
Li8 0.00077 -0.00041 0.00349
Li9 -0.00058 0.00328 0.00204
Li10 0.00052 0.00175 0.00082
Li11 -0.00200 -0.00193 0.02915
Li12 0.00009 -0.00005 0.00132
Li13 -0.00028 0.00066 0.00160
Li14 -0.01689 -0.01352 -0.09447
Li15 -0.00019 0.00025 0.00198
Li16 0.00013 -0.00008 0.00169
Li17 -0.00043 0.00459 -0.01020
Li18 0.00025 0.00320 0.00213
Li19 0.00086 -0.00092 0.00329
Li20 -0.00130 -0.00172 0.02971
Li21 -0.00011 0.00157 0.00147
Li22 0.00014 0.00000 0.00128
Li23 0.00015 -0.00038 0.00195
Li24 -0.00039 0.00102 -0.00621
Li25 0.00014 -0.00026 0.00140
Li26 -0.00026 -0.00027 0.00154
Li27 -0.00174 0.00406 -0.01033
Li28 -0.00030 -0.00229 0.00111
Li29 -0.00001 -0.00215 0.00116
Li30 0.00001 -0.00090 0.00030
N1 0.00056 0.00125 -0.00330
N2 0.00021 -0.00032 -0.00109
N3 0.00027 -0.00144 -0.00445
N4 -0.00139 -0.00048 -0.00224
N5 -0.00093 0.00017 -0.00257
N6 0.00038 0.00068 -0.00189
O1 -0.00001 -0.00097 -0.00198
O2 0.00485 0.00439 0.02194
O3 -0.00085 0.00650 0.01601
O4 0.00048 -0.00045 -0.00334
O5 0.00081 -0.00148 -0.00459
O6 0.00019 0.00247 0.02091
O7 0.00609 -0.00383 0.01261
O8 -0.00026 -0.00030 -0.00326
O9 -0.00093 0.00235 -0.00413
O10 0.00023 -0.00139 0.00601
O11 -0.00017 -0.00168 0.00552
O12 0.00011 0.00093 -0.00359

Li14 moved by -0.00233 -0.00235 -0.01463; energy -15521.792957
H1 0.00040 0.00110 -0.00059
H2 -0.00001 0.00008 0.00028
H3 -0.00054 0.00041 -0.00017
H4 -0.00021 0.00030 0.00048
H5 0.00028 0.00020 -0.00120
H6 0.00037 0.00002 -0.00029
H7 0.00034 0.00018 -0.00109
H8 0.00007 -0.00010 0.00027
H9 0.00028 -0.00046 -0.00006
H10 -0.00004 0.00030 0.00008
H11 -0.00048 -0.00098 0.00001
H12 0.00049 0.00016 0.00013
Li1 -0.00052 0.00106 0.00025
Li2 0.00024 0.00016 -0.00188
Li3 -0.00017 0.00039 -0.00153
Li4 -0.00173 -0.00084 0.00616
Li5 -0.00033 -0.00008 -0.00126
Li6 -0.00003 -0.00030 -0.00154
Li7 -0.00857 0.00240 0.01683
Li8 -0.00058 0.00048 -0.00310
Li9 0.00060 -0.00340 -0.00184
Li10 -0.00065 -0.00182 -0.00067
Li11 0.00169 0.00183 -0.02978
Li12 -0.00018 -0.00055 -0.00195
Li13 0.00010 -0.00023 -0.00141
Li14 0.01618 0.01237 0.09430
Li15 -0.00012 -0.00002 -0.00155
Li16 0.00016 0.00010 -0.00201
Li17 0.00020 -0.00455 0.00982
Li18 -0.00045 -0.00292 -0.00154
Li19 -0.00079 0.00078 -0.00304
Li20 0.00116 0.00139 -0.02858
Li21 0.00050 -0.00130 -0.00011
Li22 0.00009 0.00006 -0.00205
Li23 0.00016 -0.00013 -0.00189
Li24 0.00043 -0.00094 0.00617
Li25 0.00017 -0.00027 -0.00231
Li26 0.00012 0.00036 -0.00121
Li27 0.00166 -0.00430 0.01017
Li28 0.00078 0.00209 -0.00093
Li29 0.00009 0.00221 -0.00070
Li30 0.00000 0.00103 -0.00009
N1 -0.00103 -0.00181 0.00176
N2 0.00016 -0.00051 0.00275
N3 0.00107 0.00131 0.00190
N4 -0.00105 -0.00140 0.00266
N5 -0.00107 -0.00009 0.00074
N6 0.00013 0.00175 0.00280
O1 0.00003 0.00039 0.00181
O2 -0.00387 -0.00278 -0.02135
O3 0.00073 -0.00616 -0.01667
O4 0.00048 -0.00037 0.00324
O5 -0.00099 0.00164 0.00503
O6 -0.00024 -0.00265 -0.02094
O7 -0.00581 0.00347 -0.01359
O8 -0.00045 0.00032 0.00363
O9 0.00078 -0.00210 0.00435
O10 -0.00026 0.00123 -0.00602
O11 -0.00005 0.00135 -0.00574
O12 0.00030 0.00025 0.00305

Li15 moved by 0.01500 0.00000 0.00000; energy -15521.793022
H1 0.00284 -0.00069 0.00163
H2 -0.00018 -0.00027 0.00065
H3 0.00040 0.00199 0.00357
H4 0.00012 0.00026 0.00004
H5 -0.00012 -0.00024 -0.00104
H6 -0.00033 0.00036 0.00011
H7 -0.00092 0.00047 -0.00064
H8 -0.00048 0.00014 0.00089
H9 -0.00246 -0.00199 0.00115
H10 0.00030 0.00065 0.00017
H11 -0.00055 -0.00062 0.00028
H12 0.00017 -0.00040 0.00012
Li1 0.00000 -0.00005 0.00035
Li2 0.05516 0.00006 0.00093
Li3 0.00121 0.00059 -0.00057
Li4 -0.00007 -0.00004 -0.00032
Li5 0.00257 -0.00045 0.00207
Li6 0.00500 -0.00095 -0.00035
Li7 0.00002 0.00006 -0.00007
Li8 0.00012 0.00016 0.00021
Li9 0.00022 -0.00023 0.00011
Li10 -0.00028 -0.00019 0.00008
Li11 -0.00019 0.00003 0.00006
Li12 0.00075 -0.00066 -0.00054
Li13 -0.00777 -0.00040 -0.00017
Li14 0.00005 -0.00008 -0.00009
Li15 -0.08743 -0.00234 -0.02063
Li16 -0.00225 -0.00006 -0.00071
Li17 -0.00013 -0.00007 -0.00027
Li18 -0.00008 0.00006 0.00033
Li19 -0.00014 0.00003 0.00032
Li20 0.00009 -0.00005 0.00032
Li21 0.00020 0.00003 0.00074
Li22 -0.00485 0.00119 0.00059
Li23 0.00164 0.00031 0.00044
Li24 0.00003 0.00003 -0.00007
Li25 0.00559 0.00006 -0.00082
Li26 -0.00142 0.00072 -0.00042
Li27 -0.00003 -0.00005 -0.00011
Li28 0.00023 -0.00016 -0.00004
Li29 -0.00004 0.00011 0.00004
Li30 0.00009 0.00013 -0.00008
N1 -0.00002 -0.00080 -0.00057
N2 0.00503 0.00120 -0.00337
N3 0.00069 -0.00039 -0.00151
N4 0.00480 -0.00169 0.00376
N5 -0.00086 0.00107 -0.00076
N6 -0.00018 0.00101 0.00041
O1 0.00001 0.00073 -0.00019
O2 -0.00003 0.00026 -0.00022
O3 0.00015 -0.00005 0.00008
O4 0.00490 -0.00588 0.00451
O5 -0.00019 0.00100 0.00073
O6 0.00007 0.00004 -0.00005
O7 -0.00001 -0.00002 -0.00018
O8 0.01873 0.00722 0.00937
O9 -0.00004 -0.00172 0.00026
O10 -0.00002 -0.00009 0.00014
O11 -0.00012 -0.00013 0.00000
O12 -0.00001 0.00081 -0.00067

Li15 moved by -0.01500 0.00000 0.00000; energy -15521.793024
H1 -0.00193 0.00195 -0.00231
H2 0.00006 0.00065 0.00060
H3 -0.00088 -0.00144 -0.00374
H4 -0.00023 0.00036 0.00047
H5 0.00018 0.00080 -0.00047
H6 0.00058 -0.00062 0.00009
H7 0.00210 -0.00003 -0.00082
H8 0.00062 0.00002 0.00014
H9 0.00236 0.00119 -0.00132
H10 -0.00046 -0.00009 0.00059
H11 -0.00049 -0.00061 0.00012
H12 0.00069 0.00007 0.00099
Li1 -0.00002 0.00002 0.00060
Li2 -0.05485 0.00048 -0.00122
Li3 -0.00117 -0.00043 0.00021
Li4 -0.00004 0.00000 -0.00022
Li5 -0.00312 0.00005 -0.00112
Li6 -0.00468 0.00124 0.00022
Li7 0.00003 0.00001 0.00001
Li8 0.00012 -0.00011 0.00018
Li9 -0.00022 0.00006 0.00009
Li10 0.00015 0.00010 0.00009
Li11 -0.00022 -0.00023 0.00012
Li12 -0.00084 0.00006 -0.00008
Li13 0.00759 0.00080 0.00060
Li14 0.00003 -0.00013 0.00000
Li15 0.08768 0.00304 0.02142
Li16 0.00254 0.00012 0.00041
Li17 -0.00012 -0.00006 -0.00019
Li18 -0.00013 0.00027 0.00026
Li19 0.00018 -0.00017 -0.00008
Li20 -0.00017 -0.00021 -0.00001
Li21 0.00020 0.00025 0.00061
Li22 0.00507 -0.00126 -0.00137
Li23 -0.00133 -0.00084 -0.00042
Li24 0.00002 0.00003 0.00001
Li25 -0.00529 -0.00070 -0.00008
Li26 0.00129 -0.00064 0.00076
Li27 -0.00006 -0.00001 0.00000
Li28 0.00026 -0.00007 0.00020
Li29 0.00014 -0.00002 0.00045
Li30 -0.00008 0.00000 0.00031
N1 -0.00043 0.00027 -0.00097
N2 -0.00514 -0.00179 0.00529
N3 0.00063 0.00023 -0.00107
N4 -0.00666 -0.00053 -0.00274
N5 -0.00113 -0.00099 -0.00104
N6 0.00069 0.00143 0.00049
O1 0.00001 -0.00132 -0.00001
O2 -0.00002 0.00030 -0.00020
O3 0.00015 0.00001 -0.00015
O4 -0.00340 0.00534 -0.00481
O5 -0.00003 -0.00080 -0.00025
O6 0.00007 -0.00002 -0.00020
O7 -0.00003 0.00001 -0.00023
O8 -0.02051 -0.00801 -0.00997
O9 -0.00008 0.00192 -0.00001
O10 -0.00002 -0.00007 -0.00017
O11 -0.00010 -0.00022 -0.00019
O12 0.00043 0.00037 0.00013

Li15 moved by 0.00466 0.01426 0.00000; energy -15521.793201
H1 0.00229 -0.00062 0.00465
H2 -0.00003 0.00047 0.00061
H3 0.00299 0.00198 -0.00320
H4 -0.00016 0.00059 0.00056
H5 -0.00046 0.00168 -0.00156
H6 0.00041 -0.00069 0.00027
H7 -0.00065 0.00528 -0.01090
H8 0.00016 0.00012 0.00009
H9 -0.00216 -0.00263 0.00402
H10 -0.00033 -0.00037 0.00035
H11 -0.00032 -0.00067 0.00163
H12 0.00062 0.00007 0.00078
Li1 0.00001 0.00006 0.00067
Li2 0.01745 -0.01359 0.00030
Li3 0.00100 0.00208 -0.00152
Li4 -0.00007 -0.00010 -0.00017
Li5 0.00037 0.00460 0.00055
Li6 0.00262 -0.00408 -0.00044
Li7 0.00001 0.00006 0.00009
Li8 0.00019 -0.00018 0.00023
Li9 -0.00004 -0.00076 0.00021
Li10 -0.00002 -0.00070 0.00018
Li11 -0.00029 -0.00031 0.00019
Li12 0.00020 0.00095 -0.00139
Li13 -0.00311 -0.00855 -0.00223
Li14 0.00005 -0.00008 0.00007
Li15 -0.02954 -0.05765 -0.01246
Li16 -0.00057 0.00565 0.00570
Li17 -0.00013 -0.00001 -0.00020
Li18 -0.00017 0.00031 0.00028
Li19 0.00002 0.00033 0.00063
Li20 -0.00007 0.00024 0.00059
Li21 0.00025 0.00028 0.00064
Li22 -0.00073 0.02097 -0.00010
Li23 0.00113 0.00191 0.00171
Li24 0.00003 0.00008 0.00000
Li25 0.00235 0.00545 -0.00117
Li26 -0.00112 0.00298 -0.00235
Li27 -0.00003 -0.00011 0.00004
Li28 0.00023 -0.00003 0.00024
Li29 0.00006 0.00035 -0.00006
Li30 -0.00002 0.00037 -0.00018
N1 -0.00032 0.00015 -0.00123
N2 -0.00040 0.00863 0.00327
N3 0.00086 0.00030 -0.00079
N4 -0.00353 0.00926 -0.00189
N5 -0.00116 -0.00059 -0.00104
N6 -0.00038 -0.00422 0.00031
O1 0.00009 0.00119 0.00133
O2 -0.00002 0.00041 -0.00063
O3 0.00015 0.00007 -0.00029
O4 -0.00236 0.00627 0.00678
O5 -0.00004 0.00161 -0.00167
O6 0.00007 -0.00026 -0.00025
O7 -0.00002 0.00000 -0.00028
O8 0.01333 0.02250 0.00925
O9 -0.00007 -0.00273 0.00013
O10 -0.00002 0.00007 0.00006
O11 -0.00011 -0.00025 -0.00022
O12 0.00141 -0.00811 -0.00018

Li15 moved by -0.00466 -0.01426 0.00000; energy -15521.793200
H1 -0.00143 0.00190 -0.00541
H2 -0.00009 -0.00008 0.00065
H3 -0.00344 -0.00145 0.00300
H4 0.00006 0.00004 -0.00005
H5 0.00052 -0.00115 0.00006
H6 -0.00016 0.00042 -0.00007
H7 0.00190 -0.00490 0.00979
H8 -0.00001 0.00005 0.00093
H9 0.00201 0.00179 -0.00408
H10 0.00017 0.00092 0.00040
H11 -0.00072 -0.00055 -0.00122
H12 0.00024 -0.00040 0.00033
Li1 -0.00003 -0.00010 0.00029
Li2 -0.01695 0.01390 -0.00070
Li3 -0.00096 -0.00194 0.00116
Li4 -0.00004 0.00006 -0.00036
Li5 -0.00091 -0.00505 0.00038
Li6 -0.00231 0.00435 0.00043
Li7 0.00003 0.00001 -0.00014
Li8 0.00004 0.00023 0.00017
Li9 0.00003 0.00058 -0.00001
Li10 -0.00011 0.00061 0.00000
Li11 -0.00013 0.00011 -0.00001
Li12 -0.00030 -0.00154 0.00077
Li13 0.00292 0.00892 0.00267
Li14 0.00003 -0.00013 -0.00016
Li15 0.02996 0.05739 0.01429
Li16 0.00086 -0.00566 -0.00615
Li17 -0.00012 -0.00012 -0.00025
Li18 -0.00004 0.00002 0.00031
Li19 0.00002 -0.00047 -0.00038
Li20 -0.00002 -0.00050 -0.00028
Li21 0.00015 0.00000 0.00071
Li22 0.00092 -0.02039 -0.00069
Li23 -0.00083 -0.00240 -0.00169
Li24 0.00002 -0.00002 -0.00005
Li25 -0.00213 -0.00600 0.00024
Li26 0.00100 -0.00288 0.00264
Li27 -0.00006 0.00005 -0.00015
Li28 0.00025 -0.00019 -0.00008
Li29 0.00004 -0.00026 0.00055
Li30 0.00002 -0.00024 0.00042
N1 -0.00013 -0.00068 -0.00031
N2 0.00060 -0.00930 -0.00147
N3 0.00045 -0.00046 -0.00179
N4 0.00121 -0.01122 0.00238
N5 -0.00083 0.00067 -0.00078
N6 0.00089 0.00666 0.00054
O1 -0.00006 -0.00175 -0.00154
O2 -0.00003 0.00015 0.00021
O3 0.00015 -0.00011 0.00021
O4 0.00393 -0.00623 -0.00736
O5 -0.00019 -0.00143 0.00212
O6 0.00007 0.00028 0.00000
O7 -0.00002 0.00000 -0.00013
O8 -0.01533 -0.02334 -0.01016
O9 -0.00005 0.00293 0.00012
O10 -0.00002 -0.00022 -0.00010
O11 -0.00011 -0.00010 0.00003
O12 -0.00100 0.00929 -0.00030

Li15 moved by 0.00233 0.00235 0.01463; energy -15521.792926
H1 0.00309 -0.00156 0.00636
H2 -0.00044 0.00001 0.00075
H3 0.00352 0.00003 0.00053
H4 -0.00006 0.00084 0.00051
H5 -0.00006 -0.00033 -0.00120
H6 -0.00016 -0.00022 0.00060
H7 0.00132 -0.00845 0.00590
H8 0.00015 -0.00021 0.00118
H9 -0.00052 0.00504 0.01136
H10 -0.00024 0.00054 0.00105
H11 -0.00027 -0.00012 0.00199
H12 0.00060 -0.00007 0.00088
Li1 0.00016 0.00024 0.00220
Li2 0.00878 -0.00208 -0.01684
Li3 0.00006 -0.00067 0.00012
Li4 -0.00006 -0.00003 0.00152
Li5 -0.00143 0.00095 -0.00620
Li6 0.00089 -0.00114 0.00330
Li7 0.00003 0.00010 0.00174
Li8 0.00003 0.00011 0.00202
Li9 -0.00004 -0.00033 0.00196
Li10 -0.00002 -0.00028 0.00212
Li11 -0.00031 -0.00020 0.00192
Li12 0.00008 -0.00119 0.00088
Li13 -0.00092 -0.00396 0.02931
Li14 0.00004 -0.00004 0.00173
Li15 -0.03400 -0.01597 -0.09500
Li16 -0.00032 0.00642 0.00319
Li17 -0.00013 -0.00012 0.00149
Li18 -0.00004 0.00000 0.00210
Li19 0.00018 0.00045 0.00180
Li20 -0.00021 0.00034 0.00177
Li21 0.00015 -0.00002 0.00233
Li22 0.00028 0.00368 -0.00945
Li23 0.00082 0.00174 0.00119
Li24 0.00003 -0.00002 0.00168
Li25 0.00165 0.00055 -0.00837
Li26 -0.00010 -0.00169 0.00090
Li27 -0.00004 -0.00004 0.00173
Li28 0.00026 -0.00005 0.00174
Li29 -0.00009 -0.00019 0.00163
Li30 0.00013 -0.00016 0.00150
N1 0.00000 -0.00075 -0.00312
N2 -0.00432 0.00077 0.01007
N3 0.00061 0.00015 -0.00393
N4 0.00407 0.00208 0.01285
N5 -0.00086 0.00033 -0.00297
N6 -0.00024 0.00086 0.00335
O1 -0.00062 0.00184 -0.00405
O2 0.00000 0.00013 -0.00386
O3 0.00015 -0.00011 -0.00361
O4 0.00546 0.00742 0.01598
O5 0.00092 -0.00106 -0.00513
O6 0.00007 -0.00009 -0.00347
O7 -0.00003 0.00007 -0.00371
O8 0.01179 0.00910 0.02945
O9 -0.00015 -0.00085 -0.00205
O10 -0.00003 0.00017 -0.00347
O11 -0.00009 -0.00017 -0.00353
O12 0.00050 -0.00178 0.00525

Li15 moved by -0.00233 -0.00235 -0.01463; energy -15521.792912
H1 -0.00211 0.00284 -0.00697
H2 0.00032 0.00037 0.00051
H3 -0.00395 0.00048 -0.00068
H4 -0.00005 -0.00021 0.00000
H5 0.00012 0.00089 -0.00032
H6 0.00041 -0.00005 -0.00040
H7 -0.00008 0.00860 -0.00713
H8 0.00000 0.00037 -0.00015
H9 0.00036 -0.00564 -0.01117
H10 0.00008 0.00002 -0.00029
H11 -0.00077 -0.00112 -0.00159
H12 0.00026 -0.00026 0.00022
Li1 -0.00017 -0.00027 -0.00125
Li2 -0.00834 0.00238 0.01646
Li3 -0.00003 0.00083 -0.00045
Li4 -0.00005 -0.00001 -0.00206
Li5 0.00087 -0.00140 0.00712
Li6 -0.00060 0.00142 -0.00334
Li7 0.00002 -0.00003 -0.00180
Li8 0.00020 -0.00005 -0.00162
Li9 0.00004 0.00016 -0.00176
Li10 -0.00011 0.00019 -0.00196
Li11 -0.00011 0.00000 -0.00175
Li12 -0.00017 0.00059 -0.00152
Li13 0.00079 0.00453 -0.02991
Li14 0.00004 -0.00017 -0.00182
Li15 0.03499 0.01763 0.09667
Li16 0.00061 -0.00651 -0.00354
Li17 -0.00012 -0.00002 -0.00195
Li18 -0.00018 0.00033 -0.00151
Li19 -0.00015 -0.00060 -0.00156
Li20 0.00013 -0.00061 -0.00146
Li21 0.00025 0.00030 -0.00099
Li22 -0.00006 -0.00375 0.00861
Li23 -0.00052 -0.00226 -0.00113
Li24 0.00002 0.00008 -0.00174
Li25 -0.00134 -0.00104 0.00746
Li26 -0.00002 0.00180 -0.00056
Li27 -0.00005 -0.00002 -0.00184
Li28 0.00022 -0.00018 -0.00158
Li29 0.00019 0.00028 -0.00114
Li30 -0.00013 0.00030 -0.00126
N1 -0.00045 0.00021 0.00158
N2 0.00426 -0.00126 -0.00817
N3 0.00071 -0.00029 0.00136
N4 -0.00591 -0.00450 -0.01176
N5 -0.00113 -0.00026 0.00118
N6 0.00075 0.00157 -0.00243
O1 0.00066 -0.00246 0.00386
O2 -0.00005 0.00043 0.00344
O3 0.00015 0.00006 0.00353
O4 -0.00440 -0.00813 -0.01632
O5 -0.00117 0.00128 0.00564
O6 0.00008 0.00010 0.00322
O7 0.00000 -0.00007 0.00330
O8 -0.01416 -0.01037 -0.03054
O9 0.00004 0.00107 0.00228
O10 -0.00001 -0.00033 0.00344
O11 -0.00013 -0.00019 0.00335
O12 -0.00010 0.00296 -0.00582

Li16 moved by 0.01500 0.00000 0.00000; energy -15521.793019
H1 0.00066 0.00067 -0.00068
H2 -0.00009 0.00017 0.00063
H3 -0.00023 0.00028 0.00002
H4 -0.00007 0.00034 0.00025
H5 -0.00020 0.00050 -0.00071
H6 0.00011 -0.00011 0.00011
H7 0.00037 0.00037 -0.00068
H8 0.00005 0.00007 0.00051
H9 -0.00004 -0.00030 -0.00015
H10 -0.00007 0.00027 0.00038
H11 -0.00031 -0.00059 0.00051
H12 0.00043 -0.00017 0.00054
Li1 -0.00001 0.00000 0.00046
Li2 0.00186 -0.00023 -0.00039
Li3 -0.00605 -0.00046 -0.00088
Li4 -0.00012 0.00009 -0.00046
Li5 -0.00268 -0.00015 0.00054
Li6 0.00408 0.00073 0.00090
Li7 -0.00011 -0.00021 -0.00003
Li8 0.00011 0.00000 0.00020
Li9 0.00105 0.00050 -0.00014
Li10 -0.00121 0.00060 -0.00019
Li11 -0.00019 -0.00012 0.00009
Li12 0.00013 -0.00028 -0.00031
Li13 -0.00615 -0.00051 0.00082
Li14 0.00016 -0.00033 -0.00004
Li15 -0.00255 0.00012 0.00010
Li16 -0.08827 0.03276 -0.00065
Li17 -0.00006 0.00004 -0.00003
Li18 -0.00010 0.00017 0.00031
Li19 -0.00504 -0.00111 0.00018
Li20 0.00305 -0.00150 0.00013
Li21 0.00019 0.00015 0.00068
Li22 0.00178 -0.00041 -0.00016
Li23 0.05255 -0.00138 -0.00013
Li24 -0.00003 0.00013 0.00015
Li25 0.00792 0.00052 -0.00036
Li26 0.00385 0.00057 -0.00076
Li27 0.00002 0.00008 -0.00024
Li28 0.00025 -0.00010 0.00007
Li29 0.00109 0.00063 0.00047
Li30 -0.00113 0.00073 0.00043
N1 -0.00020 -0.00032 -0.00077
N2 -0.00011 0.00098 0.00083
N3 0.00066 -0.00004 -0.00130
N4 -0.00184 -0.00193 -0.00004
N5 -0.00099 0.00006 -0.00090
N6 -0.00036 0.00023 0.00070
O1 0.00000 -0.00004 -0.00010
O2 -0.00002 0.00107 -0.00005
O3 0.00015 -0.00001 0.00006
O4 0.00038 -0.00106 -0.00005
O5 0.00220 -0.00660 0.00830
O6 0.00007 0.00079 -0.00030
O7 -0.00002 0.00001 -0.00031
O8 0.01580 -0.00820 -0.00442
O9 0.00185 -0.00668 -0.00809
O10 -0.00002 -0.00182 -0.00002
O11 -0.00011 -0.00022 -0.00010
O12 0.01758 -0.00876 0.00502

Li16 moved by -0.01500 0.00000 0.00000; energy -15521.793015
H1 0.00024 0.00062 -0.00005
H2 -0.00004 0.00021 0.00062
H3 -0.00025 0.00016 -0.00026
H4 -0.00003 0.00029 0.00027
H5 0.00026 0.00006 -0.00081
H6 0.00014 -0.00015 0.00009
H7 0.00082 -0.00006 -0.00058
H8 0.00009 0.00010 0.00052
H9 -0.00007 -0.00042 0.00012
H10 -0.00008 0.00028 0.00037
H11 -0.00073 -0.00065 -0.00011
H12 0.00042 -0.00016 0.00056
Li1 0.00000 -0.00003 0.00049
Li2 -0.00147 0.00061 0.00006
Li3 0.00608 0.00080 0.00056
Li4 0.00001 -0.00013 -0.00007
Li5 0.00213 -0.00025 0.00037
Li6 -0.00376 -0.00038 -0.00094
Li7 0.00015 0.00027 -0.00003
Li8 0.00013 0.00005 0.00019
Li9 -0.00104 -0.00067 0.00034
Li10 0.00109 -0.00070 0.00038
Li11 -0.00022 -0.00007 0.00009
Li12 -0.00021 -0.00032 -0.00032
Li13 0.00599 0.00074 -0.00059
Li14 -0.00008 0.00012 -0.00004
Li15 0.00224 0.00006 0.00030
Li16 0.08857 -0.03273 -0.00065
Li17 -0.00019 -0.00018 -0.00042
Li18 -0.00011 0.00016 0.00029
Li19 0.00509 0.00097 0.00021
Li20 -0.00314 0.00124 0.00013
Li21 0.00021 0.00013 0.00067
Li22 -0.00154 0.00044 -0.00061
Li23 -0.05224 0.00087 -0.00015
Li24 0.00008 -0.00007 -0.00021
Li25 -0.00762 -0.00105 -0.00040
Li26 -0.00399 -0.00056 0.00108
Li27 -0.00010 -0.00014 0.00014
Li28 0.00024 -0.00013 0.00010
Li29 -0.00100 -0.00054 0.00000
Li30 0.00113 -0.00059 -0.00018
N1 -0.00026 -0.00021 -0.00078
N2 0.00049 -0.00182 0.00083
N3 0.00065 -0.00012 -0.00128
N4 -0.00060 0.00004 0.00046
N5 -0.00100 0.00002 -0.00091
N6 0.00087 0.00220 0.00020
O1 0.00002 -0.00055 -0.00011
O2 -0.00002 -0.00051 -0.00038
O3 0.00015 -0.00004 -0.00014
O4 0.00059 0.00025 -0.00005
O5 -0.00205 0.00685 -0.00794
O6 0.00008 -0.00077 0.00004
O7 -0.00002 -0.00002 -0.00011
O8 -0.01766 0.00929 0.00544
O9 -0.00232 0.00682 0.00823
O10 -0.00002 0.00166 -0.00002
O11 -0.00011 -0.00014 -0.00010
O12 -0.01602 0.00887 -0.00492

Li16 moved by 0.00466 0.01426 0.00000; energy -15521.793138
H1 0.00040 0.00099 -0.00089
H2 -0.00017 0.00011 0.00053
H3 -0.00025 0.00035 -0.00030
H4 -0.00013 0.00042 0.00024
H5 0.00022 -0.00023 -0.00110
H6 0.00006 -0.00005 0.00013
H7 0.00079 -0.00036 -0.00030
H8 -0.00004 0.00000 0.00061
H9 -0.00007 -0.00024 0.00016
H10 -0.00004 0.00036 0.00042
H11 -0.00056 -0.00027 0.00073
H12 0.00047 -0.00007 0.00050
Li1 -0.00001 0.00005 0.00041
Li2 0.00018 0.00252 0.00126
Li3 -0.00309 0.02494 0.00411
Li4 -0.00006 0.00029 -0.00063
Li5 -0.00109 0.00551 -0.00488
Li6 0.00188 0.00555 -0.00036
Li7 0.00000 -0.00061 -0.00002
Li8 0.00009 -0.00003 0.00023
Li9 0.00090 0.00182 -0.00115
Li10 -0.00111 0.00231 -0.00198
Li11 -0.00018 -0.00015 0.00011
Li12 0.00013 -0.00088 -0.00032
Li13 -0.00336 0.02572 -0.00425
Li14 0.00005 -0.00073 -0.00004
Li15 -0.00102 0.00582 0.00564
Li16 0.00380 -0.07735 -0.00005
Li17 -0.00012 0.00024 0.00015
Li18 -0.00008 0.00014 0.00034
Li19 -0.00253 -0.00677 0.00022
Li20 0.00219 -0.00430 0.00017
Li21 0.00018 0.00011 0.00071
Li22 0.00007 0.00238 -0.00180
Li23 0.01704 -0.01510 0.00003
Li24 0.00003 0.00032 0.00031
Li25 0.00219 -0.00552 -0.00046
Li26 0.00159 0.00544 0.00048
Li27 -0.00004 0.00028 -0.00042
Li28 0.00024 -0.00004 0.00001
Li29 0.00095 0.00196 0.00148
Li30 -0.00105 0.00238 0.00212
N1 -0.00013 -0.00050 -0.00076
N2 0.00047 -0.00240 0.00083
N3 0.00066 0.00004 -0.00141
N4 -0.00154 -0.00072 -0.00154
N5 -0.00098 0.00011 -0.00079
N6 -0.00007 0.00142 0.00220
O1 0.00084 -0.00750 -0.00007
O2 -0.00013 0.00159 0.00123
O3 0.00015 0.00007 0.00020
O4 -0.00132 -0.01124 -0.00007
O5 -0.00604 0.00344 0.01340
O6 -0.00004 0.00130 -0.00157
O7 -0.00002 0.00012 -0.00046
O8 -0.00245 0.01846 0.00133
O9 -0.00622 0.00294 -0.01330
O10 0.00000 -0.00277 -0.00001
O11 -0.00011 -0.00041 -0.00008
O12 -0.00157 0.01878 -0.00129

Li16 moved by -0.00466 -0.01426 0.00000; energy -15521.793136
H1 0.00049 0.00030 0.00017
H2 0.00005 0.00028 0.00073
H3 -0.00023 0.00010 0.00006
H4 0.00002 0.00021 0.00028
H5 -0.00016 0.00079 -0.00042
H6 0.00020 -0.00022 0.00007
H7 0.00040 0.00066 -0.00096
H8 0.00018 0.00017 0.00042
H9 -0.00004 -0.00048 -0.00019
H10 -0.00012 0.00020 0.00034
H11 -0.00047 -0.00097 -0.00033
H12 0.00039 -0.00026 0.00061
Li1 -0.00001 -0.00009 0.00054
Li2 0.00024 -0.00217 -0.00159
Li3 0.00329 -0.02537 -0.00464
Li4 -0.00004 -0.00033 0.00010
Li5 0.00059 -0.00599 0.00594
Li6 -0.00150 -0.00526 0.00029
Li7 0.00005 0.00068 -0.00004
Li8 0.00014 0.00008 0.00017
Li9 -0.00090 -0.00200 0.00134
Li10 0.00099 -0.00240 0.00213
Li11 -0.00023 -0.00004 0.00007
Li12 -0.00022 0.00028 -0.00032
Li13 0.00302 -0.02472 0.00428
Li14 0.00003 0.00052 -0.00004
Li15 0.00065 -0.00556 -0.00510
Li16 -0.00351 0.07737 -0.00020
Li17 -0.00013 -0.00037 -0.00060
Li18 -0.00013 0.00019 0.00026
Li19 0.00258 0.00663 0.00019
Li20 -0.00228 0.00403 0.00017
Li21 0.00022 0.00017 0.00064
Li22 0.00014 -0.00231 0.00104
Li23 -0.01673 0.01459 0.00001
Li24 0.00002 -0.00026 -0.00036
Li25 -0.00188 0.00499 -0.00047
Li26 -0.00179 -0.00537 -0.00018
Li27 -0.00004 -0.00035 0.00032
Li28 0.00024 -0.00018 0.00015
Li29 -0.00085 -0.00186 -0.00100
Li30 0.00105 -0.00224 -0.00191
N1 -0.00032 -0.00004 -0.00079
N2 -0.00009 0.00157 0.00082
N3 0.00065 -0.00019 -0.00117
N4 -0.00090 -0.00115 0.00195
N5 -0.00101 -0.00003 -0.00102
N6 0.00058 0.00100 -0.00130
O1 -0.00082 0.00692 -0.00009
O2 0.00008 -0.00102 -0.00166
O3 0.00015 -0.00012 -0.00029
O4 0.00229 0.01042 -0.00007
O5 0.00602 -0.00282 -0.01311
O6 0.00018 -0.00129 0.00132
O7 -0.00002 -0.00013 0.00004
O8 0.00135 -0.01812 -0.00078
O9 0.00592 -0.00316 0.01337
O10 -0.00004 0.00262 -0.00003
O11 -0.00011 0.00006 -0.00012
O12 0.00236 -0.01792 0.00093

Li16 moved by 0.00233 0.00235 0.01463; energy -15521.793330
H1 0.00050 0.00058 -0.00110
H2 -0.00015 0.00009 0.00104
H3 -0.00003 -0.00002 0.00011
H4 0.00021 0.00041 0.00041
H5 -0.00005 0.00005 0.00056
H6 -0.00016 -0.00020 0.00027
H7 0.00070 0.00025 0.00078
H8 0.00013 0.00016 0.00096
H9 -0.00026 -0.00007 0.00024
H10 -0.00002 0.00056 0.00070
H11 -0.00054 -0.00043 -0.00029
H12 0.00038 -0.00043 0.00086
Li1 0.00011 0.00007 0.00217
Li2 0.00023 0.00222 0.00015
Li3 -0.00206 0.00879 -0.00863
Li4 -0.00010 -0.00019 0.00124
Li5 -0.00012 -0.00560 0.00201
Li6 -0.00018 0.00042 -0.00593
Li7 0.00001 -0.00010 0.00189
Li8 0.00005 0.00009 0.00194
Li9 -0.00031 -0.00087 0.00051
Li10 0.00041 -0.00158 0.00109
Li11 -0.00032 -0.00022 0.00184
Li12 0.00001 -0.00039 0.00152
Li13 -0.00032 -0.00027 -0.00971
Li14 0.00005 -0.00023 0.00181
Li15 -0.00111 0.00739 0.00355
Li16 -0.00831 -0.00915 -0.04477
Li17 -0.00016 0.00023 0.00144
Li18 -0.00010 0.00019 0.00213
Li19 -0.00093 -0.00125 0.01939
Li20 0.00064 -0.00096 0.00304
Li21 0.00019 0.00016 0.00238
Li22 0.00042 -0.00132 -0.00049
Li23 0.00836 -0.00281 -0.01509
Li24 0.00007 0.00031 0.00162
Li25 0.00135 -0.00107 0.00346
Li26 0.00164 0.00165 -0.00582
Li27 0.00000 -0.00020 0.00145
Li28 0.00030 -0.00020 0.00177
Li29 0.00087 0.00158 0.00110
Li30 -0.00105 0.00246 0.00185
N1 -0.00021 -0.00030 -0.00301
N2 0.00021 -0.00060 -0.00003
N3 0.00049 -0.00044 -0.00373
N4 -0.00238 -0.00262 -0.00314
N5 -0.00083 0.00043 -0.00329
N6 0.00116 0.00274 -0.00226
O1 0.00015 -0.00144 0.00503
O2 -0.00025 0.00178 -0.00400
O3 0.00014 0.00010 -0.00349
O4 0.00018 -0.00227 0.00625
O5 0.00736 0.00992 0.00748
O6 0.00026 -0.00089 -0.00442
O7 -0.00003 -0.00007 -0.00374
O8 -0.00505 0.00658 0.02187
O9 -0.00921 -0.01023 0.00108
O10 -0.00002 -0.00071 -0.00277
O11 -0.00010 -0.00024 -0.00341
O12 0.00774 -0.00184 0.02210

Li16 moved by -0.00233 -0.00235 -0.01463; energy -15521.793329
H1 0.00040 0.00072 0.00035
H2 0.00003 0.00029 0.00021
H3 -0.00045 0.00047 -0.00034
H4 -0.00031 0.00022 0.00011
H5 0.00012 0.00049 -0.00205
H6 0.00041 -0.00006 -0.00007
H7 0.00048 0.00006 -0.00200
H8 0.00002 0.00001 0.00007
H9 0.00016 -0.00065 -0.00027
H10 -0.00013 0.00000 0.00005
H11 -0.00049 -0.00081 0.00068
H12 0.00048 0.00009 0.00025
Li1 -0.00012 -0.00011 -0.00122
Li2 0.00017 -0.00184 -0.00053
Li3 0.00211 -0.00853 0.00840
Li4 0.00000 0.00016 -0.00176
Li5 -0.00043 0.00509 -0.00111
Li6 0.00049 -0.00017 0.00590
Li7 0.00004 0.00017 -0.00195
Li8 0.00019 -0.00004 -0.00153
Li9 0.00030 0.00070 -0.00030
Li10 -0.00053 0.00150 -0.00091
Li11 -0.00010 0.00002 -0.00165
Li12 -0.00009 -0.00021 -0.00215
Li13 0.00015 0.00049 0.00994
Li14 0.00003 0.00002 -0.00189
Li15 0.00076 -0.00701 -0.00309
Li16 0.00885 0.00941 0.04539
Li17 -0.00009 -0.00037 -0.00188
Li18 -0.00011 0.00014 -0.00153
Li19 0.00101 0.00115 -0.01968
Li20 -0.00074 0.00070 -0.00275
Li21 0.00021 0.00012 -0.00102
Li22 -0.00019 0.00137 -0.00033
Li23 -0.00814 0.00231 0.01528
Li24 -0.00003 -0.00026 -0.00168
Li25 -0.00098 0.00052 -0.00438
Li26 -0.00178 -0.00154 0.00618
Li27 -0.00009 0.00014 -0.00154
Li28 0.00018 -0.00002 -0.00160
Li29 -0.00078 -0.00150 -0.00061
Li30 0.00105 -0.00235 -0.00162
N1 -0.00024 -0.00024 0.00146
N2 0.00018 -0.00024 0.00171
N3 0.00082 0.00028 0.00114
N4 -0.00009 0.00068 0.00353
N5 -0.00117 -0.00035 0.00147
N6 -0.00064 -0.00027 0.00316
O1 -0.00013 0.00087 -0.00528
O2 0.00021 -0.00124 0.00358
O3 0.00016 -0.00015 0.00339
O4 0.00079 0.00143 -0.00632
O5 -0.00751 -0.00967 -0.00737
O6 -0.00013 0.00092 0.00417
O7 -0.00001 0.00006 0.00331
O8 0.00396 -0.00623 -0.02136
O9 0.00889 0.01022 -0.00141
O10 -0.00002 0.00056 0.00270
O11 -0.00012 -0.00011 0.00321
O12 -0.00701 0.00264 -0.02252

Li17 moved by 0.01500 0.00000 0.00000; energy -15521.793038
H1 0.00044 0.00067 -0.00037
H2 -0.00025 0.00003 0.00085
H3 -0.00024 0.00022 -0.00012
H4 -0.00002 0.00030 0.00049
H5 0.00003 0.00027 -0.00075
H6 0.00016 -0.00015 -0.00014
H7 0.00059 0.00015 -0.00063
H8 -0.00011 -0.00008 0.00029
H9 -0.00006 -0.00036 -0.00002
H10 0.00021 0.00046 0.00019
H11 -0.00052 -0.00059 0.00021
H12 0.00072 0.00001 0.00074
Li1 -0.00138 0.00071 0.00074
Li2 0.00020 0.00018 -0.00018
Li3 0.00023 0.00016 -0.00020
Li4 -0.00647 0.00017 -0.00097
Li5 -0.00027 -0.00021 0.00047
Li6 0.00026 0.00010 0.00011
Li7 0.00420 0.00027 0.00105
Li8 0.00153 0.00047 -0.00003
Li9 0.00129 -0.00064 0.00050
Li10 -0.00149 -0.00064 0.00056
Li11 -0.00157 0.00061 -0.00016
Li12 0.00002 -0.00040 -0.00032
Li13 -0.00019 0.00018 0.00024
Li14 -0.00639 -0.00025 0.00066
Li15 -0.00017 0.00011 0.00021
Li16 0.00021 -0.00001 -0.00021
Li17 -0.08546 0.01038 -0.00039
Li18 -0.00747 -0.00055 0.00047
Li19 0.00121 -0.00063 -0.00033
Li20 -0.00144 -0.00074 -0.00032
Li21 0.00412 -0.00113 0.00062
Li22 0.00010 0.00005 -0.00039
Li23 0.00005 -0.00030 -0.00013
Li24 0.05561 -0.00023 -0.00006
Li25 0.00015 -0.00028 -0.00045
Li26 -0.00026 0.00012 0.00018
Li27 0.00414 0.00009 -0.00113
Li28 0.00163 0.00032 0.00030
Li29 -0.00735 0.00075 0.00009
Li30 0.00485 0.00117 0.00023
N1 -0.00063 -0.00187 -0.00076
N2 0.00019 -0.00042 0.00083
N3 0.00055 0.00066 -0.00112
N4 -0.00121 -0.00095 0.00024
N5 -0.00111 0.00077 -0.00106
N6 0.00026 0.00120 0.00043
O1 0.00006 -0.00127 0.00028
O2 0.00017 -0.00011 -0.00024
O3 0.00004 0.00035 -0.00001
O4 0.00049 -0.00039 -0.00011
O5 -0.00018 0.00179 0.00020
O6 0.01203 -0.00186 -0.00199
O7 0.00833 -0.00210 0.00169
O8 -0.00036 -0.00004 0.00019
O9 0.00000 -0.00086 -0.00025
O10 0.01328 -0.00313 0.00287
O11 0.00699 -0.00313 -0.00289
O12 0.00022 0.00061 -0.00020

Li17 moved by -0.01500 0.00000 0.00000; energy -15521.793042
H1 0.00045 0.00062 -0.00036
H2 0.00012 0.00035 0.00040
H3 -0.00024 0.00022 -0.00012
H4 -0.00008 0.00033 0.00002
H5 0.00003 0.00028 -0.00076
H6 0.00010 -0.00011 0.00034
H7 0.00060 0.00016 -0.00062
H8 0.00026 0.00024 0.00074
H9 -0.00005 -0.00036 -0.00002
H10 -0.00036 0.00010 0.00057
H11 -0.00051 -0.00064 0.00019
H12 0.00014 -0.00034 0.00037
Li1 0.00135 -0.00073 0.00022
Li2 0.00018 0.00018 -0.00017
Li3 -0.00018 -0.00001 -0.00015
Li4 0.00637 -0.00001 0.00044
Li5 -0.00029 -0.00023 0.00047
Li6 0.00005 0.00017 -0.00015
Li7 -0.00415 -0.00013 -0.00110
Li8 -0.00129 -0.00041 0.00042
Li9 -0.00129 0.00046 -0.00029
Li10 0.00137 0.00055 -0.00039
Li11 0.00116 -0.00082 0.00035
Li12 -0.00011 -0.00020 -0.00031
Li13 0.00002 0.00024 -0.00004
Li14 0.00647 -0.00016 -0.00075
Li15 -0.00015 0.00011 0.00022
Li16 0.00008 0.00003 -0.00012
Li17 0.08517 -0.01050 -0.00041
Li18 0.00726 0.00088 0.00035
Li19 -0.00117 0.00050 0.00058
Li20 0.00134 0.00047 0.00063
Li21 -0.00372 0.00142 0.00066
Li22 0.00013 0.00001 -0.00039
Li23 0.00026 -0.00020 0.00017
Li24 -0.05556 0.00029 -0.00005
Li25 0.00016 -0.00025 -0.00046
Li26 0.00013 -0.00003 0.00015
Li27 -0.00422 -0.00023 0.00102
Li28 -0.00115 -0.00056 -0.00015
Li29 0.00745 -0.00066 0.00017
Li30 -0.00485 -0.00103 0.00011
N1 0.00018 0.00133 -0.00078
N2 0.00019 -0.00041 0.00083
N3 0.00076 -0.00082 -0.00145
N4 -0.00123 -0.00094 0.00018
N5 -0.00088 -0.00069 -0.00075
N6 0.00025 0.00123 0.00048
O1 -0.00003 0.00069 -0.00050
O2 -0.00021 0.00067 -0.00019
O3 0.00026 -0.00040 -0.00007
O4 0.00048 -0.00042 0.00001
O5 -0.00003 -0.00159 0.00027
O6 -0.01263 0.00247 0.00228
O7 -0.00776 0.00245 -0.00248
O8 -0.00036 0.00007 0.00018
O9 -0.00011 0.00106 0.00050
O10 -0.01255 0.00235 -0.00234
O11 -0.00781 0.00244 0.00234
O12 0.00019 0.00056 -0.00035

Li17 moved by 0.00466 0.01426 0.00000; energy -15521.793070
H1 0.00043 0.00073 -0.00040
H2 -0.00021 -0.00021 0.00067
H3 -0.00022 0.00027 -0.00011
H4 -0.00003 0.00038 0.00059
H5 0.00002 0.00024 -0.00073
H6 0.00015 -0.00006 -0.00025
H7 0.00059 0.00011 -0.00065
H8 -0.00007 -0.00031 0.00048
H9 -0.00003 -0.00030 -0.00002
H10 0.00026 0.00072 0.00040
H11 -0.00053 -0.00054 0.00023
H12 0.00077 0.00028 0.00053
Li1 -0.00089 0.00330 0.00318
Li2 0.00020 0.00023 -0.00024
Li3 0.00026 -0.00057 -0.00017
Li4 -0.00228 0.02656 -0.00054
Li5 -0.00030 -0.00028 0.00050
Li6 0.00028 0.00044 -0.00030
Li7 0.00154 0.00530 0.00039
Li8 0.00114 0.00202 -0.00119
Li9 -0.00016 0.00172 -0.00107
Li10 0.00006 0.00271 -0.00240
Li11 -0.00107 0.00326 -0.00269
Li12 -0.00014 -0.00073 -0.00032
Li13 -0.00021 0.00052 -0.00018
Li14 -0.00238 0.02722 0.00035
Li15 -0.00016 0.00017 0.00016
Li16 0.00027 0.00027 0.00005
Li17 -0.01674 -0.07999 0.00132
Li18 -0.00306 -0.00856 0.00043
Li19 -0.00016 0.00162 0.00124
Li20 0.00006 0.00258 0.00265
Li21 0.00267 -0.00407 0.00068
Li22 0.00014 -0.00003 -0.00037
Li23 0.00003 0.00007 0.00029
Li24 0.01737 -0.01475 -0.00004
Li25 0.00018 -0.00026 -0.00042
Li26 -0.00031 -0.00058 0.00015
Li27 0.00137 0.00519 -0.00040
Li28 0.00126 0.00185 0.00143
Li29 -0.00156 -0.00828 0.00008
Li30 0.00041 -0.00388 0.00013
N1 -0.00062 -0.00273 -0.00076
N2 0.00016 -0.00054 0.00084
N3 0.00041 0.00099 -0.00025
N4 -0.00120 -0.00092 0.00033
N5 -0.00125 0.00109 -0.00193
N6 0.00027 0.00127 0.00033
O1 -0.00010 0.00061 0.00205
O2 -0.00132 -0.00863 -0.00022
O3 0.00126 -0.00821 0.00000
O4 0.00049 -0.00025 0.00016
O5 -0.00006 -0.00173 0.00027
O6 0.00228 0.01565 -0.00083
O7 0.00023 0.01178 0.00438
O8 -0.00036 -0.00032 0.00023
O9 -0.00017 0.00105 -0.00198
O10 0.00199 0.01574 0.00047
O11 -0.00122 0.01004 -0.00606
O12 0.00022 0.00079 -0.00050

Li17 moved by -0.00466 -0.01426 0.00000; energy -15521.793073
H1 0.00046 0.00056 -0.00032
H2 0.00008 0.00059 0.00059
H3 -0.00026 0.00017 -0.00012
H4 -0.00008 0.00025 -0.00008
H5 0.00004 0.00032 -0.00079
H6 0.00010 -0.00020 0.00044
H7 0.00060 0.00020 -0.00060
H8 0.00022 0.00048 0.00055
H9 -0.00008 -0.00042 -0.00002
H10 -0.00042 -0.00017 0.00035
H11 -0.00050 -0.00070 0.00017
H12 0.00009 -0.00061 0.00058
Li1 0.00086 -0.00334 -0.00227
Li2 0.00019 0.00012 -0.00011
Li3 -0.00021 0.00072 -0.00018
Li4 0.00230 -0.02728 -0.00001
Li5 -0.00026 -0.00016 0.00044
Li6 0.00003 -0.00016 0.00026
Li7 -0.00144 -0.00522 -0.00046
Li8 -0.00090 -0.00197 0.00157
Li9 0.00014 -0.00188 0.00128
Li10 -0.00016 -0.00280 0.00262
Li11 0.00066 -0.00345 0.00283
Li12 0.00005 0.00013 -0.00032
Li13 0.00003 -0.00010 0.00038
Li14 0.00233 -0.02675 -0.00045
Li15 -0.00015 0.00006 0.00028
Li16 0.00002 -0.00025 -0.00038
Li17 0.01643 0.07982 -0.00077
Li18 0.00285 0.00889 0.00041
Li19 0.00022 -0.00177 -0.00098
Li20 -0.00018 -0.00284 -0.00230
Li21 -0.00227 0.00436 0.00070
Li22 0.00009 0.00009 -0.00041
Li23 0.00028 -0.00058 -0.00025
Li24 -0.01732 0.01481 -0.00005
Li25 0.00013 -0.00026 -0.00049
Li26 0.00018 0.00067 0.00018
Li27 -0.00151 -0.00526 0.00028
Li28 -0.00077 -0.00207 -0.00128
Li29 0.00165 0.00837 0.00017
Li30 -0.00040 0.00401 0.00010
N1 0.00016 0.00219 -0.00078
N2 0.00022 -0.00029 0.00082
N3 0.00091 -0.00114 -0.00232
N4 -0.00124 -0.00096 0.00009
N5 -0.00074 -0.00102 0.00011
N6 0.00023 0.00116 0.00058
O1 0.00013 -0.00122 -0.00226
O2 0.00127 0.00919 -0.00027
O3 -0.00096 0.00816 -0.00003
O4 0.00048 -0.00056 -0.00026
O5 -0.00016 0.00192 0.00019
O6 -0.00237 -0.01534 0.00076
O7 0.00040 -0.01097 -0.00546
O8 -0.00036 0.00035 0.00014
O9 0.00006 -0.00083 0.00222
O10 -0.00178 -0.01619 -0.00032
O11 0.00038 -0.01118 0.00525
O12 0.00019 0.00039 -0.00005

Li17 moved by 0.00233 0.00235 0.01463; energy -15521.792966
H1 0.00051 0.00020 -0.00016
H2 -0.00019 0.00003 0.00111
H3 0.00010 0.00012 -0.00010
H4 0.00006 0.00066 0.00061
H5 -0.00023 0.00033 -0.00028
H6 0.00003 -0.00047 0.00029
H7 0.00085 0.00010 -0.00016
H8 0.00012 0.00009 0.00093
H9 -0.00038 -0.00025 0.00000
H10 0.00004 0.00038 0.00020
H11 -0.00059 -0.00014 0.00041
H12 0.00048 -0.00008 0.00042
Li1 -0.00073 0.00336 0.00229
Li2 0.00016 0.00012 0.00149
Li3 0.00008 -0.00006 0.00161
Li4 -0.00180 0.00445 -0.01048
Li5 -0.00024 -0.00031 0.00226
Li6 -0.00003 -0.00014 0.00139
Li7 -0.00032 0.00096 -0.00619
Li8 0.00001 -0.00096 0.00042
Li9 0.00036 -0.00121 0.00042
Li10 -0.00043 -0.00241 0.00112
Li11 -0.00007 -0.00225 0.00097
Li12 -0.00005 -0.00038 0.00149
Li13 0.00009 -0.00007 0.00152
Li14 -0.00033 0.00442 -0.01008
Li15 -0.00020 0.00016 0.00193
Li16 0.00037 0.00038 0.00145
Li17 -0.01140 -0.01082 -0.09374
Li18 -0.00130 -0.00133 0.02895
Li19 -0.00013 0.00144 0.00078
Li20 0.00007 0.00299 0.00195
Li21 0.00100 -0.00070 0.00390
Li22 0.00016 0.00005 0.00134
Li23 -0.00009 0.00017 0.00147
Li24 0.00867 -0.00242 -0.01692
Li25 0.00016 -0.00022 0.00137
Li26 -0.00012 -0.00010 0.00210
Li27 0.00168 0.00089 -0.00655
Li28 0.00098 0.00160 0.00081
Li29 -0.00110 -0.00131 0.02944
Li30 0.00062 -0.00049 0.00344
N1 -0.00034 -0.00084 -0.00233
N2 0.00018 -0.00042 -0.00109
N3 -0.00012 0.00131 -0.00376
N4 -0.00139 -0.00038 -0.00221
N5 -0.00033 -0.00084 -0.00376
N6 0.00044 0.00065 -0.00203
O1 0.00090 0.00167 -0.00430
O2 -0.00023 -0.00124 0.00570
O3 0.00031 -0.00130 0.00577
O4 0.00051 -0.00017 -0.00349
O5 -0.00012 -0.00004 -0.00163
O6 0.00005 0.00248 0.02037
O7 0.00356 0.00622 0.01632
O8 -0.00026 -0.00014 -0.00299
O9 -0.00095 -0.00165 -0.00489
O10 0.00385 0.00159 0.02164
O11 -0.00308 -0.00416 0.01315
O12 0.00011 0.00053 -0.00372

Li17 moved by -0.00233 -0.00235 -0.01463; energy -15521.792972
H1 0.00039 0.00109 -0.00057
H2 0.00006 0.00036 0.00014
H3 -0.00058 0.00032 -0.00014
H4 -0.00017 -0.00003 -0.00009
H5 0.00029 0.00023 -0.00124
H6 0.00023 0.00020 -0.00010
H7 0.00034 0.00021 -0.00109
H8 0.00003 0.00008 0.00010
H9 0.00028 -0.00047 -0.00003
H10 -0.00020 0.00019 0.00057
H11 -0.00045 -0.00109 -0.00001
H12 0.00038 -0.00026 0.00070
Li1 0.00070 -0.00344 -0.00135
Li2 0.00023 0.00024 -0.00184
Li3 -0.00003 0.00021 -0.00196
Li4 0.00169 -0.00430 0.01000
Li5 -0.00032 -0.00013 -0.00132
Li6 0.00034 0.00042 -0.00142
Li7 0.00038 -0.00092 0.00613
Li8 0.00021 0.00102 -0.00001
Li9 -0.00036 0.00103 -0.00024
Li10 0.00031 0.00229 -0.00097
Li11 -0.00033 0.00208 -0.00077
Li12 -0.00003 -0.00022 -0.00213
Li13 -0.00026 0.00049 -0.00133
Li14 0.00039 -0.00480 0.00993
Li15 -0.00011 0.00006 -0.00149
Li16 -0.00007 -0.00035 -0.00177
Li17 0.01174 0.01125 0.09347
Li18 0.00114 0.00172 -0.02917
Li19 0.00019 -0.00157 -0.00056
Li20 -0.00018 -0.00320 -0.00163
Li21 -0.00061 0.00098 -0.00256
Li22 0.00008 0.00001 -0.00212
Li23 0.00039 -0.00066 -0.00142
Li24 -0.00863 0.00247 0.01689
Li25 0.00015 -0.00031 -0.00227
Li26 -0.00002 0.00019 -0.00176
Li27 -0.00176 -0.00093 0.00645
Li28 -0.00049 -0.00184 -0.00064
Li29 0.00112 0.00131 -0.02814
Li30 -0.00059 0.00061 -0.00320
N1 -0.00011 0.00030 0.00077
N2 0.00020 -0.00041 0.00275
N3 0.00146 -0.00150 0.00119
N4 -0.00105 -0.00151 0.00263
N5 -0.00169 0.00095 0.00195
N6 0.00007 0.00178 0.00294
O1 -0.00085 -0.00221 0.00407
O2 0.00018 0.00178 -0.00610
O3 -0.00002 0.00127 -0.00588
O4 0.00046 -0.00064 0.00339
O5 -0.00009 0.00023 0.00213
O6 -0.00044 -0.00194 -0.02006
O7 -0.00342 -0.00606 -0.01707
O8 -0.00046 0.00017 0.00336
O9 0.00079 0.00182 0.00509
O10 -0.00338 -0.00229 -0.02115
O11 0.00218 0.00312 -0.01427
O12 0.00030 0.00064 0.00317

Li18 moved by 0.01500 0.00000 0.00000; energy -15521.793040
H1 0.00054 0.00041 -0.00027
H2 -0.00299 -0.00053 0.00262
H3 -0.00048 -0.00024 -0.00016
H4 -0.00019 -0.00018 0.00034
H5 -0.00008 0.00059 -0.00084
H6 -0.00004 -0.00060 0.00001
H7 0.00049 0.00046 -0.00054
H8 -0.00284 -0.00071 -0.00134
H9 -0.00028 -0.00083 0.00002
H10 0.00259 0.00374 -0.00252
H11 -0.00043 -0.00085 0.00011
H12 0.00311 0.00325 0.00343
Li1 -0.00600 0.00053 0.00099
Li2 0.00018 0.00011 -0.00008
Li3 0.00004 0.00006 -0.00018
Li4 -0.00146 0.00057 -0.00076
Li5 -0.00026 -0.00029 0.00039
Li6 0.00017 0.00014 -0.00001
Li7 0.00125 0.00060 0.00041
Li8 0.00450 -0.00042 -0.00104
Li9 0.00010 -0.00005 -0.00002
Li10 -0.00016 -0.00002 -0.00004
Li11 -0.00623 0.00032 -0.00042
Li12 0.00246 0.00136 -0.00033
Li13 -0.00010 0.00021 0.00011
Li14 -0.00135 0.00048 0.00044
Li15 -0.00013 0.00004 0.00030
Li16 0.00015 0.00004 -0.00016
Li17 -0.00749 -0.00077 -0.00030
Li18 -0.08525 -0.00663 0.00010
Li19 0.00010 -0.00004 0.00021
Li20 -0.00014 -0.00010 0.00028
Li21 0.05527 0.00079 0.00061
Li22 0.00010 -0.00004 -0.00048
Li23 0.00015 -0.00023 0.00002
Li24 0.00497 -0.00101 -0.00002
Li25 0.00013 -0.00010 -0.00045
Li26 -0.00008 0.00003 0.00016
Li27 0.00123 0.00052 -0.00048
Li28 0.00461 -0.00064 0.00133
Li29 -0.00014 -0.00003 0.00024
Li30 0.00020 -0.00001 0.00012
N1 -0.00106 -0.00036 -0.00077
N2 0.00050 0.00076 0.00083
N3 0.00471 -0.00383 0.00458
N4 -0.00134 -0.00143 0.00008
N5 0.00326 -0.00383 -0.00694
N6 0.00014 0.00072 0.00058
O1 0.00001 -0.00031 -0.00004
O2 -0.00007 -0.00136 -0.00020
O3 0.00017 0.00027 -0.00003
O4 0.00048 -0.00036 -0.00005
O5 -0.00011 0.00015 0.00023
O6 0.00012 0.00095 0.00025
O7 0.01385 0.00387 0.00354
O8 -0.00035 0.00000 0.00015
O9 -0.00006 0.00007 0.00006
O10 0.00001 0.00089 -0.00042
O11 0.01326 0.00333 -0.00347
O12 0.00022 0.00059 -0.00023

Li18 moved by -0.01500 0.00000 0.00000; energy -15521.793043
H1 0.00036 0.00088 -0.00046
H2 0.00284 0.00099 -0.00121
H3 0.00000 0.00069 -0.00008
H4 0.00009 0.00081 0.00018
H5 0.00014 -0.00003 -0.00068
H6 0.00029 0.00034 0.00019
H7 0.00070 -0.00015 -0.00071
H8 0.00301 0.00080 0.00252
H9 0.00017 0.00012 -0.00005
H10 -0.00277 -0.00319 0.00322
H11 -0.00061 -0.00039 0.00029
H12 -0.00222 -0.00357 -0.00238
Li1 0.00600 -0.00037 -0.00004
Li2 0.00021 0.00025 -0.00027
Li3 0.00001 0.00009 -0.00017
Li4 0.00135 -0.00060 0.00023
Li5 -0.00030 -0.00015 0.00055
Li6 0.00015 0.00014 -0.00002
Li7 -0.00120 -0.00052 -0.00047
Li8 -0.00426 0.00055 0.00144
Li9 -0.00010 -0.00012 0.00022
Li10 0.00003 -0.00008 0.00022
Li11 0.00581 -0.00070 0.00059
Li12 -0.00254 -0.00196 -0.00034
Li13 -0.00008 0.00021 0.00009
Li14 0.00144 -0.00070 -0.00053
Li15 -0.00018 0.00019 0.00014
Li16 0.00014 -0.00002 -0.00017
Li17 0.00724 0.00064 -0.00038
Li18 0.08503 0.00696 0.00011
Li19 -0.00006 -0.00010 0.00004
Li20 0.00005 -0.00017 0.00003
Li21 -0.05487 -0.00051 0.00060
Li22 0.00013 0.00010 -0.00029
Li23 0.00016 -0.00027 0.00003
Li24 -0.00492 0.00107 0.00006
Li25 0.00018 -0.00042 -0.00046
Li26 -0.00005 0.00006 0.00017
Li27 -0.00131 -0.00060 0.00038
Li28 -0.00414 0.00033 -0.00117
Li29 0.00024 0.00011 0.00024
Li30 -0.00020 0.00014 0.00012
N1 0.00060 -0.00018 -0.00077
N2 -0.00012 -0.00159 0.00082
N3 -0.00386 0.00410 -0.00751
N4 -0.00110 -0.00046 0.00035
N5 -0.00479 0.00349 0.00478
N6 0.00037 0.00171 0.00033
O1 0.00001 -0.00027 -0.00018
O2 0.00002 0.00192 -0.00022
O3 0.00013 -0.00031 -0.00006
O4 0.00049 -0.00046 -0.00005
O5 -0.00011 0.00004 0.00024
O6 0.00002 -0.00093 -0.00051
O7 -0.01309 -0.00321 -0.00336
O8 -0.00037 0.00003 0.00022
O9 -0.00006 0.00013 0.00019
O10 -0.00005 -0.00104 0.00037
O11 -0.01428 -0.00437 0.00388
O12 0.00020 0.00059 -0.00031

Li18 moved by 0.00466 0.01426 0.00000; energy -15521.792993
H1 0.00033 0.00127 -0.00065
H2 -0.00162 -0.00242 0.00633
H3 -0.00007 0.00066 -0.00010
H4 -0.00010 0.00124 0.00130
H5 0.00002 -0.00005 -0.00058
H6 0.00007 0.00083 -0.00100
H7 0.00058 -0.00017 -0.00081
H8 -0.00154 -0.00261 -0.00514
H9 0.00011 0.00008 -0.00004
H10 0.00312 0.00268 0.00227
H11 -0.00064 0.00002 0.00048
H12 0.00363 0.00225 -0.00147
Li1 -0.00077 0.02611 0.00024
Li2 0.00028 0.00035 -0.00034
Li3 0.00005 0.00001 -0.00016
Li4 -0.00106 0.00305 -0.00303
Li5 -0.00037 -0.00008 0.00061
Li6 0.00016 0.00020 -0.00008
Li7 0.00096 0.00210 0.00140
Li8 0.00119 0.00493 0.00022
Li9 -0.00006 0.00025 -0.00024
Li10 0.00000 0.00029 -0.00026
Li11 -0.00105 0.02686 0.00045
Li12 -0.00057 -0.00330 -0.00033
Li13 -0.00010 0.00027 0.00004
Li14 -0.00096 0.00294 0.00274
Li15 -0.00025 0.00027 0.00007
Li16 0.00016 -0.00001 -0.00013
Li17 -0.00309 -0.00879 -0.00035
Li18 -0.03300 -0.08572 -0.00019
Li19 -0.00006 0.00023 0.00042
Li20 0.00002 0.00019 0.00050
Li21 0.01808 -0.01406 0.00071
Li22 0.00020 0.00018 -0.00023
Li23 0.00014 -0.00025 0.00006
Li24 0.00264 -0.00455 -0.00005
Li25 0.00030 -0.00060 -0.00045
Li26 -0.00010 -0.00002 0.00018
Li27 0.00091 0.00209 -0.00149
Li28 0.00128 0.00479 0.00011
Li29 0.00018 -0.00062 0.00024
Li30 -0.00012 -0.00062 0.00012
N1 -0.00127 -0.00740 -0.00072
N2 -0.00007 -0.00155 0.00082
N3 -0.00095 0.00986 -0.00184
N4 -0.00103 -0.00061 0.00110
N5 -0.00236 0.00951 -0.00051
N6 0.00044 0.00156 -0.00043
O1 0.00001 -0.00015 0.00016
O2 -0.00008 -0.00255 -0.00020
O3 0.00145 -0.00879 -0.00005
O4 0.00048 -0.00057 -0.00002
O5 -0.00011 -0.00020 0.00026
O6 0.00023 0.00147 -0.00199
O7 0.00760 0.01888 0.00254
O8 -0.00037 0.00002 0.00030
O9 -0.00006 0.00027 -0.00015
O10 0.00013 0.00140 0.00186
O11 0.00682 0.01798 -0.00217
O12 0.00019 0.00066 -0.00041

Li18 moved by -0.00466 -0.01426 0.00000; energy -15521.792989
H1 0.00057 0.00001 -0.00008
H2 0.00153 0.00290 -0.00507
H3 -0.00041 -0.00021 -0.00014
H4 0.00001 -0.00063 -0.00080
H5 0.00004 0.00061 -0.00094
H6 0.00017 -0.00107 0.00119
H7 0.00061 0.00048 -0.00044
H8 0.00165 0.00269 0.00618
H9 -0.00022 -0.00080 0.00000
H10 -0.00328 -0.00210 -0.00159
H11 -0.00040 -0.00125 -0.00008
H12 -0.00277 -0.00261 0.00251
Li1 0.00084 -0.02683 0.00074
Li2 0.00011 0.00001 -0.00001
Li3 -0.00001 0.00015 -0.00020
Li4 0.00095 -0.00309 0.00254
Li5 -0.00019 -0.00036 0.00033
Li6 0.00015 0.00008 0.00005
Li7 -0.00091 -0.00204 -0.00145
Li8 -0.00091 -0.00487 0.00019
Li9 0.00006 -0.00042 0.00044
Li10 -0.00013 -0.00038 0.00044
Li11 0.00055 -0.02637 -0.00024
Li12 0.00049 0.00270 -0.00030
Li13 -0.00008 0.00015 0.00016
Li14 0.00105 -0.00315 -0.00279
Li15 -0.00007 -0.00004 0.00036
Li16 0.00014 0.00003 -0.00019
Li17 0.00284 0.00866 -0.00034
Li18 0.03282 0.08607 -0.00102
Li19 0.00010 -0.00037 -0.00017
Li20 -0.00011 -0.00046 -0.00019
Li21 -0.01768 0.01434 0.00069
Li22 0.00003 -0.00012 -0.00055
Li23 0.00017 -0.00026 -0.00002
Li24 -0.00259 0.00461 -0.00003
Li25 0.00000 0.00008 -0.00046
Li26 -0.00004 0.00011 0.00015
Li27 -0.00099 -0.00214 0.00140
Li28 -0.00084 -0.00501 0.00006
Li29 -0.00008 0.00071 0.00024
Li30 0.00012 0.00075 0.00011
N1 0.00082 0.00686 -0.00077
N2 0.00045 0.00072 0.00083
N3 0.00215 -0.00981 -0.00079
N4 -0.00141 -0.00127 -0.00068
N5 0.00047 -0.00963 -0.00136
N6 0.00007 0.00087 0.00133
O1 0.00001 -0.00043 -0.00037
O2 0.00004 0.00311 -0.00023
O3 -0.00115 0.00875 -0.00008
O4 0.00049 -0.00024 -0.00008
O5 -0.00011 0.00039 0.00021
O6 -0.00008 -0.00145 0.00174
O7 -0.00652 -0.01773 -0.00193
O8 -0.00034 0.00001 0.00007
O9 -0.00006 -0.00006 0.00039
O10 -0.00017 -0.00157 -0.00189
O11 -0.00820 -0.01952 0.00303
O12 0.00022 0.00051 -0.00013

Li18 moved by 0.00233 0.00235 0.01463; energy -15521.793063
H1 0.00061 -0.00003 -0.00023
H2 -0.00024 0.00532 0.01176
H3 0.00016 0.00028 -0.00021
H4 0.00042 0.00108 0.00173
H5 -0.00037 0.00044 0.00001
H6 -0.00041 -0.00070 0.00120
H7 0.00097 -0.00006 0.00010
H8 -0.00079 -0.00605 0.00941
H9 -0.00044 -0.00036 -0.00011
H10 -0.00094 0.00381 0.00144
H11 -0.00070 0.00023 0.00041
H12 0.00295 -0.00220 0.00154
Li1 -0.00042 0.00314 -0.00947
Li2 0.00009 0.00006 0.00157
Li3 0.00002 0.00003 0.00162
Li4 -0.00007 -0.00231 0.00064
Li5 -0.00033 -0.00019 0.00230
Li6 0.00014 0.00013 0.00171
Li7 0.00062 0.00190 0.00079
Li8 0.00216 0.00075 -0.00700
Li9 0.00020 -0.00041 0.00158
Li10 -0.00028 -0.00036 0.00158
Li11 -0.00128 0.00567 -0.00994
Li12 0.00012 -0.00063 0.00290
Li13 -0.00008 0.00020 0.00183
Li14 -0.00058 0.00331 0.00189
Li15 -0.00014 0.00011 0.00201
Li16 0.00016 0.00005 0.00166
Li17 -0.00136 -0.00161 0.02924
Li18 -0.01482 -0.01472 -0.08013
Li19 -0.00019 0.00034 0.00177
Li20 0.00017 0.00030 0.00180
Li21 0.00886 -0.00210 -0.01612
Li22 0.00025 0.00018 0.00139
Li23 0.00015 -0.00020 0.00174
Li24 0.00096 -0.00084 0.00347
Li25 0.00018 -0.00030 0.00154
Li26 -0.00006 0.00001 0.00195
Li27 -0.00007 -0.00112 0.00017
Li28 -0.00056 0.00072 -0.00687
Li29 0.00005 -0.00007 0.00231
Li30 0.00000 -0.00006 0.00203
N1 -0.00050 -0.00143 0.00299
N2 0.00018 -0.00049 -0.00094
N3 0.00660 -0.00364 0.01105
N4 -0.00149 0.00016 -0.00277
N5 -0.00638 0.00574 0.01016
N6 0.00056 0.00013 -0.00281
O1 -0.00001 -0.00005 -0.00365
O2 -0.00003 -0.00037 -0.00219
O3 0.00037 -0.00144 0.00619
O4 0.00048 -0.00041 -0.00366
O5 -0.00011 0.00004 -0.00315
O6 0.00100 -0.00163 -0.00523
O7 0.00521 0.00432 0.02192
O8 -0.00026 -0.00006 -0.00332
O9 -0.00004 -0.00007 -0.00355
O10 -0.00091 0.00228 -0.00458
O11 0.00008 0.00256 0.02034
O12 0.00011 0.00066 -0.00386

Li18 moved by -0.00233 -0.00235 -0.01463; energy -15521.793059
H1 0.00029 0.00132 -0.00050
H2 0.00017 -0.00510 -0.01072
H3 -0.00064 0.00016 -0.00003
H4 -0.00053 -0.00046 -0.00121
H5 0.00043 0.00012 -0.00154
H6 0.00066 0.00044 -0.00100
H7 0.00021 0.00037 -0.00135
H8 0.00094 0.00640 -0.00850
H9 0.00033 -0.00036 0.00008
H10 0.00079 -0.00327 -0.00077
H11 -0.00034 -0.00147 -0.00001
H12 -0.00211 0.00188 -0.00053
Li1 0.00042 -0.00298 0.01048
Li2 0.00030 0.00030 -0.00191
Li3 0.00002 0.00012 -0.00197
Li4 -0.00005 0.00224 -0.00119
Li5 -0.00023 -0.00026 -0.00136
Li6 0.00018 0.00015 -0.00174
Li7 -0.00058 -0.00182 -0.00087
Li8 -0.00193 -0.00072 0.00742
Li9 -0.00020 0.00023 -0.00138
Li10 0.00014 0.00026 -0.00140
Li11 0.00087 -0.00605 0.01007
Li12 -0.00021 0.00004 -0.00355
Li13 -0.00010 0.00022 -0.00163
Li14 0.00067 -0.00347 -0.00198
Li15 -0.00018 0.00012 -0.00157
Li16 0.00014 -0.00003 -0.00199
Li17 0.00105 0.00142 -0.02888
Li18 0.01369 0.01417 0.07998
Li19 0.00023 -0.00048 -0.00152
Li20 -0.00025 -0.00056 -0.00149
Li21 -0.00849 0.00241 0.01753
Li22 -0.00002 -0.00013 -0.00217
Li23 0.00016 -0.00031 -0.00170
Li24 -0.00088 0.00090 -0.00353
Li25 0.00013 -0.00023 -0.00245
Li26 -0.00008 0.00008 -0.00162
Li27 0.00000 0.00105 -0.00030
Li28 0.00104 -0.00093 0.00706
Li29 0.00005 0.00016 -0.00182
Li30 0.00000 0.00019 -0.00178
N1 0.00004 0.00090 -0.00455
N2 0.00020 -0.00034 0.00259
N3 -0.00579 0.00400 -0.01402
N4 -0.00095 -0.00205 0.00320
N5 0.00493 -0.00619 -0.01237
N6 -0.00005 0.00231 0.00373
O1 0.00003 -0.00053 0.00343
O2 -0.00002 0.00092 0.00180
O3 -0.00006 0.00138 -0.00625
O4 0.00048 -0.00040 0.00356
O5 -0.00011 0.00015 0.00362
O6 -0.00081 0.00161 0.00495
O7 -0.00418 -0.00324 -0.02133
O8 -0.00046 0.00008 0.00369
O9 -0.00008 0.00027 0.00379
O10 0.00084 -0.00239 0.00451
O11 -0.00050 -0.00311 -0.02032
O12 0.00030 0.00052 0.00331

Li19 moved by 0.01500 0.00000 0.00000; energy -15521.792996
H1 0.00045 0.00065 -0.00038
H2 -0.00006 0.00019 0.00063
H3 -0.00024 0.00023 -0.00011
H4 -0.00006 0.00030 0.00023
H5 0.00002 0.00028 -0.00076
H6 0.00013 -0.00011 0.00007
H7 0.00059 0.00016 -0.00063
H8 0.00008 0.00008 0.00053
H9 -0.00005 -0.00035 -0.00002
H10 -0.00008 0.00029 0.00040
H11 -0.00051 -0.00061 0.00022
H12 0.00043 -0.00017 0.00055
Li1 -0.00010 -0.00013 0.00071
Li2 0.00032 0.00021 -0.00004
Li3 -0.00161 0.00043 -0.00044
Li4 -0.00139 -0.00068 0.00003
Li5 -0.00044 -0.00017 0.00028
Li6 0.00153 0.00078 0.00040
Li7 -0.00642 0.00093 0.00009
Li8 -0.00005 0.00025 0.00018
Li9 0.00412 -0.00015 -0.00094
Li10 -0.00649 -0.00044 -0.00058
Li11 -0.00004 0.00014 0.00011
Li12 -0.00004 -0.00031 -0.00032
Li13 -0.00169 0.00057 0.00036
Li14 0.00407 0.00125 -0.00009
Li15 -0.00031 0.00016 0.00040
Li16 -0.00492 -0.00102 -0.00024
Li17 0.00107 -0.00066 -0.00049
Li18 -0.00003 0.00005 0.00009
Li19 -0.09117 -0.02532 -0.00030
Li20 0.05549 0.00061 0.00010
Li21 0.00014 0.00005 0.00051
Li22 0.00024 0.00006 -0.00052
Li23 0.00586 -0.00118 0.00009
Li24 -0.00127 -0.00064 -0.00037
Li25 0.00038 -0.00030 -0.00046
Li26 0.00131 0.00067 -0.00024
Li27 0.00115 -0.00063 0.00022
Li28 0.00032 -0.00021 0.00027
Li29 0.00418 -0.00013 0.00128
Li30 -0.00644 -0.00005 0.00080
N1 -0.00022 -0.00028 -0.00083
N2 0.00017 -0.00035 0.00083
N3 0.00065 -0.00009 -0.00124
N4 -0.00124 -0.00099 0.00020
N5 -0.00099 0.00005 -0.00090
N6 0.00023 0.00118 0.00048
O1 0.00018 0.00026 -0.00010
O2 0.00456 0.00542 -0.00572
O3 0.00017 -0.00094 -0.00008
O4 0.00033 -0.00210 -0.00004
O5 0.01696 0.00765 0.00614
O6 0.00508 0.00501 0.00524
O7 0.00001 -0.00086 -0.00015
O8 -0.00057 0.00102 0.00072
O9 0.01631 0.00699 -0.00523
O10 -0.00002 -0.00028 -0.00004
O11 -0.00014 0.00168 -0.00009
O12 0.00000 0.00161 -0.00082

Li19 moved by -0.01500 0.00000 0.00000; energy -15521.792995
H1 0.00044 0.00063 -0.00035
H2 -0.00006 0.00020 0.00063
H3 -0.00024 0.00022 -0.00013
H4 -0.00005 0.00033 0.00028
H5 0.00003 0.00027 -0.00076
H6 0.00012 -0.00015 0.00012
H7 0.00060 0.00015 -0.00062
H8 0.00007 0.00009 0.00050
H9 -0.00006 -0.00037 -0.00001
H10 -0.00008 0.00026 0.00036
H11 -0.00052 -0.00062 0.00018
H12 0.00043 -0.00016 0.00055
Li1 0.00009 0.00010 0.00024
Li2 0.00007 0.00015 -0.00031
Li3 0.00164 -0.00027 0.00007
Li4 0.00128 0.00063 -0.00055
Li5 -0.00012 -0.00027 0.00066
Li6 -0.00122 -0.00049 -0.00042
Li7 0.00647 -0.00086 0.00004
Li8 0.00028 -0.00019 0.00022
Li9 -0.00412 0.00006 0.00114
Li10 0.00636 0.00015 0.00077
Li11 -0.00038 -0.00033 0.00007
Li12 -0.00004 -0.00029 -0.00031
Li13 0.00152 -0.00016 -0.00017
Li14 -0.00399 -0.00146 -0.00007
Li15 0.00000 0.00006 0.00003
Li16 0.00521 0.00104 -0.00022
Li17 -0.00131 0.00052 0.00003
Li18 -0.00019 0.00027 0.00051
Li19 0.09123 0.02518 -0.00029
Li20 -0.05558 -0.00087 0.00009
Li21 0.00026 0.00023 0.00084
Li22 -0.00001 0.00000 -0.00026
Li23 -0.00555 0.00067 0.00007
Li24 0.00133 0.00071 0.00032
Li25 -0.00007 -0.00023 -0.00045
Li26 -0.00145 -0.00060 0.00058
Li27 -0.00124 0.00057 -0.00033
Li28 0.00017 -0.00001 -0.00011
Li29 -0.00408 0.00014 -0.00079
Li30 0.00644 0.00038 -0.00055
N1 -0.00023 -0.00026 -0.00072
N2 0.00021 -0.00048 0.00083
N3 0.00067 -0.00006 -0.00134
N4 -0.00120 -0.00090 0.00022
N5 -0.00100 0.00002 -0.00091
N6 0.00028 0.00125 0.00043
O1 -0.00016 -0.00084 -0.00012
O2 -0.00511 -0.00466 0.00505
O3 0.00013 0.00089 -0.00001
O4 0.00063 0.00129 -0.00005
O5 -0.01633 -0.00662 -0.00500
O6 -0.00443 -0.00519 -0.00573
O7 -0.00004 0.00086 -0.00027
O8 -0.00015 -0.00100 -0.00036
O9 -0.01728 -0.00762 0.00615
O10 -0.00003 0.00012 0.00000
O11 -0.00009 -0.00203 -0.00010
O12 0.00042 -0.00042 0.00027

Li19 moved by 0.00466 0.01426 0.00000; energy -15521.792869
H1 0.00044 0.00067 -0.00040
H2 -0.00007 0.00019 0.00062
H3 -0.00024 0.00024 -0.00015
H4 -0.00009 0.00037 0.00027
H5 0.00007 0.00021 -0.00078
H6 0.00015 -0.00018 0.00014
H7 0.00063 0.00009 -0.00060
H8 0.00007 0.00011 0.00053
H9 -0.00006 -0.00036 0.00000
H10 -0.00010 0.00024 0.00033
H11 -0.00053 -0.00058 0.00024
H12 0.00043 -0.00015 0.00051
Li1 -0.00007 0.00025 0.00019
Li2 0.00011 0.00057 0.00021
Li3 -0.00102 0.00383 -0.00343
Li4 0.00012 0.00239 -0.00259
Li5 -0.00024 0.00017 -0.00004
Li6 0.00119 0.00256 0.00145
Li7 -0.00119 -0.00733 0.00011
Li8 0.00001 -0.00052 0.00021
Li9 0.00125 0.00509 -0.00041
Li10 -0.00199 0.02715 -0.00188
Li11 -0.00011 -0.00066 0.00007
Li12 -0.00003 -0.00034 -0.00030
Li13 -0.00113 0.00392 0.00334
Li14 0.00017 -0.00372 -0.00004
Li15 -0.00011 0.00050 0.00071
Li16 -0.00242 -0.00669 -0.00023
Li17 -0.00030 0.00163 0.00094
Li18 -0.00006 0.00043 0.00058
Li19 -0.05231 -0.09658 -0.00100
Li20 0.01700 -0.01470 0.00019
Li21 0.00013 0.00037 0.00090
Li22 0.00004 0.00042 -0.00078
Li23 0.00296 -0.00530 0.00001
Li24 0.00026 0.00229 0.00211
Li25 0.00004 -0.00105 -0.00046
Li26 0.00096 0.00248 -0.00129
Li27 -0.00020 0.00167 -0.00122
Li28 0.00030 0.00018 -0.00018
Li29 0.00123 0.00521 0.00077
Li30 -0.00178 0.02661 0.00234
N1 -0.00020 -0.00018 -0.00066
N2 0.00022 -0.00072 0.00084
N3 0.00065 0.00004 -0.00139
N4 -0.00119 -0.00086 0.00004
N5 -0.00097 -0.00015 -0.00087
N6 0.00029 0.00129 0.00062
O1 0.00158 -0.00940 -0.00012
O2 0.00663 0.01059 0.00552
O3 0.00021 0.00085 0.00157
O4 0.00029 -0.00359 -0.00004
O5 0.01209 0.02378 0.00601
O6 0.00688 0.00996 -0.00606
O7 0.00004 0.00081 -0.00177
O8 -0.00024 0.00140 -0.00206
O9 0.01096 0.02253 -0.00457
O10 -0.00101 -0.00806 0.00001
O11 -0.00011 -0.00185 -0.00009
O12 0.00032 0.00196 0.00200

Li19 moved by -0.00466 -0.01426 0.00000; energy -15521.792871
H1 0.00046 0.00062 -0.00032
H2 -0.00005 0.00020 0.00063
H3 -0.00024 0.00021 -0.00009
H4 -0.00002 0.00026 0.00025
H5 -0.00001 0.00035 -0.00073
H6 0.00010 -0.00008 0.00006
H7 0.00055 0.00022 -0.00065
H8 0.00007 0.00006 0.00050
H9 -0.00005 -0.00036 -0.00004
H10 -0.00006 0.00032 0.00043
H11 -0.00050 -0.00066 0.00016
H12 0.00043 -0.00018 0.00060
Li1 0.00005 -0.00028 0.00076
Li2 0.00028 -0.00021 -0.00056
Li3 0.00105 -0.00369 0.00313
Li4 -0.00025 -0.00243 0.00202
Li5 -0.00032 -0.00061 0.00098
Li6 -0.00088 -0.00229 -0.00147
Li7 0.00124 0.00740 0.00002
Li8 0.00022 0.00057 0.00019
Li9 -0.00120 -0.00526 0.00062
Li10 0.00176 -0.02656 0.00202
Li11 -0.00031 0.00047 0.00011
Li12 -0.00005 -0.00025 -0.00034
Li13 0.00096 -0.00349 -0.00309
Li14 -0.00009 0.00351 -0.00003
Li15 -0.00020 -0.00027 -0.00028
Li16 0.00271 0.00671 -0.00024
Li17 0.00003 -0.00175 -0.00141
Li18 -0.00016 -0.00010 0.00001
Li19 0.05237 0.09644 -0.00111
Li20 -0.01708 0.01443 0.00017
Li21 0.00027 -0.00009 0.00045
Li22 0.00020 -0.00036 0.00000
Li23 -0.00265 0.00479 0.00000
Li24 -0.00018 -0.00222 -0.00220
Li25 0.00027 0.00053 -0.00045
Li26 -0.00110 -0.00238 0.00164
Li27 0.00014 -0.00174 0.00109
Li28 0.00019 -0.00040 0.00035
Li29 -0.00118 -0.00513 -0.00027
Li30 0.00189 -0.02715 -0.00215
N1 -0.00025 -0.00035 -0.00089
N2 0.00016 -0.00011 0.00082
N3 0.00066 -0.00019 -0.00119
N4 -0.00125 -0.00103 0.00039
N5 -0.00103 0.00022 -0.00094
N6 0.00022 0.00114 0.00029
O1 -0.00156 0.00882 -0.00014
O2 -0.00675 -0.00975 -0.00605
O3 0.00009 -0.00088 -0.00165
O4 0.00068 0.00278 -0.00006
O5 -0.01088 -0.02212 -0.00429
O6 -0.00665 -0.01022 0.00570
O7 -0.00008 -0.00082 0.00135
O8 -0.00047 -0.00136 0.00244
O9 -0.01252 -0.02380 0.00607
O10 0.00097 0.00790 0.00001
O11 -0.00011 0.00149 -0.00009
O12 0.00009 -0.00080 -0.00254

Li19 moved by 0.00233 0.00235 0.01463; energy -15521.793071
H1 0.00049 0.00023 -0.00019
H2 -0.00015 0.00016 0.00103
H3 0.00005 0.00005 -0.00007
H4 0.00016 0.00044 0.00043
H5 -0.00023 0.00033 -0.00028
H6 -0.00009 -0.00027 0.00031
H7 0.00087 0.00009 -0.00014
H8 0.00018 0.00016 0.00092
H9 -0.00035 -0.00019 0.00004
H10 -0.00010 0.00046 0.00074
H11 -0.00057 -0.00019 0.00038
H12 0.00041 -0.00039 0.00093
Li1 0.00018 -0.00016 0.00198
Li2 -0.00006 0.00058 0.00136
Li3 -0.00012 -0.00262 0.00071
Li4 -0.00073 -0.00214 0.00078
Li5 -0.00049 -0.00061 0.00194
Li6 0.00079 0.00204 0.00062
Li7 -0.00081 -0.00104 0.02457
Li8 0.00002 0.00003 0.00212
Li9 0.00171 0.00046 -0.00637
Li10 -0.00176 0.00244 -0.01037
Li11 -0.00030 -0.00030 0.00192
Li12 -0.00004 -0.00029 0.00144
Li13 -0.00064 0.00416 0.00210
Li14 0.00045 -0.00055 0.00312
Li15 0.00003 0.00064 0.00190
Li16 -0.00084 -0.00119 0.01964
Li17 -0.00048 0.00143 0.00048
Li18 -0.00001 0.00047 0.00191
Li19 -0.01856 -0.01906 -0.07743
Li20 0.00853 -0.00244 -0.01659
Li21 0.00008 0.00042 0.00220
Li22 0.00037 -0.00024 0.00099
Li23 0.00124 -0.00118 0.00344
Li24 0.00051 0.00264 0.00168
Li25 0.00016 -0.00039 0.00151
Li26 -0.00006 -0.00093 0.00023
Li27 0.00050 -0.00110 0.00033
Li28 0.00023 -0.00041 0.00155
Li29 -0.00039 0.00117 -0.00584
Li30 -0.00023 0.00665 -0.00944
N1 -0.00020 -0.00013 -0.00301
N2 0.00019 -0.00045 -0.00106
N3 0.00053 -0.00043 -0.00369
N4 -0.00134 -0.00055 -0.00223
N5 -0.00085 0.00029 -0.00319
N6 0.00038 0.00083 -0.00192
O1 0.00028 -0.00173 0.00614
O2 -0.00421 0.00983 0.01089
O3 0.00058 0.00148 -0.00403
O4 0.00044 -0.00111 -0.00190
O5 0.00954 0.00944 0.02576
O6 0.00759 -0.00526 0.01000
O7 -0.00041 -0.00136 -0.00463
O8 0.00079 -0.00185 -0.00466
O9 -0.00206 0.00028 0.02245
O10 -0.00018 -0.00142 0.00556
O11 -0.00010 -0.00029 -0.00250
O12 -0.00095 0.00312 -0.00450

Li19 moved by -0.00233 -0.00235 -0.01463; energy -15521.793068
H1 0.00041 0.00106 -0.00054
H2 0.00003 0.00022 0.00023
H3 -0.00053 0.00040 -0.00017
H4 -0.00027 0.00019 0.00009
H5 0.00028 0.00023 -0.00123
H6 0.00034 0.00001 -0.00011
H7 0.00032 0.00022 -0.00111
H8 -0.00004 0.00000 0.00011
H9 0.00024 -0.00053 -0.00007
H10 -0.00005 0.00010 0.00001
H11 -0.00047 -0.00104 0.00002
H12 0.00044 0.00006 0.00018
Li1 -0.00020 0.00013 -0.00102
Li2 0.00044 -0.00021 -0.00171
Li3 0.00015 0.00273 -0.00109
Li4 0.00062 0.00212 -0.00130
Li5 -0.00008 0.00016 -0.00100
Li6 -0.00047 -0.00174 -0.00067
Li7 0.00092 0.00117 -0.02532
Li8 0.00022 0.00002 -0.00172
Li9 -0.00171 -0.00066 0.00658
Li10 0.00163 -0.00274 0.01053
Li11 -0.00012 0.00011 -0.00173
Li12 -0.00005 -0.00031 -0.00207
Li13 0.00047 -0.00367 -0.00190
Li14 -0.00039 0.00035 -0.00322
Li15 -0.00034 -0.00041 -0.00146
Li16 0.00109 0.00118 -0.01942
Li17 0.00022 -0.00158 -0.00092
Li18 -0.00021 -0.00015 -0.00131
Li19 0.01763 0.01790 0.07780
Li20 -0.00865 0.00220 0.01696
Li21 0.00033 -0.00014 -0.00084
Li22 -0.00013 0.00029 -0.00177
Li23 -0.00089 0.00067 -0.00339
Li24 -0.00044 -0.00262 -0.00174
Li25 0.00015 -0.00013 -0.00241
Li26 -0.00006 0.00101 0.00007
Li27 -0.00058 0.00104 -0.00042
Li28 0.00026 0.00019 -0.00138
Li29 0.00048 -0.00106 0.00635
Li30 0.00026 -0.00636 0.00977
N1 -0.00025 -0.00041 0.00146
N2 0.00019 -0.00038 0.00272
N3 0.00078 0.00028 0.00111
N4 -0.00110 -0.00134 0.00265
N5 -0.00114 -0.00021 0.00138
N6 0.00013 0.00160 0.00282
O1 -0.00025 0.00113 -0.00632
O2 0.00386 -0.00903 -0.01186
O3 -0.00031 -0.00155 0.00395
O4 0.00053 0.00029 0.00184
O5 -0.00860 -0.00803 -0.02435
O6 -0.00719 0.00496 -0.01081
O7 0.00040 0.00138 0.00423
O8 -0.00147 0.00184 0.00500
O9 0.00178 -0.00023 -0.02208
O10 0.00014 0.00128 -0.00563
O11 -0.00012 -0.00006 0.00228
O12 0.00133 -0.00190 0.00393

Li20 moved by 0.01500 0.00000 0.00000; energy -15521.793066
H1 0.00045 0.00063 -0.00035
H2 -0.00006 0.00020 0.00063
H3 -0.00024 0.00022 -0.00012
H4 -0.00005 0.00032 0.00028
H5 0.00003 0.00028 -0.00076
H6 0.00012 -0.00015 0.00012
H7 0.00060 0.00016 -0.00062
H8 0.00006 0.00009 0.00050
H9 -0.00006 -0.00037 -0.00001
H10 -0.00007 0.00026 0.00036
H11 -0.00052 -0.00062 0.00018
H12 0.00043 -0.00016 0.00056
Li1 0.00010 0.00009 0.00025
Li2 0.00009 0.00013 -0.00033
Li3 0.00134 -0.00043 0.00011
Li4 0.00122 0.00058 -0.00057
Li5 -0.00015 -0.00029 0.00065
Li6 -0.00123 -0.00051 -0.00046
Li7 0.00494 -0.00110 -0.00009
Li8 0.00031 -0.00017 0.00022
Li9 -0.00643 -0.00024 0.00079
Li10 0.00410 0.00014 0.00115
Li11 -0.00041 -0.00031 0.00007
Li12 -0.00004 -0.00028 -0.00031
Li13 0.00122 -0.00028 -0.00018
Li14 -0.00743 -0.00085 0.00013
Li15 -0.00003 0.00004 0.00004
Li16 0.00324 0.00135 -0.00014
Li17 -0.00152 0.00052 0.00004
Li18 -0.00020 0.00026 0.00051
Li19 0.05556 -0.00029 0.00019
Li20 -0.08183 0.00406 0.00006
Li21 0.00027 0.00022 0.00083
Li22 0.00001 -0.00002 -0.00024
Li23 -0.00764 0.00034 -0.00011
Li24 0.00126 0.00062 0.00029
Li25 -0.00003 -0.00018 -0.00045
Li26 -0.00145 -0.00059 0.00060
Li27 -0.00143 0.00056 -0.00033
Li28 0.00015 -0.00002 -0.00011
Li29 -0.00639 0.00015 -0.00045
Li30 0.00416 0.00015 -0.00094
N1 -0.00023 -0.00026 -0.00072
N2 0.00021 -0.00045 0.00083
N3 0.00067 -0.00007 -0.00133
N4 -0.00120 -0.00091 0.00023
N5 -0.00101 0.00004 -0.00091
N6 0.00027 0.00124 0.00042
O1 0.00011 -0.00078 -0.00012
O2 0.00910 -0.00113 0.00102
O3 0.00018 0.00094 -0.00014
O4 0.00053 0.00130 -0.00005
O5 0.00965 0.00027 0.00028
O6 0.00841 -0.00197 -0.00193
O7 0.00001 0.00090 -0.00015
O8 -0.00012 -0.00091 -0.00012
O9 0.01064 -0.00045 0.00073
O10 0.00001 0.00014 0.00000
O11 -0.00014 -0.00202 -0.00010
O12 0.00044 -0.00034 0.00003

Li20 moved by -0.01500 0.00000 0.00000; energy -15521.793067
H1 0.00045 0.00065 -0.00038
H2 -0.00007 0.00019 0.00063
H3 -0.00024 0.00023 -0.00011
H4 -0.00006 0.00031 0.00023
H5 0.00003 0.00028 -0.00076
H6 0.00013 -0.00012 0.00008
H7 0.00059 0.00015 -0.00063
H8 0.00008 0.00008 0.00053
H9 -0.00005 -0.00035 -0.00002
H10 -0.00008 0.00029 0.00040
H11 -0.00051 -0.00061 0.00022
H12 0.00043 -0.00017 0.00055
Li1 -0.00012 -0.00012 0.00070
Li2 0.00030 0.00023 -0.00002
Li3 -0.00130 0.00057 -0.00045
Li4 -0.00132 -0.00061 0.00003
Li5 -0.00041 -0.00015 0.00029
Li6 0.00154 0.00078 0.00042
Li7 -0.00489 0.00117 -0.00007
Li8 -0.00008 0.00022 0.00018
Li9 0.00643 -0.00013 -0.00059
Li10 -0.00423 -0.00015 -0.00097
Li11 0.00000 0.00012 0.00011
Li12 -0.00004 -0.00031 -0.00032
Li13 -0.00140 0.00072 0.00039
Li14 0.00751 0.00064 0.00002
Li15 -0.00029 0.00018 0.00040
Li16 -0.00295 -0.00133 -0.00014
Li17 0.00126 -0.00064 -0.00048
Li18 -0.00001 0.00006 0.00008
Li19 -0.05552 0.00016 0.00017
Li20 0.08175 -0.00433 0.00004
Li21 0.00013 0.00006 0.00052
Li22 0.00022 0.00008 -0.00054
Li23 0.00795 -0.00085 -0.00008
Li24 -0.00121 -0.00057 -0.00036
Li25 0.00034 -0.00035 -0.00046
Li26 0.00132 0.00069 -0.00028
Li27 0.00136 -0.00063 0.00023
Li28 0.00033 -0.00020 0.00028
Li29 0.00648 0.00013 0.00094
Li30 -0.00416 -0.00010 0.00118
N1 -0.00022 -0.00027 -0.00082
N2 0.00018 -0.00038 0.00083
N3 0.00064 -0.00008 -0.00124
N4 -0.00124 -0.00098 0.00019
N5 -0.00099 0.00004 -0.00090
N6 0.00023 0.00119 0.00048
O1 -0.00009 0.00020 -0.00010
O2 -0.00854 0.00208 -0.00184
O3 0.00012 -0.00099 0.00006
O4 0.00044 -0.00212 -0.00005
O5 -0.01057 0.00044 0.00066
O6 -0.00886 0.00161 0.00128
O7 -0.00005 -0.00091 -0.00027
O8 -0.00059 0.00094 0.00049
O9 -0.01004 0.00013 -0.00001
O10 -0.00005 -0.00029 -0.00003
O11 -0.00008 0.00167 -0.00009
O12 -0.00003 0.00152 -0.00058

Li20 moved by 0.00466 0.01426 0.00000; energy -15521.793067
H1 0.00043 0.00066 -0.00039
H2 -0.00007 0.00019 0.00063
H3 -0.00024 0.00023 -0.00015
H4 -0.00009 0.00038 0.00028
H5 0.00007 0.00021 -0.00078
H6 0.00015 -0.00020 0.00016
H7 0.00063 0.00009 -0.00059
H8 0.00007 0.00012 0.00052
H9 -0.00006 -0.00036 0.00000
H10 -0.00010 0.00023 0.00031
H11 -0.00054 -0.00059 0.00022
H12 0.00043 -0.00015 0.00050
Li1 -0.00002 0.00034 0.00003
Li2 0.00006 0.00051 0.00011
Li3 -0.00007 0.00203 -0.00141
Li4 0.00088 0.00215 -0.00169
Li5 -0.00017 0.00011 0.00012
Li6 0.00023 0.00298 0.00247
Li7 0.00260 -0.00467 0.00000
Li8 0.00011 -0.00070 0.00022
Li9 -0.00226 0.02727 0.00006
Li10 0.00138 0.00522 0.00034
Li11 -0.00021 -0.00084 0.00006
Li12 -0.00003 -0.00033 -0.00029
Li13 -0.00016 0.00214 0.00134
Li14 -0.00293 -0.00898 0.00007
Li15 -0.00004 0.00043 0.00056
Li16 -0.00019 -0.00331 -0.00017
Li17 -0.00114 0.00301 0.00248
Li18 -0.00010 0.00051 0.00073
Li19 0.01798 -0.01493 0.00011
Li20 -0.02147 -0.07877 0.00117
Li21 0.00017 0.00045 0.00102
Li22 -0.00002 0.00037 -0.00068
Li23 -0.00158 -0.00909 -0.00010
Li24 0.00096 0.00215 0.00136
Li25 -0.00007 -0.00096 -0.00046
Li26 0.00003 0.00289 -0.00228
Li27 -0.00105 0.00306 -0.00278
Li28 0.00025 0.00026 -0.00031
Li29 -0.00207 0.02680 0.00024
Li30 0.00137 0.00531 -0.00012
N1 -0.00021 -0.00017 -0.00062
N2 0.00023 -0.00072 0.00084
N3 0.00066 0.00005 -0.00143
N4 -0.00118 -0.00084 0.00006
N5 -0.00097 -0.00017 -0.00088
N6 0.00030 0.00130 0.00059
O1 -0.00125 -0.00934 -0.00013
O2 0.00101 0.01257 0.00353
O3 0.00016 0.00149 0.00169
O4 0.00047 -0.00238 -0.00005
O5 0.00333 0.01442 -0.00188
O6 0.00015 0.01112 -0.00485
O7 -0.00002 0.00141 -0.00192
O8 -0.00041 0.00077 -0.00211
O9 0.00346 0.01428 0.00227
O10 0.00108 -0.00820 0.00002
O11 -0.00014 -0.00309 -0.00010
O12 0.00015 0.00132 0.00203

Li20 moved by -0.00466 -0.01426 0.00000; energy -15521.793072
H1 0.00046 0.00063 -0.00034
H2 -0.00005 0.00019 0.00063
H3 -0.00024 0.00021 -0.00009
H4 -0.00002 0.00025 0.00023
H5 -0.00001 0.00034 -0.00073
H6 0.00010 -0.00007 0.00004
H7 0.00055 0.00022 -0.00066
H8 0.00007 0.00005 0.00051
H9 -0.00005 -0.00036 -0.00004
H10 -0.00006 0.00033 0.00044
H11 -0.00050 -0.00065 0.00018
H12 0.00043 -0.00018 0.00060
Li1 0.00000 -0.00038 0.00092
Li2 0.00033 -0.00015 -0.00046
Li3 0.00009 -0.00187 0.00108
Li4 -0.00099 -0.00220 0.00114
Li5 -0.00040 -0.00055 0.00082
Li6 0.00005 -0.00270 -0.00245
Li7 -0.00255 0.00474 -0.00003
Li8 0.00013 0.00075 0.00018
Li9 0.00214 -0.02676 0.00011
Li10 -0.00145 -0.00530 -0.00018
Li11 -0.00021 0.00064 0.00013
Li12 -0.00005 -0.00027 -0.00034
Li13 0.00001 -0.00173 -0.00112
Li14 0.00301 0.00877 0.00009
Li15 -0.00027 -0.00021 -0.00012
Li16 0.00048 0.00333 -0.00017
Li17 0.00088 -0.00314 -0.00297
Li18 -0.00011 -0.00018 -0.00013
Li19 -0.01794 0.01479 0.00010
Li20 0.02137 0.07849 0.00035
Li21 0.00023 -0.00016 0.00033
Li22 0.00025 -0.00031 -0.00010
Li23 0.00189 0.00858 -0.00010
Li24 -0.00091 -0.00208 -0.00143
Li25 0.00037 0.00043 -0.00046
Li26 -0.00014 -0.00280 0.00266
Li27 0.00098 -0.00311 0.00263
Li28 0.00023 -0.00048 0.00048
Li29 0.00228 -0.02740 0.00022
Li30 -0.00142 -0.00519 0.00035
N1 -0.00025 -0.00037 -0.00093
N2 0.00015 -0.00011 0.00082
N3 0.00066 -0.00020 -0.00115
N4 -0.00125 -0.00104 0.00037
N5 -0.00103 0.00025 -0.00094
N6 0.00021 0.00113 0.00032
O1 0.00127 0.00875 -0.00014
O2 -0.00035 -0.01113 -0.00466
O3 0.00014 -0.00153 -0.00178
O4 0.00050 0.00157 -0.00005
O5 -0.00375 -0.01392 0.00252
O6 -0.00069 -0.01197 0.00390
O7 -0.00003 -0.00142 0.00149
O8 -0.00030 -0.00072 0.00248
O9 -0.00336 -0.01438 -0.00185
O10 -0.00112 0.00804 -0.00001
O11 -0.00008 0.00274 -0.00009
O12 0.00026 -0.00016 -0.00258

Li20 moved by 0.00233 0.00235 0.01463; energy -15521.792980
H1 0.00049 0.00022 -0.00018
H2 -0.00015 0.00016 0.00103
H3 0.00005 0.00005 -0.00007
H4 0.00017 0.00045 0.00044
H5 -0.00022 0.00033 -0.00027
H6 -0.00010 -0.00028 0.00032
H7 0.00086 0.00009 -0.00013
H8 0.00018 0.00017 0.00091
H9 -0.00035 -0.00019 0.00004
H10 -0.00010 0.00045 0.00074
H11 -0.00057 -0.00020 0.00038
H12 0.00041 -0.00040 0.00093
Li1 0.00023 -0.00014 0.00186
Li2 -0.00010 0.00055 0.00136
Li3 0.00037 -0.00106 0.00005
Li4 -0.00015 -0.00094 -0.00002
Li5 -0.00041 -0.00057 0.00196
Li6 0.00023 0.00327 0.00168
Li7 0.00094 -0.00085 0.00331
Li8 0.00007 -0.00003 0.00201
Li9 -0.00034 0.00414 -0.01002
Li10 -0.00043 0.00071 -0.00611
Li11 -0.00035 -0.00037 0.00207
Li12 -0.00004 -0.00028 0.00143
Li13 -0.00019 0.00188 0.00068
Li14 -0.00115 -0.00165 0.02869
Li15 0.00004 0.00055 0.00178
Li16 0.00042 -0.00040 0.00273
Li17 -0.00091 0.00317 0.00168
Li18 0.00000 0.00054 0.00197
Li19 0.00878 -0.00255 -0.01668
Li20 -0.01173 -0.01193 -0.09196
Li21 0.00007 0.00047 0.00222
Li22 0.00034 -0.00023 0.00108
Li23 -0.00100 -0.00168 0.03044
Li24 0.00070 0.00175 0.00081
Li25 0.00010 -0.00037 0.00164
Li26 -0.00040 -0.00227 0.00114
Li27 0.00011 -0.00212 0.00090
Li28 0.00016 -0.00041 0.00148
Li29 -0.00167 0.00471 -0.00997
Li30 0.00171 0.00111 -0.00638
N1 -0.00022 -0.00012 -0.00299
N2 0.00020 -0.00046 -0.00107
N3 0.00055 -0.00045 -0.00371
N4 -0.00135 -0.00053 -0.00223
N5 -0.00085 0.00028 -0.00319
N6 0.00040 0.00083 -0.00193
O1 -0.00019 -0.00183 0.00601
O2 0.00332 0.00593 0.01676
O3 -0.00046 0.00195 -0.00415
O4 0.00049 -0.00056 -0.00205
O5 0.00151 0.00068 0.01892
O6 -0.00177 -0.00263 0.01456
O7 0.00053 -0.00122 -0.00477
O8 -0.00107 -0.00213 -0.00481
O9 0.00179 0.00397 0.01978
O10 0.00016 -0.00140 0.00566
O11 -0.00010 -0.00088 -0.00234
O12 0.00095 0.00278 -0.00443

Li20 moved by -0.00233 -0.00235 -0.01463; energy -15521.792974
H1 0.00041 0.00107 -0.00054
H2 0.00003 0.00022 0.00023
H3 -0.00053 0.00040 -0.00017
H4 -0.00027 0.00018 0.00008
H5 0.00028 0.00023 -0.00124
H6 0.00035 0.00001 -0.00012
H7 0.00032 0.00022 -0.00112
H8 -0.00004 0.00000 0.00012
H9 0.00024 -0.00052 -0.00007
H10 -0.00005 0.00011 0.00001
H11 -0.00047 -0.00104 0.00002
H12 0.00045 0.00007 0.00018
Li1 -0.00025 0.00011 -0.00090
Li2 0.00048 -0.00018 -0.00171
Li3 -0.00033 0.00120 -0.00043
Li4 0.00004 0.00091 -0.00050
Li5 -0.00016 0.00013 -0.00102
Li6 0.00006 -0.00293 -0.00172
Li7 -0.00092 0.00092 -0.00338
Li8 0.00017 0.00009 -0.00161
Li9 0.00032 -0.00449 0.01016
Li10 0.00031 -0.00082 0.00628
Li11 -0.00006 0.00018 -0.00189
Li12 -0.00005 -0.00032 -0.00206
Li13 0.00002 -0.00144 -0.00050
Li14 0.00128 0.00150 -0.02959
Li15 -0.00034 -0.00032 -0.00135
Li16 -0.00011 0.00041 -0.00306
Li17 0.00064 -0.00335 -0.00214
Li18 -0.00022 -0.00022 -0.00137
Li19 -0.00870 0.00238 0.01688
Li20 0.01227 0.01230 0.09256
Li21 0.00033 -0.00020 -0.00086
Li22 -0.00010 0.00029 -0.00186
Li23 0.00123 0.00109 -0.02956
Li24 -0.00065 -0.00170 -0.00085
Li25 0.00021 -0.00016 -0.00255
Li26 0.00028 0.00233 -0.00083
Li27 -0.00018 0.00209 -0.00099
Li28 0.00033 0.00019 -0.00131
Li29 0.00177 -0.00444 0.01052
Li30 -0.00171 -0.00095 0.00663
N1 -0.00023 -0.00043 0.00145
N2 0.00018 -0.00037 0.00272
N3 0.00076 0.00030 0.00113
N4 -0.00109 -0.00136 0.00265
N5 -0.00114 -0.00020 0.00137
N6 0.00011 0.00160 0.00283
O1 0.00021 0.00123 -0.00619
O2 -0.00319 -0.00520 -0.01751
O3 0.00078 -0.00203 0.00409
O4 0.00048 -0.00026 0.00199
O5 -0.00219 -0.00001 -0.01791
O6 0.00119 0.00188 -0.01577
O7 -0.00060 0.00125 0.00437
O8 0.00032 0.00211 0.00513
O9 -0.00144 -0.00424 -0.01901
O10 -0.00021 0.00125 -0.00573
O11 -0.00012 0.00054 0.00212
O12 -0.00051 -0.00156 0.00387

Li21 moved by 0.01500 0.00000 0.00000; energy -15521.792959
H1 0.00038 0.00078 -0.00040
H2 0.00225 0.00265 -0.00169
H3 -0.00003 0.00063 -0.00008
H4 0.00016 0.00075 0.00017
H5 0.00016 0.00000 -0.00071
H6 0.00035 0.00028 0.00019
H7 0.00072 -0.00012 -0.00068
H8 0.00246 0.00266 0.00277
H9 0.00014 0.00006 -0.00006
H10 -0.00235 -0.00162 0.00271
H11 -0.00059 -0.00048 0.00023
H12 -0.00185 -0.00204 -0.00176
Li1 0.00384 -0.00042 -0.00048
Li2 0.00019 0.00022 -0.00024
Li3 0.00001 0.00010 -0.00017
Li4 0.00116 -0.00062 0.00016
Li5 -0.00028 -0.00017 0.00053
Li6 0.00015 0.00014 -0.00002
Li7 -0.00127 -0.00067 -0.00061
Li8 -0.00664 0.00068 0.00086
Li9 -0.00008 -0.00014 0.00024
Li10 0.00001 -0.00010 0.00022
Li11 0.00365 -0.00046 0.00105
Li12 -0.00335 -0.00112 -0.00028
Li13 -0.00008 0.00021 0.00010
Li14 0.00125 -0.00070 -0.00045
Li15 -0.00016 0.00016 0.00016
Li16 0.00014 -0.00001 -0.00017
Li17 0.00379 0.00125 -0.00020
Li18 0.05496 0.00097 0.00035
Li19 -0.00004 -0.00012 0.00001
Li20 0.00003 -0.00019 0.00002
Li21 -0.09633 -0.01428 0.00091
Li22 0.00011 0.00007 -0.00032
Li23 0.00016 -0.00027 0.00002
Li24 -0.00629 0.00100 -0.00004
Li25 0.00015 -0.00036 -0.00046
Li26 -0.00005 0.00007 0.00017
Li27 -0.00137 -0.00071 0.00048
Li28 -0.00652 0.00069 -0.00059
Li29 0.00020 0.00016 0.00024
Li30 -0.00016 0.00019 0.00012
N1 0.00035 0.00039 -0.00077
N2 -0.00009 -0.00146 0.00082
N3 0.01729 0.00429 -0.01258
N4 -0.00110 -0.00046 0.00016
N5 0.01486 0.00367 0.00958
N6 0.00036 0.00170 0.00051
O1 0.00001 -0.00029 -0.00019
O2 -0.00008 0.00202 -0.00022
O3 0.00040 -0.00006 -0.00006
O4 0.00049 -0.00043 -0.00005
O5 -0.00011 0.00008 0.00024
O6 0.00012 -0.00090 -0.00028
O7 0.00902 0.00168 0.00167
O8 -0.00036 0.00002 0.00021
O9 -0.00006 0.00011 0.00020
O10 0.00004 -0.00100 0.00014
O11 0.00964 0.00099 -0.00143
O12 0.00020 0.00058 -0.00029

Li21 moved by -0.01500 0.00000 0.00000; energy -15521.792953
H1 0.00052 0.00050 -0.00032
H2 -0.00243 -0.00238 0.00283
H3 -0.00045 -0.00019 -0.00016
H4 -0.00026 -0.00012 0.00034
H5 -0.00010 0.00056 -0.00080
H6 -0.00011 -0.00054 0.00001
H7 0.00046 0.00043 -0.00057
H8 -0.00225 -0.00238 -0.00185
H9 -0.00025 -0.00078 0.00002
H10 0.00222 0.00216 -0.00192
H11 -0.00045 -0.00075 0.00017
H12 0.00269 0.00172 0.00289
Li1 -0.00386 0.00031 0.00144
Li2 0.00020 0.00014 -0.00011
Li3 0.00004 0.00005 -0.00018
Li4 -0.00127 0.00058 -0.00068
Li5 -0.00028 -0.00027 0.00041
Li6 0.00017 0.00014 -0.00002
Li7 0.00131 0.00073 0.00054
Li8 0.00687 -0.00082 -0.00048
Li9 0.00008 -0.00003 -0.00004
Li10 -0.00014 0.00001 -0.00005
Li11 -0.00406 0.00034 -0.00086
Li12 0.00326 0.00052 -0.00027
Li13 -0.00010 0.00021 0.00010
Li14 -0.00117 0.00050 0.00037
Li15 -0.00015 0.00006 0.00028
Li16 0.00015 0.00003 -0.00016
Li17 -0.00404 -0.00139 -0.00018
Li18 -0.05518 -0.00065 0.00034
Li19 0.00008 -0.00002 0.00023
Li20 -0.00012 -0.00007 0.00029
Li21 0.09671 0.01456 0.00086
Li22 0.00012 -0.00001 -0.00046
Li23 0.00015 -0.00024 0.00003
Li24 0.00634 -0.00094 -0.00019
Li25 0.00016 -0.00016 -0.00045
Li26 -0.00008 0.00002 0.00016
Li27 0.00130 0.00065 -0.00059
Li28 0.00701 -0.00072 0.00074
Li29 -0.00010 -0.00007 0.00024
Li30 0.00016 -0.00006 0.00012
N1 -0.00080 -0.00092 -0.00077
N2 0.00047 0.00062 0.00084
N3 -0.01535 -0.00397 0.00943
N4 -0.00133 -0.00142 0.00026
N5 -0.01747 -0.00405 -0.01196
N6 0.00014 0.00073 0.00039
O1 0.00001 -0.00029 -0.00002
O2 0.00003 -0.00146 -0.00020
O3 -0.00010 0.00001 -0.00003
O4 0.00048 -0.00039 -0.00004
O5 -0.00011 0.00011 0.00023
O6 0.00003 0.00091 0.00002
O7 -0.00969 -0.00129 -0.00167
O8 -0.00035 0.00001 0.00016
O9 -0.00006 0.00009 0.00005
O10 -0.00008 0.00085 -0.00018
O11 -0.00923 -0.00175 0.00166
O12 0.00021 0.00060 -0.00025

Li21 moved by 0.00466 0.01426 0.00000; energy -15521.792877
H1 0.00035 0.00138 -0.00070
H2 -0.00099 -0.00090 -0.00241
H3 0.00002 0.00084 -0.00007
H4 -0.00009 0.00141 0.00088
H5 0.00001 -0.00022 -0.00049
H6 0.00009 0.00096 -0.00055
H7 0.00057 -0.00033 -0.00090
H8 -0.00084 -0.00087 0.00358
H9 0.00020 0.00027 -0.00006
H10 0.00180 0.00332 0.00017
H11 -0.00062 0.00013 0.00053
H12 0.00223 0.00276 0.00060
Li1 0.00114 0.00501 0.00003
Li2 0.00029 0.00038 -0.00037
Li3 0.00004 0.00003 -0.00016
Li4 -0.00022 0.00161 -0.00133
Li5 -0.00039 -0.00005 0.00065
Li6 0.00016 0.00020 -0.00008
Li7 0.00020 0.00219 0.00201
Li8 -0.00117 0.02775 0.00229
Li9 -0.00010 0.00018 -0.00014
Li10 0.00003 0.00023 -0.00015
Li11 0.00095 0.00491 0.00057
Li12 -0.00170 -0.00488 -0.00031
Li13 -0.00009 0.00027 0.00004
Li14 -0.00011 0.00150 0.00103
Li15 -0.00026 0.00030 0.00003
Li16 0.00015 -0.00003 -0.00014
Li17 -0.00012 -0.00348 -0.00025
Li18 0.01762 -0.01399 0.00029
Li19 -0.00008 0.00017 0.00034
Li20 0.00006 0.00013 0.00038
Li21 -0.04351 -0.09867 0.00174
Li22 0.00021 0.00021 -0.00020
Li23 0.00014 -0.00026 0.00006
Li24 -0.00109 -0.00702 -0.00009
Li25 0.00032 -0.00068 -0.00046
Li26 -0.00009 0.00000 0.00018
Li27 0.00013 0.00226 -0.00217
Li28 -0.00100 0.02692 -0.00162
Li29 0.00024 -0.00049 0.00024
Li30 -0.00019 -0.00048 0.00012
N1 0.00102 -0.00789 -0.00073
N2 -0.00017 -0.00201 0.00083
N3 0.01035 0.01837 -0.01358
N4 -0.00110 -0.00040 0.00126
N5 0.00743 0.01741 0.01014
N6 0.00036 0.00177 -0.00058
O1 0.00001 -0.00017 0.00009
O2 -0.00001 -0.00132 -0.00020
O3 -0.00108 -0.00808 -0.00007
O4 0.00048 -0.00061 -0.00002
O5 -0.00010 -0.00018 0.00026
O6 0.00005 0.00084 -0.00187
O7 0.00439 0.01398 -0.00266
O8 -0.00038 0.00004 0.00032
O9 -0.00006 0.00026 -0.00008
O10 -0.00005 0.00075 0.00175
O11 0.00435 0.01365 0.00240
O12 0.00018 0.00066 -0.00042

Li21 moved by -0.00466 -0.01426 0.00000; energy -15521.792871
H1 0.00055 -0.00010 -0.00003
H2 0.00084 0.00117 0.00366
H3 -0.00050 -0.00039 -0.00016
H4 0.00000 -0.00077 -0.00036
H5 0.00005 0.00077 -0.00102
H6 0.00016 -0.00123 0.00075
H7 0.00062 0.00064 -0.00035
H8 0.00101 0.00116 -0.00255
H9 -0.00031 -0.00099 0.00003
H10 -0.00191 -0.00270 0.00048
H11 -0.00042 -0.00136 -0.00013
H12 -0.00141 -0.00316 0.00041
Li1 -0.00120 -0.00505 0.00092
Li2 0.00010 -0.00002 0.00002
Li3 0.00000 0.00012 -0.00020
Li4 0.00010 -0.00164 0.00081
Li5 -0.00017 -0.00039 0.00029
Li6 0.00015 0.00008 0.00005
Li7 -0.00018 -0.00213 -0.00203
Li8 0.00131 -0.02700 -0.00185
Li9 0.00010 -0.00035 0.00034
Li10 -0.00016 -0.00032 0.00033
Li11 -0.00132 -0.00510 -0.00039
Li12 0.00162 0.00428 -0.00023
Li13 -0.00009 0.00015 0.00016
Li14 0.00021 -0.00173 -0.00110
Li15 -0.00005 -0.00008 0.00040
Li16 0.00014 0.00005 -0.00019
Li17 -0.00013 0.00334 -0.00022
Li18 -0.01783 0.01431 0.00025
Li19 0.00012 -0.00031 -0.00009
Li20 -0.00014 -0.00040 -0.00007
Li21 0.04387 0.09893 0.00146
Li22 0.00002 -0.00015 -0.00058
Li23 0.00017 -0.00024 -0.00001
Li24 0.00114 0.00708 -0.00016
Li25 -0.00001 0.00015 -0.00046
Li26 -0.00005 0.00009 0.00015
Li27 -0.00019 -0.00232 0.00210
Li28 0.00158 -0.02785 0.00181
Li29 -0.00014 0.00058 0.00024
Li30 0.00019 0.00061 0.00012
N1 -0.00147 0.00735 -0.00078
N2 0.00055 0.00118 0.00083
N3 -0.00808 -0.01775 0.01002
N4 -0.00134 -0.00148 -0.00084
N5 -0.01036 -0.01810 -0.01292
N6 0.00014 0.00066 0.00148
O1 0.00001 -0.00042 -0.00031
O2 -0.00004 0.00187 -0.00023
O3 0.00138 0.00804 -0.00008
O4 0.00049 -0.00021 -0.00008
O5 -0.00011 0.00037 0.00020
O6 0.00010 -0.00081 0.00162
O7 -0.00460 -0.01370 0.00241
O8 -0.00034 -0.00001 0.00005
O9 -0.00005 -0.00005 0.00033
O10 0.00001 -0.00092 -0.00179
O11 -0.00440 -0.01428 -0.00242
O12 0.00023 0.00052 -0.00012

Li21 moved by 0.00233 0.00235 0.01463; energy -15521.793092
H1 0.00062 -0.00005 -0.00018
H2 -0.00088 0.00193 0.00149
H3 0.00010 0.00042 -0.00020
H4 0.00038 0.00133 0.00160
H5 -0.00026 0.00032 -0.00014
H6 -0.00027 -0.00071 0.00125
H7 0.00090 -0.00012 -0.00011
H8 0.00104 -0.00158 0.00289
H9 -0.00027 -0.00026 -0.00013
H10 -0.00190 -0.00168 0.00248
H11 -0.00074 0.00036 0.00051
H12 0.00239 0.00233 0.00224
Li1 0.00104 -0.00005 -0.00597
Li2 0.00007 0.00006 0.00140
Li3 0.00002 0.00004 0.00149
Li4 0.00033 -0.00108 0.00022
Li5 -0.00036 -0.00014 0.00217
Li6 0.00013 0.00013 0.00158
Li7 0.00024 0.00263 0.00170
Li8 -0.00025 0.00621 -0.00999
Li9 0.00014 -0.00036 0.00155
Li10 -0.00020 -0.00031 0.00151
Li11 -0.00006 0.00152 -0.00601
Li12 -0.00067 -0.00117 0.01305
Li13 -0.00008 0.00021 0.00171
Li14 -0.00015 0.00137 0.00072
Li15 -0.00011 0.00010 0.00184
Li16 0.00015 0.00003 0.00154
Li17 0.00027 -0.00050 0.00301
Li18 0.00857 -0.00210 -0.01656
Li19 -0.00017 0.00025 0.00165
Li20 0.00014 0.00021 0.00165
Li21 -0.01653 -0.01708 -0.07569
Li22 0.00028 0.00022 0.00127
Li23 0.00015 -0.00022 0.00162
Li24 -0.00079 -0.00106 0.02502
Li25 0.00018 -0.00034 0.00143
Li26 -0.00005 0.00002 0.00182
Li27 -0.00047 -0.00214 0.00111
Li28 -0.00122 0.00324 -0.01085
Li29 0.00009 -0.00003 0.00201
Li30 -0.00005 -0.00002 0.00200
N1 0.00003 -0.00143 0.00283
N2 0.00010 -0.00079 -0.00065
N3 -0.00164 -0.00039 0.01420
N4 -0.00169 0.00042 -0.00282
N5 0.00695 0.00659 0.02011
N6 0.00079 0.00014 -0.00293
O1 0.00002 -0.00009 -0.00341
O2 -0.00002 0.00019 -0.00228
O3 -0.00003 -0.00136 0.00554
O4 0.00049 -0.00043 -0.00340
O5 -0.00011 0.00004 -0.00292
O6 -0.00058 -0.00154 -0.00478
O7 0.00293 -0.00045 0.01700
O8 -0.00027 -0.00002 -0.00306
O9 -0.00007 -0.00003 -0.00326
O10 0.00064 0.00159 -0.00407
O11 0.00054 0.00502 0.01780
O12 0.00011 0.00063 -0.00360

Li21 moved by -0.00233 -0.00235 -0.01463; energy -15521.793070
H1 0.00027 0.00134 -0.00055
H2 0.00069 -0.00169 -0.00028
H3 -0.00058 0.00003 -0.00003
H4 -0.00048 -0.00070 -0.00108
H5 0.00032 0.00023 -0.00138
H6 0.00052 0.00044 -0.00105
H7 0.00028 0.00043 -0.00114
H8 -0.00086 0.00180 -0.00190
H9 0.00016 -0.00046 0.00010
H10 0.00178 0.00230 -0.00174
H11 -0.00029 -0.00160 -0.00011
H12 -0.00160 -0.00277 -0.00118
Li1 -0.00106 0.00005 0.00693
Li2 0.00033 0.00030 -0.00175
Li3 0.00003 0.00011 -0.00184
Li4 -0.00043 0.00104 -0.00077
Li5 -0.00019 -0.00031 -0.00123
Li6 0.00018 0.00015 -0.00161
Li7 -0.00022 -0.00252 -0.00175
Li8 0.00045 -0.00631 0.01030
Li9 -0.00014 0.00018 -0.00135
Li10 0.00007 0.00022 -0.00134
Li11 -0.00034 -0.00173 0.00618
Li12 0.00060 0.00059 -0.01406
Li13 -0.00010 0.00021 -0.00151
Li14 0.00024 -0.00157 -0.00081
Li15 -0.00020 0.00013 -0.00140
Li16 0.00014 -0.00001 -0.00186
Li17 -0.00050 0.00035 -0.00345
Li18 -0.00874 0.00239 0.01709
Li19 0.00021 -0.00039 -0.00140
Li20 -0.00022 -0.00047 -0.00134
Li21 0.01786 0.01824 0.07689
Li22 -0.00005 -0.00016 -0.00205
Li23 0.00016 -0.00029 -0.00158
Li24 0.00078 0.00106 -0.02437
Li25 0.00012 -0.00019 -0.00234
Li26 -0.00008 0.00007 -0.00148
Li27 0.00040 0.00206 -0.00123
Li28 0.00170 -0.00326 0.01105
Li29 0.00000 0.00011 -0.00152
Li30 0.00005 0.00015 -0.00175
N1 -0.00049 0.00091 -0.00438
N2 0.00028 -0.00004 0.00230
N3 0.00308 0.00031 -0.01692
N4 -0.00073 -0.00232 0.00326
N5 -0.00993 -0.00734 -0.02289
N6 -0.00029 0.00231 0.00385
O1 0.00000 -0.00049 0.00319
O2 -0.00002 0.00037 0.00188
O3 0.00033 0.00129 -0.00560
O4 0.00048 -0.00039 0.00329
O5 -0.00011 0.00015 0.00338
O6 0.00070 0.00153 0.00449
O7 -0.00341 0.00090 -0.01681
O8 -0.00044 0.00005 0.00343
O9 -0.00005 0.00023 0.00350
O10 -0.00066 -0.00171 0.00401
O11 -0.00032 -0.00581 -0.01739
O12 0.00029 0.00055 0.00305

Li22 moved by 0.01500 0.00000 0.00000; energy -15521.792920
H1 0.00058 0.00061 -0.00012
H2 0.00050 0.00009 0.00103
H3 0.00200 0.00367 0.00172
H4 0.00042 -0.00014 0.00024
H5 -0.00001 -0.00027 -0.00023
H6 -0.00006 -0.00007 -0.00007
H7 0.00068 0.00071 -0.00090
H8 0.00021 0.00055 0.00057
H9 -0.00153 -0.00194 0.00296
H10 0.00017 0.00054 -0.00003
H11 -0.00196 0.00038 0.00348
H12 0.00002 -0.00057 0.00032
Li1 -0.00001 -0.00014 0.00051
Li2 0.00452 -0.00045 0.00061
Li3 0.00449 0.00124 -0.00015
Li4 -0.00006 -0.00004 -0.00023
Li5 0.05467 -0.00001 0.00049
Li6 0.00152 -0.00049 -0.00046
Li7 0.00003 0.00003 0.00000
Li8 0.00012 0.00008 0.00017
Li9 0.00010 -0.00016 -0.00004
Li10 -0.00016 -0.00012 -0.00007
Li11 -0.00022 -0.00007 0.00004
Li12 -0.00098 0.00010 -0.00041
Li13 -0.00156 -0.00028 -0.00027
Li14 0.00003 -0.00011 -0.00001
Li15 -0.00511 0.00093 0.00107
Li16 0.00181 -0.00056 -0.00004
Li17 -0.00014 -0.00004 -0.00019
Li18 -0.00012 0.00026 0.00042
Li19 0.00015 -0.00019 0.00038
Li20 -0.00015 -0.00024 0.00041
Li21 0.00019 0.00024 0.00082
Li22 -0.10133 -0.00372 0.00301
Li23 -0.00116 -0.00096 0.00048
Li24 0.00004 0.00006 0.00001
Li25 -0.00604 -0.00110 -0.00083
Li26 -0.00746 0.00082 -0.00020
Li27 -0.00004 -0.00005 -0.00002
Li28 0.00024 -0.00025 0.00016
Li29 -0.00015 0.00022 0.00031
Li30 0.00019 0.00023 0.00017
N1 -0.00043 0.00022 -0.00065
N2 0.01563 0.00260 -0.01084
N3 0.00051 -0.00114 -0.00131
N4 -0.00092 -0.00059 0.00012
N5 -0.00100 0.00043 -0.00121
N6 0.01377 0.00391 0.00197
O1 0.00005 -0.00127 -0.00031
O2 -0.00002 0.00027 -0.00027
O3 0.00015 0.00002 -0.00008
O4 0.01430 -0.00300 -0.00303
O5 -0.00021 0.00197 0.00027
O6 0.00008 0.00001 -0.00030
O7 -0.00001 -0.00004 -0.00028
O8 -0.00008 0.00008 -0.00011
O9 0.00016 -0.00087 0.00021
O10 -0.00002 -0.00008 -0.00001
O11 -0.00012 -0.00018 -0.00021
O12 0.01364 -0.00110 0.00094

Li22 moved by -0.01500 0.00000 0.00000; energy -15521.792915
H1 0.00032 0.00067 -0.00060
H2 -0.00063 0.00029 0.00022
H3 -0.00254 -0.00334 -0.00184
H4 -0.00052 0.00077 0.00028
H5 0.00010 0.00092 -0.00111
H6 0.00031 -0.00020 0.00027
H7 0.00050 -0.00041 -0.00035
H8 -0.00007 -0.00038 0.00046
H9 0.00144 0.00129 -0.00309
H10 -0.00032 0.00002 0.00078
H11 0.00087 -0.00163 -0.00310
H12 0.00083 0.00024 0.00079
Li1 -0.00001 0.00011 0.00044
Li2 -0.00413 0.00072 -0.00095
Li3 -0.00445 -0.00109 -0.00030
Li4 -0.00005 0.00000 -0.00030
Li5 -0.05530 -0.00027 0.00045
Li6 -0.00121 0.00075 0.00041
Li7 0.00001 0.00004 -0.00006
Li8 0.00012 -0.00003 0.00023
Li9 -0.00010 -0.00001 0.00024
Li10 0.00003 0.00003 0.00024
Li11 -0.00020 -0.00013 0.00013
Li12 0.00090 -0.00070 -0.00023
Li13 0.00139 0.00071 0.00047
Li14 0.00005 -0.00010 -0.00007
Li15 0.00481 -0.00059 -0.00062
Li16 -0.00152 0.00061 -0.00032
Li17 -0.00011 -0.00010 -0.00026
Li18 -0.00010 0.00007 0.00017
Li19 -0.00010 0.00006 -0.00013
Li20 0.00006 -0.00002 -0.00010
Li21 0.00021 0.00004 0.00052
Li22 0.10188 0.00390 -0.00390
Li23 0.00146 0.00044 -0.00042
Li24 0.00001 0.00000 -0.00007
Li25 0.00636 0.00040 -0.00007
Li26 0.00731 -0.00073 0.00075
Li27 -0.00004 -0.00001 -0.00009
Li28 0.00024 0.00003 0.00000
Li29 0.00025 -0.00013 0.00017
Li30 -0.00019 -0.00010 0.00007
N1 -0.00003 -0.00075 -0.00089
N2 -0.01595 -0.00395 0.01315
N3 0.00080 0.00099 -0.00126
N4 -0.00152 -0.00129 0.00029
N5 -0.00099 -0.00035 -0.00059
N6 -0.01279 -0.00115 -0.00077
O1 -0.00003 0.00069 0.00011
O2 -0.00002 0.00029 -0.00015
O3 0.00015 -0.00006 0.00000
O4 -0.01263 0.00163 0.00238
O5 -0.00001 -0.00177 0.00020
O6 0.00007 0.00000 0.00005
O7 -0.00002 0.00004 -0.00013
O8 -0.00064 -0.00005 0.00048
O9 -0.00028 0.00108 0.00005
O10 -0.00002 -0.00008 -0.00002
O11 -0.00010 -0.00018 0.00003
O12 -0.01392 0.00282 -0.00205

Li22 moved by 0.00466 0.01426 0.00000; energy -15521.792957
H1 0.00068 0.00073 -0.00171
H2 0.00047 0.00020 0.00141
H3 -0.00179 0.00020 0.00436
H4 0.00053 -0.00060 0.00003
H5 -0.00343 0.00251 -0.00127
H6 0.00005 0.00013 -0.00025
H7 0.00055 0.00144 -0.00084
H8 0.00029 0.00065 0.00055
H9 0.00091 0.00189 -0.00199
H10 0.00015 0.00065 -0.00007
H11 -0.00103 -0.00158 -0.00215
H12 -0.00005 -0.00104 0.00049
Li1 -0.00010 -0.00031 0.00049
Li2 0.00096 0.00496 -0.00008
Li3 0.00024 -0.00343 -0.00001
Li4 -0.00004 -0.00002 -0.00020
Li5 0.01671 -0.01388 0.00045
Li6 -0.00003 0.00180 0.00120
Li7 0.00002 0.00009 -0.00006
Li8 0.00009 0.00015 0.00008
Li9 0.00006 0.00016 0.00039
Li10 -0.00013 0.00020 0.00038
Li11 -0.00018 0.00002 -0.00005
Li12 -0.00071 0.00173 0.00145
Li13 0.00009 0.00278 0.00267
Li14 0.00004 -0.00005 -0.00007
Li15 -0.00051 0.02038 0.00066
Li16 0.00027 0.00230 -0.00178
Li17 -0.00011 -0.00012 -0.00019
Li18 -0.00017 0.00036 0.00047
Li19 0.00009 0.00027 -0.00012
Li20 -0.00012 0.00019 -0.00007
Li21 0.00024 0.00034 0.00087
Li22 -0.03495 -0.08997 0.00666
Li23 0.00015 0.00241 -0.00232
Li24 0.00001 -0.00002 0.00001
Li25 -0.00245 0.02599 0.00007
Li26 -0.00169 -0.00806 0.00014
Li27 -0.00005 -0.00003 0.00002
Li28 0.00032 -0.00042 0.00020
Li29 -0.00009 -0.00052 0.00025
Li30 0.00015 -0.00048 0.00014
N1 -0.00058 0.00053 -0.00028
N2 0.01188 0.01692 -0.01224
N3 0.00044 -0.00138 -0.00133
N4 -0.00044 -0.00658 0.00123
N5 -0.00095 0.00062 -0.00183
N6 0.01117 0.01184 0.00662
O1 -0.00001 0.00065 -0.00177
O2 -0.00002 0.00001 -0.00027
O3 0.00015 0.00003 -0.00001
O4 0.00273 0.01594 -0.00028
O5 -0.00006 -0.00156 0.00005
O6 0.00008 0.00012 0.00003
O7 -0.00001 -0.00011 -0.00022
O8 -0.00167 -0.00819 0.00001
O9 -0.00013 0.00099 0.00184
O10 -0.00002 0.00009 -0.00027
O11 -0.00012 -0.00011 -0.00029
O12 0.00211 0.01824 -0.00122

Li22 moved by -0.00466 -0.01426 0.00000; energy -15521.792955
H1 0.00023 0.00056 0.00099
H2 -0.00060 0.00019 -0.00017
H3 0.00128 0.00012 -0.00461
H4 -0.00063 0.00123 0.00048
H5 0.00348 -0.00188 -0.00011
H6 0.00021 -0.00039 0.00045
H7 0.00064 -0.00115 -0.00040
H8 -0.00016 -0.00049 0.00048
H9 -0.00098 -0.00257 0.00200
H10 -0.00030 -0.00009 0.00082
H11 -0.00007 0.00030 0.00241
H12 0.00091 0.00071 0.00062
Li1 0.00008 0.00028 0.00045
Li2 -0.00062 -0.00461 -0.00026
Li3 -0.00020 0.00358 -0.00034
Li4 -0.00006 -0.00002 -0.00034
Li5 -0.01715 0.01339 0.00056
Li6 0.00033 -0.00151 -0.00126
Li7 0.00002 -0.00002 0.00000
Li8 0.00015 -0.00010 0.00031
Li9 -0.00006 -0.00033 -0.00020
Li10 0.00000 -0.00029 -0.00021
Li11 -0.00023 -0.00021 0.00023
Li12 0.00063 -0.00233 -0.00206
Li13 -0.00024 -0.00236 -0.00253
Li14 0.00004 -0.00016 -0.00002
Li15 0.00026 -0.02070 -0.00022
Li16 0.00005 -0.00229 0.00142
Li17 -0.00014 -0.00002 -0.00026
Li18 -0.00004 -0.00003 0.00012
Li19 -0.00004 -0.00041 0.00037
Li20 0.00004 -0.00045 0.00038
Li21 0.00016 -0.00006 0.00048
Li22 0.03543 0.09005 -0.00915
Li23 0.00014 -0.00291 0.00231
Li24 0.00004 0.00008 -0.00007
Li25 0.00262 -0.02586 -0.00092
Li26 0.00155 0.00814 0.00042
Li27 -0.00003 -0.00003 -0.00012
Li28 0.00016 0.00020 -0.00004
Li29 0.00019 0.00060 0.00024
Li30 -0.00014 0.00061 0.00010
N1 0.00013 -0.00107 -0.00126
N2 -0.01252 -0.01846 0.01496
N3 0.00087 0.00123 -0.00123
N4 -0.00202 0.00472 -0.00085
N5 -0.00104 -0.00055 0.00003
N6 -0.00986 -0.00870 -0.00497
O1 0.00003 -0.00125 0.00156
O2 -0.00002 0.00055 -0.00015
O3 0.00015 -0.00008 -0.00007
O4 -0.00152 -0.01704 -0.00002
O5 -0.00015 0.00175 0.00043
O6 0.00007 -0.00010 -0.00028
O7 -0.00002 0.00011 -0.00020
O8 0.00097 0.00821 0.00043
O9 0.00002 -0.00076 -0.00159
O10 -0.00002 -0.00024 0.00023
O11 -0.00010 -0.00025 0.00010
O12 -0.00193 -0.01680 0.00046

Li22 moved by 0.00233 0.00235 0.01463; energy -15521.792997
H1 0.00031 0.00013 0.00101
H2 0.00007 0.00033 0.00150
H3 0.00023 -0.00243 0.00291
H4 0.00051 0.00009 0.00056
H5 -0.00402 0.00042 -0.00159
H6 0.00005 -0.00066 0.00021
H7 0.00075 0.00122 -0.00106
H8 0.00050 0.00049 0.00065
H9 -0.00169 -0.00587 0.00542
H10 -0.00009 0.00032 0.00055
H11 0.00314 0.00046 0.01006
H12 0.00027 -0.00076 0.00138
Li1 0.00005 -0.00001 0.00224
Li2 0.00001 0.00106 -0.00678
Li3 0.00059 -0.00033 0.00325
Li4 -0.00005 0.00001 0.00144
Li5 0.00721 -0.00263 -0.01636
Li6 -0.00006 0.00161 0.00088
Li7 0.00002 -0.00002 0.00165
Li8 0.00009 -0.00001 0.00175
Li9 0.00014 0.00024 0.00157
Li10 -0.00022 0.00029 0.00159
Li11 -0.00036 -0.00031 0.00169
Li12 -0.00057 0.00205 0.00204
Li13 0.00014 0.00322 0.00215
Li14 0.00004 -0.00015 0.00163
Li15 0.00023 0.00362 -0.00878
Li16 0.00056 -0.00120 -0.00028
Li17 -0.00012 -0.00005 0.00151
Li18 -0.00021 0.00040 0.00210
Li19 -0.00008 -0.00038 0.00157
Li20 0.00008 -0.00044 0.00165
Li21 0.00028 0.00036 0.00234
Li22 -0.01325 -0.00862 -0.08939
Li23 -0.00025 -0.00247 0.00125
Li24 0.00002 0.00005 0.00169
Li25 -0.00142 0.00451 -0.01121
Li26 -0.00137 -0.00126 0.02884
Li27 -0.00004 0.00001 0.00165
Li28 0.00036 -0.00028 0.00188
Li29 0.00002 0.00001 0.00220
Li30 0.00003 0.00002 0.00191
N1 -0.00060 0.00056 -0.00291
N2 -0.00545 -0.00011 0.01582
N3 0.00040 -0.00081 -0.00331
N4 -0.00051 -0.00235 0.00334
N5 -0.00088 0.00016 -0.00387
N6 0.01069 0.00679 0.01629
O1 -0.00063 -0.00178 -0.00467
O2 -0.00002 0.00026 -0.00346
O3 0.00014 0.00008 -0.00342
O4 0.00045 0.00172 0.02037
O5 -0.00006 0.00009 -0.00201
O6 0.00008 0.00019 -0.00354
O7 -0.00003 -0.00001 -0.00354
O8 -0.00048 -0.00140 0.00542
O9 0.00054 0.00168 -0.00416
O10 -0.00003 -0.00025 -0.00347
O11 -0.00009 -0.00025 -0.00356
O12 0.00455 0.00241 0.02137

Li22 moved by -0.00233 -0.00235 -0.01463; energy -15521.793005
H1 0.00059 0.00115 -0.00174
H2 -0.00020 0.00006 -0.00025
H3 -0.00075 0.00282 -0.00308
H4 -0.00061 0.00053 -0.00005
H5 0.00402 0.00019 0.00022
H6 0.00020 0.00039 -0.00001
H7 0.00043 -0.00091 -0.00019
H8 -0.00036 -0.00032 0.00038
H9 0.00158 0.00508 -0.00541
H10 -0.00006 0.00024 0.00019
H11 -0.00406 -0.00174 -0.00949
H12 0.00058 0.00042 -0.00026
Li1 -0.00007 -0.00003 -0.00129
Li2 0.00037 -0.00068 0.00643
Li3 -0.00057 0.00050 -0.00362
Li4 -0.00005 -0.00005 -0.00197
Li5 -0.00776 0.00219 0.01732
Li6 0.00036 -0.00135 -0.00090
Li7 0.00003 0.00009 -0.00171
Li8 0.00014 0.00006 -0.00135
Li9 -0.00015 -0.00042 -0.00137
Li10 0.00010 -0.00039 -0.00141
Li11 -0.00006 0.00011 -0.00151
Li12 0.00048 -0.00261 -0.00265
Li13 -0.00030 -0.00286 -0.00197
Li14 0.00004 -0.00006 -0.00172
Li15 -0.00053 -0.00328 0.00926
Li16 -0.00027 0.00123 -0.00004
Li17 -0.00013 -0.00008 -0.00196
Li18 0.00000 -0.00007 -0.00151
Li19 0.00013 0.00025 -0.00131
Li20 -0.00017 0.00018 -0.00134
Li21 0.00013 -0.00007 -0.00099
Li22 0.01271 0.00785 0.08939
Li23 0.00055 0.00198 -0.00119
Li24 0.00003 0.00001 -0.00175
Li25 0.00173 -0.00522 0.01023
Li26 0.00132 0.00144 -0.02936
Li27 -0.00004 -0.00007 -0.00176
Li28 0.00012 0.00006 -0.00172
Li29 0.00008 0.00008 -0.00172
Li30 -0.00003 0.00011 -0.00168
N1 0.00014 -0.00109 0.00137
N2 0.00555 -0.00091 -0.01407
N3 0.00091 0.00065 0.00075
N4 -0.00193 0.00044 -0.00291
N5 -0.00110 -0.00008 0.00206
N6 -0.00918 -0.00339 -0.01454
O1 0.00069 0.00122 0.00450
O2 -0.00003 0.00030 0.00303
O3 0.00015 -0.00012 0.00334
O4 0.00108 -0.00309 -0.02109
O5 -0.00016 0.00011 0.00245
O6 0.00006 -0.00018 0.00329
O7 -0.00001 0.00001 0.00313
O8 -0.00023 0.00145 -0.00507
O9 -0.00068 -0.00151 0.00442
O10 -0.00001 0.00009 0.00344
O11 -0.00013 -0.00010 0.00337
O12 -0.00475 -0.00059 -0.02266

Li23 moved by 0.01500 0.00000 0.00000; energy -15521.793043
H1 0.00030 0.00067 -0.00024
H2 -0.00006 0.00019 0.00061
H3 -0.00025 0.00020 -0.00024
H4 -0.00005 0.00031 0.00026
H5 0.00022 0.00006 -0.00084
H6 0.00012 -0.00013 0.00010
H7 0.00078 -0.00006 -0.00055
H8 0.00007 0.00008 0.00053
H9 -0.00007 -0.00038 0.00010
H10 -0.00007 0.00030 0.00038
H11 -0.00066 -0.00059 0.00007
H12 0.00043 -0.00015 0.00055
Li1 0.00000 -0.00002 0.00048
Li2 -0.00111 0.00061 0.00008
Li3 0.00415 0.00031 0.00081
Li4 0.00005 -0.00011 -0.00006
Li5 0.00122 0.00031 0.00013
Li6 -0.00595 -0.00088 -0.00075
Li7 0.00023 0.00024 -0.00003
Li8 0.00013 0.00005 0.00020
Li9 -0.00145 -0.00069 0.00041
Li10 0.00124 -0.00062 0.00040
Li11 -0.00022 -0.00007 0.00009
Li12 -0.00013 -0.00041 -0.00032
Li13 0.00402 0.00053 -0.00089
Li14 -0.00016 0.00009 -0.00004
Li15 0.00133 0.00067 0.00059
Li16 0.05254 0.00065 0.00001
Li17 -0.00023 -0.00016 -0.00044
Li18 -0.00011 0.00015 0.00029
Li19 0.00572 0.00101 0.00008
Li20 -0.00783 0.00058 0.00026
Li21 0.00021 0.00012 0.00067
Li22 -0.00120 0.00047 -0.00066
Li23 -0.08505 -0.00800 -0.00029
Li24 0.00011 -0.00006 -0.00021
Li25 -0.00666 -0.00107 -0.00058
Li26 -0.00620 -0.00080 0.00090
Li27 -0.00014 -0.00012 0.00015
Li28 0.00023 -0.00012 0.00008
Li29 -0.00139 -0.00055 -0.00005
Li30 0.00129 -0.00053 -0.00022
N1 -0.00023 -0.00027 -0.00077
N2 0.00039 -0.00177 0.00084
N3 0.00066 -0.00009 -0.00130
N4 -0.00083 -0.00027 0.00011
N5 -0.00100 0.00004 -0.00089
N6 0.00064 0.00190 0.00055
O1 0.00004 -0.00042 -0.00011
O2 0.00002 -0.00068 -0.00009
O3 0.00015 -0.00002 -0.00014
O4 0.00090 -0.00015 -0.00005
O5 0.00815 0.00192 -0.00138
O6 0.00013 -0.00094 -0.00024
O7 -0.00002 0.00001 -0.00012
O8 0.01352 0.00272 0.00312
O9 0.00872 0.00162 0.00144
O10 -0.00007 0.00182 -0.00002
O11 -0.00011 -0.00018 -0.00009
O12 0.01351 0.00275 -0.00273

Li23 moved by -0.01500 0.00000 0.00000; energy -15521.793038
H1 0.00060 0.00061 -0.00049
H2 -0.00006 0.00019 0.00064
H3 -0.00023 0.00024 0.00000
H4 -0.00006 0.00032 0.00026
H5 -0.00016 0.00050 -0.00068
H6 0.00013 -0.00013 0.00010
H7 0.00041 0.00037 -0.00070
H8 0.00007 0.00009 0.00050
H9 -0.00004 -0.00034 -0.00013
H10 -0.00008 0.00026 0.00037
H11 -0.00037 -0.00065 0.00033
H12 0.00043 -0.00018 0.00055
Li1 -0.00002 -0.00001 0.00047
Li2 0.00151 -0.00026 -0.00044
Li3 -0.00410 -0.00024 -0.00117
Li4 -0.00015 0.00007 -0.00047
Li5 -0.00177 -0.00077 0.00084
Li6 0.00628 0.00097 0.00072
Li7 -0.00019 -0.00018 -0.00003
Li8 0.00010 0.00000 0.00020
Li9 0.00144 0.00051 -0.00020
Li10 -0.00137 0.00055 -0.00023
Li11 -0.00019 -0.00012 0.00009
Li12 0.00005 -0.00019 -0.00032
Li13 -0.00421 -0.00002 0.00108
Li14 0.00024 -0.00030 -0.00004
Li15 -0.00164 -0.00042 -0.00013
Li16 -0.05225 -0.00062 -0.00002
Li17 -0.00002 0.00003 -0.00001
Li18 -0.00010 0.00018 0.00030
Li19 -0.00568 -0.00115 0.00005
Li20 0.00775 -0.00085 0.00028
Li21 0.00019 0.00016 0.00068
Li22 0.00142 -0.00040 -0.00013
Li23 0.08537 0.00749 -0.00011
Li24 -0.00007 0.00012 0.00015
Li25 0.00697 0.00055 -0.00053
Li26 0.00605 0.00107 -0.00057
Li27 0.00006 0.00006 -0.00026
Li28 0.00025 -0.00010 0.00008
Li29 0.00149 0.00065 0.00055
Li30 -0.00128 0.00065 0.00044
N1 -0.00022 -0.00027 -0.00077
N2 -0.00001 0.00094 0.00083
N3 0.00066 -0.00006 -0.00128
N4 -0.00161 -0.00162 0.00031
N5 -0.00099 0.00004 -0.00092
N6 -0.00013 0.00054 0.00036
O1 -0.00002 -0.00016 -0.00010
O2 -0.00007 0.00124 -0.00033
O3 0.00015 -0.00002 0.00006
O4 0.00007 -0.00066 -0.00006
O5 -0.00900 -0.00132 0.00145
O6 0.00002 0.00096 -0.00001
O7 -0.00002 -0.00001 -0.00030
O8 -0.01364 -0.00213 -0.00226
O9 -0.00821 -0.00183 -0.00159
O10 0.00002 -0.00198 -0.00002
O11 -0.00011 -0.00017 -0.00010
O12 -0.01370 -0.00214 0.00268

Li23 moved by 0.00466 0.01426 0.00000; energy -15521.792975
H1 0.00029 0.00087 -0.00055
H2 -0.00013 0.00014 0.00055
H3 -0.00025 0.00030 -0.00033
H4 -0.00010 0.00038 0.00025
H5 0.00035 -0.00026 -0.00094
H6 0.00009 -0.00008 0.00012
H7 0.00091 -0.00037 -0.00044
H8 0.00001 0.00003 0.00059
H9 -0.00006 -0.00029 0.00018
H10 -0.00005 0.00034 0.00040
H11 -0.00068 -0.00039 0.00039
H12 0.00046 -0.00009 0.00052
Li1 0.00000 0.00005 0.00041
Li2 -0.00088 0.00320 0.00245
Li3 0.00157 0.00546 0.00015
Li4 0.00002 0.00030 -0.00057
Li5 0.00073 0.00193 -0.00118
Li6 -0.00249 0.02637 -0.00016
Li7 0.00016 -0.00062 -0.00002
Li8 0.00010 -0.00004 0.00022
Li9 0.00010 0.00274 -0.00255
Li10 -0.00017 0.00179 -0.00118
Li11 -0.00019 -0.00016 0.00010
Li12 -0.00003 -0.00077 -0.00031
Li13 0.00151 0.00561 -0.00019
Li14 -0.00011 -0.00074 -0.00004
Li15 0.00086 0.00226 0.00189
Li16 0.01536 -0.01429 -0.00015
Li17 -0.00020 0.00024 0.00007
Li18 -0.00009 0.00016 0.00034
Li19 0.00092 -0.00449 0.00014
Li20 -0.00189 -0.00893 0.00028
Li21 0.00018 0.00013 0.00071
Li22 -0.00096 0.00304 -0.00298
Li23 -0.03368 -0.08766 -0.00089
Li24 0.00011 0.00033 0.00025
Li25 -0.00268 -0.00867 -0.00059
Li26 -0.00258 0.02564 0.00033
Li27 -0.00012 0.00028 -0.00035
Li28 0.00024 -0.00005 0.00002
Li29 0.00017 0.00286 0.00284
Li30 -0.00014 0.00189 0.00135
N1 -0.00017 -0.00040 -0.00075
N2 0.00043 -0.00291 0.00084
N3 0.00066 -0.00001 -0.00139
N4 -0.00084 -0.00010 -0.00087
N5 -0.00099 0.00006 -0.00082
N6 0.00062 0.00204 0.00154
O1 -0.00100 -0.00873 -0.00007
O2 -0.00002 0.00120 0.00172
O3 0.00015 0.00011 0.00018
O4 0.00159 -0.00908 -0.00007
O5 0.00480 0.01265 0.00366
O6 0.00008 0.00090 -0.00205
O7 -0.00002 0.00015 -0.00044
O8 0.00677 0.01827 0.00222
O9 0.00507 0.01228 -0.00351
O10 -0.00001 -0.00194 -0.00001
O11 -0.00011 -0.00048 -0.00008
O12 0.00632 0.01758 -0.00125

Li23 moved by -0.00466 -0.01426 0.00000; energy -15521.792981
H1 0.00061 0.00041 -0.00018
H2 0.00000 0.00025 0.00071
H3 -0.00023 0.00015 0.00009
H4 -0.00001 0.00025 0.00027
H5 -0.00030 0.00081 -0.00057
H6 0.00017 -0.00018 0.00008
H7 0.00027 0.00068 -0.00081
H8 0.00013 0.00013 0.00044
H9 -0.00005 -0.00043 -0.00022
H10 -0.00010 0.00021 0.00035
H11 -0.00036 -0.00085 0.00001
H12 0.00040 -0.00024 0.00059
Li1 -0.00001 -0.00008 0.00054
Li2 0.00128 -0.00283 -0.00277
Li3 -0.00158 -0.00533 -0.00049
Li4 -0.00013 -0.00034 0.00003
Li5 -0.00129 -0.00237 0.00215
Li6 0.00267 -0.02543 0.00015
Li7 -0.00012 0.00069 -0.00004
Li8 0.00013 0.00009 0.00017
Li9 -0.00012 -0.00291 0.00270
Li10 0.00006 -0.00189 0.00134
Li11 -0.00022 -0.00003 0.00008
Li12 -0.00005 0.00017 -0.00032
Li13 -0.00163 -0.00517 0.00041
Li14 0.00019 0.00053 -0.00004
Li15 -0.00116 -0.00203 -0.00143
Li16 -0.01506 0.01431 -0.00017
Li17 -0.00005 -0.00037 -0.00052
Li18 -0.00013 0.00017 0.00025
Li19 -0.00087 0.00435 0.00012
Li20 0.00181 0.00866 0.00028
Li21 0.00021 0.00015 0.00064
Li22 0.00118 -0.00299 0.00224
Li23 0.03400 0.08715 -0.00113
Li24 -0.00006 -0.00027 -0.00031
Li25 0.00299 0.00814 -0.00055
Li26 0.00258 -0.02621 0.00002
Li27 0.00004 -0.00035 0.00024
Li28 0.00025 -0.00018 0.00015
Li29 -0.00005 -0.00278 -0.00240
Li30 0.00012 -0.00175 -0.00113
N1 -0.00028 -0.00014 -0.00079
N2 -0.00005 0.00208 0.00082
N3 0.00065 -0.00015 -0.00119
N4 -0.00159 -0.00178 0.00130
N5 -0.00101 0.00001 -0.00099
N6 -0.00011 0.00038 -0.00063
O1 0.00102 0.00815 -0.00008
O2 -0.00003 -0.00062 -0.00214
O3 0.00015 -0.00016 -0.00026
O4 -0.00062 0.00826 -0.00008
O5 -0.00516 -0.01217 -0.00332
O6 0.00007 -0.00090 0.00180
O7 -0.00002 -0.00016 0.00002
O8 -0.00644 -0.01693 -0.00075
O9 -0.00504 -0.01236 0.00363
O10 -0.00003 0.00179 -0.00002
O11 -0.00011 0.00012 -0.00011
O12 -0.00697 -0.01772 0.00180

Li23 moved by 0.00233 0.00235 0.01463; energy -15521.792925
H1 0.00065 0.00032 -0.00066
H2 -0.00015 0.00012 0.00102
H3 -0.00004 0.00001 -0.00006
H4 0.00017 0.00042 0.00042
H5 -0.00020 0.00020 -0.00040
H6 -0.00011 -0.00023 0.00027
H7 0.00097 0.00001 -0.00020
H8 0.00015 0.00014 0.00093
H9 -0.00026 -0.00013 0.00013
H10 -0.00005 0.00051 0.00070
H11 -0.00080 -0.00021 -0.00007
H12 0.00041 -0.00038 0.00087
Li1 0.00010 0.00006 0.00209
Li2 -0.00056 0.00327 0.00184
Li3 -0.00042 0.00127 -0.00633
Li4 -0.00016 -0.00029 0.00111
Li5 -0.00037 -0.00143 0.00098
Li6 -0.00166 0.00406 -0.01000
Li7 0.00007 -0.00005 0.00172
Li8 0.00006 0.00008 0.00186
Li9 -0.00054 -0.00238 0.00110
Li10 0.00040 -0.00112 0.00041
Li11 -0.00031 -0.00021 0.00176
Li12 -0.00005 -0.00038 0.00152
Li13 0.00173 0.00086 -0.00636
Li14 -0.00001 -0.00019 0.00187
Li15 0.00059 0.00214 0.00136
Li16 0.00816 -0.00227 -0.01542
Li17 -0.00029 0.00029 0.00122
Li18 -0.00011 0.00020 0.00202
Li19 0.00075 -0.00068 0.00354
Li20 -0.00114 -0.00145 0.02974
Li21 0.00020 0.00017 0.00228
Li22 0.00024 -0.00197 0.00070
Li23 -0.01479 -0.01581 -0.09833
Li24 0.00018 0.00037 0.00140
Li25 -0.00108 -0.00176 0.02718
Li26 -0.00036 0.00445 -0.00957
Li27 0.00008 -0.00031 0.00134
Li28 0.00030 -0.00021 0.00167
Li29 0.00033 0.00313 0.00203
Li30 -0.00024 0.00161 0.00080
N1 -0.00022 -0.00027 -0.00290
N2 0.00025 -0.00097 -0.00047
N3 0.00052 -0.00038 -0.00360
N4 -0.00112 -0.00151 -0.00261
N5 -0.00086 0.00035 -0.00317
N6 0.00037 0.00220 -0.00198
O1 -0.00015 -0.00168 0.00574
O2 0.00063 0.00199 -0.00419
O3 0.00016 0.00017 -0.00333
O4 0.00071 -0.00181 0.00545
O5 -0.00088 0.00626 0.01711
O6 -0.00055 -0.00160 -0.00474
O7 -0.00004 -0.00013 -0.00353
O8 0.00418 0.00411 0.02246
O9 0.00423 -0.00176 0.01600
O10 -0.00003 -0.00019 -0.00210
O11 -0.00010 -0.00025 -0.00320
O12 0.00104 0.00325 0.02057

Li23 moved by -0.00233 -0.00235 -0.01463; energy -15521.792927
H1 0.00026 0.00097 -0.00007
H2 0.00003 0.00026 0.00024
H3 -0.00044 0.00044 -0.00017
H4 -0.00028 0.00021 0.00010
H5 0.00025 0.00036 -0.00112
H6 0.00036 -0.00004 -0.00008
H7 0.00022 0.00030 -0.00105
H8 0.00000 0.00002 0.00010
H9 0.00015 -0.00059 -0.00016
H10 -0.00010 0.00004 0.00006
H11 -0.00024 -0.00102 0.00046
H12 0.00045 0.00005 0.00024
Li1 -0.00011 -0.00009 -0.00113
Li2 0.00096 -0.00286 -0.00219
Li3 0.00046 -0.00110 0.00598
Li4 0.00006 0.00026 -0.00163
Li5 -0.00018 0.00097 -0.00006
Li6 0.00198 -0.00396 0.00991
Li7 -0.00003 0.00012 -0.00178
Li8 0.00018 -0.00003 -0.00146
Li9 0.00053 0.00224 -0.00088
Li10 -0.00053 0.00104 -0.00021
Li11 -0.00010 0.00002 -0.00158
Li12 -0.00003 -0.00021 -0.00215
Li13 -0.00192 -0.00046 0.00655
Li14 0.00009 -0.00002 -0.00197
Li15 -0.00090 -0.00189 -0.00094
Li16 -0.00777 0.00230 0.01495
Li17 0.00005 -0.00044 -0.00167
Li18 -0.00011 0.00013 -0.00142
Li19 -0.00075 0.00056 -0.00330
Li20 0.00113 0.00127 -0.03026
Li21 0.00020 0.00011 -0.00093
Li22 -0.00002 0.00199 -0.00150
Li23 0.01421 0.01435 0.09835
Li24 -0.00014 -0.00032 -0.00146
Li25 0.00133 0.00119 -0.02731
Li26 0.00024 -0.00419 0.00995
Li27 -0.00016 0.00025 -0.00144
Li28 0.00018 -0.00002 -0.00151
Li29 -0.00021 -0.00310 -0.00155
Li30 0.00023 -0.00149 -0.00055
N1 -0.00023 -0.00026 0.00136
N2 0.00013 0.00013 0.00215
N3 0.00079 0.00023 0.00102
N4 -0.00131 -0.00040 0.00302
N5 -0.00113 -0.00027 0.00135
N6 0.00014 0.00026 0.00288
O1 0.00017 0.00112 -0.00598
O2 -0.00070 -0.00147 0.00377
O3 0.00014 -0.00022 0.00324
O4 0.00026 0.00098 -0.00553
O5 0.00026 -0.00567 -0.01718
O6 0.00073 0.00164 0.00453
O7 0.00001 0.00013 0.00311
O8 -0.00393 -0.00293 -0.02102
O9 -0.00396 0.00154 -0.01631
O10 -0.00001 0.00004 0.00203
O11 -0.00012 -0.00010 0.00301
O12 -0.00081 -0.00229 -0.02086

Li24 moved by 0.01500 0.00000 0.00000; energy -15521.793021
H1 0.00045 0.00062 -0.00036
H2 0.00012 0.00035 0.00040
H3 -0.00024 0.00023 -0.00012
H4 -0.00009 0.00034 0.00003
H5 0.00003 0.00028 -0.00076
H6 0.00010 -0.00011 0.00033
H7 0.00060 0.00016 -0.00062
H8 0.00026 0.00024 0.00074
H9 -0.00005 -0.00035 -0.00002
H10 -0.00037 0.00011 0.00059
H11 -0.00051 -0.00064 0.00019
H12 0.00013 -0.00034 0.00035
Li1 0.00127 -0.00072 0.00017
Li2 0.00019 0.00018 -0.00017
Li3 -0.00017 -0.00003 -0.00015
Li4 0.00409 -0.00011 0.00081
Li5 -0.00029 -0.00024 0.00047
Li6 0.00006 0.00018 -0.00017
Li7 -0.00646 -0.00044 -0.00078
Li8 -0.00153 -0.00037 0.00038
Li9 -0.00140 0.00052 -0.00037
Li10 0.00119 0.00053 -0.00032
Li11 0.00107 -0.00078 0.00039
Li12 -0.00011 -0.00021 -0.00031
Li13 0.00000 0.00025 -0.00003
Li14 0.00419 -0.00005 -0.00113
Li15 -0.00015 0.00011 0.00022
Li16 0.00009 0.00004 -0.00011
Li17 0.05546 0.00001 -0.00018
Li18 0.00484 0.00130 0.00022
Li19 -0.00128 0.00059 0.00071
Li20 0.00119 0.00046 0.00056
Li21 -0.00612 0.00103 0.00083
Li22 0.00013 0.00001 -0.00039
Li23 0.00025 -0.00019 0.00017
Li24 -0.08787 -0.00078 0.00024
Li25 0.00016 -0.00025 -0.00045
Li26 0.00011 -0.00005 0.00015
Li27 -0.00652 -0.00017 0.00067
Li28 -0.00136 -0.00051 -0.00010
Li29 0.00436 -0.00116 0.00029
Li30 -0.00709 -0.00071 -0.00010
N1 0.00012 0.00134 -0.00078
N2 0.00018 -0.00042 0.00083
N3 0.00081 -0.00086 -0.00142
N4 -0.00122 -0.00094 0.00018
N5 -0.00083 -0.00074 -0.00078
N6 0.00025 0.00123 0.00048
O1 0.00004 0.00066 -0.00039
O2 0.00002 0.00063 -0.00018
O3 0.00031 -0.00040 -0.00007
O4 0.00048 -0.00042 0.00001
O5 -0.00013 -0.00163 0.00027
O6 0.01079 0.00019 0.00020
O7 0.00985 0.00035 -0.00047
O8 -0.00036 0.00005 0.00018
O9 -0.00003 0.00104 0.00039
O10 0.01047 0.00010 -0.00033
O11 0.01025 -0.00006 -0.00007
O12 0.00020 0.00057 -0.00035

Li24 moved by -0.01500 0.00000 0.00000; energy -15521.793020
H1 0.00044 0.00066 -0.00037
H2 -0.00025 0.00004 0.00085
H3 -0.00024 0.00022 -0.00012
H4 -0.00002 0.00029 0.00048
H5 0.00003 0.00028 -0.00075
H6 0.00016 -0.00015 -0.00013
H7 0.00059 0.00015 -0.00063
H8 -0.00012 -0.00007 0.00029
H9 -0.00006 -0.00036 -0.00002
H10 0.00022 0.00045 0.00016
H11 -0.00052 -0.00060 0.00021
H12 0.00073 0.00001 0.00076
Li1 -0.00128 0.00067 0.00077
Li2 0.00020 0.00018 -0.00018
Li3 0.00021 0.00018 -0.00020
Li4 -0.00419 -0.00001 -0.00134
Li5 -0.00027 -0.00021 0.00047
Li6 0.00025 0.00009 0.00013
Li7 0.00651 0.00031 0.00071
Li8 0.00176 0.00041 0.00003
Li9 0.00139 -0.00069 0.00057
Li10 -0.00132 -0.00063 0.00050
Li11 -0.00149 0.00060 -0.00022
Li12 0.00003 -0.00039 -0.00032
Li13 -0.00018 0.00017 0.00023
Li14 -0.00411 -0.00008 0.00104
Li15 -0.00016 0.00011 0.00021
Li16 0.00020 -0.00002 -0.00022
Li17 -0.05572 -0.00014 -0.00021
Li18 -0.00506 -0.00097 0.00027
Li19 0.00133 -0.00073 -0.00047
Li20 -0.00128 -0.00071 -0.00024
Li21 0.00652 -0.00075 0.00071
Li22 0.00010 0.00005 -0.00039
Li23 0.00007 -0.00031 -0.00012
Li24 0.08794 0.00085 -0.00034
Li25 0.00015 -0.00028 -0.00046
Li26 -0.00024 0.00014 0.00017
Li27 0.00643 0.00030 -0.00078
Li28 0.00185 0.00029 0.00027
Li29 -0.00427 0.00125 0.00028
Li30 0.00710 0.00084 0.00012
N1 -0.00057 -0.00187 -0.00076
N2 0.00020 -0.00041 0.00083
N3 0.00050 0.00070 -0.00116
N4 -0.00121 -0.00095 0.00024
N5 -0.00116 0.00081 -0.00103
N6 0.00026 0.00120 0.00043
O1 -0.00002 -0.00125 0.00018
O2 -0.00007 -0.00008 -0.00025
O3 -0.00001 0.00035 -0.00001
O4 0.00049 -0.00040 -0.00011
O5 -0.00008 0.00182 0.00021
O6 -0.00995 0.00031 0.00002
O7 -0.01055 0.00010 -0.00041
O8 -0.00036 -0.00002 0.00019
O9 -0.00009 -0.00083 -0.00015
O10 -0.01121 -0.00076 0.00078
O11 -0.00983 -0.00074 -0.00057
O12 0.00021 0.00061 -0.00019

Li24 moved by 0.00466 0.01426 0.00000; energy -15521.793010
H1 0.00044 0.00072 -0.00040
H2 -0.00007 -0.00012 0.00053
H3 -0.00022 0.00027 -0.00011
H4 -0.00005 0.00040 0.00045
H5 0.00002 0.00024 -0.00073
H6 0.00014 -0.00005 -0.00010
H7 0.00059 0.00011 -0.00065
H8 0.00007 -0.00022 0.00063
H9 -0.00002 -0.00030 -0.00002
H10 0.00008 0.00061 0.00054
H11 -0.00053 -0.00055 0.00022
H12 0.00059 0.00017 0.00039
Li1 -0.00010 0.00198 0.00171
Li2 0.00019 0.00023 -0.00024
Li3 0.00012 -0.00060 -0.00016
Li4 0.00114 0.00514 -0.00002
Li5 -0.00031 -0.00029 0.00050
Li6 0.00021 0.00045 -0.00039
Li7 -0.00217 0.02735 0.00102
Li8 0.00019 0.00296 -0.00269
Li9 -0.00104 0.00286 -0.00255
Li10 0.00089 0.00208 -0.00131
Li11 -0.00026 0.00190 -0.00118
Li12 -0.00018 -0.00068 -0.00032
Li13 -0.00014 0.00053 -0.00025
Li14 0.00134 0.00509 -0.00024
Li15 -0.00016 0.00017 0.00016
Li16 0.00023 0.00027 0.00007
Li17 0.01690 -0.01475 -0.00018
Li18 0.00044 -0.00374 0.00029
Li19 -0.00102 0.00260 0.00259
Li20 0.00090 0.00197 0.00157
Li21 -0.00084 -0.00693 0.00079
Li22 0.00015 -0.00003 -0.00037
Li23 0.00010 0.00009 0.00037
Li24 -0.02804 -0.08487 -0.00028
Li25 0.00018 -0.00026 -0.00042
Li26 -0.00018 -0.00061 0.00014
Li27 -0.00200 0.02660 -0.00038
Li28 0.00039 0.00270 0.00279
Li29 0.00258 -0.00444 0.00021
Li30 -0.00295 -0.00844 0.00001
N1 -0.00034 -0.00178 -0.00076
N2 0.00015 -0.00055 0.00084
N3 0.00045 0.00055 -0.00029
N4 -0.00120 -0.00092 0.00032
N5 -0.00119 0.00064 -0.00188
N6 0.00027 0.00128 0.00035
O1 0.00009 0.00120 0.00174
O2 0.00127 -0.00817 -0.00020
O3 -0.00098 -0.00868 -0.00001
O4 0.00049 -0.00027 0.00019
O5 -0.00013 -0.00275 0.00030
O6 0.00321 0.01466 -0.00175
O7 0.00360 0.01427 0.00191
O8 -0.00036 -0.00028 0.00023
O9 0.00000 0.00161 -0.00166
O10 0.00289 0.01425 0.00179
O11 0.00392 0.01358 -0.00260
O12 0.00021 0.00076 -0.00054

Li24 moved by -0.00466 -0.01426 0.00000; energy -15521.793008
H1 0.00046 0.00057 -0.00033
H2 -0.00006 0.00050 0.00073
H3 -0.00026 0.00017 -0.00013
H4 -0.00006 0.00023 0.00007
H5 0.00003 0.00032 -0.00078
H6 0.00012 -0.00022 0.00030
H7 0.00060 0.00020 -0.00060
H8 0.00008 0.00039 0.00041
H9 -0.00008 -0.00042 -0.00002
H10 -0.00024 -0.00005 0.00021
H11 -0.00051 -0.00069 0.00018
H12 0.00027 -0.00050 0.00072
Li1 0.00006 -0.00200 -0.00078
Li2 0.00019 0.00012 -0.00012
Li3 -0.00008 0.00075 -0.00019
Li4 -0.00129 -0.00518 -0.00050
Li5 -0.00025 -0.00016 0.00044
Li6 0.00010 -0.00017 0.00035
Li7 0.00209 -0.02660 -0.00101
Li8 0.00002 -0.00290 0.00303
Li9 0.00103 -0.00303 0.00279
Li10 -0.00101 -0.00216 0.00150
Li11 -0.00013 -0.00210 0.00134
Li12 0.00010 0.00008 -0.00032
Li13 -0.00004 -0.00011 0.00045
Li14 -0.00121 -0.00529 0.00017
Li15 -0.00015 0.00006 0.00027
Li16 0.00007 -0.00025 -0.00040
Li17 -0.01715 0.01461 -0.00023
Li18 -0.00065 0.00407 0.00032
Li19 0.00108 -0.00274 -0.00231
Li20 -0.00099 -0.00225 -0.00124
Li21 0.00124 0.00722 0.00075
Li22 0.00009 0.00009 -0.00041
Li23 0.00021 -0.00060 -0.00032
Li24 0.02814 0.08499 -0.00127
Li25 0.00013 -0.00027 -0.00049
Li26 0.00005 0.00070 0.00019
Li27 0.00204 -0.02734 0.00032
Li28 0.00013 -0.00293 -0.00269
Li29 -0.00248 0.00453 0.00026
Li30 0.00295 0.00857 0.00001
N1 -0.00012 0.00124 -0.00078
N2 0.00023 -0.00028 0.00082
N3 0.00086 -0.00069 -0.00228
N4 -0.00124 -0.00097 0.00010
N5 -0.00080 -0.00057 0.00007
N6 0.00024 0.00115 0.00056
O1 -0.00007 -0.00179 -0.00195
O2 -0.00131 0.00873 -0.00028
O3 0.00128 0.00863 -0.00001
O4 0.00048 -0.00055 -0.00029
O5 -0.00009 0.00294 0.00017
O6 -0.00221 -0.01366 0.00233
O7 -0.00381 -0.01399 -0.00248
O8 -0.00035 0.00031 0.00014
O9 -0.00011 -0.00140 0.00192
O10 -0.00384 -0.01544 -0.00096
O11 -0.00397 -0.01421 0.00225
O12 0.00020 0.00041 -0.00001

Li24 moved by 0.00233 0.00235 0.01463; energy -15521.792991
H1 0.00051 0.00019 -0.00016
H2 -0.00013 -0.00007 0.00079
H3 0.00009 0.00013 -0.00010
H4 0.00006 0.00067 0.00054
H5 -0.00024 0.00033 -0.00027
H6 0.00001 -0.00046 0.00037
H7 0.00086 0.00010 -0.00015
H8 0.00018 0.00028 0.00074
H9 -0.00038 -0.00025 0.00000
H10 0.00000 0.00039 0.00036
H11 -0.00058 -0.00015 0.00040
H12 0.00034 -0.00020 0.00045
Li1 -0.00028 0.00163 0.00109
Li2 0.00016 0.00012 0.00148
Li3 0.00002 -0.00008 0.00176
Li4 -0.00050 0.00079 -0.00645
Li5 -0.00025 -0.00032 0.00225
Li6 -0.00005 -0.00011 0.00137
Li7 -0.00171 0.00575 -0.01015
Li8 -0.00052 -0.00249 0.00126
Li9 0.00000 -0.00215 0.00103
Li10 -0.00008 -0.00097 0.00033
Li11 0.00029 -0.00125 0.00035
Li12 -0.00007 -0.00035 0.00153
Li13 0.00009 -0.00004 0.00147
Li14 0.00175 0.00079 -0.00656
Li15 -0.00020 0.00016 0.00192
Li16 0.00033 0.00035 0.00146
Li17 0.00846 -0.00246 -0.01714
Li18 0.00044 -0.00035 0.00380
Li19 -0.00062 0.00278 0.00198
Li20 0.00056 0.00161 0.00098
Li21 -0.00053 -0.00088 0.02501
Li22 0.00016 0.00004 0.00133
Li23 -0.00002 0.00016 0.00150
Li24 -0.01380 -0.01402 -0.08972
Li25 0.00016 -0.00021 0.00136
Li26 -0.00005 -0.00012 0.00193
Li27 -0.00032 0.00375 -0.01019
Li28 0.00061 0.00315 0.00199
Li29 0.00094 -0.00083 0.00348
Li30 -0.00133 -0.00144 0.02813
N1 -0.00022 -0.00035 -0.00230
N2 0.00018 -0.00042 -0.00108
N3 0.00096 0.00079 -0.00381
N4 -0.00139 -0.00038 -0.00221
N5 -0.00131 -0.00079 -0.00372
N6 0.00042 0.00066 -0.00202
O1 -0.00078 0.00185 -0.00431
O2 0.00018 -0.00109 0.00567
O3 -0.00002 -0.00145 0.00581
O4 0.00048 -0.00019 -0.00346
O5 -0.00012 -0.00056 -0.00173
O6 0.00152 0.00073 0.01853
O7 0.00074 0.00483 0.01804
O8 -0.00026 -0.00012 -0.00298
O9 0.00073 -0.00125 -0.00465
O10 0.00155 0.00390 0.01931
O11 0.00276 -0.00061 0.01708
O12 0.00015 0.00054 -0.00372

Li24 moved by -0.00233 -0.00235 -0.01463; energy -15521.792993
H1 0.00039 0.00109 -0.00057
H2 0.00000 0.00046 0.00047
H3 -0.00058 0.00032 -0.00014
H4 -0.00017 -0.00004 -0.00002
H5 0.00029 0.00023 -0.00124
H6 0.00024 0.00020 -0.00017
H7 0.00033 0.00021 -0.00110
H8 -0.00003 -0.00012 0.00030
H9 0.00027 -0.00047 -0.00003
H10 -0.00016 0.00017 0.00040
H11 -0.00045 -0.00109 0.00000
H12 0.00053 -0.00013 0.00067
Li1 0.00026 -0.00168 -0.00013
Li2 0.00023 0.00024 -0.00183
Li3 0.00003 0.00023 -0.00211
Li4 0.00039 -0.00081 0.00593
Li5 -0.00031 -0.00013 -0.00130
Li6 0.00036 0.00038 -0.00141
Li7 0.00175 -0.00585 0.01002
Li8 0.00075 0.00257 -0.00085
Li9 -0.00002 0.00195 -0.00085
Li10 -0.00004 0.00087 -0.00017
Li11 -0.00071 0.00106 -0.00016
Li12 -0.00001 -0.00025 -0.00217
Li13 -0.00026 0.00045 -0.00127
Li14 -0.00167 -0.00102 0.00647
Li15 -0.00012 0.00006 -0.00149
Li16 -0.00003 -0.00032 -0.00179
Li17 -0.00870 0.00234 0.01666
Li18 -0.00069 0.00069 -0.00321
Li19 0.00068 -0.00288 -0.00173
Li20 -0.00065 -0.00186 -0.00069
Li21 0.00099 0.00123 -0.02436
Li22 0.00007 0.00002 -0.00210
Li23 0.00033 -0.00066 -0.00145
Li24 0.01312 0.01335 0.08959
Li25 0.00015 -0.00031 -0.00227
Li26 -0.00008 0.00021 -0.00160
Li27 0.00026 -0.00362 0.01013
Li28 -0.00010 -0.00344 -0.00184
Li29 -0.00083 0.00092 -0.00299
Li30 0.00127 0.00152 -0.02711
N1 -0.00023 -0.00019 0.00074
N2 0.00020 -0.00041 0.00273
N3 0.00033 -0.00096 0.00124
N4 -0.00105 -0.00151 0.00264
N5 -0.00066 0.00088 0.00192
N6 0.00008 0.00178 0.00293
O1 0.00077 -0.00239 0.00407
O2 -0.00022 0.00163 -0.00606
O3 0.00032 0.00142 -0.00592
O4 0.00049 -0.00062 0.00336
O5 -0.00010 0.00075 0.00224
O6 -0.00050 0.00018 -0.01779
O7 -0.00124 -0.00438 -0.01905
O8 -0.00046 0.00015 0.00335
O9 -0.00082 0.00143 0.00487
O10 -0.00178 -0.00424 -0.01907
O11 -0.00253 -0.00021 -0.01788
O12 0.00027 0.00063 0.00318

Li25 moved by 0.01500 0.00000 0.00000; energy -15521.793344
H1 -0.00137 0.00295 0.00281
H2 0.00050 0.00055 0.00087
H3 -0.00015 -0.00033 -0.00014
H4 0.00032 -0.00015 0.00043
H5 0.00317 -0.00181 -0.00003
H6 0.00051 -0.00058 -0.00009
H7 0.00356 -0.00188 -0.00118
H8 0.00063 0.00045 0.00027
H9 0.00003 -0.00091 0.00000
H10 -0.00027 0.00010 0.00023
H11 -0.00225 0.00168 -0.00298
H12 0.00023 -0.00034 0.00070
Li1 -0.00003 -0.00009 0.00056
Li2 -0.00599 -0.00056 0.00035
Li3 0.00118 0.00069 0.00020
Li4 -0.00004 -0.00002 -0.00026
Li5 0.00516 0.00028 -0.00010
Li6 -0.00099 0.00060 -0.00028
Li7 0.00004 0.00001 -0.00004
Li8 0.00013 -0.00005 0.00009
Li9 -0.00009 -0.00001 -0.00009
Li10 0.00003 0.00003 -0.00007
Li11 -0.00022 -0.00017 0.00001
Li12 -0.00403 0.00034 -0.00038
Li13 0.00108 0.00083 -0.00029
Li14 0.00003 -0.00013 -0.00005
Li15 0.00528 0.00076 0.00078
Li16 0.00792 -0.00039 -0.00024
Li17 -0.00013 -0.00004 -0.00022
Li18 -0.00014 0.00033 0.00030
Li19 0.00024 -0.00026 0.00013
Li20 -0.00023 -0.00030 0.00016
Li21 0.00020 0.00032 0.00068
Li22 -0.00608 -0.00051 -0.00092
Li23 -0.00666 -0.00101 0.00010
Li24 0.00003 0.00006 -0.00002
Li25 -0.04493 0.00495 -0.00052
Li26 -0.00123 0.00051 0.00043
Li27 -0.00005 -0.00003 -0.00005
Li28 0.00025 -0.00019 0.00020
Li29 -0.00005 0.00013 0.00044
Li30 0.00009 0.00014 0.00027
N1 -0.00068 0.00088 -0.00076
N2 0.00057 -0.00134 0.00083
N3 0.00056 -0.00055 -0.00110
N4 0.01160 -0.00333 -0.00578
N5 -0.00110 -0.00043 -0.00110
N6 0.01326 -0.00152 0.00678
O1 -0.00008 -0.00195 -0.00011
O2 -0.00002 0.00028 -0.00013
O3 0.00015 0.00003 -0.00004
O4 0.00083 -0.00029 -0.00004
O5 0.00004 0.00096 0.00012
O6 0.00008 0.00000 -0.00021
O7 -0.00002 -0.00001 -0.00017
O8 0.00953 0.00025 -0.00020
O9 0.00010 0.00096 0.00024
O10 -0.00002 -0.00007 -0.00003
O11 -0.00011 -0.00020 -0.00015
O12 0.00963 0.00043 -0.00025

Li25 moved by -0.01500 0.00000 0.00000; energy -15521.793339
H1 0.00220 -0.00165 -0.00354
H2 -0.00063 -0.00017 0.00038
H3 -0.00033 0.00078 -0.00010
H4 -0.00042 0.00078 0.00009
H5 -0.00302 0.00232 -0.00134
H6 -0.00026 0.00032 0.00029
H7 -0.00247 0.00225 0.00007
H8 -0.00049 -0.00028 0.00075
H9 -0.00013 0.00019 -0.00003
H10 0.00011 0.00045 0.00053
H11 0.00129 -0.00292 0.00338
H12 0.00062 0.00001 0.00041
Li1 0.00001 0.00006 0.00040
Li2 0.00639 0.00072 -0.00070
Li3 -0.00114 -0.00055 -0.00057
Li4 -0.00006 -0.00002 -0.00027
Li5 -0.00571 -0.00086 0.00103
Li6 0.00131 -0.00033 0.00026
Li7 0.00001 0.00006 -0.00002
Li8 0.00011 0.00010 0.00031
Li9 0.00010 -0.00016 0.00029
Li10 -0.00016 -0.00012 0.00025
Li11 -0.00019 -0.00002 0.00017
Li12 0.00394 -0.00094 -0.00038
Li13 -0.00126 -0.00040 0.00047
Li14 0.00005 -0.00008 -0.00004
Li15 -0.00560 -0.00040 -0.00036
Li16 -0.00762 0.00041 -0.00029
Li17 -0.00012 -0.00009 -0.00023
Li18 -0.00008 0.00000 0.00029
Li19 -0.00020 0.00012 0.00012
Li20 0.00014 0.00004 0.00016
Li21 0.00020 -0.00004 0.00067
Li22 0.00631 0.00076 0.00014
Li23 0.00697 0.00050 0.00015
Li24 0.00002 0.00000 -0.00003
Li25 0.04525 -0.00548 -0.00050
Li26 0.00108 -0.00041 -0.00010
Li27 -0.00003 -0.00003 -0.00006
Li28 0.00024 -0.00004 -0.00003
Li29 0.00014 -0.00004 0.00005
Li30 -0.00009 -0.00001 -0.00003
N1 0.00023 -0.00142 -0.00078
N2 -0.00019 0.00051 0.00083
N3 0.00075 0.00040 -0.00148
N4 -0.01427 0.00181 0.00657
N5 -0.00089 0.00051 -0.00071
N6 -0.01252 0.00358 -0.00550
O1 0.00010 0.00137 -0.00011
O2 -0.00003 0.00028 -0.00030
O3 0.00015 -0.00008 -0.00005
O4 0.00014 -0.00053 -0.00005
O5 -0.00026 -0.00077 0.00035
O6 0.00007 0.00002 -0.00004
O7 -0.00002 0.00001 -0.00025
O8 -0.00975 0.00019 0.00017
O9 -0.00021 -0.00075 0.00002
O10 -0.00002 -0.00009 -0.00001
O11 -0.00011 -0.00015 -0.00004
O12 -0.00972 0.00034 -0.00068

Li25 moved by 0.00466 0.01426 0.00000; energy -15521.793049
H1 -0.00100 0.00198 -0.00173
H2 -0.00040 -0.00021 0.00003
H3 -0.00011 0.00111 -0.00048
H4 -0.00030 0.00073 0.00013
H5 0.00345 -0.00307 0.00044
H6 -0.00012 0.00027 0.00024
H7 0.00401 -0.00319 -0.00186
H8 -0.00027 -0.00033 0.00110
H9 0.00009 0.00052 0.00032
H10 0.00000 0.00073 0.00067
H11 -0.00185 0.00065 0.00170
H12 0.00052 0.00029 0.00026
Li1 0.00005 0.00015 0.00035
Li2 -0.00250 0.02644 -0.00068
Li3 0.00099 0.00227 0.00121
Li4 -0.00005 0.00005 -0.00033
Li5 0.00173 0.00554 0.00048
Li6 -0.00086 0.00312 -0.00259
Li7 0.00004 -0.00005 -0.00001
Li8 0.00005 0.00017 0.00036
Li9 0.00001 0.00029 -0.00034
Li10 -0.00008 0.00032 -0.00032
Li11 -0.00014 0.00004 0.00021
Li12 -0.00117 -0.00519 -0.00038
Li13 0.00088 0.00241 -0.00131
Li14 0.00002 -0.00019 -0.00002
Li15 0.00194 0.00591 0.00020
Li16 0.00331 -0.00561 -0.00014
Li17 -0.00014 -0.00006 -0.00018
Li18 0.00003 -0.00017 0.00030
Li19 0.00006 -0.00091 0.00013
Li20 -0.00002 -0.00090 0.00016
Li21 0.00010 -0.00019 0.00068
Li22 -0.00246 0.02566 0.00008
Li23 -0.00273 -0.00864 0.00012
Li24 0.00004 0.00004 0.00002
Li25 -0.00889 -0.08540 0.00010
Li26 -0.00110 0.00302 0.00270
Li27 -0.00005 0.00004 -0.00012
Li28 0.00018 0.00005 -0.00009
Li29 0.00006 0.00042 0.00068
Li30 -0.00002 0.00042 0.00052
N1 0.00009 -0.00129 -0.00077
N2 -0.00063 -0.00884 0.00082
N3 0.00077 0.00036 -0.00208
N4 0.00090 0.01166 0.00351
N5 -0.00088 0.00045 -0.00011
N6 0.00240 0.01356 -0.00272
O1 -0.00007 -0.00335 -0.00010
O2 -0.00002 0.00042 0.00008
O3 0.00015 -0.00017 -0.00001
O4 0.00165 -0.00903 -0.00002
O5 -0.00001 0.00155 0.00210
O6 0.00007 0.00017 -0.00043
O7 -0.00002 0.00009 -0.00034
O8 0.00121 0.01263 0.00331
O9 0.00004 0.00155 -0.00174
O10 -0.00002 -0.00038 0.00000
O11 -0.00011 -0.00015 0.00001
O12 0.00113 0.01229 -0.00412

Li25 moved by -0.00466 -0.01426 0.00000; energy -15521.793055
H1 0.00183 -0.00065 0.00109
H2 0.00028 0.00060 0.00122
H3 -0.00039 -0.00066 0.00024
H4 0.00019 -0.00010 0.00038
H5 -0.00341 0.00364 -0.00197
H6 0.00038 -0.00054 -0.00004
H7 -0.00281 0.00349 0.00059
H8 0.00041 0.00050 -0.00007
H9 -0.00019 -0.00123 -0.00036
H10 -0.00016 -0.00017 0.00009
H11 0.00089 -0.00193 -0.00121
H12 0.00035 -0.00062 0.00085
Li1 -0.00007 -0.00018 0.00060
Li2 0.00276 -0.02544 0.00029
Li3 -0.00095 -0.00211 -0.00158
Li4 -0.00006 -0.00009 -0.00020
Li5 -0.00237 -0.00601 0.00043
Li6 0.00118 -0.00284 0.00252
Li7 0.00000 0.00012 -0.00005
Li8 0.00018 -0.00011 0.00003
Li9 -0.00001 -0.00047 0.00054
Li10 -0.00005 -0.00042 0.00050
Li11 -0.00027 -0.00024 -0.00003
Li12 0.00109 0.00459 -0.00037
Li13 -0.00106 -0.00199 0.00148
Li14 0.00006 -0.00002 -0.00006
Li15 -0.00217 -0.00566 0.00021
Li16 -0.00302 0.00564 -0.00014
Li17 -0.00011 -0.00008 -0.00027
Li18 -0.00025 0.00050 0.00029
Li19 -0.00001 0.00077 0.00012
Li20 -0.00006 0.00064 0.00015
Li21 0.00030 0.00047 0.00067
Li22 0.00283 -0.02625 -0.00091
Li23 0.00304 0.00814 0.00015
Li24 0.00001 0.00002 -0.00007
Li25 0.00920 0.08489 0.00023
Li26 0.00095 -0.00294 -0.00241
Li27 -0.00004 -0.00010 0.00001
Li28 0.00031 -0.00028 0.00026
Li29 0.00004 -0.00033 -0.00020
Li30 0.00002 -0.00029 -0.00028
N1 -0.00054 0.00075 -0.00076
N2 0.00101 0.00801 0.00080
N3 0.00054 -0.00051 -0.00050
N4 -0.00341 -0.01334 -0.00297
N5 -0.00112 -0.00038 -0.00170
N6 -0.00182 -0.01133 0.00373
O1 0.00009 0.00276 -0.00011
O2 -0.00002 0.00014 -0.00050
O3 0.00015 0.00012 -0.00008
O4 -0.00068 0.00821 -0.00002
O5 -0.00020 -0.00135 -0.00163
O6 0.00007 -0.00015 0.00018
O7 -0.00002 -0.00010 -0.00007
O8 -0.00123 -0.01164 -0.00370
O9 -0.00016 -0.00135 0.00198
O10 -0.00002 0.00023 -0.00004
O11 -0.00011 -0.00020 -0.00020
O12 -0.00141 -0.01207 0.00281

Li25 moved by 0.00233 0.00235 0.01463; energy -15521.793027
H1 -0.00003 -0.00098 0.00029
H2 -0.00032 -0.00011 0.00118
H3 0.00005 -0.00018 0.00122
H4 0.00029 0.00023 0.00037
H5 0.00015 -0.00130 -0.00115
H6 -0.00021 -0.00001 0.00024
H7 0.00229 0.00017 -0.00151
H8 0.00034 0.00033 0.00120
H9 -0.00028 0.00021 0.00146
H10 0.00006 0.00103 0.00073
H11 -0.00091 0.00197 0.00065
H12 0.00027 -0.00081 0.00083
Li1 0.00005 0.00000 0.00221
Li2 -0.00052 0.00365 -0.01099
Li3 0.00070 0.00186 0.00083
Li4 -0.00005 -0.00006 0.00153
Li5 0.00099 0.00144 -0.00734
Li6 0.00035 -0.00189 0.00109
Li7 0.00003 0.00002 0.00182
Li8 -0.00003 0.00023 0.00199
Li9 -0.00015 -0.00033 0.00162
Li10 0.00007 -0.00027 0.00159
Li11 -0.00025 -0.00009 0.00185
Li12 -0.00067 -0.00106 0.01771
Li13 -0.00020 -0.00073 0.00056
Li14 0.00003 -0.00011 0.00181
Li15 0.00039 0.00050 -0.00749
Li16 0.00147 -0.00096 0.00376
Li17 -0.00013 -0.00002 0.00160
Li18 -0.00009 0.00013 0.00229
Li19 0.00005 -0.00023 0.00208
Li20 -0.00006 -0.00028 0.00225
Li21 0.00018 0.00011 0.00256
Li22 -0.00133 0.00495 -0.01110
Li23 -0.00103 -0.00169 0.02688
Li24 0.00003 0.00007 0.00178
Li25 -0.00570 -0.01351 -0.08562
Li26 -0.00084 0.00315 0.00216
Li27 -0.00005 -0.00006 0.00174
Li28 0.00037 -0.00028 0.00183
Li29 0.00018 0.00043 0.00194
Li30 -0.00013 0.00043 0.00179
N1 -0.00022 -0.00032 -0.00282
N2 0.00010 -0.00191 0.00448
N3 0.00015 -0.00103 -0.00442
N4 -0.00276 0.00533 0.01568
N5 -0.00048 0.00104 -0.00382
N6 0.00513 -0.00143 0.01609
O1 -0.00001 -0.00097 -0.00262
O2 -0.00003 0.00047 -0.00382
O3 0.00015 -0.00003 -0.00366
O4 0.00071 -0.00181 0.00626
O5 -0.00059 0.00209 -0.00410
O6 0.00008 -0.00013 -0.00386
O7 -0.00004 -0.00004 -0.00388
O8 0.00276 0.00631 0.01705
O9 0.00048 -0.00123 -0.00480
O10 -0.00002 -0.00013 -0.00351
O11 -0.00008 -0.00014 -0.00371
O12 -0.00074 -0.00198 0.01519

Li25 moved by -0.00233 -0.00235 -0.01463; energy -15521.793038
H1 0.00084 0.00233 -0.00096
H2 0.00019 0.00049 0.00008
H3 -0.00053 0.00063 -0.00146
H4 -0.00040 0.00040 0.00014
H5 -0.00003 0.00182 -0.00038
H6 0.00047 -0.00026 -0.00004
H7 -0.00110 0.00014 0.00026
H8 -0.00019 -0.00015 -0.00017
H9 0.00018 -0.00093 -0.00149
H10 -0.00022 -0.00046 0.00003
H11 -0.00006 -0.00324 -0.00019
H12 0.00059 0.00048 0.00027
Li1 -0.00007 -0.00004 -0.00126
Li2 0.00089 -0.00347 0.01059
Li3 -0.00065 -0.00172 -0.00118
Li4 -0.00006 0.00002 -0.00207
Li5 -0.00155 -0.00184 0.00828
Li6 -0.00002 0.00219 -0.00111
Li7 0.00002 0.00004 -0.00189
Li8 0.00027 -0.00017 -0.00160
Li9 0.00015 0.00016 -0.00141
Li10 -0.00021 0.00019 -0.00141
Li11 -0.00016 -0.00011 -0.00168
Li12 0.00054 0.00042 -0.01784
Li13 0.00002 0.00116 -0.00035
Li14 0.00005 -0.00010 -0.00190
Li15 -0.00070 -0.00031 0.00791
Li16 -0.00122 0.00098 -0.00408
Li17 -0.00012 -0.00011 -0.00205
Li18 -0.00013 0.00020 -0.00170
Li19 -0.00001 0.00009 -0.00184
Li20 -0.00003 0.00001 -0.00195
Li21 0.00022 0.00018 -0.00121
Li22 0.00157 -0.00472 0.01038
Li23 0.00140 0.00124 -0.02760
Li24 0.00002 -0.00001 -0.00184
Li25 0.00664 0.01363 0.08512
Li26 0.00069 -0.00311 -0.00184
Li27 -0.00003 0.00000 -0.00184
Li28 0.00012 0.00005 -0.00167
Li29 -0.00009 -0.00035 -0.00146
Li30 0.00014 -0.00030 -0.00155
N1 -0.00023 -0.00022 0.00130
N2 0.00028 0.00105 -0.00281
N3 0.00115 0.00086 0.00184
N4 -0.00002 -0.00678 -0.01472
N5 -0.00151 -0.00096 0.00200
N6 -0.00434 0.00347 -0.01469
O1 0.00003 0.00039 0.00238
O2 -0.00002 0.00009 0.00341
O3 0.00015 -0.00002 0.00358
O4 0.00026 0.00101 -0.00638
O5 0.00040 -0.00193 0.00460
O6 0.00007 0.00015 0.00362
O7 0.00001 0.00003 0.00347
O8 -0.00330 -0.00611 -0.01700
O9 -0.00063 0.00147 0.00507
O10 -0.00002 -0.00003 0.00348
O11 -0.00014 -0.00021 0.00352
O12 0.00044 0.00233 -0.01671

Li26 moved by 0.01500 0.00000 0.00000; energy -15521.792978
H1 0.00042 0.00070 -0.00004
H2 -0.00006 0.00017 0.00062
H3 0.00000 0.00038 -0.00001
H4 -0.00005 0.00032 0.00027
H5 0.00019 0.00013 -0.00097
H6 0.00012 -0.00014 0.00010
H7 0.00064 0.00006 -0.00073
H8 0.00006 0.00009 0.00053
H9 -0.00032 -0.00054 0.00026
H10 -0.00007 0.00029 0.00037
H11 -0.00061 -0.00063 0.00041
H12 0.00043 -0.00015 0.00054
Li1 -0.00001 0.00000 0.00049
Li2 0.00156 -0.00047 0.00016
Li3 0.05537 -0.00015 -0.00040
Li4 -0.00016 0.00008 -0.00004
Li5 0.00460 0.00079 0.00072
Li6 0.00446 -0.00033 -0.00113
Li7 0.00013 0.00014 -0.00023
Li8 0.00013 0.00004 0.00021
Li9 0.00131 0.00048 0.00036
Li10 -0.00155 0.00059 0.00041
Li11 -0.00021 -0.00009 0.00010
Li12 -0.00009 -0.00036 -0.00046
Li13 -0.00663 0.00163 -0.00063
Li14 -0.00006 0.00000 -0.00024
Li15 -0.00151 -0.00056 0.00049
Li16 0.00407 0.00055 0.00089
Li17 -0.00032 -0.00026 -0.00021
Li18 -0.00012 0.00014 0.00031
Li19 0.00141 0.00057 -0.00021
Li20 -0.00142 0.00040 -0.00006
Li21 0.00021 0.00012 0.00069
Li22 -0.00726 0.00074 -0.00081
Li23 -0.00596 -0.00105 0.00080
Li24 0.00020 -0.00015 -0.00001
Li25 -0.00100 -0.00097 -0.00095
Li26 -0.09347 0.00980 0.00916
Li27 0.00007 0.00007 0.00017
Li28 0.00025 -0.00010 0.00010
Li29 -0.00740 -0.00070 0.00115
Li30 0.00446 -0.00116 -0.00018
N1 -0.00023 -0.00028 -0.00079
N2 0.00038 -0.00119 0.00083
N3 0.00066 -0.00010 -0.00131
N4 -0.00117 0.00024 -0.00013
N5 -0.00100 0.00006 -0.00092
N6 0.00055 0.00070 0.00025
O1 0.00634 -0.00381 -0.00362
O2 -0.00005 -0.00165 -0.00028
O3 0.00015 -0.00002 -0.00007
O4 0.01343 -0.00229 0.00198
O5 -0.00016 0.00040 0.00037
O6 0.00013 0.00097 -0.00025
O7 -0.00002 0.00000 -0.00014
O8 -0.00007 -0.00039 0.00029
O9 0.01257 0.00159 -0.00170
O10 0.00000 0.00087 0.00006
O11 -0.00011 -0.00017 -0.00022
O12 0.01678 -0.00536 -0.00641

Li26 moved by -0.01500 0.00000 0.00000; energy -15521.792980
H1 0.00048 0.00059 -0.00069
H2 -0.00007 0.00021 0.00063
H3 -0.00048 0.00006 -0.00023
H4 -0.00006 0.00031 0.00025
H5 -0.00013 0.00043 -0.00054
H6 0.00013 -0.00013 0.00010
H7 0.00055 0.00024 -0.00052
H8 0.00008 0.00007 0.00050
H9 0.00021 -0.00017 -0.00029
H10 -0.00009 0.00027 0.00038
H11 -0.00042 -0.00060 -0.00001
H12 0.00043 -0.00018 0.00056
Li1 0.00000 -0.00003 0.00046
Li2 -0.00117 0.00081 -0.00050
Li3 -0.05536 0.00032 0.00001
Li4 0.00005 -0.00012 -0.00049
Li5 -0.00516 -0.00122 0.00033
Li6 -0.00415 0.00053 0.00110
Li7 -0.00008 -0.00008 0.00017
Li8 0.00011 0.00001 0.00018
Li9 -0.00132 -0.00066 -0.00018
Li10 0.00142 -0.00068 -0.00023
Li11 -0.00020 -0.00011 0.00007
Li12 0.00000 -0.00024 -0.00018
Li13 0.00648 -0.00102 0.00082
Li14 0.00014 -0.00021 0.00015
Li15 0.00121 0.00079 -0.00007
Li16 -0.00377 -0.00045 -0.00120
Li17 0.00007 0.00013 -0.00024
Li18 -0.00009 0.00019 0.00028
Li19 -0.00136 -0.00069 0.00044
Li20 0.00135 -0.00068 0.00038
Li21 0.00019 0.00017 0.00066
Li22 0.00751 -0.00067 -0.00019
Li23 0.00629 0.00036 -0.00075
Li24 -0.00015 0.00021 -0.00004
Li25 0.00130 0.00043 0.00003
Li26 0.09342 -0.01015 -0.00922
Li27 -0.00015 -0.00013 -0.00027
Li28 0.00023 -0.00012 0.00006
Li29 0.00751 0.00079 -0.00044
Li30 -0.00446 0.00129 0.00033
N1 -0.00022 -0.00025 -0.00075
N2 0.00000 0.00036 0.00082
N3 0.00066 -0.00006 -0.00126
N4 -0.00127 -0.00213 0.00056
N5 -0.00099 0.00001 -0.00089
N6 -0.00004 0.00173 0.00066
O1 -0.00696 0.00290 0.00307
O2 0.00000 0.00221 -0.00015
O3 0.00015 -0.00003 -0.00001
O4 -0.01180 0.00095 -0.00156
O5 -0.00005 -0.00020 0.00010
O6 0.00002 -0.00096 0.00000
O7 -0.00002 0.00000 -0.00027
O8 -0.00065 0.00043 0.00007
O9 -0.01205 -0.00089 0.00143
O10 -0.00004 -0.00102 -0.00010
O11 -0.00011 -0.00018 0.00003
O12 -0.01717 0.00729 0.00661

Li26 moved by 0.00466 0.01426 0.00000; energy -15521.793022
H1 0.00049 0.00062 -0.00065
H2 -0.00002 0.00020 0.00068
H3 -0.00037 -0.00007 0.00015
H4 -0.00001 0.00024 0.00024
H5 -0.00011 0.00047 -0.00058
H6 0.00012 -0.00010 0.00006
H7 0.00055 0.00032 -0.00056
H8 0.00009 0.00012 0.00050
H9 0.00011 -0.00017 0.00015
H10 -0.00005 0.00031 0.00034
H11 -0.00051 -0.00079 -0.00037
H12 0.00039 -0.00024 0.00054
Li1 -0.00002 0.00000 0.00049
Li2 0.00002 0.00183 -0.00130
Li3 0.01717 -0.01450 -0.00015
Li4 -0.00005 0.00032 0.00012
Li5 0.00021 -0.00380 0.00100
Li6 0.00107 0.00496 -0.00043
Li7 0.00003 0.00043 -0.00047
Li8 0.00013 0.00008 0.00012
Li9 0.00089 0.00197 0.00149
Li10 -0.00103 0.00297 0.00284
Li11 -0.00021 -0.00003 0.00001
Li12 -0.00008 -0.00012 -0.00017
Li13 -0.00094 0.02741 0.00015
Li14 0.00005 0.00027 -0.00047
Li15 0.00008 0.00262 -0.00192
Li16 0.00193 0.00541 0.00079
Li17 -0.00011 -0.00078 -0.00027
Li18 -0.00013 0.00009 0.00028
Li19 0.00106 0.00236 -0.00139
Li20 -0.00107 0.00308 -0.00257
Li21 0.00022 0.00008 0.00066
Li22 -0.00144 -0.00809 -0.00070
Li23 -0.00271 0.02608 0.00040
Li24 -0.00001 -0.00065 -0.00007
Li25 0.00022 0.00236 0.00194
Li26 -0.01972 -0.08586 0.00333
Li27 -0.00004 0.00031 0.00033
Li28 0.00026 -0.00010 0.00011
Li29 -0.00293 -0.00877 0.00046
Li30 0.00250 -0.00442 -0.00001
N1 -0.00025 -0.00024 -0.00070
N2 0.00008 0.00037 0.00151
N3 0.00063 -0.00015 -0.00123
N4 -0.00123 -0.00205 0.00047
N5 -0.00099 0.00009 -0.00096
N6 0.00018 0.00201 -0.00026
O1 -0.00167 0.00948 -0.00625
O2 -0.00005 -0.00270 -0.00024
O3 0.00015 -0.00031 0.00001
O4 0.00333 0.01532 0.00063
O5 0.00109 -0.00814 0.00008
O6 0.00011 0.00145 0.00168
O7 -0.00002 0.00013 0.00011
O8 -0.00168 -0.00878 0.00030
O9 0.00471 0.01652 0.00002
O10 -0.00002 0.00149 -0.00164
O11 -0.00011 -0.00001 -0.00031
O12 -0.00031 0.01915 0.00161

Li26 moved by -0.00466 -0.01426 0.00000; energy -15521.793023
H1 0.00041 0.00067 -0.00008
H2 -0.00010 0.00019 0.00057
H3 -0.00011 0.00051 -0.00039
H4 -0.00010 0.00039 0.00027
H5 0.00017 0.00008 -0.00094
H6 0.00013 -0.00016 0.00014
H7 0.00064 -0.00002 -0.00069
H8 0.00005 0.00005 0.00052
H9 -0.00021 -0.00055 -0.00018
H10 -0.00010 0.00025 0.00041
H11 -0.00053 -0.00045 0.00076
H12 0.00047 -0.00009 0.00056
Li1 0.00001 -0.00003 0.00046
Li2 0.00035 -0.00146 0.00097
Li3 -0.01712 0.01465 -0.00024
Li4 -0.00005 -0.00035 -0.00066
Li5 -0.00077 0.00336 -0.00007
Li6 -0.00080 -0.00469 0.00038
Li7 0.00002 -0.00037 0.00042
Li8 0.00011 -0.00003 0.00028
Li9 -0.00088 -0.00213 -0.00131
Li10 0.00089 -0.00307 -0.00271
Li11 -0.00020 -0.00016 0.00017
Li12 -0.00001 -0.00048 -0.00046
Li13 0.00084 -0.02770 0.00002
Li14 0.00003 -0.00048 0.00039
Li15 -0.00036 -0.00240 0.00240
Li16 -0.00157 -0.00536 -0.00112
Li17 -0.00014 0.00064 -0.00018
Li18 -0.00009 0.00023 0.00032
Li19 -0.00101 -0.00250 0.00161
Li20 0.00100 -0.00334 0.00284
Li21 0.00017 0.00020 0.00069
Li22 0.00168 0.00815 -0.00031
Li23 0.00289 -0.02592 -0.00038
Li24 0.00006 0.00071 0.00001
Li25 0.00006 -0.00288 -0.00280
Li26 0.01938 0.08575 -0.00176
Li27 -0.00004 -0.00037 -0.00044
Li28 0.00023 -0.00013 0.00006
Li29 0.00303 0.00886 0.00027
Li30 -0.00250 0.00455 0.00028
N1 -0.00020 -0.00030 -0.00084
N2 0.00030 -0.00122 0.00015
N3 0.00068 0.00000 -0.00135
N4 -0.00120 0.00016 -0.00005
N5 -0.00101 -0.00001 -0.00086
N6 0.00034 0.00044 0.00118
O1 0.00106 -0.01085 0.00545
O2 0.00000 0.00326 -0.00019
O3 0.00015 0.00026 -0.00009
O4 -0.00214 -0.01644 -0.00052
O5 -0.00131 0.00834 0.00044
O6 0.00004 -0.00143 -0.00194
O7 -0.00002 -0.00013 -0.00053
O8 0.00098 0.00881 0.00000
O9 -0.00394 -0.01527 -0.00072
O10 -0.00003 -0.00166 0.00159
O11 -0.00011 -0.00034 0.00012
O12 0.00044 -0.01773 -0.00195

Li26 moved by 0.00233 0.00235 0.01463; energy -15521.792920
H1 0.00050 0.00021 0.00002
H2 -0.00010 0.00017 0.00106
H3 0.00011 0.00024 -0.00025
H4 0.00016 0.00044 0.00046
H5 -0.00029 0.00047 -0.00064
H6 -0.00003 -0.00034 0.00028
H7 0.00074 0.00028 -0.00035
H8 0.00022 0.00018 0.00084
H9 -0.00035 -0.00035 -0.00014
H10 -0.00011 0.00041 0.00070
H11 -0.00057 -0.00032 0.00040
H12 0.00043 -0.00036 0.00091
Li1 0.00010 0.00015 0.00214
Li2 0.00073 -0.00102 0.00040
Li3 0.00866 -0.00227 -0.01704
Li4 0.00008 0.00038 0.00129
Li5 0.00063 -0.00035 0.00402
Li6 0.00185 0.00095 -0.00678
Li7 0.00015 -0.00021 0.00129
Li8 0.00006 0.00003 0.00181
Li9 0.00064 0.00171 0.00087
Li10 -0.00080 0.00329 0.00203
Li11 -0.00032 -0.00027 0.00172
Li12 -0.00014 -0.00006 0.00123
Li13 -0.00158 0.00508 -0.01033
Li14 -0.00010 -0.00035 0.00132
Li15 -0.00083 -0.00193 0.00108
Li16 -0.00005 0.00157 -0.00586
Li17 -0.00013 -0.00023 0.00170
Li18 -0.00012 0.00017 0.00207
Li19 -0.00007 -0.00097 0.00021
Li20 0.00008 -0.00221 0.00104
Li21 0.00021 0.00015 0.00232
Li22 -0.00142 -0.00127 0.02914
Li23 -0.00023 0.00379 -0.00972
Li24 0.00003 -0.00012 0.00173
Li25 0.00029 0.00266 0.00144
Li26 -0.00365 -0.01324 -0.10128
Li27 -0.00016 0.00037 0.00148
Li28 0.00031 -0.00012 0.00174
Li29 -0.00051 -0.00179 0.02904
Li30 0.00063 -0.00097 0.00334
N1 -0.00026 -0.00018 -0.00294
N2 0.00074 0.00073 -0.00141
N3 0.00053 -0.00034 -0.00354
N4 -0.00141 -0.00056 -0.00145
N5 -0.00089 0.00022 -0.00325
N6 0.00000 -0.00021 -0.00272
O1 -0.00357 -0.00444 0.01281
O2 -0.00003 -0.00048 -0.00237
O3 0.00015 -0.00008 -0.00322
O4 0.00332 0.00270 0.02037
O5 0.00011 -0.00148 0.00602
O6 -0.00053 0.00196 -0.00407
O7 -0.00004 0.00022 -0.00348
O8 -0.00098 -0.00098 0.00620
O9 0.00119 0.00365 0.02003
O10 0.00057 -0.00130 -0.00465
O11 -0.00008 -0.00034 -0.00350
O12 -0.00386 0.00697 0.02438

Li26 moved by -0.00233 -0.00235 -0.01463; energy -15521.792916
H1 0.00040 0.00108 -0.00074
H2 -0.00002 0.00021 0.00020
H3 -0.00059 0.00021 0.00000
H4 -0.00027 0.00019 0.00005
H5 0.00035 0.00008 -0.00089
H6 0.00028 0.00007 -0.00009
H7 0.00044 0.00003 -0.00090
H8 -0.00008 -0.00001 0.00018
H9 0.00024 -0.00037 0.00011
H10 -0.00004 0.00015 0.00005
H11 -0.00046 -0.00091 0.00000
H12 0.00043 0.00003 0.00020
Li1 -0.00011 -0.00019 -0.00119
Li2 -0.00034 0.00137 -0.00077
Li3 -0.00862 0.00240 0.01670
Li4 -0.00019 -0.00043 -0.00182
Li5 -0.00115 -0.00010 -0.00306
Li6 -0.00154 -0.00065 0.00675
Li7 -0.00011 0.00028 -0.00134
Li8 0.00017 0.00002 -0.00141
Li9 -0.00064 -0.00190 -0.00066
Li10 0.00066 -0.00343 -0.00187
Li11 -0.00009 0.00007 -0.00154
Li12 0.00005 -0.00053 -0.00187
Li13 0.00141 -0.00448 0.01059
Li14 0.00018 0.00015 -0.00140
Li15 0.00053 0.00213 -0.00067
Li16 0.00035 -0.00156 0.00552
Li17 -0.00012 0.00009 -0.00216
Li18 -0.00010 0.00016 -0.00148
Li19 0.00011 0.00084 0.00005
Li20 -0.00015 0.00197 -0.00071
Li21 0.00019 0.00014 -0.00097
Li22 0.00156 0.00124 -0.02908
Li23 0.00053 -0.00447 0.00971
Li24 0.00002 0.00018 -0.00179
Li25 -0.00001 -0.00314 -0.00234
Li26 0.00425 0.01363 0.10145
Li27 0.00008 -0.00043 -0.00158
Li28 0.00018 -0.00011 -0.00157
Li29 0.00063 0.00194 -0.02938
Li30 -0.00064 0.00111 -0.00311
N1 -0.00019 -0.00036 0.00140
N2 -0.00034 -0.00154 0.00306
N3 0.00078 0.00019 0.00097
N4 -0.00102 -0.00133 0.00189
N5 -0.00111 -0.00015 0.00144
N6 0.00049 0.00262 0.00361
O1 0.00294 0.00322 -0.01389
O2 -0.00002 0.00104 0.00191
O3 0.00015 0.00003 0.00313
O4 -0.00185 -0.00405 -0.01984
O5 -0.00033 0.00169 -0.00557
O6 0.00071 -0.00197 0.00383
O7 0.00001 -0.00022 0.00306
O8 0.00027 0.00100 -0.00581
O9 -0.00109 -0.00322 -0.02009
O10 -0.00064 0.00117 0.00463
O11 -0.00014 -0.00001 0.00331
O12 0.00353 -0.00511 -0.02425

Li27 moved by 0.01500 0.00000 0.00000; energy -15521.793024
H1 0.00045 0.00065 -0.00037
H2 0.00016 0.00041 0.00033
H3 -0.00024 0.00022 -0.00011
H4 0.00023 0.00010 0.00029
H5 0.00003 0.00028 -0.00076
H6 -0.00021 0.00010 0.00036
H7 0.00060 0.00015 -0.00062
H8 0.00003 0.00003 0.00044
H9 -0.00006 -0.00035 -0.00001
H10 -0.00011 0.00025 0.00072
H11 -0.00052 -0.00064 0.00019
H12 0.00020 -0.00032 0.00069
Li1 0.00481 -0.00116 0.00016
Li2 0.00018 0.00019 -0.00017
Li3 -0.00009 0.00004 -0.00032
Li4 0.05564 -0.00022 -0.00024
Li5 -0.00028 -0.00023 0.00047
Li6 -0.00004 0.00022 -0.00003
Li7 0.00415 0.00014 -0.00111
Li8 0.00133 0.00072 0.00053
Li9 -0.00737 0.00062 0.00001
Li10 0.00462 0.00110 0.00009
Li11 -0.00181 0.00030 0.00029
Li12 -0.00008 -0.00025 -0.00041
Li13 0.00011 0.00029 0.00012
Li14 -0.00638 -0.00005 -0.00076
Li15 -0.00014 0.00012 0.00022
Li16 0.00021 -0.00001 -0.00012
Li17 0.00406 0.00013 0.00085
Li18 0.00116 0.00075 -0.00004
Li19 0.00121 -0.00064 0.00058
Li20 -0.00143 -0.00074 0.00062
Li21 -0.00113 0.00074 0.00035
Li22 0.00012 0.00002 -0.00039
Li23 0.00006 -0.00030 0.00017
Li24 -0.00645 -0.00007 0.00070
Li25 0.00015 -0.00027 -0.00046
Li26 0.00004 0.00001 0.00003
Li27 -0.08734 0.00822 -0.00109
Li28 -0.00700 -0.00088 0.00082
Li29 0.00134 -0.00051 -0.00016
Li30 -0.00147 -0.00052 -0.00034
N1 0.00002 0.00053 -0.00081
N2 0.00019 -0.00042 0.00082
N3 0.00097 -0.00148 -0.00146
N4 -0.00122 -0.00094 0.00021
N5 -0.00120 0.00066 -0.00093
N6 0.00025 0.00122 0.00048
O1 0.00004 -0.00127 -0.00049
O2 0.01215 -0.00154 0.00167
O3 0.00912 -0.00164 -0.00129
O4 0.00049 -0.00039 0.00001
O5 -0.00006 -0.00086 0.00060
O6 0.00024 -0.00040 -0.00007
O7 0.00001 0.00025 -0.00033
O8 -0.00035 0.00004 0.00011
O9 -0.00013 0.00181 0.00017
O10 0.01224 -0.00215 -0.00205
O11 0.00824 -0.00256 0.00206
O12 0.00021 0.00053 -0.00026

Li27 moved by -0.01500 0.00000 0.00000; energy -15521.793025
H1 0.00045 0.00064 -0.00036
H2 -0.00029 -0.00003 0.00092
H3 -0.00024 0.00023 -0.00013
H4 -0.00034 0.00053 0.00023
H5 0.00003 0.00028 -0.00076
H6 0.00046 -0.00036 -0.00016
H7 0.00059 0.00016 -0.00063
H8 0.00011 0.00013 0.00059
H9 -0.00005 -0.00037 -0.00003
H10 -0.00004 0.00031 0.00004
H11 -0.00052 -0.00059 0.00021
H12 0.00066 -0.00001 0.00042
Li1 -0.00482 0.00113 0.00069
Li2 0.00021 0.00017 -0.00018
Li3 0.00013 0.00011 -0.00003
Li4 -0.05576 0.00018 -0.00028
Li5 -0.00028 -0.00021 0.00047
Li6 0.00035 0.00006 0.00000
Li7 -0.00410 -0.00016 0.00105
Li8 -0.00110 -0.00068 -0.00015
Li9 0.00737 -0.00079 -0.00003
Li10 -0.00474 -0.00119 0.00018
Li11 0.00138 -0.00048 -0.00010
Li12 -0.00001 -0.00034 -0.00022
Li13 -0.00029 0.00013 0.00008
Li14 0.00646 0.00004 0.00068
Li15 -0.00017 0.00010 0.00022
Li16 0.00008 0.00003 -0.00020
Li17 -0.00431 -0.00018 -0.00129
Li18 -0.00138 -0.00041 0.00062
Li19 -0.00117 0.00050 -0.00033
Li20 0.00136 0.00048 -0.00032
Li21 0.00154 -0.00047 0.00101
Li22 0.00011 0.00004 -0.00039
Li23 0.00026 -0.00021 -0.00012
Li24 0.00650 -0.00007 -0.00076
Li25 0.00016 -0.00026 -0.00045
Li26 -0.00017 0.00008 0.00030
Li27 0.08736 -0.00826 0.00067
Li28 0.00749 0.00065 -0.00044
Li29 -0.00125 0.00060 0.00065
Li30 0.00146 0.00065 0.00057
N1 -0.00047 -0.00107 -0.00073
N2 0.00019 -0.00041 0.00084
N3 0.00034 0.00133 -0.00112
N4 -0.00122 -0.00095 0.00022
N5 -0.00079 -0.00058 -0.00089
N6 0.00026 0.00121 0.00042
O1 -0.00002 0.00069 0.00027
O2 -0.01146 0.00152 -0.00156
O3 -0.00946 0.00119 0.00079
O4 0.00048 -0.00043 -0.00011
O5 -0.00016 0.00105 -0.00014
O6 -0.00009 0.00041 -0.00019
O7 -0.00005 -0.00025 -0.00009
O8 -0.00037 -0.00001 0.00026
O9 0.00001 -0.00160 0.00008
O10 -0.01305 0.00262 0.00257
O11 -0.00788 0.00254 -0.00261
O12 0.00020 0.00064 -0.00028

Li27 moved by 0.00466 0.01426 0.00000; energy -15521.793059
H1 0.00044 0.00066 -0.00033
H2 0.00010 0.00057 0.00047
H3 -0.00025 0.00016 -0.00009
H4 0.00027 -0.00027 -0.00010
H5 0.00004 0.00030 -0.00079
H6 -0.00025 0.00036 0.00006
H7 0.00058 0.00018 -0.00064
H8 0.00004 0.00011 0.00041
H9 -0.00006 -0.00035 0.00002
H10 -0.00014 0.00030 0.00088
H11 -0.00049 -0.00072 0.00019
H12 0.00016 -0.00061 0.00109
Li1 0.00257 -0.00468 0.00056
Li2 0.00021 0.00011 -0.00016
Li3 -0.00010 0.00038 0.00011
Li4 0.01756 -0.01484 -0.00030
Li5 -0.00026 -0.00022 0.00051
Li6 -0.00009 -0.00049 0.00001
Li7 0.00143 0.00532 -0.00047
Li8 0.00102 0.00239 0.00162
Li9 -0.00158 -0.00840 0.00002
Li10 0.00026 -0.00394 0.00007
Li11 -0.00139 0.00296 0.00298
Li12 0.00000 -0.00008 -0.00055
Li13 0.00015 -0.00043 0.00010
Li14 -0.00210 0.02651 -0.00050
Li15 -0.00017 0.00004 0.00022
Li16 0.00027 0.00029 -0.00038
Li17 0.00136 0.00516 0.00013
Li18 0.00082 0.00229 -0.00127
Li19 -0.00019 0.00165 -0.00098
Li20 0.00010 0.00258 -0.00228
Li21 -0.00086 0.00283 -0.00179
Li22 0.00010 0.00003 -0.00035
Li23 0.00004 0.00008 -0.00024
Li24 -0.00228 0.02741 -0.00054
Li25 0.00015 -0.00020 -0.00050
Li26 0.00006 0.00034 0.00045
Li27 -0.01927 -0.08077 -0.00141
Li28 -0.00274 -0.00870 0.00022
Li29 -0.00008 0.00183 0.00144
Li30 0.00006 0.00291 0.00275
N1 0.00000 0.00099 -0.00177
N2 0.00020 -0.00033 0.00077
N3 0.00101 -0.00229 -0.00150
N4 -0.00120 -0.00101 0.00024
N5 -0.00115 0.00119 -0.00009
N6 0.00021 0.00123 0.00058
O1 -0.00010 0.00065 -0.00228
O2 0.00284 0.01524 0.00116
O3 0.00100 0.01200 -0.00392
O4 0.00049 -0.00022 -0.00028
O5 -0.00021 0.00103 0.00232
O6 -0.00120 -0.00893 -0.00020
O7 0.00109 -0.00816 -0.00023
O8 -0.00035 0.00019 0.00038
O9 -0.00001 -0.00173 0.00007
O10 0.00179 0.01599 -0.00043
O11 -0.00014 0.01087 0.00480
O12 0.00021 0.00025 -0.00030

Li27 moved by -0.00466 -0.01426 0.00000; energy -15521.793059
H1 0.00046 0.00063 -0.00040
H2 -0.00022 -0.00019 0.00078
H3 -0.00023 0.00029 -0.00015
H4 -0.00038 0.00090 0.00062
H5 0.00002 0.00025 -0.00072
H6 0.00050 -0.00062 0.00014
H7 0.00061 0.00012 -0.00061
H8 0.00010 0.00006 0.00061
H9 -0.00004 -0.00037 -0.00005
H10 -0.00002 0.00026 -0.00013
H11 -0.00055 -0.00051 0.00021
H12 0.00070 0.00028 0.00002
Li1 -0.00259 0.00465 0.00042
Li2 0.00018 0.00024 -0.00019
Li3 0.00014 -0.00023 -0.00046
Li4 -0.01767 0.01481 -0.00026
Li5 -0.00030 -0.00022 0.00043
Li6 0.00040 0.00077 -0.00004
Li7 -0.00144 -0.00527 0.00040
Li8 -0.00079 -0.00233 -0.00124
Li9 0.00158 0.00823 -0.00005
Li10 -0.00039 0.00385 0.00009
Li11 0.00097 -0.00316 -0.00285
Li12 -0.00009 -0.00051 -0.00009
Li13 -0.00033 0.00085 0.00009
Li14 0.00230 -0.02741 0.00039
Li15 -0.00014 0.00018 0.00021
Li16 0.00002 -0.00026 0.00005
Li17 -0.00155 -0.00529 -0.00060
Li18 -0.00103 -0.00196 0.00184
Li19 0.00021 -0.00178 0.00125
Li20 -0.00016 -0.00284 0.00264
Li21 0.00127 -0.00255 0.00310
Li22 0.00014 0.00003 -0.00043
Li23 0.00028 -0.00058 0.00029
Li24 0.00221 -0.02667 0.00043
Li25 0.00016 -0.00033 -0.00041
Li26 -0.00019 -0.00025 -0.00012
Li27 0.01933 0.08080 0.00246
Li28 0.00323 0.00848 0.00018
Li29 0.00019 -0.00176 -0.00093
Li30 -0.00009 -0.00277 -0.00246
N1 -0.00046 -0.00154 0.00023
N2 0.00018 -0.00051 0.00089
N3 0.00031 0.00213 -0.00108
N4 -0.00124 -0.00087 0.00018
N5 -0.00085 -0.00111 -0.00172
N6 0.00030 0.00120 0.00033
O1 0.00012 -0.00122 0.00207
O2 -0.00267 -0.01498 -0.00141
O3 -0.00145 -0.01296 0.00309
O4 0.00048 -0.00060 0.00017
O5 0.00000 -0.00085 -0.00185
O6 0.00135 0.00895 -0.00011
O7 -0.00113 0.00816 -0.00013
O8 -0.00037 -0.00016 -0.00001
O9 -0.00011 0.00194 0.00017
O10 -0.00208 -0.01585 0.00058
O11 0.00056 -0.01040 -0.00564
O12 0.00020 0.00092 -0.00024

Li27 moved by 0.00233 0.00235 0.01463; energy -15521.792960
H1 0.00048 0.00029 -0.00015
H2 0.00001 0.00018 0.00067
H3 0.00009 0.00009 -0.00006
H4 0.00028 0.00016 0.00027
H5 -0.00021 0.00030 -0.00030
H6 -0.00009 -0.00004 -0.00002
H7 0.00085 0.00008 -0.00019
H8 0.00012 -0.00001 0.00084
H9 -0.00035 -0.00019 0.00004
H10 -0.00004 0.00063 0.00093
H11 -0.00056 -0.00020 0.00044
H12 0.00042 -0.00036 0.00120
Li1 0.00080 -0.00067 0.00372
Li2 0.00017 0.00018 0.00155
Li3 -0.00022 0.00046 0.00132
Li4 0.00861 -0.00250 -0.01710
Li5 -0.00024 -0.00027 0.00221
Li6 0.00007 0.00009 0.00192
Li7 0.00173 0.00086 -0.00647
Li8 0.00080 0.00176 0.00097
Li9 -0.00105 -0.00144 0.02917
Li10 0.00048 -0.00058 0.00335
Li11 -0.00111 0.00319 0.00202
Li12 -0.00014 -0.00046 0.00123
Li13 -0.00002 0.00015 0.00189
Li14 -0.00167 0.00413 -0.01026
Li15 -0.00021 0.00021 0.00200
Li16 -0.00002 -0.00027 0.00138
Li17 -0.00049 0.00079 -0.00639
Li18 -0.00024 -0.00077 0.00054
Li19 0.00038 -0.00112 0.00051
Li20 -0.00044 -0.00245 0.00121
Li21 0.00042 -0.00171 0.00171
Li22 0.00015 0.00009 0.00130
Li23 0.00033 -0.00057 0.00141
Li24 -0.00031 0.00380 -0.01024
Li25 0.00016 -0.00032 0.00134
Li26 0.00018 0.00042 0.00164
Li27 -0.01278 -0.01386 -0.09399
Li28 -0.00035 -0.00174 0.02786
Li29 -0.00009 0.00165 0.00087
Li30 0.00009 0.00333 0.00194
N1 0.00022 -0.00122 -0.00370
N2 0.00018 -0.00050 -0.00112
N3 0.00066 -0.00081 -0.00302
N4 -0.00134 -0.00042 -0.00213
N5 -0.00172 0.00168 -0.00360
N6 0.00040 0.00076 -0.00193
O1 -0.00092 -0.00214 -0.00512
O2 0.00282 0.00304 0.02049
O3 -0.00072 -0.00172 0.01576
O4 0.00046 -0.00060 -0.00356
O5 0.00074 0.00195 -0.00397
O6 -0.00011 -0.00158 0.00584
O7 0.00008 -0.00118 0.00540
O8 -0.00026 0.00013 -0.00320
O9 -0.00004 -0.00002 -0.00176
O10 -0.00050 0.00278 0.02080
O11 0.00394 0.00595 0.01600
O12 0.00011 0.00063 -0.00346

Li27 moved by -0.00233 -0.00235 -0.01463; energy -15521.792960
H1 0.00042 0.00100 -0.00058
H2 -0.00014 0.00020 0.00060
H3 -0.00057 0.00035 -0.00018
H4 -0.00039 0.00047 0.00025
H5 0.00027 0.00025 -0.00121
H6 0.00034 -0.00022 0.00022
H7 0.00034 0.00023 -0.00106
H8 0.00002 0.00018 0.00019
H9 0.00025 -0.00053 -0.00007
H10 -0.00011 -0.00007 -0.00017
H11 -0.00047 -0.00104 -0.00004
H12 0.00044 0.00003 -0.00010
Li1 -0.00083 0.00064 -0.00277
Li2 0.00022 0.00018 -0.00189
Li3 0.00026 -0.00030 -0.00167
Li4 -0.00871 0.00244 0.01657
Li5 -0.00032 -0.00017 -0.00127
Li6 0.00024 0.00018 -0.00195
Li7 -0.00168 -0.00076 0.00642
Li8 -0.00057 -0.00172 -0.00056
Li9 0.00097 0.00118 -0.02817
Li10 -0.00057 0.00047 -0.00317
Li11 0.00068 -0.00344 -0.00185
Li12 0.00006 -0.00013 -0.00186
Li13 -0.00016 0.00027 -0.00169
Li14 0.00175 -0.00416 0.01023
Li15 -0.00010 0.00001 -0.00156
Li16 0.00030 0.00028 -0.00171
Li17 0.00025 -0.00095 0.00593
Li18 0.00002 0.00111 0.00008
Li19 -0.00034 0.00098 -0.00029
Li20 0.00036 0.00216 -0.00092
Li21 0.00000 0.00201 -0.00035
Li22 0.00009 -0.00003 -0.00208
Li23 -0.00001 0.00006 -0.00137
Li24 0.00035 -0.00393 0.01013
Li25 0.00015 -0.00021 -0.00225
Li26 -0.00031 -0.00032 -0.00131
Li27 0.01343 0.01448 0.09412
Li28 0.00088 0.00158 -0.02849
Li29 0.00020 -0.00154 -0.00041
Li30 -0.00011 -0.00313 -0.00169
N1 -0.00070 0.00070 0.00217
N2 0.00020 -0.00034 0.00278
N3 0.00065 0.00066 0.00043
N4 -0.00110 -0.00146 0.00255
N5 -0.00025 -0.00163 0.00179
N6 0.00011 0.00168 0.00284
O1 0.00090 0.00152 0.00486
O2 -0.00237 -0.00300 -0.02036
O3 0.00023 0.00086 -0.01681
O4 0.00051 -0.00022 0.00346
O5 -0.00093 -0.00172 0.00443
O6 0.00026 0.00157 -0.00607
O7 -0.00012 0.00119 -0.00585
O8 -0.00046 -0.00010 0.00356
O9 -0.00008 0.00022 0.00205
O10 -0.00009 -0.00240 -0.02029
O11 -0.00399 -0.00614 -0.01653
O12 0.00030 0.00055 0.00292

Li28 moved by 0.01500 0.00000 0.00000; energy -15521.792968
H1 0.00060 0.00052 -0.00064
H2 0.00050 0.00144 -0.00256
H3 0.00010 0.00057 -0.00018
H4 0.00411 -0.00274 0.00027
H5 0.00003 0.00016 -0.00047
H6 -0.00177 0.00152 0.00299
H7 0.00075 -0.00005 -0.00047
H8 0.00010 -0.00060 0.00049
H9 -0.00020 -0.00028 -0.00014
H10 0.00012 0.00006 0.00065
H11 -0.00068 -0.00035 -0.00002
H12 -0.00298 -0.00227 0.00516
Li1 0.05531 -0.00017 -0.00029
Li2 0.00020 0.00015 -0.00015
Li3 0.00001 0.00009 -0.00011
Li4 0.00450 -0.00120 -0.00033
Li5 -0.00028 -0.00015 0.00057
Li6 0.00014 0.00013 0.00004
Li7 0.00119 0.00058 -0.00046
Li8 0.00375 0.00068 0.00077
Li9 -0.00019 -0.00017 0.00017
Li10 0.00013 -0.00013 0.00015
Li11 -0.00643 -0.00162 0.00051
Li12 -0.00119 -0.00093 0.00014
Li13 -0.00007 0.00020 0.00016
Li14 -0.00127 0.00043 -0.00048
Li15 -0.00017 0.00011 0.00024
Li16 0.00015 0.00001 -0.00010
Li17 0.00127 0.00055 0.00021
Li18 0.00427 -0.00011 -0.00117
Li19 0.00010 -0.00004 0.00010
Li20 -0.00013 -0.00009 0.00008
Li21 -0.00657 0.00091 0.00012
Li22 0.00011 0.00012 -0.00028
Li23 0.00015 -0.00025 0.00009
Li24 -0.00158 0.00069 0.00048
Li25 0.00016 -0.00033 -0.00031
Li26 -0.00006 0.00006 0.00023
Li27 -0.00729 -0.00080 0.00049
Li28 -0.09519 0.00360 0.00343
Li29 0.00015 0.00009 0.00043
Li30 -0.00011 0.00011 0.00033
N1 0.01474 -0.00412 -0.01052
N2 0.00005 -0.00094 0.00071
N3 0.00135 -0.00031 -0.00118
N4 -0.00134 -0.00014 -0.00010
N5 0.00767 0.00002 0.00350
N6 0.00045 0.00107 0.00001
O1 0.00001 -0.00032 -0.00031
O2 0.00003 0.00127 -0.00067
O3 0.01309 0.00213 -0.00228
O4 0.00049 -0.00042 -0.00018
O5 -0.00011 0.00008 0.00018
O6 0.00004 -0.00175 -0.00028
O7 0.00013 0.00022 -0.00001
O8 -0.00035 0.00002 0.00007
O9 -0.00006 0.00015 -0.00001
O10 0.00000 0.00086 0.00023
O11 0.01184 0.00115 0.00112
O12 0.00019 0.00058 -0.00043

Li28 moved by -0.01500 0.00000 0.00000; energy -15521.792962
H1 0.00030 0.00077 -0.00008
H2 -0.00061 -0.00095 0.00370
H3 -0.00059 -0.00013 -0.00006
H4 -0.00417 0.00331 0.00014
H5 0.00002 0.00039 -0.00104
H6 0.00202 -0.00176 -0.00273
H7 0.00044 0.00036 -0.00078
H8 0.00005 0.00077 0.00054
H9 0.00009 -0.00044 0.00010
H10 -0.00028 0.00050 0.00011
H11 -0.00036 -0.00088 0.00042
H12 0.00393 0.00193 -0.00394
Li1 -0.05533 0.00008 0.00124
Li2 0.00019 0.00021 -0.00019
Li3 0.00003 0.00006 -0.00024
Li4 -0.00460 0.00116 -0.00011
Li5 -0.00028 -0.00029 0.00037
Li6 0.00017 0.00015 -0.00007
Li7 -0.00114 -0.00052 0.00041
Li8 -0.00351 -0.00070 -0.00037
Li9 0.00019 0.00000 0.00004
Li10 -0.00025 0.00004 0.00003
Li11 0.00599 0.00162 -0.00034
Li12 0.00110 0.00033 -0.00077
Li13 -0.00011 0.00022 0.00004
Li14 0.00134 -0.00063 0.00038
Li15 -0.00014 0.00012 0.00020
Li16 0.00014 0.00001 -0.00022
Li17 -0.00152 -0.00068 -0.00065
Li18 -0.00448 0.00052 0.00176
Li19 -0.00005 -0.00010 0.00015
Li20 0.00005 -0.00017 0.00023
Li21 0.00696 -0.00082 0.00124
Li22 0.00012 -0.00006 -0.00050
Li23 0.00016 -0.00025 -0.00004
Li24 0.00163 -0.00063 -0.00055
Li25 0.00015 -0.00019 -0.00059
Li26 -0.00008 0.00003 0.00010
Li27 0.00720 0.00074 -0.00081
Li28 0.09544 -0.00366 -0.00317
Li29 -0.00006 0.00000 0.00005
Li30 0.00011 0.00002 -0.00009
N1 -0.01457 0.00306 0.00840
N2 0.00034 0.00010 0.00095
N3 -0.00004 0.00015 -0.00139
N4 -0.00110 -0.00175 0.00052
N5 -0.01030 0.00036 -0.00570
N6 0.00006 0.00137 0.00089
O1 0.00001 -0.00027 0.00009
O2 -0.00008 -0.00071 0.00023
O3 -0.01346 -0.00271 0.00271
O4 0.00048 -0.00040 0.00007
O5 -0.00011 0.00012 0.00028
O6 0.00011 0.00176 0.00003
O7 -0.00016 -0.00022 -0.00041
O8 -0.00036 0.00001 0.00030
O9 -0.00006 0.00005 0.00025
O10 -0.00004 -0.00102 -0.00027
O11 -0.01126 -0.00091 -0.00077
O12 0.00022 0.00060 -0.00012

Li28 moved by 0.00466 0.01426 0.00000; energy -15521.792971
H1 0.00042 0.00080 -0.00021
H2 0.00280 0.00344 0.00199
H3 -0.00028 -0.00024 0.00015
H4 0.00292 -0.00306 -0.00301
H5 0.00019 0.00040 -0.00108
H6 -0.00311 0.00426 0.00252
H7 0.00052 0.00034 -0.00073
H8 0.00007 0.00056 0.00051
H9 -0.00018 -0.00027 0.00024
H10 -0.00006 0.00083 0.00159
H11 -0.00038 -0.00135 0.00005
H12 -0.00258 -0.00512 0.00243
Li1 0.01719 -0.01411 0.00018
Li2 0.00025 0.00027 -0.00012
Li3 0.00001 0.00009 -0.00017
Li4 0.00254 -0.00455 -0.00036
Li5 -0.00014 -0.00045 0.00042
Li6 0.00013 0.00006 -0.00003
Li7 0.00106 0.00227 -0.00138
Li8 0.00187 0.00539 0.00070
Li9 0.00012 -0.00076 0.00005
Li10 -0.00018 -0.00073 0.00003
Li11 -0.00400 0.02565 0.00019
Li12 0.00025 0.00122 -0.00186
Li13 -0.00007 0.00013 0.00008
Li14 -0.00110 0.00298 -0.00264
Li15 -0.00020 0.00020 0.00028
Li16 0.00016 0.00008 -0.00025
Li17 0.00072 0.00194 0.00123
Li18 0.00081 0.00512 -0.00008
Li19 -0.00005 0.00026 -0.00021
Li20 0.00001 0.00022 -0.00023
Li21 -0.00129 0.02793 -0.00081
Li22 -0.00001 -0.00021 -0.00046
Li23 0.00015 -0.00019 -0.00006
Li24 -0.00085 0.00318 0.00295
Li25 0.00009 -0.00010 -0.00060
Li26 -0.00005 0.00006 0.00017
Li27 -0.00302 -0.00862 -0.00013
Li28 -0.02602 -0.09095 -0.00352
Li29 -0.00002 0.00036 0.00055
Li30 0.00006 0.00039 0.00045
N1 0.00027 0.01512 0.00354
N2 0.00033 0.00008 0.00043
N3 0.00020 -0.00668 -0.00180
N4 -0.00113 -0.00155 0.00044
N5 -0.00124 0.00775 -0.00428
N6 0.00009 0.00159 0.00160
O1 0.00001 -0.00012 -0.00031
O2 0.00006 0.00166 0.00173
O3 0.00452 0.01618 0.00024
O4 0.00049 -0.00029 -0.00006
O5 -0.00011 0.00024 0.00057
O6 0.00002 -0.00290 -0.00014
O7 0.00141 -0.00859 -0.00078
O8 -0.00036 -0.00007 0.00026
O9 -0.00006 -0.00020 0.00018
O10 0.00013 0.00156 -0.00184
O11 0.00634 0.01792 0.00148
O12 0.00022 0.00060 -0.00014

Li28 moved by -0.00466 -0.01426 0.00000; energy -15521.792971
H1 0.00048 0.00049 -0.00051
H2 -0.00292 -0.00299 -0.00078
H3 -0.00020 0.00069 -0.00039
H4 -0.00306 0.00369 0.00354
H5 -0.00013 0.00015 -0.00044
H6 0.00337 -0.00453 -0.00240
H7 0.00067 -0.00003 -0.00052
H8 0.00008 -0.00041 0.00052
H9 0.00008 -0.00044 -0.00027
H10 -0.00012 -0.00029 -0.00085
H11 -0.00066 0.00012 0.00035
H12 0.00348 0.00474 -0.00114
Li1 -0.01723 0.01410 0.00082
Li2 0.00014 0.00009 -0.00024
Li3 0.00003 0.00006 -0.00019
Li4 -0.00264 0.00452 -0.00020
Li5 -0.00041 0.00001 0.00052
Li6 0.00018 0.00022 0.00000
Li7 -0.00101 -0.00219 0.00133
Li8 -0.00169 -0.00535 -0.00028
Li9 -0.00012 0.00059 0.00015
Li10 0.00005 0.00064 0.00014
Li11 0.00374 -0.02650 0.00003
Li12 -0.00035 -0.00183 0.00120
Li13 -0.00011 0.00029 0.00012
Li14 0.00116 -0.00320 0.00260
Li15 -0.00011 0.00002 0.00015
Li16 0.00013 -0.00006 -0.00008
Li17 -0.00098 -0.00209 -0.00167
Li18 -0.00098 -0.00479 0.00069
Li19 0.00010 -0.00040 0.00046
Li20 -0.00010 -0.00049 0.00054
Li21 0.00159 -0.02694 0.00213
Li22 0.00025 0.00027 -0.00032
Li23 0.00017 -0.00032 0.00011
Li24 0.00091 -0.00312 -0.00296
Li25 0.00022 -0.00043 -0.00032
Li26 -0.00008 0.00003 0.00015
Li27 0.00294 0.00856 -0.00021
Li28 0.02631 0.09081 0.00190
Li29 0.00011 -0.00027 -0.00007
Li30 -0.00006 -0.00026 -0.00021
N1 -0.00049 -0.01583 -0.00521
N2 0.00005 -0.00092 0.00123
N3 0.00113 0.00655 -0.00073
N4 -0.00131 -0.00034 -0.00001
N5 -0.00089 -0.00761 0.00237
N6 0.00042 0.00085 -0.00069
O1 0.00001 -0.00047 0.00010
O2 -0.00012 -0.00111 -0.00215
O3 -0.00525 -0.01741 0.00069
O4 0.00048 -0.00052 -0.00004
O5 -0.00011 -0.00005 -0.00010
O6 0.00012 0.00291 -0.00012
O7 -0.00145 0.00858 0.00030
O8 -0.00036 0.00010 0.00012
O9 -0.00006 0.00041 0.00007
O10 -0.00016 -0.00170 0.00181
O11 -0.00548 -0.01714 -0.00069
O12 0.00019 0.00057 -0.00040

Li28 moved by 0.00233 0.00235 0.01463; energy -15521.793031
H1 0.00051 0.00057 -0.00023
H2 -0.00360 0.00147 0.00227
H3 0.00031 0.00034 0.00004
H4 -0.00080 0.00266 0.00272
H5 -0.00017 0.00016 -0.00028
H6 -0.00334 0.00439 0.00420
H7 0.00082 -0.00009 -0.00031
H8 0.00036 -0.00059 0.00144
H9 -0.00039 0.00024 0.00013
H10 -0.00039 0.00103 0.00171
H11 -0.00077 0.00016 0.00082
H12 0.00449 -0.00264 0.01665
Li1 0.00785 -0.00246 -0.01611
Li2 0.00024 0.00030 0.00141
Li3 0.00001 0.00010 0.00149
Li4 0.00057 -0.00089 0.00294
Li5 -0.00027 -0.00026 0.00229
Li6 0.00013 0.00017 0.00165
Li7 -0.00001 -0.00086 0.00023
Li8 0.00023 0.00057 -0.00567
Li9 0.00002 -0.00021 0.00204
Li10 -0.00008 -0.00017 0.00187
Li11 -0.00087 0.00391 -0.00997
Li12 -0.00074 -0.00205 0.00140
Li13 -0.00008 0.00025 0.00179
Li14 0.00006 -0.00217 0.00085
Li15 -0.00028 0.00033 0.00187
Li16 0.00014 -0.00005 0.00153
Li17 0.00037 0.00166 0.00053
Li18 0.00172 0.00056 -0.00701
Li19 0.00021 -0.00035 0.00156
Li20 -0.00024 -0.00042 0.00157
Li21 -0.00139 0.00309 -0.01024
Li22 0.00017 0.00010 0.00138
Li23 0.00015 -0.00031 0.00162
Li24 -0.00046 0.00352 0.00200
Li25 0.00026 -0.00046 0.00131
Li26 -0.00005 0.00007 0.00182
Li27 -0.00069 -0.00173 0.02852
Li28 -0.01115 -0.01891 -0.08410
Li29 -0.00016 0.00046 0.00177
Li30 0.00021 0.00048 0.00166
N1 -0.00368 0.00496 0.01692
N2 0.00000 -0.00120 -0.00127
N3 0.00092 -0.00078 0.00177
N4 -0.00135 -0.00028 -0.00171
N5 0.00579 -0.00063 0.00882
N6 0.00050 0.00092 -0.00224
O1 0.00003 -0.00048 -0.00355
O2 -0.00084 0.00241 -0.00441
O3 0.00029 0.00279 0.02056
O4 0.00048 -0.00052 -0.00349
O5 -0.00013 0.00031 -0.00311
O6 0.00005 -0.00060 -0.00204
O7 0.00034 -0.00135 0.00567
O8 -0.00028 -0.00008 -0.00310
O9 -0.00006 0.00006 -0.00308
O10 0.00092 -0.00161 -0.00493
O11 0.00391 0.00339 0.02161
O12 0.00012 0.00075 -0.00363

Li28 moved by -0.00233 -0.00235 -0.01463; energy -15521.793032
H1 0.00039 0.00071 -0.00048
H2 0.00351 -0.00104 -0.00112
H3 -0.00080 0.00010 -0.00028
H4 0.00073 -0.00208 -0.00224
H5 0.00023 0.00039 -0.00123
H6 0.00362 -0.00475 -0.00407
H7 0.00037 0.00040 -0.00094
H8 -0.00021 0.00076 -0.00041
H9 0.00028 -0.00097 -0.00017
H10 0.00022 -0.00047 -0.00095
H11 -0.00026 -0.00140 -0.00043
H12 -0.00386 0.00249 -0.01594
Li1 -0.00784 0.00245 0.01705
Li2 0.00015 0.00006 -0.00176
Li3 0.00003 0.00006 -0.00184
Li4 -0.00065 0.00084 -0.00347
Li5 -0.00029 -0.00018 -0.00135
Li6 0.00018 0.00011 -0.00169
Li7 0.00007 0.00092 -0.00032
Li8 0.00000 -0.00049 0.00608
Li9 -0.00002 0.00004 -0.00183
Li10 -0.00005 0.00008 -0.00169
Li11 0.00046 -0.00392 0.01021
Li12 0.00065 0.00147 -0.00204
Li13 -0.00010 0.00017 -0.00158
Li14 0.00000 0.00193 -0.00096
Li15 -0.00003 -0.00011 -0.00144
Li16 0.00016 0.00007 -0.00185
Li17 -0.00063 -0.00178 -0.00100
Li18 -0.00194 -0.00026 0.00762
Li19 -0.00016 0.00020 -0.00131
Li20 0.00015 0.00015 -0.00126
Li21 0.00179 -0.00302 0.01156
Li22 0.00006 -0.00004 -0.00216
Li23 0.00016 -0.00020 -0.00157
Li24 0.00053 -0.00340 -0.00205
Li25 0.00005 -0.00006 -0.00222
Li26 -0.00009 0.00002 -0.00149
Li27 0.00058 0.00160 -0.02783
Li28 0.01083 0.01799 0.08366
Li29 0.00025 -0.00037 -0.00128
Li30 -0.00020 -0.00034 -0.00142
N1 0.00384 -0.00599 -0.01887
N2 0.00039 0.00038 0.00293
N3 0.00040 0.00063 -0.00436
N4 -0.00109 -0.00161 0.00212
N5 -0.00828 0.00108 -0.01102
N6 0.00000 0.00151 0.00314
O1 -0.00001 -0.00011 0.00333
O2 0.00076 -0.00180 0.00396
O3 -0.00021 -0.00306 -0.02036
O4 0.00049 -0.00029 0.00338
O5 -0.00009 -0.00011 0.00357
O6 0.00009 0.00061 0.00182
O7 -0.00037 0.00133 -0.00606
O8 -0.00043 0.00011 0.00346
O9 -0.00006 0.00014 0.00332
O10 -0.00092 0.00142 0.00486
O11 -0.00315 -0.00276 -0.02084
O12 0.00029 0.00043 0.00308

Li29 moved by 0.01500 0.00000 0.00000; energy -15521.793028
H1 0.00045 0.00064 -0.00035
H2 -0.00007 0.00020 0.00065
H3 -0.00024 0.00022 -0.00011
H4 -0.00005 0.00031 0.00026
H5 0.00003 0.00028 -0.00076
H6 0.00013 -0.00014 0.00010
H7 0.00059 0.00016 -0.00063
H8 0.00006 0.00009 0.00050
H9 -0.00006 -0.00037 0.00000
H10 -0.00007 0.00027 0.00036
H11 -0.00052 -0.00063 0.00019
H12 0.00043 -0.00018 0.00057
Li1 -0.00011 -0.00012 0.00026
Li2 0.00029 0.00021 -0.00030
Li3 0.00491 -0.00102 -0.00058
Li4 -0.00148 -0.00061 -0.00052
Li5 -0.00006 -0.00033 0.00053
Li6 0.00147 0.00064 -0.00038
Li7 0.00136 -0.00052 0.00022
Li8 0.00023 -0.00008 0.00041
Li9 0.00416 -0.00015 0.00117
Li10 -0.00646 -0.00028 0.00080
Li11 -0.00031 -0.00020 0.00030
Li12 -0.00004 -0.00028 -0.00032
Li13 -0.00151 0.00083 -0.00037
Li14 -0.00138 -0.00070 0.00023
Li15 -0.00025 0.00015 0.00008
Li16 0.00119 0.00062 0.00042
Li17 -0.00753 0.00066 -0.00018
Li18 -0.00030 0.00036 0.00030
Li19 0.00415 -0.00011 -0.00096
Li20 -0.00648 -0.00041 -0.00056
Li21 0.00035 0.00029 0.00067
Li22 -0.00008 -0.00005 -0.00037
Li23 -0.00128 0.00033 0.00043
Li24 0.00434 0.00128 -0.00005
Li25 0.00006 -0.00022 -0.00031
Li26 -0.00753 -0.00065 0.00077
Li27 0.00126 -0.00060 -0.00033
Li28 0.00035 -0.00021 -0.00012
Li29 -0.08698 -0.00911 -0.00052
Li30 0.05555 0.00028 0.00014
N1 -0.00024 -0.00027 -0.00077
N2 0.00020 -0.00043 0.00084
N3 0.00066 -0.00007 -0.00133
N4 -0.00122 -0.00091 0.00020
N5 -0.00099 0.00005 -0.00086
N6 0.00027 0.00121 0.00042
O1 0.01299 0.00242 -0.00273
O2 0.00005 -0.00004 -0.00027
O3 0.00009 0.00194 -0.00004
O4 0.00055 0.00053 -0.00034
O5 -0.00006 0.00049 0.00026
O6 0.00861 0.00188 -0.00178
O7 0.00001 -0.00095 -0.00012
O8 -0.00039 -0.00174 0.00027
O9 0.01241 0.00227 0.00248
O10 0.00808 0.00229 0.00215
O11 -0.00010 -0.00110 -0.00018
O12 0.00046 0.00160 0.00014

Li29 moved by -0.01500 0.00000 0.00000; energy -15521.793026
H1 0.00045 0.00064 -0.00037
H2 -0.00006 0.00018 0.00061
H3 -0.00025 0.00023 -0.00013
H4 -0.00006 0.00032 0.00026
H5 0.00003 0.00028 -0.00075
H6 0.00012 -0.00013 0.00010
H7 0.00059 0.00015 -0.00062
H8 0.00008 0.00007 0.00053
H9 -0.00004 -0.00035 -0.00003
H10 -0.00008 0.00029 0.00040
H11 -0.00051 -0.00061 0.00021
H12 0.00043 -0.00015 0.00054
Li1 0.00009 0.00009 0.00069
Li2 0.00010 0.00015 -0.00005
Li3 -0.00487 0.00117 0.00032
Li4 0.00138 0.00058 0.00000
Li5 -0.00050 -0.00011 0.00041
Li6 -0.00116 -0.00037 0.00035
Li7 -0.00131 0.00060 -0.00030
Li8 0.00001 0.00013 -0.00001
Li9 -0.00416 -0.00010 -0.00097
Li10 0.00633 0.00038 -0.00063
Li11 -0.00011 0.00001 -0.00012
Li12 -0.00005 -0.00032 -0.00031
Li13 0.00132 -0.00040 0.00056
Li14 0.00146 0.00048 -0.00031
Li15 -0.00007 0.00007 0.00035
Li16 -0.00090 -0.00059 -0.00075
Li17 0.00727 -0.00080 -0.00004
Li18 0.00009 -0.00003 0.00030
Li19 -0.00411 0.00005 0.00122
Li20 0.00640 -0.00005 0.00087
Li21 0.00005 -0.00001 0.00068
Li22 0.00032 0.00011 -0.00041
Li23 0.00160 -0.00085 -0.00040
Li24 -0.00429 -0.00122 -0.00009
Li25 0.00025 -0.00031 -0.00060
Li26 0.00738 0.00074 -0.00067
Li27 -0.00133 0.00053 0.00021
Li28 0.00014 -0.00001 0.00029
Li29 0.08715 0.00922 0.00068
Li30 -0.05554 -0.00015 0.00006
N1 -0.00021 -0.00027 -0.00077
N2 0.00018 -0.00041 0.00081
N3 0.00065 -0.00008 -0.00124
N4 -0.00122 -0.00097 0.00022
N5 -0.00100 0.00003 -0.00095
N6 0.00024 0.00122 0.00049
O1 -0.01374 -0.00364 0.00309
O2 -0.00010 0.00060 -0.00015
O3 0.00021 -0.00198 -0.00005
O4 0.00041 -0.00134 0.00024
O5 -0.00015 -0.00029 0.00020
O6 -0.00908 -0.00148 0.00113
O7 -0.00005 0.00094 -0.00029
O8 -0.00033 0.00177 0.00011
O9 -0.01178 -0.00148 -0.00168
O10 -0.00752 -0.00280 -0.00255
O11 -0.00012 0.00075 -0.00001
O12 -0.00005 -0.00043 -0.00068

Li29 moved by 0.00466 0.01426 0.00000; energy -15521.792978
H1 0.00046 0.00065 -0.00041
H2 -0.00007 0.00015 0.00064
H3 -0.00027 0.00018 -0.00009
H4 -0.00004 0.00031 0.00029
H5 0.00000 0.00031 -0.00072
H6 0.00013 -0.00012 0.00006
H7 0.00058 0.00018 -0.00062
H8 0.00006 0.00004 0.00051
H9 -0.00002 -0.00032 -0.00001
H10 -0.00004 0.00033 0.00038
H11 -0.00051 -0.00064 0.00012
H12 0.00046 -0.00013 0.00054
Li1 -0.00006 0.00030 0.00076
Li2 0.00016 0.00047 -0.00051
Li3 0.00263 -0.00450 -0.00033
Li4 0.00006 0.00272 0.00230
Li5 -0.00035 -0.00088 0.00061
Li6 0.00111 0.00217 -0.00150
Li7 -0.00008 0.00190 -0.00131
Li8 0.00019 0.00031 -0.00009
Li9 0.00124 0.00504 0.00044
Li10 -0.00203 0.02626 0.00046
Li11 -0.00026 0.00022 -0.00019
Li12 -0.00006 -0.00032 -0.00029
Li13 -0.00105 0.00333 -0.00278
Li14 0.00011 0.00270 -0.00267
Li15 -0.00012 0.00041 -0.00011
Li16 0.00102 0.00192 0.00116
Li17 -0.00176 -0.00839 -0.00015
Li18 -0.00023 -0.00041 0.00030
Li19 0.00120 0.00512 0.00006
Li20 -0.00210 0.02725 0.00006
Li21 0.00036 -0.00038 0.00068
Li22 0.00022 -0.00061 -0.00035
Li23 -0.00086 0.00294 0.00282
Li24 0.00022 -0.00370 -0.00003
Li25 0.00020 0.00010 -0.00010
Li26 -0.00310 -0.00875 -0.00006
Li27 -0.00018 0.00177 0.00118
Li28 0.00031 0.00016 0.00037
Li29 -0.03564 -0.08686 0.00131
Li30 0.01719 -0.01454 0.00014
N1 -0.00026 -0.00050 -0.00077
N2 0.00018 -0.00029 0.00091
N3 0.00063 0.00001 -0.00117
N4 -0.00123 -0.00112 0.00027
N5 -0.00102 0.00014 -0.00103
N6 0.00024 0.00134 0.00033
O1 0.00599 0.01718 -0.00123
O2 -0.00113 -0.00816 -0.00022
O3 0.00017 -0.00184 -0.00005
O4 0.00064 0.00114 0.00170
O5 0.00128 -0.00845 0.00033
O6 0.00473 0.01330 0.00294
O7 -0.00002 0.00095 0.00155
O8 -0.00043 -0.00289 0.00040
O9 0.00545 0.01735 0.00096
O10 0.00530 0.01219 -0.00386
O11 -0.00009 0.00076 -0.00183
O12 0.00044 0.00228 -0.00212

Li29 moved by -0.00466 -0.01426 0.00000; energy -15521.792975
H1 0.00044 0.00064 -0.00032
H2 -0.00006 0.00023 0.00062
H3 -0.00022 0.00026 -0.00015
H4 -0.00006 0.00032 0.00023
H5 0.00006 0.00025 -0.00080
H6 0.00013 -0.00014 0.00013
H7 0.00060 0.00013 -0.00063
H8 0.00008 0.00012 0.00051
H9 -0.00008 -0.00040 -0.00003
H10 -0.00011 0.00023 0.00037
H11 -0.00052 -0.00060 0.00028
H12 0.00040 -0.00020 0.00056
Li1 0.00005 -0.00033 0.00019
Li2 0.00023 -0.00011 0.00016
Li3 -0.00258 0.00465 -0.00005
Li4 -0.00013 -0.00276 -0.00288
Li5 -0.00021 0.00044 0.00033
Li6 -0.00080 -0.00188 0.00148
Li7 0.00014 -0.00184 0.00123
Li8 0.00005 -0.00026 0.00048
Li9 -0.00129 -0.00522 -0.00022
Li10 0.00202 -0.02703 -0.00026
Li11 -0.00015 -0.00042 0.00037
Li12 -0.00003 -0.00028 -0.00034
Li13 0.00086 -0.00291 0.00302
Li14 -0.00006 -0.00290 0.00253
Li15 -0.00019 -0.00019 0.00055
Li16 -0.00074 -0.00191 -0.00148
Li17 0.00151 0.00825 -0.00007
Li18 0.00002 0.00074 0.00030
Li19 -0.00111 -0.00525 0.00020
Li20 0.00190 -0.02683 0.00028
Li21 0.00004 0.00067 0.00067
Li22 0.00001 0.00067 -0.00043
Li23 0.00118 -0.00344 -0.00273
Li24 -0.00017 0.00376 -0.00002
Li25 0.00010 -0.00062 -0.00081
Li26 0.00296 0.00884 0.00015
Li27 0.00008 -0.00182 -0.00131
Li28 0.00017 -0.00038 -0.00020
Li29 0.03588 0.08706 -0.00262
Li30 -0.01718 0.01467 0.00014
N1 -0.00019 -0.00004 -0.00077
N2 0.00020 -0.00054 0.00075
N3 0.00068 -0.00016 -0.00140
N4 -0.00121 -0.00076 0.00016
N5 -0.00097 -0.00007 -0.00078
N6 0.00027 0.00110 0.00058
O1 -0.00709 -0.01895 0.00205
O2 0.00108 0.00872 -0.00014
O3 0.00013 0.00180 -0.00003
O4 0.00032 -0.00196 -0.00179
O5 -0.00150 0.00865 0.00008
O6 -0.00473 -0.01300 -0.00334
O7 -0.00002 -0.00093 -0.00196
O8 -0.00029 0.00292 -0.00002
O9 -0.00456 -0.01607 0.00025
O10 -0.00521 -0.01263 0.00368
O11 -0.00013 -0.00113 0.00165
O12 -0.00002 -0.00109 0.00159

Li29 moved by 0.00233 0.00235 0.01463; energy -15521.792953
H1 0.00051 0.00019 -0.00010
H2 -0.00017 0.00011 0.00105
H3 0.00009 0.00010 -0.00004
H4 0.00013 0.00051 0.00048
H5 -0.00025 0.00038 -0.00028
H6 -0.00004 -0.00034 0.00031
H7 0.00082 0.00015 -0.00019
H8 0.00019 0.00016 0.00091
H9 -0.00038 -0.00025 0.00001
H10 -0.00009 0.00045 0.00069
H11 -0.00055 -0.00021 0.00042
H12 0.00045 -0.00033 0.00088
Li1 -0.00004 0.00047 0.00197
Li2 0.00034 -0.00012 0.00118
Li3 0.00058 -0.00093 0.00310
Li4 0.00029 0.00308 0.00155
Li5 -0.00028 -0.00045 0.00234
Li6 0.00019 -0.00083 0.00019
Li7 0.00052 -0.00108 0.00025
Li8 -0.00004 -0.00020 0.00162
Li9 -0.00041 0.00077 -0.00602
Li10 -0.00034 0.00443 -0.00982
Li11 -0.00021 -0.00050 0.00154
Li12 -0.00004 -0.00027 0.00142
Li13 -0.00016 -0.00199 0.00100
Li14 -0.00053 -0.00244 0.00100
Li15 -0.00036 -0.00009 0.00160
Li16 0.00063 0.00159 0.00073
Li17 -0.00117 -0.00135 0.02816
Li18 -0.00015 0.00009 0.00236
Li19 0.00165 0.00097 -0.00629
Li20 -0.00171 0.00444 -0.01014
Li21 0.00024 0.00007 0.00244
Li22 0.00018 -0.00010 0.00157
Li23 -0.00045 0.00315 0.00191
Li24 0.00049 -0.00047 0.00321
Li25 0.00035 0.00019 0.00122
Li26 -0.00059 -0.00166 0.02974
Li27 -0.00033 0.00154 0.00062
Li28 0.00045 0.00018 0.00156
Li29 -0.01587 -0.01347 -0.09493
Li30 0.00856 -0.00226 -0.01670
N1 -0.00024 -0.00029 -0.00290
N2 0.00016 -0.00021 -0.00109
N3 0.00051 -0.00021 -0.00362
N4 -0.00140 -0.00043 -0.00211
N5 -0.00086 0.00019 -0.00329
N6 0.00038 0.00058 -0.00204
O1 0.00018 0.00220 0.02068
O2 -0.00019 -0.00109 0.00550
O3 0.00015 -0.00014 -0.00229
O4 -0.00024 0.00174 -0.00427
O5 0.00005 -0.00120 0.00618
O6 -0.00046 0.00616 0.01659
O7 0.00056 0.00162 -0.00423
O8 -0.00029 -0.00075 -0.00162
O9 0.00396 0.00316 0.02132
O10 0.00486 -0.00257 0.01468
O11 -0.00066 -0.00167 -0.00468
O12 0.00103 -0.00074 -0.00538

Li29 moved by -0.00233 -0.00235 -0.01463; energy -15521.792948
H1 0.00039 0.00110 -0.00062
H2 0.00004 0.00027 0.00021
H3 -0.00057 0.00035 -0.00019
H4 -0.00024 0.00012 0.00004
H5 0.00030 0.00018 -0.00124
H6 0.00030 0.00008 -0.00011
H7 0.00037 0.00016 -0.00106
H8 -0.00004 0.00001 0.00012
H9 0.00028 -0.00047 -0.00005
H10 -0.00006 0.00010 0.00006
H11 -0.00048 -0.00103 -0.00002
H12 0.00041 0.00000 0.00023
Li1 0.00003 -0.00051 -0.00102
Li2 0.00006 0.00047 -0.00154
Li3 -0.00053 0.00108 -0.00345
Li4 -0.00037 -0.00317 -0.00209
Li5 -0.00028 0.00001 -0.00140
Li6 0.00013 0.00110 -0.00025
Li7 -0.00048 0.00115 -0.00029
Li8 0.00028 0.00025 -0.00122
Li9 0.00041 -0.00092 0.00623
Li10 0.00023 -0.00435 0.01006
Li11 -0.00021 0.00031 -0.00135
Li12 -0.00004 -0.00033 -0.00205
Li13 -0.00004 0.00238 -0.00083
Li14 0.00060 0.00226 -0.00107
Li15 0.00005 0.00030 -0.00117
Li16 -0.00034 -0.00156 -0.00109
Li17 0.00100 0.00130 -0.02942
Li18 -0.00007 0.00024 -0.00177
Li19 -0.00161 -0.00113 0.00654
Li20 0.00163 -0.00488 0.01039
Li21 0.00016 0.00021 -0.00109
Li22 0.00005 0.00016 -0.00234
Li23 0.00078 -0.00360 -0.00186
Li24 -0.00047 0.00054 -0.00328
Li25 -0.00003 -0.00071 -0.00214
Li26 0.00042 0.00169 -0.02859
Li27 0.00023 -0.00162 -0.00071
Li28 0.00003 -0.00041 -0.00139
Li29 0.01514 0.01270 0.09533
Li30 -0.00858 0.00242 0.01696
N1 -0.00021 -0.00024 0.00136
N2 0.00022 -0.00062 0.00275
N3 0.00081 0.00005 0.00104
N4 -0.00104 -0.00145 0.00254
N5 -0.00114 -0.00011 0.00147
N6 0.00013 0.00185 0.00295
O1 -0.00035 -0.00297 -0.02067
O2 0.00015 0.00167 -0.00595
O3 0.00015 0.00010 0.00218
O4 0.00118 -0.00252 0.00415
O5 -0.00026 0.00138 -0.00568
O6 0.00018 -0.00574 -0.01743
O7 -0.00062 -0.00165 0.00381
O8 -0.00043 0.00078 0.00203
O9 -0.00307 -0.00196 -0.02003
O10 -0.00453 0.00201 -0.01531
O11 0.00047 0.00134 0.00452
O12 -0.00058 0.00188 0.00480

Li30 moved by 0.01500 0.00000 0.00000; energy -15521.793029
H1 0.00045 0.00064 -0.00037
H2 -0.00006 0.00019 0.00061
H3 -0.00025 0.00023 -0.00013
H4 -0.00006 0.00032 0.00026
H5 0.00003 0.00028 -0.00075
H6 0.00013 -0.00013 0.00010
H7 0.00059 0.00015 -0.00062
H8 0.00008 0.00007 0.00053
H9 -0.00004 -0.00035 -0.00003
H10 -0.00008 0.00029 0.00040
H11 -0.00051 -0.00061 0.00021
H12 0.00043 -0.00015 0.00053
Li1 0.00009 0.00008 0.00068
Li2 0.00010 0.00014 -0.00003
Li3 -0.00746 0.00079 0.00070
Li4 0.00126 0.00056 0.00001
Li5 -0.00049 -0.00010 0.00041
Li6 -0.00131 -0.00039 0.00041
Li7 -0.00151 0.00055 -0.00023
Li8 0.00000 0.00013 -0.00002
Li9 -0.00642 -0.00004 -0.00063
Li10 0.00405 0.00007 -0.00100
Li11 -0.00010 0.00000 -0.00011
Li12 -0.00005 -0.00032 -0.00031
Li13 0.00119 -0.00041 0.00052
Li14 0.00136 0.00048 -0.00035
Li15 -0.00007 0.00006 0.00034
Li16 -0.00099 -0.00072 -0.00094
Li17 0.00473 -0.00123 -0.00024
Li18 0.00009 -0.00002 0.00029
Li19 -0.00642 0.00001 0.00086
Li20 0.00412 0.00002 0.00123
Li21 0.00004 -0.00001 0.00067
Li22 0.00030 0.00012 -0.00041
Li23 0.00144 -0.00080 -0.00033
Li24 -0.00707 -0.00076 0.00001
Li25 0.00024 -0.00032 -0.00060
Li26 0.00440 0.00122 -0.00004
Li27 -0.00151 0.00053 0.00020
Li28 0.00013 -0.00001 0.00030
Li29 0.05559 -0.00004 0.00022
Li30 -0.08675 0.00349 0.00035
N1 -0.00021 -0.00026 -0.00077
N2 0.00018 -0.00041 0.00081
N3 0.00065 -0.00008 -0.00124
N4 -0.00122 -0.00097 0.00022
N5 -0.00100 0.00003 -0.00095
N6 0.00024 0.00122 0.00049
O1 0.01143 -0.00123 0.00098
O2 -0.00005 0.00060 -0.00016
O3 0.00014 -0.00199 -0.00004
O4 0.00049 -0.00133 0.00018
O5 0.00008 -0.00026 0.00019
O6 0.01010 -0.00044 0.00008
O7 0.00001 0.00096 -0.00034
O8 -0.00043 0.00179 0.00009
O9 0.01092 -0.00048 -0.00051
O10 0.00891 -0.00149 -0.00120
O11 -0.00006 0.00077 0.00003
O12 0.00007 -0.00041 -0.00061

Li30 moved by -0.01500 0.00000 0.00000; energy -15521.793029
H1 0.00045 0.00064 -0.00035
H2 -0.00007 0.00020 0.00065
H3 -0.00024 0.00022 -0.00011
H4 -0.00005 0.00031 0.00026
H5 0.00003 0.00028 -0.00076
H6 0.00013 -0.00014 0.00010
H7 0.00059 0.00016 -0.00063
H8 0.00006 0.00009 0.00050
H9 -0.00006 -0.00036 0.00000
H10 -0.00007 0.00027 0.00036
H11 -0.00052 -0.00063 0.00019
H12 0.00043 -0.00018 0.00057
Li1 -0.00011 -0.00012 0.00028
Li2 0.00029 0.00021 -0.00032
Li3 0.00749 -0.00064 -0.00128
Li4 -0.00136 -0.00061 -0.00056
Li5 -0.00007 -0.00035 0.00053
Li6 0.00163 0.00068 -0.00045
Li7 0.00157 -0.00050 0.00018
Li8 0.00023 -0.00007 0.00042
Li9 0.00641 0.00006 0.00082
Li10 -0.00418 -0.00024 0.00117
Li11 -0.00031 -0.00020 0.00029
Li12 -0.00004 -0.00028 -0.00032
Li13 -0.00137 0.00082 -0.00031
Li14 -0.00128 -0.00068 0.00025
Li15 -0.00024 0.00016 0.00009
Li16 0.00128 0.00074 0.00061
Li17 -0.00498 0.00109 -0.00031
Li18 -0.00031 0.00035 0.00030
Li19 0.00646 -0.00035 -0.00063
Li20 -0.00420 -0.00020 -0.00092
Li21 0.00036 0.00029 0.00067
Li22 -0.00007 -0.00006 -0.00037
Li23 -0.00113 0.00031 0.00039
Li24 0.00712 0.00082 0.00015
Li25 0.00007 -0.00021 -0.00032
Li26 -0.00453 -0.00113 0.00045
Li27 0.00142 -0.00058 -0.00030
Li28 0.00035 -0.00021 -0.00013
Li29 -0.05550 0.00012 0.00030
Li30 0.08672 -0.00337 -0.00026
N1 -0.00024 -0.00028 -0.00077
N2 0.00020 -0.00042 0.00084
N3 0.00066 -0.00007 -0.00133
N4 -0.00122 -0.00092 0.00020
N5 -0.00099 0.00005 -0.00087
N6 0.00027 0.00122 0.00042
O1 -0.01069 0.00011 -0.00070
O2 0.00000 -0.00004 -0.00027
O3 0.00016 0.00194 -0.00004
O4 0.00048 0.00052 -0.00028
O5 -0.00030 0.00046 0.00028
O6 -0.00929 0.00090 -0.00078
O7 -0.00005 -0.00096 -0.00008
O8 -0.00029 -0.00176 0.00028
O9 -0.01175 0.00121 0.00126
O10 -0.00958 0.00092 0.00074
O11 -0.00016 -0.00112 -0.00022
O12 0.00034 0.00158 0.00006

Li30 moved by 0.00466 0.01426 0.00000; energy -15521.793042
H1 0.00045 0.00065 -0.00042
H2 -0.00007 0.00015 0.00062
H3 -0.00027 0.00019 -0.00010
H4 -0.00005 0.00032 0.00029
H5 0.00000 0.00031 -0.00072
H6 0.00013 -0.00012 0.00006
H7 0.00058 0.00017 -0.00062
H8 0.00007 0.00004 0.00052
H9 -0.00002 -0.00032 -0.00002
H10 -0.00004 0.00034 0.00040
H11 -0.00051 -0.00063 0.00013
H12 0.00046 -0.00012 0.00053
Li1 0.00000 0.00037 0.00088
Li2 0.00010 0.00044 -0.00043
Li3 -0.00163 -0.00834 0.00007
Li4 0.00090 0.00217 0.00115
Li5 -0.00047 -0.00079 0.00057
Li6 0.00033 0.00272 -0.00252
Li7 -0.00095 0.00345 -0.00307
Li8 0.00012 0.00038 -0.00024
Li9 -0.00221 0.02636 -0.00048
Li10 0.00134 0.00514 -0.00028
Li11 -0.00020 0.00030 -0.00033
Li12 -0.00006 -0.00033 -0.00030
Li13 -0.00028 0.00193 -0.00110
Li14 0.00098 0.00212 -0.00150
Li15 -0.00007 0.00038 -0.00002
Li16 0.00041 0.00189 0.00151
Li17 0.00243 -0.00472 -0.00021
Li18 -0.00012 -0.00056 0.00029
Li19 -0.00225 0.02727 0.00243
Li20 0.00140 0.00512 0.00064
Li21 0.00027 -0.00049 0.00067
Li22 0.00033 -0.00054 -0.00037
Li23 0.00000 0.00157 0.00120
Li24 -0.00292 -0.00848 0.00006
Li25 0.00025 0.00005 -0.00021
Li26 0.00016 -0.00369 -0.00009
Li27 -0.00106 0.00316 0.00275
Li28 0.00025 0.00023 0.00050
Li29 0.01751 -0.01465 0.00026
Li30 -0.02372 -0.08182 0.00065
N1 -0.00025 -0.00051 -0.00076
N2 0.00017 -0.00029 0.00090
N3 0.00063 0.00001 -0.00113
N4 -0.00123 -0.00113 0.00029
N5 -0.00102 0.00014 -0.00105
N6 0.00023 0.00133 0.00037
O1 0.00333 0.01428 0.00156
O2 0.00111 -0.00803 -0.00020
O3 0.00014 -0.00310 -0.00004
O4 0.00045 0.00052 0.00181
O5 -0.00130 -0.00863 0.00028
O6 0.00255 0.01387 0.00216
O7 0.00000 0.00156 0.00156
O8 -0.00036 -0.00175 0.00034
O9 0.00296 0.01510 -0.00140
O10 0.00092 0.01206 -0.00384
O11 -0.00009 0.00136 -0.00182
O12 0.00013 0.00162 -0.00223

Li30 moved by -0.00466 -0.01426 0.00000; energy -15521.793040
H1 0.00044 0.00064 -0.00031
H2 -0.00006 0.00024 0.00063
H3 -0.00021 0.00026 -0.00014
H4 -0.00006 0.00031 0.00023
H5 0.00006 0.00025 -0.00079
H6 0.00012 -0.00015 0.00014
H7 0.00060 0.00013 -0.00063
H8 0.00008 0.00013 0.00051
H9 -0.00009 -0.00040 -0.00002
H10 -0.00011 0.00022 0.00036
H11 -0.00052 -0.00061 0.00027
H12 0.00040 -0.00021 0.00058
Li1 -0.00001 -0.00040 0.00007
Li2 0.00029 -0.00008 0.00008
Li3 0.00167 0.00848 -0.00067
Li4 -0.00100 -0.00221 -0.00170
Li5 -0.00009 0.00035 0.00037
Li6 0.00001 -0.00244 0.00254
Li7 0.00101 -0.00338 0.00296
Li8 0.00011 -0.00033 0.00063
Li9 0.00233 -0.02721 0.00067
Li10 -0.00152 -0.00524 0.00044
Li11 -0.00021 -0.00050 0.00051
Li12 -0.00002 -0.00027 -0.00033
Li13 0.00008 -0.00149 0.00131
Li14 -0.00090 -0.00233 0.00139
Li15 -0.00025 -0.00015 0.00045
Li16 -0.00014 -0.00188 -0.00181
Li17 -0.00268 0.00458 -0.00021
Li18 -0.00010 0.00088 0.00030
Li19 0.00217 -0.02673 -0.00213
Li20 -0.00143 -0.00537 -0.00034
Li21 0.00013 0.00077 0.00068
Li22 -0.00010 0.00060 -0.00041
Li23 0.00033 -0.00209 -0.00113
Li24 0.00297 0.00854 0.00011
Li25 0.00005 -0.00058 -0.00070
Li26 -0.00029 0.00378 0.00040
Li27 0.00096 -0.00323 -0.00290
Li28 0.00023 -0.00045 -0.00033
Li29 -0.01742 0.01474 0.00019
Li30 0.02365 0.08194 0.00085
N1 -0.00020 -0.00003 -0.00079
N2 0.00021 -0.00054 0.00075
N3 0.00068 -0.00016 -0.00145
N4 -0.00121 -0.00075 0.00014
N5 -0.00097 -0.00006 -0.00076
N6 0.00028 0.00110 0.00054
O1 -0.00310 -0.01516 -0.00160
O2 -0.00116 0.00859 -0.00017
O3 0.00016 0.00306 -0.00005
O4 0.00052 -0.00135 -0.00191
O5 0.00109 0.00883 0.00013
O6 -0.00159 -0.01292 -0.00320
O7 -0.00004 -0.00156 -0.00199
O8 -0.00036 0.00178 0.00002
O9 -0.00328 -0.01462 0.00182
O10 -0.00172 -0.01313 0.00305
O11 -0.00014 -0.00172 0.00162
O12 0.00028 -0.00043 0.00169

Li30 moved by 0.00233 0.00235 0.01463; energy -15521.792962
H1 0.00051 0.00020 -0.00011
H2 -0.00017 0.00011 0.00104
H3 0.00009 0.00010 -0.00006
H4 0.00013 0.00051 0.00048
H5 -0.00025 0.00037 -0.00029
H6 -0.00004 -0.00034 0.00031
H7 0.00082 0.00014 -0.00019
H8 0.00019 0.00016 0.00092
H9 -0.00038 -0.00024 0.00002
H10 -0.00010 0.00045 0.00069
H11 -0.00056 -0.00020 0.00043
H12 0.00045 -0.00033 0.00086
Li1 -0.00001 0.00050 0.00199
Li2 0.00032 -0.00013 0.00127
Li3 -0.00018 -0.00142 0.02969
Li4 0.00064 0.00175 0.00047
Li5 -0.00033 -0.00039 0.00250
Li6 -0.00030 -0.00219 0.00107
Li7 0.00011 -0.00234 0.00093
Li8 -0.00009 -0.00019 0.00156
Li9 -0.00174 0.00395 -0.01014
Li10 0.00165 0.00078 -0.00637
Li11 -0.00018 -0.00047 0.00143
Li12 -0.00005 -0.00028 0.00141
Li13 0.00035 -0.00088 0.00046
Li14 -0.00004 -0.00104 0.00017
Li15 -0.00033 -0.00009 0.00164
Li16 0.00036 0.00224 0.00140
Li17 0.00084 -0.00095 0.00309
Li18 -0.00009 0.00003 0.00220
Li19 -0.00036 0.00641 -0.00952
Li20 -0.00040 0.00083 -0.00602
Li21 0.00019 0.00003 0.00254
Li22 0.00022 -0.00005 0.00140
Li23 -0.00005 0.00138 0.00068
Li24 -0.00128 -0.00139 0.02720
Li25 0.00033 0.00015 0.00116
Li26 0.00019 -0.00052 0.00337
Li27 -0.00081 0.00335 0.00187
Li28 0.00043 0.00023 0.00164
Li29 0.00875 -0.00241 -0.01660
Li30 -0.01227 -0.01297 -0.09422
N1 -0.00024 -0.00029 -0.00289
N2 0.00018 -0.00023 -0.00109
N3 0.00048 -0.00019 -0.00360
N4 -0.00140 -0.00043 -0.00211
N5 -0.00084 0.00018 -0.00329
N6 0.00037 0.00059 -0.00201
O1 0.00200 0.00333 0.01977
O2 0.00016 -0.00102 0.00559
O3 0.00015 -0.00075 -0.00222
O4 0.00125 0.00140 -0.00416
O5 -0.00037 -0.00134 0.00608
O6 0.00251 0.00486 0.01807
O7 -0.00067 0.00197 -0.00429
O8 -0.00029 -0.00018 -0.00174
O9 0.00125 0.00138 0.01951
O10 -0.00086 -0.00174 0.01587
O11 0.00052 -0.00143 -0.00468
O12 -0.00084 -0.00091 -0.00522

Li30 moved by -0.00233 -0.00235 -0.01463; energy -15521.792956
H1 0.00039 0.00109 -0.00062
H2 0.00004 0.00027 0.00021
H3 -0.00057 0.00035 -0.00018
H4 -0.00023 0.00012 0.00004
H5 0.00030 0.00019 -0.00122
H6 0.00029 0.00008 -0.00012
H7 0.00037 0.00017 -0.00106
H8 -0.00004 0.00001 0.00011
H9 0.00027 -0.00047 -0.00005
H10 -0.00006 0.00010 0.00006
H11 -0.00048 -0.00104 -0.00003
H12 0.00041 0.00000 0.00024
Li1 0.00000 -0.00054 -0.00104
Li2 0.00008 0.00048 -0.00162
Li3 0.00018 0.00149 -0.02921
Li4 -0.00074 -0.00181 -0.00099
Li5 -0.00023 -0.00005 -0.00155
Li6 0.00063 0.00244 -0.00112
Li7 -0.00005 0.00244 -0.00097
Li8 0.00034 0.00025 -0.00116
Li9 0.00174 -0.00393 0.01039
Li10 -0.00178 -0.00085 0.00656
Li11 -0.00024 0.00028 -0.00124
Li12 -0.00004 -0.00032 -0.00204
Li13 -0.00053 0.00129 -0.00028
Li14 0.00011 0.00084 -0.00024
Li15 0.00001 0.00031 -0.00121
Li16 -0.00009 -0.00218 -0.00172
Li17 -0.00112 0.00082 -0.00354
Li18 -0.00013 0.00030 -0.00160
Li19 0.00038 -0.00670 0.00967
Li20 0.00033 -0.00111 0.00632
Li21 0.00021 0.00026 -0.00120
Li22 0.00002 0.00011 -0.00218
Li23 0.00038 -0.00187 -0.00065
Li24 0.00139 0.00150 -0.02804
Li25 -0.00002 -0.00066 -0.00208
Li26 -0.00031 0.00060 -0.00305
Li27 0.00071 -0.00346 -0.00198
Li28 0.00005 -0.00046 -0.00147
Li29 -0.00864 0.00247 0.01707
Li30 0.01294 0.01374 0.09457
N1 -0.00021 -0.00025 0.00135
N2 0.00020 -0.00060 0.00275
N3 0.00083 0.00004 0.00102
N4 -0.00104 -0.00146 0.00253
N5 -0.00116 -0.00010 0.00148
N6 0.00014 0.00184 0.00292
O1 -0.00151 -0.00440 -0.01944
O2 -0.00022 0.00159 -0.00604
O3 0.00015 0.00071 0.00211
O4 -0.00025 -0.00218 0.00405
O5 0.00015 0.00151 -0.00558
O6 -0.00219 -0.00468 -0.01861
O7 0.00066 -0.00200 0.00389
O8 -0.00043 0.00020 0.00214
O9 -0.00189 -0.00066 -0.01865
O10 0.00004 0.00077 -0.01687
O11 -0.00078 0.00110 0.00451
O12 0.00121 0.00205 0.00463

N1 moved by 0.01500 0.00000 0.00000; energy -15521.789782
H1 0.00077 0.00011 0.00074
H2 0.00101 -0.00278 0.00125
H3 0.00046 -0.00154 -0.00051
H4 0.22360 0.18528 -0.23808
H5 0.00010 0.00044 -0.00065
H6 0.21620 0.17616 0.22068
H7 0.00067 0.00032 -0.00071
H8 0.00119 -0.00301 -0.00009
H9 0.00059 -0.00215 0.00036
H10 -0.00348 0.00108 0.00439
H11 -0.00019 -0.00112 -0.00084
H12 -0.00286 0.00057 -0.00333
Li1 0.01134 0.00856 0.01188
Li2 -0.00001 -0.00015 0.00011
Li3 0.00002 0.00004 -0.00021
Li4 -0.00023 0.00010 -0.00110
Li5 -0.00008 -0.00037 0.00024
Li6 0.00016 0.00011 0.00001
Li7 0.00027 0.00017 -0.00036
Li8 0.01441 -0.00381 0.00529
Li9 0.00000 -0.00008 0.00007
Li10 -0.00007 -0.00003 0.00008
Li11 0.01035 0.00741 -0.01049
Li12 -0.00029 0.00162 -0.00029
Li13 -0.00009 0.00018 0.00014
Li14 -0.00016 0.00003 0.00078
Li15 0.00005 -0.00005 0.00045
Li16 0.00018 0.00010 -0.00016
Li17 -0.00053 -0.00035 -0.00022
Li18 -0.00094 -0.00066 0.00025
Li19 0.00003 -0.00005 0.00015
Li20 -0.00005 -0.00011 0.00017
Li21 0.00078 0.00126 0.00065
Li22 -0.00009 -0.00029 -0.00068
Li23 0.00015 -0.00019 0.00003
Li24 0.00037 -0.00020 -0.00003
Li25 -0.00030 0.00022 -0.00045
Li26 -0.00007 0.00001 0.00014
Li27 0.00019 0.00013 0.00036
Li28 0.01460 -0.00427 -0.00516
Li29 0.00003 0.00001 0.00024
Li30 0.00002 0.00003 0.00012
N1 -0.51930 -0.37260 0.01615
N2 0.00026 0.00230 0.00079
N3 0.01183 0.00125 -0.00382
N4 -0.00129 -0.00139 -0.00112
N5 0.00985 0.00159 0.00154
N6 0.00019 0.00076 0.00168
O1 0.00002 -0.00027 -0.00009
O2 0.00024 0.00003 -0.00022
O3 0.01407 0.00000 0.00015
O4 0.00064 -0.00008 -0.00005
O5 -0.00010 0.00009 0.00021
O6 0.00005 0.00016 -0.00014
O7 -0.00210 0.00260 -0.00254
O8 -0.00035 -0.00009 0.00006
O9 -0.00006 0.00010 0.00013
O10 -0.00005 0.00010 -0.00001
O11 -0.00224 0.00227 0.00218
O12 0.00021 0.00048 -0.00016

N1 moved by -0.01500 0.00000 0.00000; energy -15521.789791
H1 0.00013 0.00121 -0.00147
H2 -0.00112 0.00319 0.00001
H3 -0.00092 0.00198 0.00033
H4 -0.22032 -0.17284 0.22467
H5 -0.00004 0.00011 -0.00087
H6 -0.21891 -0.18817 -0.23389
H7 0.00051 -0.00001 -0.00054
H8 -0.00106 0.00314 0.00112
H9 -0.00072 0.00144 -0.00034
H10 0.00339 -0.00043 -0.00357
H11 -0.00086 -0.00015 0.00124
H12 0.00365 -0.00099 0.00450
Li1 -0.01061 -0.00781 -0.01022
Li2 0.00041 0.00052 -0.00045
Li3 0.00002 0.00011 -0.00013
Li4 0.00015 -0.00016 0.00058
Li5 -0.00047 -0.00009 0.00073
Li6 0.00015 0.00017 -0.00003
Li7 -0.00020 -0.00009 0.00032
Li8 -0.01359 0.00344 -0.00445
Li9 -0.00001 -0.00010 0.00014
Li10 -0.00006 -0.00006 0.00011
Li11 -0.01151 -0.00839 0.01137
Li12 0.00020 -0.00221 -0.00036
Li13 -0.00009 0.00024 0.00008
Li14 0.00022 -0.00023 -0.00086
Li15 -0.00037 0.00028 0.00001
Li16 0.00012 -0.00008 -0.00015
Li17 0.00028 0.00021 -0.00021
Li18 0.00072 0.00099 0.00027
Li19 0.00002 -0.00009 0.00011
Li20 -0.00003 -0.00016 0.00016
Li21 -0.00038 -0.00098 0.00066
Li22 0.00031 0.00033 -0.00008
Li23 0.00016 -0.00031 0.00003
Li24 -0.00032 0.00026 -0.00001
Li25 0.00061 -0.00075 -0.00045
Li26 -0.00007 0.00007 0.00021
Li27 -0.00030 -0.00020 -0.00044
Li28 -0.01471 0.00451 0.00579
Li29 0.00006 0.00008 0.00026
Li30 -0.00001 0.00010 0.00014
N1 0.51843 0.37194 0.00710
N2 0.00012 -0.00313 0.00075
N3 -0.01050 -0.00167 0.00127
N4 -0.00116 -0.00052 0.00155
N5 -0.01185 -0.00126 -0.00332
N6 0.00032 0.00170 -0.00076
O1 0.00001 -0.00031 -0.00015
O2 -0.00028 0.00053 -0.00024
O3 -0.01377 -0.00005 0.00006
O4 0.00032 -0.00073 -0.00009
O5 -0.00011 0.00011 0.00023
O6 0.00010 -0.00016 -0.00014
O7 0.00210 -0.00246 0.00200
O8 -0.00036 0.00011 0.00028
O9 -0.00006 0.00011 0.00009
O10 0.00001 -0.00023 -0.00006
O11 0.00199 -0.00277 -0.00249
O12 0.00020 0.00070 -0.00042

N1 moved by 0.00466 0.01426 0.00000; energy -15521.788930
H1 0.00021 0.00308 -0.00136
H2 -0.00204 -0.00267 0.00390
H3 0.00040 0.00152 -0.00062
H4 0.24667 0.20688 -0.26249
H5 -0.00022 -0.00032 -0.00055
H6 0.23243 0.21012 0.24726
H7 0.00033 -0.00043 -0.00085
H8 -0.00196 -0.00264 -0.00275
H9 0.00063 0.00093 0.00048
H10 0.00217 0.00229 -0.00291
H11 -0.00073 0.00176 0.00129
H12 0.00261 0.00182 0.00378
Li1 0.01098 0.01746 0.01252
Li2 0.00060 0.00075 -0.00069
Li3 0.00004 0.00010 -0.00010
Li4 -0.00084 0.00101 -0.00198
Li5 -0.00072 0.00029 0.00090
Li6 0.00016 0.00022 -0.00009
Li7 0.00083 0.00105 0.00106
Li8 0.00180 0.01485 -0.00101
Li9 0.00000 0.00005 -0.00005
Li10 -0.00007 0.00009 -0.00005
Li11 0.00932 0.01577 -0.01051
Li12 -0.00023 -0.00558 -0.00035
Li13 -0.00009 0.00029 0.00002
Li14 -0.00074 0.00090 0.00167
Li15 -0.00060 0.00064 -0.00019
Li16 0.00010 -0.00018 -0.00014
Li17 -0.00177 -0.00212 -0.00022
Li18 -0.00045 -0.00719 0.00028
Li19 0.00001 0.00002 0.00026
Li20 -0.00004 -0.00003 0.00030
Li21 0.00100 -0.00734 0.00066
Li22 0.00052 0.00059 0.00015
Li23 0.00015 -0.00037 0.00005
Li24 0.00166 -0.00205 -0.00002
Li25 0.00110 -0.00149 -0.00045
Li26 -0.00008 0.00007 0.00024
Li27 0.00079 0.00105 -0.00113
Li28 0.00132 0.01516 0.00158
Li29 0.00004 -0.00020 0.00026
Li30 0.00001 -0.00018 0.00014
N1 -0.51511 -0.49736 0.01289
N2 -0.00147 -0.00310 0.00086
N3 0.00286 0.01120 0.00185
N4 -0.00142 -0.00073 0.00277
N5 0.00144 0.01140 -0.00396
N6 0.00005 0.00150 -0.00214
O1 0.00001 -0.00030 -0.00001
O2 0.00017 -0.00105 -0.00023
O3 0.00949 -0.00751 -0.00004
O4 0.00043 -0.00110 -0.00006
O5 -0.00011 0.00003 0.00027
O6 0.00006 0.00079 -0.00065
O7 -0.00060 0.00925 -0.01084
O8 -0.00042 0.00024 0.00047
O9 -0.00006 0.00017 -0.00005
O10 -0.00004 0.00070 0.00047
O11 -0.00076 0.00910 0.01068
O12 0.00014 0.00084 -0.00060

N1 moved by -0.00466 -0.01426 0.00000; energy -15521.788935
H1 0.00067 -0.00180 0.00068
H2 0.00191 0.00300 -0.00260
H3 -0.00091 -0.00105 0.00040
H4 -0.23243 -0.20250 0.24483
H5 0.00028 0.00087 -0.00096
H6 -0.24698 -0.21491 -0.26587
H7 0.00086 0.00075 -0.00039
H8 0.00211 0.00286 0.00383
H9 -0.00071 -0.00167 -0.00050
H10 -0.00231 -0.00181 0.00362
H11 -0.00028 -0.00299 -0.00084
H12 -0.00176 -0.00208 -0.00271
Li1 -0.00981 -0.01637 -0.01037
Li2 -0.00022 -0.00040 0.00035
Li3 0.00001 0.00005 -0.00025
Li4 0.00073 -0.00102 0.00147
Li5 0.00015 -0.00073 0.00006
Li6 0.00015 0.00006 0.00007
Li7 -0.00079 -0.00101 -0.00108
Li8 -0.00145 -0.01490 0.00139
Li9 -0.00001 -0.00022 0.00026
Li10 -0.00006 -0.00018 0.00023
Li11 -0.01089 -0.01705 0.01185
Li12 0.00015 0.00498 -0.00028
Li13 -0.00009 0.00013 0.00019
Li14 0.00083 -0.00114 -0.00174
Li15 0.00029 -0.00043 0.00063
Li16 0.00019 0.00020 -0.00017
Li17 0.00152 0.00198 -0.00022
Li18 0.00024 0.00752 0.00025
Li19 0.00003 -0.00017 0.00000
Li20 -0.00005 -0.00024 0.00002
Li21 -0.00060 0.00762 0.00063
Li22 -0.00028 -0.00052 -0.00091
Li23 0.00016 -0.00014 0.00001
Li24 -0.00161 0.00211 -0.00003
Li25 -0.00080 0.00096 -0.00045
Li26 -0.00005 0.00001 0.00010
Li27 -0.00087 -0.00108 0.00106
Li28 -0.00096 -0.01529 -0.00143
Li29 0.00005 0.00029 0.00024
Li30 -0.00001 0.00032 0.00011
N1 0.51510 0.49758 0.01993
N2 0.00185 0.00227 0.00080
N3 -0.00164 -0.01140 -0.00440
N4 -0.00101 -0.00116 -0.00243
N5 -0.00334 -0.01128 0.00216
N6 0.00045 0.00095 0.00297
O1 0.00001 -0.00029 -0.00022
O2 -0.00022 0.00161 -0.00025
O3 -0.00919 0.00747 -0.00011
O4 0.00054 0.00028 -0.00006
O5 -0.00011 0.00016 0.00018
O6 0.00009 -0.00076 0.00038
O7 0.00060 -0.00920 0.01058
O8 -0.00030 -0.00020 -0.00012
O9 -0.00006 0.00004 0.00028
O10 0.00000 -0.00087 -0.00053
O11 0.00050 -0.00951 -0.01072
O12 0.00027 0.00033 0.00003

N1 moved by 0.00233 0.00235 0.01463; energy -15521.788842
H1 0.00080 0.00144 0.00068
H2 0.00050 -0.00170 0.00194
H3 -0.00062 0.00206 0.00102
H4 -0.11615 -0.09498 0.21127
H5 -0.00016 0.00015 -0.00004
H6 0.22805 0.19844 0.33184
H7 0.00072 0.00009 0.00000
H8 -0.00089 0.00044 0.00065
H9 0.00064 -0.00212 0.00132
H10 0.00282 0.00007 0.00100
H11 -0.00080 -0.00061 0.00128
H12 -0.00239 0.00084 0.00132
Li1 0.01463 0.01413 0.01843
Li2 0.00013 -0.00022 -0.00246
Li3 0.00003 0.00016 -0.00235
Li4 -0.00015 -0.00085 -0.00331
Li5 -0.00054 0.00038 -0.00176
Li6 0.00017 0.00005 -0.00221
Li7 0.00024 0.00118 -0.00263
Li8 0.01072 -0.00516 0.01843
Li9 0.00005 -0.00021 -0.00216
Li10 -0.00011 -0.00018 -0.00216
Li11 -0.00856 -0.00645 0.01147
Li12 -0.00009 -0.00096 0.00301
Li13 -0.00009 0.00011 -0.00211
Li14 -0.00015 0.00106 -0.00235
Li15 -0.00001 -0.00035 -0.00210
Li16 0.00015 0.00000 -0.00239
Li17 -0.00043 -0.00042 -0.00177
Li18 -0.00025 -0.00110 0.00407
Li19 -0.00003 0.00008 -0.00209
Li20 0.00001 0.00003 -0.00206
Li21 0.00039 -0.00094 0.00429
Li22 0.00028 0.00055 -0.00256
Li23 0.00015 -0.00025 -0.00210
Li24 0.00032 -0.00032 -0.00154
Li25 0.00027 -0.00042 -0.00251
Li26 -0.00009 0.00012 -0.00200
Li27 0.00009 -0.00086 -0.00295
Li28 -0.00763 0.00972 0.01808
Li29 0.00005 0.00000 -0.00188
Li30 0.00001 0.00004 -0.00199
N1 -0.12617 -0.11914 -0.61783
N2 -0.00006 -0.00061 0.00201
N3 -0.00323 -0.00219 -0.00713
N4 -0.00200 0.00009 0.00019
N5 0.00586 0.00614 -0.00714
N6 0.00087 0.00014 -0.00017
O1 0.00001 -0.00021 0.00429
O2 0.00003 0.00005 0.00471
O3 0.00318 -0.00120 0.00717
O4 0.00049 -0.00048 0.00449
O5 -0.00011 0.00012 0.00470
O6 0.00007 -0.00022 0.00394
O7 -0.00056 -0.00547 0.00043
O8 -0.00046 0.00029 0.00455
O9 -0.00006 0.00000 0.00446
O10 -0.00003 0.00043 0.00421
O11 -0.00023 0.00887 0.00446
O12 0.00029 0.00036 0.00400

N1 moved by -0.00233 -0.00235 -0.01463; energy -15521.788767
H1 0.00008 -0.00009 -0.00139
H2 -0.00061 0.00210 -0.00074
H3 0.00010 -0.00164 -0.00125
H4 0.12136 0.10019 -0.21070
H5 0.00023 0.00041 -0.00150
H6 -0.25115 -0.21858 -0.34891
H7 0.00046 0.00022 -0.00126
H8 0.00102 -0.00024 0.00034
H9 -0.00070 0.00142 -0.00134
H10 -0.00300 0.00049 -0.00036
H11 -0.00023 -0.00069 -0.00089
H12 0.00328 -0.00122 -0.00031
Li1 -0.01326 -0.01275 -0.01643
Li2 0.00026 0.00058 0.00214
Li3 0.00002 -0.00002 0.00201
Li4 0.00005 0.00081 0.00279
Li5 -0.00002 -0.00084 0.00272
Li6 0.00014 0.00023 0.00220
Li7 -0.00019 -0.00111 0.00259
Li8 -0.00988 0.00453 -0.01766
Li9 -0.00005 0.00004 0.00238
Li10 -0.00001 0.00009 0.00236
Li11 0.00764 0.00576 -0.01119
Li12 0.00000 0.00038 -0.00374
Li13 -0.00009 0.00031 0.00233
Li14 0.00023 -0.00127 0.00227
Li15 -0.00030 0.00058 0.00257
Li16 0.00015 0.00002 0.00208
Li17 0.00018 0.00029 0.00134
Li18 0.00004 0.00144 -0.00346
Li19 0.00007 -0.00022 0.00236
Li20 -0.00009 -0.00029 0.00239
Li21 0.00001 0.00124 -0.00291
Li22 -0.00005 -0.00050 0.00180
Li23 0.00016 -0.00026 0.00217
Li24 -0.00027 0.00039 0.00151
Li25 0.00003 -0.00010 0.00162
Li26 -0.00005 -0.00004 0.00234
Li27 -0.00017 0.00079 0.00286
Li28 0.00741 -0.00941 -0.01759
Li29 0.00005 0.00008 0.00238
Li30 0.00000 0.00010 0.00225
N1 0.14295 0.13307 0.63178
N2 0.00043 -0.00021 -0.00041
N3 0.00452 0.00208 0.00464
N4 -0.00042 -0.00207 0.00021
N5 -0.00787 -0.00613 0.00542
N6 -0.00037 0.00236 0.00110
O1 0.00001 -0.00037 -0.00454
O2 -0.00008 0.00051 -0.00517
O3 -0.00286 0.00117 -0.00722
O4 0.00048 -0.00033 -0.00464
O5 -0.00011 0.00007 -0.00428
O6 0.00007 0.00023 -0.00423
O7 0.00054 0.00544 -0.00087
O8 -0.00025 -0.00027 -0.00422
O9 -0.00006 0.00020 -0.00425
O10 -0.00001 -0.00059 -0.00429
O11 0.00000 -0.00916 -0.00466
O12 0.00012 0.00082 -0.00458

N2 moved by 0.01500 0.00000 0.00000; energy -15521.788343
H1 -0.00246 0.00146 0.00181
H2 0.00011 -0.00015 0.00044
H3 0.31531 -0.12438 -0.26938
H4 0.00009 0.00126 -0.00036
H5 0.00142 0.00379 0.00052
H6 0.00027 0.00077 0.00064
H7 0.00201 0.00365 -0.00190
H8 0.00025 -0.00026 0.00069
H9 0.32594 -0.13147 0.29449
H10 -0.00033 0.00027 0.00142
H11 -0.00337 0.00016 -0.00204
H12 0.00021 -0.00018 -0.00051
Li1 0.00011 0.00009 0.00031
Li2 0.01551 0.00755 0.00901
Li3 -0.00013 -0.00002 -0.00104
Li4 -0.00005 0.00000 -0.00029
Li5 0.00423 -0.00191 0.00504
Li6 0.00032 -0.00003 -0.00059
Li7 0.00002 0.00005 -0.00002
Li8 -0.00003 0.00022 0.00040
Li9 0.00000 -0.00010 0.00013
Li10 -0.00007 -0.00006 0.00008
Li11 -0.00008 0.00001 0.00024
Li12 -0.00029 -0.00196 -0.00031
Li13 -0.00020 0.00013 0.00095
Li14 0.00004 -0.00008 -0.00003
Li15 0.00521 -0.00229 -0.00478
Li16 -0.00016 0.00041 -0.00017
Li17 -0.00012 -0.00010 -0.00023
Li18 0.00020 -0.00021 0.00029
Li19 0.00000 -0.00003 0.00011
Li20 -0.00003 -0.00010 0.00015
Li21 -0.00008 -0.00014 0.00067
Li22 0.01625 0.00799 -0.01003
Li23 0.00036 -0.00007 0.00001
Li24 0.00002 -0.00001 -0.00004
Li25 0.00053 -0.00125 -0.00042
Li26 0.00014 -0.00014 0.00070
Li27 -0.00004 -0.00002 -0.00008
Li28 0.00010 0.00008 -0.00014
Li29 0.00006 0.00003 0.00020
Li30 -0.00001 0.00004 0.00011
N1 -0.00016 -0.00204 -0.00070
N2 -0.71170 0.24156 -0.02335
N3 0.00077 0.00068 -0.00254
N4 0.00976 -0.00201 -0.00011
N5 -0.00089 0.00079 0.00037
N6 0.01122 0.00040 0.00074
O1 0.00026 -0.00012 -0.00009
O2 -0.00002 0.00027 -0.00021
O3 0.00021 -0.00021 -0.00003
O4 0.01461 0.00032 -0.00025
O5 -0.00015 -0.00002 0.00022
O6 0.00007 0.00001 -0.00011
O7 -0.00005 0.00010 -0.00025
O8 -0.00279 -0.00146 -0.00132
O9 -0.00010 0.00002 0.00017
O10 -0.00002 -0.00007 0.00001
O11 -0.00014 -0.00007 -0.00002
O12 -0.00222 -0.00110 0.00138

N2 moved by -0.01500 0.00000 0.00000; energy -15521.788335
H1 0.00334 -0.00016 -0.00266
H2 -0.00024 0.00053 0.00081
H3 -0.33024 0.13615 0.29222
H4 -0.00022 -0.00065 0.00083
H5 -0.00137 -0.00316 -0.00204
H6 0.00000 -0.00101 -0.00049
H7 -0.00082 -0.00341 0.00066
H8 -0.00010 0.00042 0.00034
H9 -0.31212 0.11992 -0.27146
H10 0.00015 0.00030 -0.00066
H11 0.00235 -0.00141 0.00233
H12 0.00067 -0.00016 0.00162
Li1 -0.00014 -0.00014 0.00062
Li2 -0.01582 -0.00777 -0.00988
Li3 0.00014 0.00016 0.00066
Li4 -0.00005 -0.00004 -0.00026
Li5 -0.00534 0.00189 -0.00437
Li6 -0.00004 0.00032 0.00053
Li7 0.00003 0.00002 -0.00005
Li8 0.00026 -0.00016 -0.00002
Li9 -0.00001 -0.00007 0.00006
Li10 -0.00006 -0.00003 0.00007
Li11 -0.00033 -0.00020 -0.00008
Li12 0.00020 0.00137 -0.00030
Li13 0.00005 0.00030 -0.00078
Li14 0.00004 -0.00013 -0.00007
Li15 -0.00496 0.00208 0.00493
Li16 0.00045 -0.00039 -0.00017
Li17 -0.00013 -0.00003 -0.00023
Li18 -0.00042 0.00054 0.00029
Li19 0.00004 -0.00011 0.00011
Li20 -0.00006 -0.00017 0.00014
Li21 0.00048 0.00043 0.00067
Li22 -0.01532 -0.00735 0.00873
Li23 -0.00005 -0.00044 0.00001
Li24 0.00003 0.00007 -0.00004
Li25 -0.00022 0.00073 -0.00043
Li26 -0.00024 0.00021 -0.00040
Li27 -0.00004 -0.00004 -0.00005
Li28 0.00039 -0.00031 0.00028
Li29 0.00004 0.00006 0.00027
Li30 0.00001 0.00009 0.00012
N1 -0.00029 0.00150 -0.00075
N2 0.71259 -0.24288 -0.01928
N3 0.00054 -0.00083 -0.00004
N4 -0.01223 -0.00006 0.00056
N5 -0.00111 -0.00071 -0.00219
N6 -0.01067 0.00222 0.00019
O1 -0.00024 -0.00047 -0.00009
O2 -0.00003 0.00029 -0.00018
O3 0.00008 0.00017 -0.00002
O4 -0.01364 -0.00113 -0.00017
O5 -0.00006 0.00019 0.00029
O6 0.00008 0.00001 -0.00011
O7 0.00001 -0.00011 -0.00014
O8 0.00207 0.00166 0.00184
O9 -0.00001 0.00021 0.00011
O10 -0.00002 -0.00009 -0.00002
O11 -0.00008 -0.00027 -0.00014
O12 0.00263 0.00211 -0.00178

N2 moved by 0.00466 0.01426 0.00000; energy -15521.793019
H1 -0.00297 0.00329 0.00380
H2 0.00064 -0.00145 -0.00063
H3 -0.01985 0.01332 0.01793
H4 -0.00068 0.00251 -0.00007
H5 0.00215 -0.00273 -0.00205
H6 -0.00052 0.00194 0.00046
H7 0.00268 -0.00280 0.00073
H8 0.00076 -0.00157 0.00175
H9 -0.02180 0.01448 -0.02154
H10 -0.00133 0.00104 0.00381
H11 -0.00390 0.00208 -0.00390
H12 -0.00084 0.00059 -0.00298
Li1 0.00047 0.00068 -0.00004
Li2 0.00773 0.01885 0.00496
Li3 0.00070 0.00106 0.00077
Li4 -0.00005 0.00008 -0.00038
Li5 0.00270 0.00752 0.00262
Li6 -0.00052 0.00113 -0.00126
Li7 0.00003 0.00007 0.00004
Li8 -0.00040 0.00070 0.00104
Li9 -0.00002 0.00007 -0.00009
Li10 -0.00005 0.00010 -0.00009
Li11 0.00026 0.00055 0.00060
Li12 -0.00148 -0.00864 -0.00032
Li13 0.00059 0.00121 -0.00087
Li14 0.00003 -0.00007 0.00004
Li15 0.00304 0.00785 -0.00203
Li16 0.00138 -0.00228 -0.00017
Li17 -0.00013 -0.00021 -0.00022
Li18 0.00111 -0.00145 0.00028
Li19 0.00008 -0.00038 0.00012
Li20 -0.00007 -0.00042 0.00016
Li21 -0.00088 -0.00122 0.00066
Li22 0.00864 0.01941 -0.00664
Li23 -0.00107 -0.00227 0.00002
Li24 0.00002 -0.00011 -0.00002
Li25 -0.00061 -0.00870 -0.00042
Li26 -0.00075 0.00102 0.00138
Li27 -0.00005 0.00007 -0.00016
Li28 -0.00030 0.00061 -0.00079
Li29 0.00004 0.00017 0.00041
Li30 0.00000 0.00018 0.00027
N1 0.00237 -0.00435 -0.00078
N2 0.00886 -0.09533 0.00550
N3 0.00099 0.00249 -0.00622
N4 0.00584 0.01072 -0.00212
N5 -0.00067 0.00262 0.00418
N6 0.00734 0.01302 0.00262
O1 -0.00002 -0.00155 -0.00008
O2 -0.00002 0.00027 -0.00008
O3 0.00024 -0.00087 -0.00002
O4 0.00134 -0.00721 -0.00002
O5 -0.00006 0.00073 0.00082
O6 0.00007 0.00009 -0.00029
O7 -0.00010 0.00048 -0.00052
O8 -0.00071 0.00564 0.00969
O9 -0.00001 0.00075 -0.00043
O10 -0.00002 -0.00015 0.00007
O11 -0.00019 0.00026 0.00025
O12 -0.00014 0.00615 -0.00976

N2 moved by -0.00466 -0.01426 0.00000; energy -15521.793028
H1 0.00386 -0.00208 -0.00452
H2 -0.00076 0.00183 0.00188
H3 0.02397 -0.01585 -0.02413
H4 0.00059 -0.00187 0.00056
H5 -0.00206 0.00331 0.00055
H6 0.00076 -0.00220 -0.00028
H7 -0.00153 0.00308 -0.00197
H8 -0.00063 0.00175 -0.00073
H9 0.01706 -0.01242 0.01545
H10 0.00118 -0.00049 -0.00308
H11 0.00287 -0.00324 0.00431
H12 0.00169 -0.00092 0.00405
Li1 -0.00049 -0.00071 0.00097
Li2 -0.00834 -0.01915 -0.00640
Li3 -0.00066 -0.00092 -0.00113
Li4 -0.00006 -0.00012 -0.00016
Li5 -0.00365 -0.00781 -0.00194
Li6 0.00083 -0.00084 0.00120
Li7 0.00002 0.00000 -0.00012
Li8 0.00064 -0.00065 -0.00066
Li9 0.00002 -0.00024 0.00027
Li10 -0.00008 -0.00020 0.00025
Li11 -0.00067 -0.00074 -0.00044
Li12 0.00140 0.00804 -0.00031
Li13 -0.00077 -0.00078 0.00105
Li14 0.00005 -0.00014 -0.00015
Li15 -0.00295 -0.00779 0.00219
Li16 -0.00109 0.00231 -0.00017
Li17 -0.00012 0.00007 -0.00025
Li18 -0.00132 0.00178 0.00030
Li19 -0.00003 0.00024 0.00010
Li20 -0.00001 0.00015 0.00014
Li21 0.00128 0.00150 0.00068
Li22 -0.00741 -0.01869 0.00477
Li23 0.00138 0.00176 0.00002
Li24 0.00003 0.00017 -0.00005
Li25 0.00091 0.00818 -0.00044
Li26 0.00061 -0.00094 -0.00107
Li27 -0.00003 -0.00013 0.00003
Li28 0.00078 -0.00084 0.00094
Li29 0.00005 -0.00008 0.00006
Li30 0.00000 -0.00005 -0.00005
N1 -0.00282 0.00381 -0.00072
N2 -0.00845 0.09470 0.01083
N3 0.00033 -0.00267 0.00370
N4 -0.00839 -0.01268 0.00249
N5 -0.00133 -0.00251 -0.00592
N6 -0.00672 -0.01051 -0.00178
O1 0.00004 0.00096 -0.00010
O2 -0.00003 0.00028 -0.00031
O3 0.00006 0.00082 -0.00003
O4 -0.00038 0.00640 -0.00005
O5 -0.00016 -0.00054 -0.00031
O6 0.00007 -0.00007 0.00007
O7 0.00006 -0.00048 0.00014
O8 -0.00001 -0.00556 -0.00928
O9 -0.00011 -0.00054 0.00071
O10 -0.00002 0.00000 -0.00007
O11 -0.00003 -0.00061 -0.00040
O12 0.00055 -0.00503 0.00925

N2 moved by 0.00233 0.00235 0.01463; energy -15521.789142
H1 0.00211 -0.00011 0.00164
H2 0.00062 -0.00093 0.00107
H3 -0.19247 0.08054 0.24573
H4 0.00080 -0.00079 0.00138
H5 0.00093 0.00083 -0.00024
H6 -0.00089 0.00184 0.00145
H7 0.00069 -0.00065 0.00004
H8 -0.00032 0.00057 0.00141
H9 0.25780 -0.10478 0.30806
H10 0.00128 0.00183 -0.00027
H11 -0.00387 0.00121 0.00038
H12 -0.00145 -0.00152 -0.00148
Li1 -0.00001 -0.00040 -0.00173
Li2 0.01421 0.01356 0.01972
Li3 0.00012 0.00093 -0.00243
Li4 -0.00004 -0.00006 -0.00224
Li5 0.00452 -0.00242 0.01013
Li6 0.00006 -0.00042 -0.00264
Li7 0.00003 0.00008 -0.00196
Li8 0.00012 0.00053 -0.00167
Li9 -0.00002 -0.00015 -0.00188
Li10 -0.00005 -0.00012 -0.00189
Li11 -0.00001 0.00053 -0.00191
Li12 -0.00032 -0.00186 0.00203
Li13 0.00001 -0.00035 -0.00228
Li14 0.00003 -0.00006 -0.00197
Li15 -0.00305 0.00471 0.00840
Li16 0.00032 -0.00032 -0.00105
Li17 -0.00012 -0.00008 -0.00216
Li18 0.00014 -0.00015 -0.00148
Li19 0.00003 -0.00011 -0.00178
Li20 -0.00004 -0.00017 -0.00175
Li21 -0.00002 -0.00012 -0.00081
Li22 -0.00841 -0.00600 0.01611
Li23 -0.00002 -0.00056 -0.00130
Li24 0.00002 0.00001 -0.00195
Li25 0.00007 -0.00175 0.00319
Li26 -0.00015 0.00088 -0.00194
Li27 -0.00005 -0.00007 -0.00202
Li28 0.00002 -0.00034 -0.00212
Li29 0.00006 0.00014 -0.00168
Li30 -0.00001 0.00017 -0.00180
N1 0.00024 -0.00112 0.00048
N2 -0.07771 0.01150 -0.61256
N3 0.00007 -0.00227 -0.00016
N4 -0.00352 0.00546 -0.00615
N5 -0.00027 0.00333 0.00223
N6 0.00722 -0.00156 -0.00515
O1 0.00003 -0.00047 0.00398
O2 -0.00003 0.00032 0.00369
O3 0.00017 -0.00018 0.00401
O4 0.00214 -0.00143 0.00601
O5 -0.00010 0.00038 0.00408
O6 0.00008 -0.00004 0.00369
O7 0.00001 0.00003 0.00351
O8 -0.00044 0.00720 0.00489
O9 -0.00006 0.00000 0.00378
O10 -0.00002 -0.00006 0.00389
O11 -0.00018 -0.00004 0.00375
O12 -0.00036 -0.00510 0.00168

N2 moved by -0.00233 -0.00235 -0.01463; energy -15521.789180
H1 -0.00123 0.00141 -0.00229
H2 -0.00073 0.00128 0.00020
H3 0.17930 -0.07728 -0.24252
H4 -0.00086 0.00140 -0.00087
H5 -0.00087 -0.00025 -0.00127
H6 0.00108 -0.00205 -0.00126
H7 0.00053 0.00096 -0.00127
H8 0.00046 -0.00039 -0.00036
H9 -0.23791 0.09316 -0.29712
H10 -0.00141 -0.00121 0.00103
H11 0.00278 -0.00244 0.00008
H12 0.00226 0.00112 0.00254
Li1 0.00000 0.00036 0.00264
Li2 -0.01517 -0.01445 -0.02099
Li3 -0.00008 -0.00078 0.00204
Li4 -0.00006 0.00001 0.00168
Li5 -0.00557 0.00258 -0.00950
Li6 0.00025 0.00069 0.00258
Li7 0.00001 -0.00002 0.00187
Li8 0.00012 -0.00046 0.00204
Li9 0.00002 -0.00002 0.00205
Li10 -0.00008 0.00002 0.00203
Li11 -0.00040 -0.00071 0.00205
Li12 0.00022 0.00122 -0.00256
Li13 -0.00019 0.00077 0.00245
Li14 0.00005 -0.00015 0.00185
Li15 0.00336 -0.00503 -0.00825
Li16 -0.00002 0.00034 0.00070
Li17 -0.00013 -0.00005 0.00168
Li18 -0.00034 0.00047 0.00205
Li19 0.00002 -0.00003 0.00200
Li20 -0.00004 -0.00010 0.00203
Li21 0.00041 0.00039 0.00214
Li22 0.00906 0.00636 -0.01692
Li23 0.00033 0.00005 0.00132
Li24 0.00003 0.00004 0.00186
Li25 0.00024 0.00122 -0.00411
Li26 0.00002 -0.00079 0.00224
Li27 -0.00003 0.00001 0.00189
Li28 0.00046 0.00011 0.00224
Li29 0.00003 -0.00005 0.00214
Li30 0.00002 -0.00003 0.00201
N1 -0.00067 0.00055 -0.00193
N2 0.07147 -0.00339 0.60123
N3 0.00122 0.00205 -0.00243
N4 0.00117 -0.00728 0.00647
N5 -0.00171 -0.00312 -0.00396
N6 -0.00666 0.00395 0.00596
O1 -0.00001 -0.00011 -0.00413
O2 -0.00002 0.00024 -0.00405
O3 0.00013 0.00013 -0.00402
O4 -0.00115 0.00062 -0.00614
O5 -0.00011 -0.00019 -0.00354
O6 0.00007 0.00006 -0.00388
O7 -0.00005 -0.00003 -0.00387
O8 -0.00029 -0.00719 -0.00449
O9 -0.00006 0.00020 -0.00347
O10 -0.00002 -0.00009 -0.00387
O11 -0.00004 -0.00031 -0.00388
O12 0.00077 0.00630 -0.00218

N3 moved by 0.01500 0.00000 0.00000; energy -15521.789210
H1 -0.00067 0.00182 -0.00042
H2 0.00008 0.00146 0.00282
H3 -0.00001 0.00000 0.00011
H4 0.00061 0.00286 0.00096
H5 0.00010 0.00014 -0.00084
H6 -0.00071 -0.00114 0.00471
H7 0.00185 0.00022 0.00018
H8 0.37747 -0.08456 -0.29043
H9 -0.00072 -0.00047 0.00034
H10 0.14911 -0.19149 0.14195
H11 -0.00037 -0.00074 0.00019
H12 0.00077 -0.00113 0.00131
Li1 -0.00064 0.00120 0.00043
Li2 0.00019 0.00023 -0.00028
Li3 0.00002 0.00005 -0.00030
Li4 -0.00042 0.00028 -0.00034
Li5 -0.00014 -0.00044 0.00032
Li6 0.00016 0.00016 -0.00013
Li7 -0.00019 -0.00008 0.00061
Li8 0.00806 -0.00217 -0.00523
Li9 0.00001 -0.00005 -0.00004
Li10 -0.00008 -0.00001 -0.00005
Li11 0.00981 0.00147 0.00328
Li12 0.00307 -0.00317 -0.00416
Li13 -0.00009 0.00023 -0.00002
Li14 0.00032 -0.00017 -0.00048
Li15 -0.00012 0.00032 0.00013
Li16 0.00015 0.00002 -0.00033
Li17 -0.00022 -0.00029 -0.00098
Li18 0.00445 -0.00311 0.00664
Li19 0.00001 -0.00007 0.00000
Li20 -0.00003 -0.00014 0.00005
Li21 0.01623 0.00421 -0.00477
Li22 -0.00003 -0.00015 -0.00060
Li23 0.00016 -0.00025 -0.00011
Li24 0.00017 -0.00023 0.00032
Li25 0.00005 -0.00011 -0.00097
Li26 -0.00007 0.00002 0.00004
Li27 0.00028 0.00024 -0.00014
Li28 0.00093 -0.00083 0.00033
Li29 0.00005 0.00001 0.00010
Li30 0.00000 0.00004 -0.00005
N1 0.01098 -0.00141 -0.00631
N2 0.00030 -0.00011 0.00017
N3 -0.60082 0.27468 0.15068
N4 0.00151 -0.00181 0.00070
N5 0.00865 0.00567 -0.00514
N6 -0.00039 0.00235 0.00142
O1 0.00001 -0.00029 0.00017
O2 -0.00005 0.00012 0.00002
O3 -0.00172 -0.00190 -0.00143
O4 0.00045 -0.00035 0.00018
O5 -0.00010 0.00008 0.00049
O6 0.00032 0.00024 0.00005
O7 0.01331 0.00023 0.00094
O8 -0.00025 -0.00011 0.00049
O9 -0.00005 0.00012 0.00039
O10 -0.00005 -0.00022 0.00029
O11 -0.00196 -0.00212 0.00268
O12 0.00021 0.00069 0.00004

N3 moved by -0.01500 0.00000 0.00000; energy -15521.789314
H1 0.00157 -0.00058 -0.00030
H2 -0.00015 -0.00097 -0.00151
H3 -0.00047 0.00044 -0.00035
H4 -0.00070 -0.00218 -0.00043
H5 -0.00003 0.00042 -0.00068
H6 0.00102 0.00075 -0.00444
H7 -0.00067 0.00008 -0.00141
H8 -0.35507 0.07537 0.26521
H9 0.00061 -0.00025 -0.00037
H10 -0.14670 0.19930 -0.14655
H11 -0.00066 -0.00051 0.00021
H12 0.00010 0.00074 -0.00019
Li1 0.00062 -0.00122 0.00046
Li2 0.00020 0.00013 -0.00006
Li3 0.00002 0.00010 -0.00005
Li4 0.00032 -0.00032 -0.00017
Li5 -0.00042 0.00000 0.00063
Li6 0.00016 0.00012 0.00010
Li7 0.00021 0.00013 -0.00065
Li8 -0.00847 0.00278 0.00616
Li9 -0.00001 -0.00012 0.00025
Li10 -0.00005 -0.00008 0.00024
Li11 -0.00972 -0.00141 -0.00284
Li12 -0.00346 0.00249 0.00331
Li13 -0.00009 0.00019 0.00023
Li14 -0.00021 -0.00005 0.00041
Li15 -0.00019 -0.00010 0.00032
Li16 0.00014 0.00001 0.00001
Li17 -0.00001 0.00016 0.00053
Li18 -0.00412 0.00296 -0.00567
Li19 0.00003 -0.00007 0.00026
Li20 -0.00006 -0.00013 0.00027
Li21 -0.01639 -0.00450 0.00665
Li22 0.00026 0.00021 -0.00017
Li23 0.00016 -0.00026 0.00017
Li24 -0.00014 0.00030 -0.00036
Li25 0.00025 -0.00041 0.00008
Li26 -0.00007 0.00007 0.00030
Li27 -0.00036 -0.00029 0.00004
Li28 -0.00046 0.00061 -0.00021
Li29 0.00004 0.00008 0.00040
Li30 0.00000 0.00010 0.00030
N1 -0.01134 0.00114 0.00479
N2 0.00008 -0.00072 0.00148
N3 0.57735 -0.27233 -0.12340
N4 -0.00396 -0.00004 -0.00037
N5 -0.01052 -0.00589 0.00336
N6 0.00091 0.00012 -0.00049
O1 0.00001 -0.00030 -0.00040
O2 0.00000 0.00045 -0.00047
O3 0.00203 0.00170 0.00123
O4 0.00052 -0.00046 -0.00030
O5 -0.00011 0.00011 -0.00004
O6 -0.00017 -0.00022 -0.00032
O7 -0.01327 -0.00022 -0.00106
O8 -0.00047 0.00014 -0.00014
O9 -0.00006 0.00009 -0.00016
O10 0.00001 0.00004 -0.00035
O11 0.00170 0.00187 -0.00292
O12 0.00020 0.00048 -0.00060

N3 moved by 0.00466 0.01426 0.00000; energy -15521.791737
H1 -0.00089 0.00107 0.00001
H2 0.00005 -0.00012 -0.00162
H3 0.00024 -0.00128 0.00063
H4 0.00338 -0.00041 0.00184
H5 0.00127 -0.00043 -0.00217
H6 -0.00208 -0.00035 0.00755
H7 0.00137 0.00136 -0.00048
H8 0.00751 0.02304 -0.02549
H9 -0.00181 -0.00098 0.00097
H10 -0.11740 0.21114 -0.17822
H11 -0.00016 -0.00225 -0.00026
H12 -0.00139 -0.00300 0.00107
Li1 -0.00004 -0.00566 0.00004
Li2 0.00056 0.00064 -0.00018
Li3 0.00004 0.00000 -0.00046
Li4 0.00118 -0.00168 -0.00048
Li5 0.00073 -0.00123 0.00014
Li6 0.00016 0.00014 -0.00023
Li7 0.00055 0.00095 -0.00116
Li8 0.00281 0.00659 0.00013
Li9 0.00000 -0.00029 -0.00020
Li10 -0.00007 -0.00025 -0.00022
Li11 0.00331 0.01323 0.00156
Li12 -0.00277 0.00335 -0.00588
Li13 -0.00009 0.00021 -0.00013
Li14 -0.00051 0.00084 -0.00157
Li15 -0.00045 0.00066 0.00038
Li16 0.00018 0.00012 -0.00059
Li17 0.00054 0.00069 0.00067
Li18 -0.00235 0.01015 -0.00251
Li19 0.00001 0.00005 -0.00027
Li20 -0.00003 -0.00001 -0.00026
Li21 0.00869 0.01790 -0.00418
Li22 -0.00094 -0.00100 -0.00085
Li23 0.00014 -0.00018 -0.00033
Li24 -0.00066 0.00080 0.00091
Li25 -0.00033 0.00037 -0.00156
Li26 -0.00009 -0.00003 -0.00012
Li27 -0.00128 -0.00173 -0.00030
Li28 0.00024 -0.00691 0.00054
Li29 0.00005 0.00012 0.00006
Li30 0.00000 0.00015 -0.00006
N1 0.00473 0.01030 -0.00655
N2 0.00094 0.00202 -0.00199
N3 0.08607 -0.30007 0.20763
N4 0.00172 -0.00360 0.00110
N5 0.00746 0.01256 -0.00166
N6 -0.00023 0.00579 0.00720
O1 0.00001 -0.00022 0.00036
O2 -0.00002 0.00083 0.00084
O3 -0.00091 0.00683 0.00886
O4 0.00048 0.00005 0.00048
O5 -0.00011 0.00011 0.00091
O6 0.00007 -0.00105 0.00035
O7 0.00036 -0.00676 0.00061
O8 -0.00031 -0.00049 0.00072
O9 -0.00006 0.00003 0.00075
O10 -0.00002 0.00059 0.00014
O11 -0.00021 0.00642 -0.00698
O12 0.00029 0.00093 0.00047

N3 moved by -0.00466 -0.01426 0.00000; energy -15521.791714
H1 0.00177 0.00024 -0.00074
H2 -0.00016 0.00047 0.00290
H3 -0.00070 0.00172 -0.00085
H4 -0.00338 0.00106 -0.00129
H5 -0.00121 0.00098 0.00065
H6 0.00226 0.00010 -0.00724
H7 -0.00018 -0.00105 -0.00076
H8 -0.01381 -0.02275 0.03108
H9 0.00167 0.00027 -0.00097
H10 0.10710 -0.20876 0.17090
H11 -0.00087 0.00102 0.00067
H12 0.00229 0.00263 0.00005
Li1 0.00002 0.00557 0.00085
Li2 -0.00016 -0.00027 -0.00016
Li3 0.00001 0.00015 0.00011
Li4 -0.00128 0.00163 -0.00006
Li5 -0.00129 0.00078 0.00080
Li6 0.00015 0.00014 0.00020
Li7 -0.00049 -0.00086 0.00110
Li8 -0.00279 -0.00641 0.00033
Li9 0.00000 0.00012 0.00041
Li10 -0.00006 0.00016 0.00040
Li11 -0.00320 -0.01274 -0.00077
Li12 0.00234 -0.00430 0.00476
Li13 -0.00009 0.00021 0.00033
Li14 0.00057 -0.00102 0.00149
Li15 0.00012 -0.00042 0.00006
Li16 0.00011 -0.00010 0.00026
Li17 -0.00080 -0.00084 -0.00111
Li18 0.00252 -0.01010 0.00346
Li19 0.00004 -0.00019 0.00053
Li20 -0.00005 -0.00026 0.00057
Li21 -0.00930 -0.01836 0.00670
Li22 0.00117 0.00106 0.00008
Li23 0.00017 -0.00033 0.00037
Li24 0.00072 -0.00075 -0.00096
Li25 0.00064 -0.00090 0.00065
Li26 -0.00005 0.00012 0.00045
Li27 0.00120 0.00165 0.00019
Li28 0.00024 0.00662 -0.00042
Li29 0.00004 -0.00003 0.00043
Li30 0.00001 -0.00002 0.00030
N1 -0.00497 -0.01060 0.00498
N2 -0.00056 -0.00286 0.00360
N3 -0.06767 0.29840 -0.20852
N4 -0.00410 0.00170 -0.00065
N5 -0.00948 -0.01244 -0.00015
N6 0.00073 -0.00333 -0.00630
O1 0.00001 -0.00036 -0.00058
O2 -0.00002 -0.00028 -0.00127
O3 0.00122 -0.00690 -0.00883
O4 0.00049 -0.00086 -0.00059
O5 -0.00011 0.00008 -0.00045
O6 0.00008 0.00106 -0.00062
O7 -0.00053 0.00671 -0.00115
O8 -0.00040 0.00052 -0.00035
O9 -0.00006 0.00018 -0.00051
O10 -0.00002 -0.00073 -0.00018
O11 -0.00002 -0.00673 0.00681
O12 0.00012 0.00025 -0.00102

N3 moved by 0.00233 0.00235 0.01463; energy -15521.790601
H1 -0.00050 0.00307 0.00004
H2 0.00077 0.00026 0.00269
H3 0.00027 0.00082 0.00088
H4 0.00089 0.00051 0.00073
H5 0.00112 -0.00131 -0.00166
H6 0.00035 0.00022 0.00291
H7 -0.00017 -0.00115 -0.00075
H8 -0.18411 0.02384 0.19554
H9 0.00084 0.00160 0.00118
H10 0.09283 -0.17663 0.19264
H11 -0.00026 -0.00054 0.00116
H12 0.00016 -0.00272 0.00179
Li1 0.00019 -0.00095 0.00351
Li2 0.00057 0.00111 -0.00294
Li3 0.00003 0.00014 -0.00251
Li4 0.00027 -0.00042 -0.00195
Li5 -0.00022 -0.00024 -0.00166
Li6 0.00017 0.00017 -0.00237
Li7 0.00008 -0.00065 -0.00296
Li8 -0.00285 0.00546 0.00933
Li9 0.00000 -0.00013 -0.00223
Li10 -0.00006 -0.00010 -0.00223
Li11 0.00592 0.00566 0.01485
Li12 -0.00564 -0.00435 0.00335
Li13 -0.00008 0.00023 -0.00227
Li14 -0.00003 -0.00081 -0.00337
Li15 -0.00042 0.00080 -0.00246
Li16 0.00014 -0.00010 -0.00266
Li17 0.00013 0.00105 -0.00282
Li18 0.00613 -0.00132 0.01266
Li19 0.00007 -0.00017 -0.00234
Li20 -0.00008 -0.00024 -0.00231
Li21 -0.00754 -0.00516 0.01789
Li22 -0.00009 -0.00020 -0.00250
Li23 0.00014 -0.00034 -0.00233
Li24 -0.00020 0.00119 -0.00251
Li25 0.00025 -0.00101 -0.00369
Li26 -0.00009 0.00010 -0.00215
Li27 -0.00037 -0.00044 -0.00177
Li28 0.00041 -0.00188 0.00335
Li29 0.00001 0.00019 -0.00214
Li30 0.00004 0.00023 -0.00226
N1 -0.00079 0.00531 -0.00839
N2 -0.00089 -0.00464 0.00238
N3 0.08219 0.14359 -0.45655
N4 0.00210 -0.00086 0.00505
N5 0.00561 0.00218 -0.01003
N6 0.00003 0.00690 0.00510
O1 0.00001 -0.00039 0.00459
O2 -0.00004 0.00076 0.00445
O3 -0.00065 0.00848 0.00506
O4 0.00048 -0.00061 0.00474
O5 -0.00011 0.00020 0.00505
O6 0.00014 -0.00026 0.00509
O7 0.00333 -0.00168 0.00742
O8 -0.00056 0.00000 0.00524
O9 -0.00006 0.00009 0.00495
O10 -0.00003 -0.00025 0.00444
O11 -0.00021 -0.00521 0.00132
O12 0.00032 0.00064 0.00440

N3 moved by -0.00233 -0.00235 -0.01463; energy -15521.790661
H1 0.00143 -0.00181 -0.00079
H2 -0.00088 0.00015 -0.00147
H3 -0.00076 -0.00038 -0.00113
H4 -0.00103 0.00010 -0.00026
H5 -0.00109 0.00189 0.00015
H6 -0.00007 -0.00048 -0.00283
H7 0.00132 0.00149 -0.00048
H8 0.19427 -0.02351 -0.19386
H9 -0.00096 -0.00235 -0.00124
H10 -0.09660 0.18767 -0.19137
H11 -0.00078 -0.00072 -0.00078
H12 0.00070 0.00240 -0.00072
Li1 -0.00020 0.00094 -0.00253
Li2 -0.00017 -0.00076 0.00262
Li3 0.00001 0.00001 0.00217
Li4 -0.00038 0.00039 0.00143
Li5 -0.00034 -0.00020 0.00262
Li6 0.00015 0.00011 0.00235
Li7 -0.00004 0.00072 0.00291
Li8 0.00235 -0.00487 -0.00853
Li9 0.00000 -0.00005 0.00245
Li10 -0.00006 0.00000 0.00243
Li11 -0.00535 -0.00490 -0.01373
Li12 0.00527 0.00350 -0.00462
Li13 -0.00010 0.00019 0.00248
Li14 0.00011 0.00059 0.00330
Li15 0.00010 -0.00059 0.00292
Li16 0.00015 0.00012 0.00235
Li17 -0.00038 -0.00118 0.00238
Li18 -0.00574 0.00090 -0.01163
Li19 -0.00002 0.00003 0.00260
Li20 0.00000 -0.00003 0.00263
Li21 0.00757 0.00513 -0.01643
Li22 0.00033 0.00026 0.00173
Li23 0.00017 -0.00017 0.00240
Li24 0.00025 -0.00113 0.00246
Li25 0.00006 0.00049 0.00282
Li26 -0.00004 -0.00001 0.00249
Li27 0.00030 0.00038 0.00168
Li28 0.00007 0.00167 -0.00316
Li29 0.00009 -0.00010 0.00264
Li30 -0.00004 -0.00009 0.00252
N1 0.00026 -0.00591 0.00693
N2 0.00128 0.00388 -0.00072
N3 -0.08746 -0.15447 0.45162
N4 -0.00460 -0.00104 -0.00467
N5 -0.00752 -0.00209 0.00828
N6 0.00049 -0.00457 -0.00423
O1 0.00001 -0.00020 -0.00484
O2 -0.00001 -0.00020 -0.00491
O3 0.00095 -0.00849 -0.00518
O4 0.00049 -0.00021 -0.00487
O5 -0.00010 0.00000 -0.00462
O6 0.00001 0.00027 -0.00537
O7 -0.00336 0.00168 -0.00780
O8 -0.00016 0.00003 -0.00491
O9 -0.00006 0.00012 -0.00474
O10 -0.00001 0.00009 -0.00451
O11 -0.00002 0.00480 -0.00151
O12 0.00009 0.00054 -0.00498

N4 moved by 0.01500 0.00000 0.00000; energy -15521.788902
H1 0.05835 0.08447 0.05339
H2 -0.00041 0.00008 0.00077
H3 0.00085 -0.00391 -0.00049
H4 0.00009 0.00036 0.00034
H5 -0.00048 0.00079 -0.00054
H6 -0.00047 0.00009 0.00092
H7 0.50204 0.12082 -0.12122
H8 -0.00052 -0.00109 0.00075
H9 0.00106 0.00193 0.00355
H10 -0.00105 -0.00211 -0.00063
H11 0.00029 -0.00147 0.00085
H12 0.00063 0.00015 0.00048
Li1 0.00011 0.00016 0.00043
Li2 0.01365 0.00712 -0.00751
Li3 -0.00008 0.00001 -0.00039
Li4 -0.00005 0.00000 -0.00039
Li5 -0.00070 -0.00073 0.00084
Li6 0.00046 -0.00005 0.00026
Li7 0.00001 0.00000 -0.00018
Li8 0.00033 -0.00022 -0.00006
Li9 0.00001 -0.00011 -0.00003
Li10 -0.00008 -0.00007 -0.00003
Li11 -0.00036 -0.00041 0.00011
Li12 0.01444 -0.00797 0.00729
Li13 -0.00034 0.00011 -0.00063
Li14 0.00005 -0.00014 -0.00021
Li15 0.00533 -0.00415 0.00489
Li16 -0.00047 -0.00012 -0.00120
Li17 -0.00012 -0.00004 -0.00041
Li18 -0.00023 0.00041 0.00000
Li19 0.00000 -0.00003 0.00000
Li20 -0.00003 -0.00010 0.00001
Li21 0.00032 0.00023 0.00015
Li22 0.00041 0.00078 0.00017
Li23 0.00054 0.00001 0.00001
Li24 0.00002 0.00005 -0.00020
Li25 0.01313 -0.00246 -0.00383
Li26 -0.00003 0.00002 -0.00004
Li27 -0.00004 -0.00001 -0.00018
Li28 0.00012 0.00002 -0.00005
Li29 0.00005 0.00004 0.00005
Li30 0.00000 0.00006 -0.00007
N1 -0.00029 -0.00046 -0.00153
N2 0.01112 0.00355 -0.00395
N3 0.00338 0.00209 0.00142
N4 -0.62740 -0.19209 0.06769
N5 -0.00165 -0.00024 -0.00084
N6 0.00336 -0.00655 -0.00058
O1 0.00000 -0.00003 0.00024
O2 -0.00002 0.00029 0.00006
O3 0.00010 0.00011 0.00018
O4 -0.00111 -0.00117 0.00044
O5 0.00001 0.00005 0.00053
O6 0.00008 0.00001 0.00022
O7 0.00015 0.00009 0.00024
O8 0.00632 0.00036 -0.00323
O9 -0.00008 -0.00009 0.00050
O10 -0.00002 -0.00009 0.00029
O11 -0.00012 -0.00042 0.00022
O12 -0.00069 0.00212 0.00111

N4 moved by -0.01500 0.00000 0.00000; energy -15521.788678
H1 -0.06134 -0.08828 -0.05801
H2 0.00027 0.00030 0.00047
H3 -0.00134 0.00444 0.00026
H4 -0.00020 0.00027 0.00017
H5 0.00055 -0.00007 -0.00104
H6 0.00071 -0.00036 -0.00074
H7 -0.54888 -0.14028 0.13344
H8 0.00063 0.00126 0.00022
H9 -0.00123 -0.00273 -0.00363
H10 0.00093 0.00265 0.00137
H11 -0.00137 0.00021 -0.00043
H12 0.00023 -0.00048 0.00062
Li1 -0.00013 -0.00020 0.00052
Li2 -0.01288 -0.00621 0.00648
Li3 0.00014 0.00016 0.00003
Li4 -0.00005 -0.00004 -0.00014
Li5 0.00016 0.00036 0.00012
Li6 -0.00013 0.00032 -0.00031
Li7 0.00003 0.00007 0.00012
Li8 -0.00008 0.00027 0.00045
Li9 -0.00001 -0.00006 0.00022
Li10 -0.00005 -0.00002 0.00020
Li11 -0.00005 0.00021 0.00007
Li12 -0.01421 0.00678 -0.00731
Li13 0.00014 0.00030 0.00083
Li14 0.00003 -0.00007 0.00012
Li15 -0.00613 0.00457 -0.00492
Li16 0.00077 0.00014 0.00092
Li17 -0.00013 -0.00009 -0.00004
Li18 0.00001 -0.00007 0.00059
Li19 0.00004 -0.00011 0.00025
Li20 -0.00006 -0.00016 0.00030
Li21 0.00009 0.00006 0.00120
Li22 -0.00019 -0.00069 -0.00095
Li23 -0.00023 -0.00052 0.00003
Li24 0.00003 0.00001 0.00014
Li25 -0.01274 0.00147 0.00245
Li26 -0.00012 0.00008 0.00036
Li27 -0.00004 -0.00005 0.00007
Li28 0.00037 -0.00025 0.00022
Li29 0.00004 0.00005 0.00043
Li30 0.00000 0.00007 0.00030
N1 -0.00015 -0.00007 0.00000
N2 -0.01087 -0.00423 0.00561
N3 -0.00209 -0.00225 -0.00388
N4 0.67711 0.21527 -0.07574
N5 -0.00034 0.00036 -0.00100
N6 -0.00299 0.00880 0.00150
O1 0.00002 -0.00056 -0.00044
O2 -0.00002 0.00027 -0.00048
O3 0.00020 -0.00015 -0.00027
O4 0.00209 0.00022 -0.00039
O5 -0.00022 0.00016 -0.00006
O6 0.00007 0.00001 -0.00047
O7 -0.00018 -0.00009 -0.00066
O8 -0.00720 -0.00028 0.00351
O9 -0.00003 0.00028 -0.00025
O10 -0.00002 -0.00007 -0.00033
O11 -0.00010 0.00006 -0.00041
O12 0.00115 -0.00102 -0.00173

N4 moved by 0.00466 0.01426 0.00000; energy -15521.789040
H1 0.06279 0.35336 0.30481
H2 -0.00204 -0.00137 0.00166
H3 -0.00233 -0.00227 -0.00147
H4 0.00003 -0.00079 -0.00034
H5 0.00012 0.00065 -0.00078
H6 0.00030 0.00065 -0.00044
H7 0.32256 0.11514 -0.05582
H8 -0.00156 0.00143 0.00046
H9 -0.00015 -0.00172 -0.00393
H10 0.00069 -0.00003 -0.00105
H11 0.00073 -0.00157 -0.00099
H12 0.00022 -0.00160 0.00049
Li1 -0.00064 -0.00072 0.00082
Li2 0.00702 0.01206 -0.00579
Li3 -0.00118 -0.00142 0.00019
Li4 -0.00006 -0.00009 0.00022
Li5 -0.00061 -0.00574 0.00006
Li6 -0.00025 0.00104 0.00151
Li7 0.00002 0.00007 0.00036
Li8 0.00003 0.00038 0.00045
Li9 0.00001 0.00001 0.00068
Li10 -0.00007 0.00005 0.00068
Li11 -0.00009 0.00021 0.00022
Li12 0.00074 0.01182 -0.00529
Li13 0.00036 0.00106 0.00124
Li14 0.00004 -0.00007 0.00034
Li15 0.00105 0.00922 0.00342
Li16 -0.00098 0.00047 -0.00204
Li17 -0.00013 -0.00004 0.00026
Li18 -0.00061 0.00072 0.00127
Li19 -0.00003 0.00004 0.00046
Li20 -0.00001 -0.00003 0.00049
Li21 0.00069 0.00055 0.00171
Li22 0.00055 -0.00551 -0.00068
Li23 0.00092 0.00044 -0.00074
Li24 0.00003 0.00006 0.00046
Li25 0.00185 0.01231 0.00261
Li26 0.00108 -0.00145 0.00054
Li27 -0.00004 -0.00009 0.00042
Li28 0.00097 -0.00092 0.00070
Li29 0.00008 -0.00015 0.00070
Li30 -0.00002 -0.00012 0.00059
N1 -0.00066 0.00001 0.00007
N2 0.00271 0.01289 0.00376
N3 0.00066 -0.00178 0.00016
N4 -0.39095 -0.52482 -0.23283
N5 -0.00015 0.00421 -0.00558
N6 -0.00608 0.00620 0.00201
O1 0.00004 0.00029 -0.00135
O2 -0.00002 0.00023 -0.00109
O3 0.00012 0.00038 -0.00086
O4 0.00023 0.00629 -0.00950
O5 -0.00003 -0.00088 -0.00053
O6 0.00007 0.00003 -0.00095
O7 0.00005 -0.00044 -0.00110
O8 0.00246 -0.00580 -0.00287
O9 -0.00014 0.00069 -0.00043
O10 -0.00002 -0.00005 -0.00104
O11 -0.00008 -0.00003 -0.00120
O12 -0.00033 0.00657 0.00485

N4 moved by -0.00466 -0.01426 0.00000; energy -15521.789167
H1 -0.05902 -0.33328 -0.27862
H2 0.00195 0.00176 -0.00042
H3 0.00182 0.00266 0.00118
H4 -0.00015 0.00140 0.00084
H5 -0.00006 -0.00007 -0.00074
H6 -0.00004 -0.00090 0.00061
H7 -0.33702 -0.11164 0.05791
H8 0.00169 -0.00129 0.00055
H9 0.00010 0.00101 0.00386
H10 -0.00085 0.00061 0.00177
H11 -0.00183 0.00032 0.00138
H12 0.00064 0.00128 0.00061
Li1 0.00063 0.00069 0.00012
Li2 -0.00592 -0.01094 0.00473
Li3 0.00122 0.00156 -0.00055
Li4 -0.00005 0.00005 -0.00076
Li5 0.00005 0.00529 0.00094
Li6 0.00056 -0.00073 -0.00157
Li7 0.00003 0.00000 -0.00043
Li8 0.00021 -0.00032 -0.00006
Li9 -0.00001 -0.00018 -0.00050
Li10 -0.00005 -0.00014 -0.00051
Li11 -0.00032 -0.00040 -0.00005
Li12 -0.00066 -0.01245 0.00491
Li13 -0.00053 -0.00061 -0.00107
Li14 0.00004 -0.00014 -0.00044
Li15 -0.00140 -0.00891 -0.00288
Li16 0.00127 -0.00049 0.00169
Li17 -0.00012 -0.00010 -0.00072
Li18 0.00039 -0.00039 -0.00069
Li19 0.00007 -0.00018 -0.00022
Li20 -0.00008 -0.00024 -0.00019
Li21 -0.00029 -0.00028 -0.00036
Li22 -0.00030 0.00554 -0.00004
Li23 -0.00061 -0.00097 0.00075
Li24 0.00002 0.00000 -0.00053
Li25 -0.00131 -0.01306 -0.00374
Li26 -0.00121 0.00153 -0.00021
Li27 -0.00005 0.00003 -0.00054
Li28 -0.00049 0.00070 -0.00054
Li29 0.00002 0.00023 -0.00022
Li30 0.00003 0.00025 -0.00036
N1 0.00021 -0.00056 -0.00157
N2 -0.00226 -0.01354 -0.00213
N3 0.00064 0.00162 -0.00269
N4 0.40040 0.50026 0.20379
N5 -0.00184 -0.00413 0.00384
N6 0.00647 -0.00372 -0.00116
O1 -0.00001 -0.00088 0.00116
O2 -0.00002 0.00032 0.00069
O3 0.00018 -0.00043 0.00080
O4 0.00073 -0.00717 0.00926
O5 -0.00019 0.00107 0.00104
O6 0.00007 -0.00001 0.00072
O7 -0.00008 0.00044 0.00071
O8 -0.00327 0.00580 0.00333
O9 0.00003 -0.00047 0.00070
O10 -0.00002 -0.00011 0.00103
O11 -0.00015 -0.00032 0.00103
O12 0.00077 -0.00535 -0.00545

N4 moved by 0.00233 0.00235 0.01463; energy -15521.790214
H1 0.03364 0.34531 0.31170
H2 0.00180 0.00274 0.00156
H3 0.00067 -0.00049 0.00007
H4 0.00071 0.00048 0.00151
H5 -0.00109 0.00012 0.00262
H6 0.00122 -0.00241 0.00171
H7 0.02680 0.03591 0.03193
H8 0.00227 0.00099 -0.00057
H9 -0.00156 -0.00075 0.00092
H10 -0.00108 -0.00292 0.00094
H11 -0.00014 0.00120 0.00081
H12 0.00062 -0.00023 0.00192
Li1 -0.00005 -0.00007 -0.00132
Li2 0.00154 -0.00255 0.01247
Li3 0.00012 0.00021 -0.00186
Li4 -0.00005 0.00001 -0.00257
Li5 -0.00033 -0.00107 0.00334
Li6 0.00032 0.00093 -0.00278
Li7 -0.00001 -0.00011 -0.00243
Li8 0.00056 -0.00125 -0.00266
Li9 0.00003 0.00003 -0.00229
Li10 -0.00010 0.00005 -0.00229
Li11 -0.00044 -0.00105 -0.00242
Li12 0.00649 -0.00471 0.01730
Li13 -0.00021 0.00105 -0.00303
Li14 0.00007 -0.00026 -0.00245
Li15 0.00339 -0.00175 0.01326
Li16 -0.00035 -0.00164 -0.00362
Li17 -0.00010 0.00006 -0.00262
Li18 -0.00034 0.00126 -0.00272
Li19 0.00000 -0.00022 -0.00227
Li20 -0.00001 -0.00028 -0.00224
Li21 0.00024 0.00133 -0.00244
Li22 0.00013 0.00029 0.00258
Li23 0.00023 -0.00119 -0.00274
Li24 0.00000 0.00016 -0.00242
Li25 -0.00388 0.00657 0.01480
Li26 -0.00021 0.00018 -0.00149
Li27 -0.00004 -0.00001 -0.00235
Li28 0.00005 0.00010 -0.00177
Li29 0.00004 0.00007 -0.00205
Li30 0.00001 0.00011 -0.00217
N1 -0.00163 0.00292 -0.00099
N2 0.00151 0.00000 -0.00517
N3 0.00146 0.00058 0.00397
N4 -0.07068 -0.37019 -0.40633
N5 -0.00185 -0.00596 0.00169
N6 0.00053 -0.00067 -0.00908
O1 -0.00001 -0.00063 0.00445
O2 -0.00003 0.00035 0.00454
O3 0.00015 0.00039 0.00451
O4 -0.00044 -0.00770 0.00342
O5 -0.00009 0.00017 0.00544
O6 0.00007 0.00006 0.00464
O7 -0.00007 0.00011 0.00504
O8 0.00047 -0.00062 0.00596
O9 -0.00007 0.00029 0.00464
O10 -0.00002 -0.00020 0.00466
O11 -0.00011 -0.00065 0.00445
O12 -0.00016 0.00557 0.00228

N4 moved by -0.00233 -0.00235 -0.01463; energy -15521.790315
H1 -0.02883 -0.31353 -0.29790
H2 -0.00193 -0.00233 -0.00026
H3 -0.00111 0.00084 -0.00030
H4 -0.00080 0.00013 -0.00098
H5 0.00111 0.00043 -0.00413
H6 -0.00092 0.00206 -0.00151
H7 -0.01783 -0.03275 -0.03468
H8 -0.00203 -0.00076 0.00159
H9 0.00145 0.00002 -0.00086
H10 0.00087 0.00340 -0.00019
H11 -0.00090 -0.00242 -0.00038
H12 0.00024 -0.00013 -0.00078
Li1 0.00003 0.00002 0.00225
Li2 -0.00067 0.00334 -0.01283
Li3 -0.00007 -0.00005 0.00147
Li4 -0.00005 -0.00005 0.00200
Li5 -0.00022 0.00062 -0.00239
Li6 -0.00001 -0.00065 0.00270
Li7 0.00005 0.00017 0.00233
Li8 -0.00032 0.00127 0.00299
Li9 -0.00003 -0.00020 0.00245
Li10 -0.00003 -0.00014 0.00243
Li11 0.00002 0.00083 0.00254
Li12 -0.00609 0.00378 -0.01735
Li13 0.00003 -0.00063 0.00320
Li14 0.00001 0.00005 0.00232
Li15 -0.00454 0.00263 -0.01344
Li16 0.00064 0.00166 0.00326
Li17 -0.00015 -0.00019 0.00213
Li18 0.00011 -0.00089 0.00326
Li19 0.00004 0.00008 0.00247
Li20 -0.00007 0.00001 0.00251
Li21 0.00016 -0.00101 0.00374
Li22 0.00009 -0.00023 -0.00335
Li23 0.00008 0.00068 0.00275
Li24 0.00005 -0.00010 0.00233
Li25 0.00497 -0.00780 -0.01621
Li26 0.00008 -0.00009 0.00178
Li27 -0.00004 -0.00005 0.00220
Li28 0.00044 -0.00033 0.00191
Li29 0.00005 0.00002 0.00250
Li30 -0.00001 0.00003 0.00237
N1 0.00114 -0.00332 -0.00050
N2 -0.00094 -0.00065 0.00664
N3 -0.00015 -0.00076 -0.00638
N4 0.05561 0.33486 0.39425
N5 -0.00015 0.00595 -0.00355
N6 -0.00011 0.00312 0.00988
O1 0.00003 0.00005 -0.00458
O2 -0.00002 0.00021 -0.00488
O3 0.00015 -0.00041 -0.00452
O4 0.00141 0.00685 -0.00344
O5 -0.00012 0.00002 -0.00489
O6 0.00008 -0.00005 -0.00481
O7 0.00003 -0.00012 -0.00536
O8 -0.00125 0.00065 -0.00553
O9 -0.00005 -0.00008 -0.00432
O10 -0.00002 0.00004 -0.00462
O11 -0.00011 0.00029 -0.00457
O12 0.00058 -0.00436 -0.00279

N5 moved by 0.01500 0.00000 0.00000; energy -15521.789283
H1 0.00059 0.00053 -0.00035
H2 0.35868 -0.07586 0.26418
H3 -0.00093 0.00013 -0.00047
H4 -0.00079 -0.00072 -0.00421
H5 0.00128 0.00034 -0.00158
H6 0.00075 0.00229 -0.00063
H7 0.00065 0.00002 -0.00055
H8 0.00014 0.00121 -0.00161
H9 0.00019 -0.00057 -0.00025
H10 0.00026 -0.00059 -0.00036
H11 -0.00166 0.00058 0.00027
H12 0.14656 -0.19658 -0.14830
Li1 0.00949 0.00135 -0.00257
Li2 0.00005 0.00000 0.00004
Li3 0.00003 0.00009 -0.00005
Li4 0.00019 -0.00008 0.00019
Li5 -0.00024 -0.00002 0.00057
Li6 0.00016 0.00012 0.00011
Li7 0.00034 0.00030 0.00007
Li8 0.00082 -0.00067 -0.00010
Li9 -0.00001 -0.00010 0.00022
Li10 -0.00005 -0.00005 0.00019
Li11 -0.00085 0.00112 0.00006
Li12 0.00339 -0.00310 0.00333
Li13 -0.00009 0.00019 0.00022
Li14 -0.00033 0.00019 0.00005
Li15 -0.00002 -0.00011 0.00037
Li16 0.00015 0.00002 0.00001
Li17 -0.00025 -0.00030 0.00053
Li18 0.00364 -0.00241 -0.00551
Li19 0.00003 -0.00004 0.00027
Li20 -0.00005 -0.00010 0.00030
Li21 0.01664 0.00450 0.00636
Li22 0.00011 0.00008 -0.00028
Li23 0.00015 -0.00024 0.00017
Li24 0.00020 -0.00023 -0.00034
Li25 0.00006 -0.00010 0.00007
Li26 -0.00007 0.00006 0.00028
Li27 -0.00023 -0.00011 -0.00075
Li28 0.00956 -0.00353 0.00665
Li29 0.00005 0.00002 0.00039
Li30 0.00000 0.00004 0.00029
N1 0.01058 -0.00143 0.00472
N2 0.00030 -0.00011 0.00150
N3 0.01017 0.00585 0.00300
N4 -0.00187 0.00015 -0.00072
N5 -0.58099 0.27099 -0.12047
N6 0.00306 0.00035 -0.00007
O1 0.00001 -0.00028 -0.00037
O2 -0.00005 0.00010 -0.00045
O3 -0.00173 -0.00172 0.00127
O4 0.00045 -0.00034 -0.00028
O5 -0.00011 0.00009 -0.00003
O6 0.00005 -0.00011 -0.00045
O7 -0.00180 -0.00205 -0.00300
O8 -0.00035 0.00011 -0.00014
O9 -0.00005 0.00010 -0.00017
O10 0.00023 0.00016 -0.00021
O11 0.01317 0.00005 -0.00086
O12 0.00032 0.00046 -0.00059

N5 moved by -0.01500 0.00000 0.00000; energy -15521.789186
H1 0.00031 0.00077 -0.00037
H2 -0.38165 0.08576 -0.28925
H3 0.00044 0.00032 0.00024
H4 0.00062 0.00146 0.00479
H5 -0.00121 0.00022 0.00009
H6 -0.00051 -0.00261 0.00084
H7 0.00053 0.00029 -0.00070
H8 -0.00005 -0.00114 0.00270
H9 -0.00030 -0.00014 0.00021
H10 -0.00042 0.00121 0.00112
H11 0.00062 -0.00177 0.00014
H12 -0.14832 0.18916 0.14402
Li1 -0.01001 -0.00164 0.00378
Li2 0.00034 0.00036 -0.00038
Li3 0.00002 0.00006 -0.00029
Li4 -0.00032 0.00005 -0.00071
Li5 -0.00031 -0.00042 0.00039
Li6 0.00016 0.00016 -0.00013
Li7 -0.00030 -0.00024 -0.00011
Li8 -0.00058 0.00071 0.00046
Li9 0.00001 -0.00007 -0.00002
Li10 -0.00008 -0.00004 -0.00001
Li11 0.00044 -0.00133 0.00006
Li12 -0.00318 0.00258 -0.00419
Li13 -0.00009 0.00023 -0.00002
Li14 0.00041 -0.00041 -0.00012
Li15 -0.00029 0.00033 0.00007
Li16 0.00014 0.00000 -0.00033
Li17 -0.00002 0.00016 -0.00097
Li18 -0.00440 0.00320 0.00647
Li19 0.00002 -0.00010 -0.00001
Li20 -0.00003 -0.00017 0.00002
Li21 -0.01568 -0.00365 -0.00449
Li22 0.00012 -0.00002 -0.00049
Li23 0.00016 -0.00026 -0.00011
Li24 -0.00013 0.00028 0.00030
Li25 0.00026 -0.00043 -0.00097
Li26 -0.00006 0.00003 0.00006
Li27 0.00018 0.00007 0.00066
Li28 -0.00841 0.00271 -0.00593
Li29 0.00004 0.00007 0.00010
Li30 0.00001 0.00009 -0.00004
N1 -0.01112 0.00062 -0.00624
N2 0.00008 -0.00073 0.00015
N3 -0.00899 -0.00571 -0.00555
N4 -0.00057 -0.00206 0.00117
N5 0.60438 -0.27370 0.14863
N6 -0.00254 0.00205 0.00089
O1 0.00001 -0.00030 0.00014
O2 0.00000 0.00044 0.00001
O3 0.00202 0.00183 -0.00146
O4 0.00052 -0.00048 0.00017
O5 -0.00011 0.00010 0.00048
O6 0.00010 0.00015 0.00017
O7 0.00180 0.00195 0.00254
O8 -0.00037 -0.00008 0.00049
O9 -0.00006 0.00011 0.00040
O10 -0.00027 -0.00032 0.00015
O11 -0.01347 -0.00041 0.00096
O12 0.00009 0.00071 0.00002

N5 moved by 0.00466 0.01426 0.00000; energy -15521.791745
H1 0.00081 -0.00096 0.00009
H2 0.01425 0.02272 0.03104
H3 -0.00201 -0.00035 -0.00109
H4 -0.00203 -0.00015 -0.00706
H5 0.00078 0.00145 -0.00088
H6 0.00340 -0.00089 -0.00140
H7 0.00185 -0.00058 0.00079
H8 0.00018 -0.00022 0.00279
H9 0.00045 -0.00186 -0.00075
H10 -0.00191 -0.00256 -0.00014
H11 -0.00186 -0.00022 -0.00015
H12 -0.10489 0.20445 0.17132
Li1 0.00294 0.01270 -0.00037
Li2 -0.00087 -0.00085 0.00029
Li3 0.00000 0.00012 0.00004
Li4 -0.00059 0.00090 0.00126
Li5 -0.00057 0.00033 0.00032
Li6 0.00014 0.00007 0.00029
Li7 -0.00120 -0.00161 0.00023
Li8 0.00014 -0.00659 -0.00030
Li9 -0.00001 0.00002 0.00051
Li10 -0.00005 0.00006 0.00050
Li11 -0.00025 -0.00565 0.00047
Li12 -0.00250 0.00362 0.00476
Li13 -0.00007 0.00014 0.00041
Li14 0.00126 -0.00174 0.00018
Li15 0.00086 -0.00090 0.00055
Li16 0.00017 0.00008 0.00025
Li17 0.00054 0.00070 -0.00110
Li18 -0.00252 0.01014 0.00326
Li19 0.00004 -0.00025 0.00044
Li20 -0.00005 -0.00033 0.00047
Li21 0.00938 0.01833 0.00648
Li22 0.00048 0.00050 -0.00037
Li23 0.00016 -0.00023 0.00036
Li24 -0.00066 0.00080 -0.00095
Li25 -0.00033 0.00035 0.00066
Li26 -0.00004 0.00009 0.00037
Li27 0.00048 0.00089 0.00109
Li28 0.00299 0.00659 0.00002
Li29 0.00006 0.00014 0.00042
Li30 -0.00001 0.00016 0.00029
N1 0.00440 0.01018 0.00493
N2 0.00094 0.00201 0.00367
N3 0.00914 0.01240 -0.00047
N4 -0.00170 0.00365 -0.00653
N5 0.06538 -0.29325 -0.20772
N6 0.00319 -0.00140 -0.00047
O1 0.00001 -0.00035 -0.00066
O2 -0.00003 0.00084 -0.00128
O3 -0.00090 0.00677 -0.00882
O4 0.00048 0.00002 -0.00059
O5 -0.00011 0.00013 -0.00049
O6 0.00007 0.00064 -0.00029
O7 -0.00010 0.00643 0.00660
O8 -0.00028 0.00038 -0.00057
O9 -0.00006 0.00013 -0.00038
O10 -0.00002 -0.00114 -0.00050
O11 0.00039 -0.00690 -0.00103
O12 0.00025 0.00008 -0.00079

N5 moved by -0.00466 -0.01426 0.00000; energy -15521.791774
H1 0.00009 0.00225 -0.00081
H2 -0.00792 -0.02246 -0.02525
H3 0.00156 0.00078 0.00089
H4 0.00199 0.00076 0.00769
H5 -0.00073 -0.00090 -0.00063
H6 -0.00325 0.00061 0.00164
H7 -0.00067 0.00090 -0.00204
H8 -0.00006 0.00042 -0.00174
H9 -0.00058 0.00116 0.00074
H10 0.00172 0.00316 0.00091
H11 0.00084 -0.00104 0.00055
H12 0.11559 -0.20624 -0.17812
Li1 -0.00349 -0.01341 0.00193
Li2 0.00126 0.00122 -0.00064
Li3 0.00004 0.00003 -0.00039
Li4 0.00049 -0.00097 -0.00178
Li5 0.00002 -0.00079 0.00063
Li6 0.00018 0.00021 -0.00032
Li7 0.00125 0.00169 -0.00029
Li8 0.00010 0.00670 0.00066
Li9 0.00001 -0.00020 -0.00031
Li10 -0.00008 -0.00016 -0.00032
Li11 -0.00017 0.00551 -0.00034
Li12 0.00276 -0.00386 -0.00587
Li13 -0.00011 0.00028 -0.00020
Li14 -0.00118 0.00154 -0.00027
Li15 -0.00118 0.00113 -0.00011
Li16 0.00012 -0.00005 -0.00058
Li17 -0.00078 -0.00082 0.00066
Li18 0.00193 -0.00953 -0.00231
Li19 0.00000 0.00011 -0.00019
Li20 -0.00004 0.00007 -0.00016
Li21 -0.00799 -0.01731 -0.00398
Li22 -0.00025 -0.00046 -0.00040
Li23 0.00016 -0.00028 -0.00032
Li24 0.00070 -0.00073 0.00090
Li25 0.00063 -0.00087 -0.00157
Li26 -0.00009 0.00000 -0.00004
Li27 -0.00057 -0.00097 -0.00120
Li28 -0.00228 -0.00694 0.00021
Li29 0.00004 -0.00005 0.00007
Li30 0.00001 -0.00003 -0.00005
N1 -0.00505 -0.01097 -0.00650
N2 -0.00055 -0.00284 -0.00206
N3 -0.00781 -0.01259 -0.00210
N4 -0.00073 -0.00556 0.00694
N5 -0.08416 0.29448 0.20747
N6 -0.00273 0.00385 0.00140
O1 0.00001 -0.00023 0.00044
O2 -0.00001 -0.00028 0.00085
O3 0.00119 -0.00680 0.00884
O4 0.00049 -0.00083 0.00048
O5 -0.00011 0.00006 0.00096
O6 0.00008 -0.00063 0.00003
O7 0.00007 -0.00647 -0.00699
O8 -0.00044 -0.00036 0.00094
O9 -0.00006 0.00007 0.00062
O10 -0.00001 0.00100 0.00044
O11 -0.00047 0.00658 0.00071
O12 0.00016 0.00110 0.00025

N5 moved by 0.00233 0.00235 0.01463; energy -15521.789214
H1 0.00033 -0.00001 0.00078
H2 0.25794 -0.03007 0.25513
H3 -0.00189 -0.00196 0.00068
H4 -0.00104 -0.00039 -0.00034
H5 0.00130 0.00202 -0.00116
H6 0.00042 -0.00006 -0.00008
H7 -0.00008 0.00149 -0.00103
H8 -0.00066 0.00020 0.00289
H9 -0.00034 -0.00155 0.00072
H10 -0.00035 0.00170 0.00129
H11 -0.00028 -0.00266 0.00052
H12 -0.09746 0.20525 0.22353
Li1 -0.00275 -0.00086 0.01386
Li2 0.00001 0.00002 -0.00210
Li3 0.00002 0.00005 -0.00247
Li4 -0.00010 0.00097 -0.00300
Li5 -0.00011 -0.00068 -0.00225
Li6 0.00018 0.00009 -0.00222
Li7 0.00001 -0.00006 -0.00170
Li8 0.00009 -0.00058 0.00320
Li9 -0.00005 0.00004 -0.00219
Li10 -0.00002 0.00007 -0.00219
Li11 -0.00055 -0.00076 0.00322
Li12 0.00530 0.00429 0.00612
Li13 -0.00010 0.00015 -0.00212
Li14 0.00005 -0.00019 -0.00165
Li15 0.00016 -0.00026 -0.00178
Li16 0.00016 0.00014 -0.00247
Li17 -0.00018 -0.00096 -0.00296
Li18 -0.00613 0.00414 0.01216
Li19 0.00003 -0.00006 -0.00209
Li20 -0.00005 -0.00013 -0.00206
Li21 0.01440 0.01247 0.02099
Li22 -0.00013 -0.00074 -0.00314
Li23 0.00017 -0.00016 -0.00218
Li24 0.00005 -0.00091 -0.00288
Li25 -0.00013 0.00073 -0.00322
Li26 -0.00008 0.00000 -0.00212
Li27 0.00000 0.00096 -0.00276
Li28 0.00644 -0.00453 0.01095
Li29 0.00009 -0.00009 -0.00207
Li30 -0.00004 -0.00006 -0.00219
N1 0.00403 -0.00253 -0.00526
N2 0.00156 0.00475 0.00349
N3 -0.00114 0.00315 -0.00929
N4 -0.00129 -0.00490 0.00239
N5 -0.17605 -0.18754 -0.54922
N6 -0.00144 0.00005 0.00494
O1 0.00001 -0.00025 0.00448
O2 -0.00003 -0.00004 0.00406
O3 0.00020 -0.00659 0.00244
O4 0.00048 -0.00005 0.00454
O5 -0.00011 0.00003 0.00472
O6 0.00008 0.00035 0.00424
O7 -0.00032 0.00670 0.00295
O8 -0.00045 0.00010 0.00455
O9 -0.00006 0.00014 0.00469
O10 -0.00004 -0.00011 0.00501
O11 -0.00058 -0.00070 0.00706
O12 0.00044 0.00042 0.00456

N5 moved by -0.00233 -0.00235 -0.01463; energy -15521.789190
H1 0.00057 0.00132 -0.00152
H2 -0.27794 0.03591 -0.26105
H3 0.00144 0.00244 -0.00093
H4 0.00096 0.00105 0.00076
H5 -0.00122 -0.00151 -0.00034
H6 -0.00014 -0.00020 0.00025
H7 0.00128 -0.00120 -0.00022
H8 0.00081 -0.00006 -0.00188
H9 0.00023 0.00084 -0.00075
H10 0.00019 -0.00114 -0.00057
H11 -0.00076 0.00144 -0.00014
H12 0.10720 -0.21779 -0.22577
Li1 0.00241 0.00056 -0.01269
Li2 0.00038 0.00034 0.00175
Li3 0.00003 0.00011 0.00213
Li4 -0.00001 -0.00100 0.00248
Li5 -0.00044 0.00025 0.00322
Li6 0.00013 0.00019 0.00219
Li7 0.00003 0.00012 0.00165
Li8 0.00014 0.00061 -0.00278
Li9 0.00005 -0.00022 0.00240
Li10 -0.00011 -0.00017 0.00238
Li11 0.00013 0.00055 -0.00302
Li12 -0.00535 -0.00485 -0.00702
Li13 -0.00008 0.00027 0.00233
Li14 0.00003 -0.00002 0.00157
Li15 -0.00048 0.00048 0.00222
Li16 0.00014 -0.00012 0.00216
Li17 -0.00007 0.00083 0.00251
Li18 0.00521 -0.00315 -0.01112
Li19 0.00001 -0.00008 0.00235
Li20 -0.00004 -0.00014 0.00238
Li21 -0.01283 -0.01105 -0.01883
Li22 0.00035 0.00080 0.00239
Li23 0.00014 -0.00035 0.00224
Li24 0.00000 0.00097 0.00283
Li25 0.00043 -0.00126 0.00234
Li26 -0.00006 0.00008 0.00246
Li27 -0.00009 -0.00101 0.00266
Li28 -0.00526 0.00364 -0.01030
Li29 0.00000 0.00018 0.00257
Li30 0.00004 0.00019 0.00244
N1 -0.00452 0.00203 0.00378
N2 -0.00120 -0.00566 -0.00186
N3 0.00237 -0.00333 0.00673
N4 -0.00115 0.00307 -0.00197
N5 0.18422 0.19341 0.55630
N6 0.00196 0.00243 -0.00406
O1 0.00001 -0.00034 -0.00471
O2 -0.00002 0.00060 -0.00451
O3 0.00008 0.00650 -0.00257
O4 0.00049 -0.00077 -0.00466
O5 -0.00011 0.00016 -0.00427
O6 0.00007 -0.00033 -0.00452
O7 0.00029 -0.00664 -0.00335
O8 -0.00026 -0.00007 -0.00420
O9 -0.00006 0.00006 -0.00447
O10 -0.00001 -0.00005 -0.00506
O11 0.00034 0.00032 -0.00721
O12 -0.00003 0.00076 -0.00513

N6 moved by 0.01500 0.00000 0.00000; energy -15521.788674
H1 0.00127 -0.00018 -0.00101
H2 -0.00058 -0.00100 0.00024
H3 0.00100 0.00261 -0.00378
H4 -0.00062 0.00059 -0.00053
H5 0.54930 0.14327 0.13019
H6 0.00025 -0.00009 0.00003
H7 0.00010 0.00048 -0.00088
H8 -0.00026 -0.00003 0.00036
H9 0.00106 -0.00460 0.00042
H10 0.00012 0.00059 0.00045
H11 0.06019 0.08535 -0.05516
H12 -0.00063 -0.00257 0.00152
Li1 -0.00015 -0.00031 0.00046
Li2 0.00051 0.00090 -0.00074
Li3 -0.00021 -0.00001 0.00054
Li4 -0.00005 -0.00006 -0.00010
Li5 0.00556 -0.00457 -0.00450
Li6 0.00021 0.00010 0.00019
Li7 0.00002 0.00006 0.00010
Li8 0.00000 0.00016 0.00034
Li9 0.00001 -0.00010 0.00029
Li10 -0.00007 -0.00006 0.00027
Li11 -0.00009 0.00007 0.00014
Li12 0.01408 -0.00734 -0.00728
Li13 -0.00021 0.00012 0.00031
Li14 0.00004 -0.00008 0.00008
Li15 -0.00060 -0.00045 -0.00013
Li16 -0.00048 -0.00013 0.00090
Li17 -0.00012 -0.00005 -0.00004
Li18 -0.00022 0.00040 0.00059
Li19 0.00000 -0.00002 0.00025
Li20 -0.00002 -0.00009 0.00030
Li21 0.00031 0.00022 0.00120
Li22 0.01320 0.00648 0.00626
Li23 0.00054 0.00001 0.00004
Li24 0.00002 0.00005 0.00014
Li25 0.01301 -0.00202 0.00243
Li26 0.00022 -0.00013 -0.00012
Li27 -0.00005 -0.00007 0.00010
Li28 0.00044 -0.00035 0.00035
Li29 0.00006 0.00002 0.00037
Li30 -0.00001 0.00004 0.00024
N1 -0.00030 -0.00047 -0.00009
N2 0.01120 0.00333 0.00559
N3 0.00000 -0.00039 -0.00139
N4 0.00202 -0.00849 0.00127
N5 0.00181 0.00224 -0.00339
N6 -0.67661 -0.21475 -0.07483
O1 0.00000 -0.00003 -0.00045
O2 -0.00002 0.00029 -0.00052
O3 0.00010 0.00010 -0.00028
O4 -0.00112 -0.00106 -0.00040
O5 -0.00013 -0.00008 -0.00014
O6 0.00008 -0.00001 -0.00042
O7 -0.00003 -0.00023 -0.00052
O8 -0.00129 0.00161 -0.00126
O9 0.00006 0.00004 -0.00018
O10 -0.00002 -0.00006 -0.00035
O11 0.00006 -0.00009 -0.00054
O12 0.00698 0.00090 0.00303

N6 moved by -0.01500 0.00000 0.00000; energy -15521.788926
H1 -0.00033 0.00149 0.00030
H2 0.00049 0.00138 0.00095
H3 -0.00142 -0.00207 0.00349
H4 0.00053 0.00004 0.00103
H5 -0.50128 -0.12265 -0.11864
H6 0.00001 -0.00018 0.00017
H7 0.00107 -0.00033 -0.00044
H8 0.00042 0.00020 0.00066
H9 -0.00116 0.00380 -0.00044
H10 -0.00028 -0.00003 0.00031
H11 -0.05747 -0.08134 0.05154
H12 0.00146 0.00226 -0.00043
Li1 0.00014 0.00028 0.00049
Li2 -0.00010 -0.00057 0.00039
Li3 0.00027 0.00018 -0.00090
Li4 -0.00006 0.00002 -0.00044
Li5 -0.00563 0.00393 0.00497
Li6 0.00012 0.00016 -0.00022
Li7 0.00002 0.00001 -0.00016
Li8 0.00023 -0.00010 0.00006
Li9 -0.00001 -0.00007 -0.00009
Li10 -0.00006 -0.00003 -0.00010
Li11 -0.00032 -0.00027 0.00004
Li12 -0.01448 0.00733 0.00726
Li13 0.00001 0.00028 -0.00011
Li14 0.00004 -0.00013 -0.00017
Li15 0.00027 0.00060 0.00058
Li16 0.00076 0.00015 -0.00118
Li17 -0.00013 -0.00009 -0.00041
Li18 0.00001 -0.00008 0.00000
Li19 0.00005 -0.00012 0.00000
Li20 -0.00006 -0.00017 0.00001
Li21 0.00008 0.00006 0.00016
Li22 -0.01335 -0.00697 -0.00773
Li23 -0.00023 -0.00051 0.00001
Li24 0.00003 0.00001 -0.00020
Li25 -0.01277 0.00196 -0.00382
Li26 -0.00037 0.00023 0.00043
Li27 -0.00004 0.00001 -0.00021
Li28 0.00004 0.00013 -0.00018
Li29 0.00003 0.00007 0.00011
Li30 0.00001 0.00009 0.00000
N1 -0.00017 -0.00008 -0.00144
N2 -0.01068 -0.00432 -0.00393
N3 0.00130 0.00019 -0.00122
N4 -0.00432 0.00678 -0.00083
N5 -0.00379 -0.00216 0.00169
N6 0.62516 0.19164 0.06776
O1 0.00002 -0.00055 0.00024
O2 -0.00002 0.00027 0.00010
O3 0.00020 -0.00015 0.00019
O4 0.00208 0.00037 0.00045
O5 -0.00008 0.00029 0.00060
O6 0.00007 0.00003 0.00017
O7 0.00000 0.00023 0.00010
O8 0.00052 -0.00150 0.00154
O9 -0.00017 0.00015 0.00042
O10 -0.00002 -0.00009 0.00031
O11 -0.00028 -0.00027 0.00036
O12 -0.00641 0.00023 -0.00367

N6 moved by 0.00466 0.01426 0.00000; energy -15521.789165
H1 0.00177 -0.00032 0.00080
H2 -0.00169 0.00155 0.00063
H3 -0.00043 -0.00111 0.00380
H4 0.00013 0.00101 0.00080
H5 0.34003 0.11434 0.05642
H6 0.00023 -0.00123 0.00066
H7 0.00067 0.00047 -0.00063
H8 -0.00197 -0.00149 -0.00054
H9 -0.00213 -0.00278 0.00132
H10 -0.00027 -0.00112 0.00042
H11 0.05601 0.33156 -0.27806
H12 0.00119 -0.00052 0.00198
Li1 0.00010 0.00027 0.00034
Li2 0.00061 -0.00534 0.00017
Li3 0.00046 0.00090 -0.00134
Li4 -0.00006 -0.00002 -0.00067
Li5 0.00103 0.00875 -0.00270
Li6 0.00130 -0.00134 -0.00039
Li7 0.00002 -0.00003 -0.00049
Li8 0.00085 -0.00078 -0.00042
Li9 0.00003 -0.00028 -0.00036
Li10 -0.00009 -0.00024 -0.00039
Li11 -0.00084 -0.00079 -0.00026
Li12 0.00064 0.01182 0.00483
Li13 -0.00129 -0.00128 -0.00027
Li14 0.00004 -0.00017 -0.00052
Li15 -0.00049 -0.00541 0.00069
Li16 -0.00098 0.00050 0.00169
Li17 -0.00014 0.00000 -0.00073
Li18 -0.00061 0.00074 -0.00068
Li19 -0.00002 0.00003 -0.00023
Li20 -0.00001 -0.00005 -0.00020
Li21 0.00070 0.00057 -0.00036
Li22 0.00629 0.01122 0.00448
Li23 0.00092 0.00046 0.00076
Li24 0.00004 0.00010 -0.00054
Li25 0.00163 0.01246 -0.00372
Li26 -0.00047 0.00092 -0.00138
Li27 -0.00003 -0.00003 -0.00046
Li28 0.00016 0.00023 -0.00017
Li29 0.00005 0.00015 -0.00036
Li30 0.00000 0.00018 -0.00048
N1 -0.00069 0.00010 -0.00161
N2 0.00270 0.01273 -0.00219
N3 0.00151 0.00405 0.00347
N4 -0.00747 0.00400 -0.00135
N5 -0.00092 -0.00164 -0.00233
N6 -0.40089 -0.50045 0.20554
O1 0.00004 0.00029 0.00115
O2 -0.00003 0.00034 0.00061
O3 0.00011 0.00041 0.00079
O4 0.00023 0.00636 0.00928
O5 -0.00019 0.00068 0.00081
O6 0.00008 -0.00004 0.00085
O7 0.00002 0.00012 0.00091
O8 -0.00091 0.00597 -0.00499
O9 0.00002 -0.00087 0.00094
O10 -0.00002 -0.00008 0.00098
O11 -0.00004 -0.00062 0.00083
O12 0.00305 -0.00520 0.00286

N6 moved by -0.00466 -0.01426 0.00000; energy -15521.789042
H1 -0.00081 0.00162 -0.00154
H2 0.00158 -0.00114 0.00060
H3 -0.00011 0.00154 -0.00407
H4 -0.00025 -0.00040 -0.00031
H5 -0.32394 -0.11683 -0.05464
H6 0.00003 0.00098 -0.00047
H7 0.00050 -0.00019 -0.00062
H8 0.00208 0.00165 0.00155
H9 0.00205 0.00212 -0.00141
H10 0.00012 0.00167 0.00032
H11 -0.05958 -0.35130 0.30522
H12 -0.00033 0.00017 -0.00090
Li1 -0.00012 -0.00031 0.00060
Li2 -0.00023 0.00573 -0.00046
Li3 -0.00042 -0.00078 0.00096
Li4 -0.00004 -0.00002 0.00013
Li5 -0.00154 -0.00928 0.00374
Li6 -0.00099 0.00163 0.00035
Li7 0.00002 0.00010 0.00042
Li8 -0.00061 0.00083 0.00081
Li9 -0.00003 0.00011 0.00055
Li10 -0.00003 0.00015 0.00055
Li11 0.00043 0.00060 0.00043
Li12 -0.00089 -0.01238 -0.00523
Li13 0.00111 0.00171 0.00047
Li14 0.00004 -0.00004 0.00042
Li15 0.00018 0.00565 -0.00019
Li16 0.00128 -0.00044 -0.00203
Li17 -0.00012 -0.00014 0.00027
Li18 0.00040 -0.00040 0.00127
Li19 0.00006 -0.00017 0.00046
Li20 -0.00007 -0.00022 0.00049
Li21 -0.00030 -0.00028 0.00170
Li22 -0.00677 -0.01192 -0.00597
Li23 -0.00061 -0.00094 -0.00075
Li24 0.00001 -0.00004 0.00047
Li25 -0.00154 -0.01277 0.00259
Li26 0.00034 -0.00087 0.00169
Li27 -0.00005 -0.00003 0.00034
Li28 0.00032 -0.00046 0.00033
Li29 0.00005 -0.00007 0.00083
Li30 0.00001 -0.00005 0.00071
N1 0.00024 -0.00062 0.00012
N2 -0.00238 -0.01374 0.00382
N3 -0.00020 -0.00420 -0.00597
N4 0.00514 -0.00594 0.00172
N5 -0.00105 0.00171 0.00056
N6 0.38880 0.52509 -0.23387
O1 -0.00001 -0.00086 -0.00135
O2 -0.00002 0.00022 -0.00101
O3 0.00018 -0.00045 -0.00085
O4 0.00075 -0.00710 -0.00953
O5 -0.00002 -0.00050 -0.00032
O6 0.00007 0.00006 -0.00108
O7 -0.00005 -0.00013 -0.00130
O8 0.00016 -0.00598 0.00530
O9 -0.00014 0.00108 -0.00065
O10 -0.00002 -0.00008 -0.00099
O11 -0.00018 0.00027 -0.00100
O12 -0.00255 0.00640 -0.00331

N6 moved by 0.00233 0.00235 0.01463; energy -15521.791134
H1 0.00067 -0.00165 0.00049
H2 -0.00294 -0.00045 -0.00063
H3 0.00149 0.00063 0.00141
H4 -0.00111 0.00285 0.00187
H5 0.19391 0.03028 0.07303
H6 -0.00057 -0.00073 0.00153
H7 0.00167 0.00043 0.00272
H8 -0.00258 -0.00305 0.00106
H9 -0.00143 -0.00131 0.00070
H10 -0.00028 -0.00004 0.00177
H11 0.00109 -0.20545 0.19910
H12 0.00143 0.00243 0.00186
Li1 0.00024 0.00098 -0.00206
Li2 0.00038 -0.00175 0.00280
Li3 0.00023 -0.00051 -0.00353
Li4 -0.00008 0.00011 -0.00275
Li5 -0.00207 0.00366 0.01134
Li6 0.00069 -0.00049 -0.00175
Li7 0.00002 0.00002 -0.00245
Li8 0.00056 -0.00044 -0.00185
Li9 0.00001 -0.00015 -0.00231
Li10 -0.00007 -0.00012 -0.00232
Li11 -0.00038 -0.00027 -0.00181
Li12 -0.00335 0.00652 0.01737
Li13 -0.00060 -0.00043 -0.00164
Li14 0.00004 -0.00013 -0.00247
Li15 -0.00030 -0.00096 0.00317
Li16 0.00014 0.00179 -0.00279
Li17 -0.00015 -0.00017 -0.00277
Li18 -0.00008 -0.00068 -0.00300
Li19 0.00004 0.00011 -0.00234
Li20 -0.00006 0.00003 -0.00231
Li21 0.00036 -0.00087 -0.00269
Li22 0.00336 0.00758 0.01505
Li23 0.00042 0.00098 -0.00249
Li24 0.00005 -0.00007 -0.00257
Li25 0.00741 -0.00326 0.01440
Li26 -0.00030 -0.00050 -0.00316
Li27 -0.00001 0.00009 -0.00253
Li28 -0.00018 0.00125 -0.00279
Li29 0.00002 -0.00005 -0.00233
Li30 0.00003 -0.00002 -0.00244
N1 0.00089 -0.00329 -0.00118
N2 0.00195 0.00431 -0.00520
N3 0.00166 0.00727 0.00295
N4 -0.00291 0.00104 -0.00963
N5 -0.00111 -0.00080 0.00337
N6 -0.20058 0.14962 -0.33904
O1 0.00003 0.00029 0.00480
O2 -0.00003 0.00019 0.00465
O3 0.00013 -0.00025 0.00471
O4 0.00099 0.00896 0.00640
O5 -0.00013 0.00006 0.00484
O6 0.00008 0.00004 0.00489
O7 -0.00001 0.00046 0.00465
O8 -0.00036 -0.00270 0.00075
O9 -0.00002 -0.00029 0.00553
O10 -0.00002 -0.00001 0.00501
O11 0.00000 -0.00042 0.00537
O12 0.00169 -0.00062 0.00722

N6 moved by -0.00233 -0.00235 -0.01463; energy -15521.791066
H1 0.00025 0.00291 -0.00117
H2 0.00268 0.00080 0.00182
H3 -0.00196 -0.00019 -0.00155
H4 0.00097 -0.00214 -0.00134
H5 -0.19165 -0.03044 -0.08037
H6 0.00081 0.00046 -0.00131
H7 -0.00045 -0.00015 -0.00395
H8 0.00269 0.00316 0.00001
H9 0.00129 0.00065 -0.00072
H10 0.00012 0.00062 -0.00098
H11 -0.00467 0.19304 -0.19912
H12 -0.00055 -0.00274 -0.00072
Li1 -0.00025 -0.00099 0.00296
Li2 0.00002 0.00209 -0.00315
Li3 -0.00019 0.00066 0.00314
Li4 -0.00002 -0.00014 0.00218
Li5 0.00231 -0.00464 -0.01098
Li6 -0.00037 0.00076 0.00168
Li7 0.00002 0.00005 0.00236
Li8 -0.00032 0.00049 0.00222
Li9 -0.00001 -0.00002 0.00247
Li10 -0.00006 0.00003 0.00246
Li11 -0.00004 0.00008 0.00196
Li12 0.00278 -0.00674 -0.01743
Li13 0.00042 0.00084 0.00181
Li14 0.00004 -0.00008 0.00235
Li15 -0.00002 0.00117 -0.00273
Li16 0.00015 -0.00176 0.00242
Li17 -0.00010 0.00004 0.00228
Li18 -0.00014 0.00098 0.00354
Li19 0.00001 -0.00025 0.00255
Li20 -0.00002 -0.00030 0.00258
Li21 0.00005 0.00112 0.00399
Li22 -0.00423 -0.00866 -0.01676
Li23 -0.00011 -0.00147 0.00250
Li24 0.00000 0.00013 0.00248
Li25 -0.00777 0.00353 -0.01578
Li26 0.00017 0.00059 0.00345
Li27 -0.00007 -0.00014 0.00239
Li28 0.00067 -0.00145 0.00290
Li29 0.00008 0.00014 0.00278
Li30 -0.00003 0.00015 0.00264
N1 -0.00132 0.00265 -0.00035
N2 -0.00170 -0.00519 0.00669
N3 -0.00034 -0.00727 -0.00550
N4 0.00054 -0.00292 0.00993
N5 -0.00077 0.00089 -0.00504
N6 0.20297 -0.13479 0.34757
O1 -0.00001 -0.00087 -0.00493
O2 -0.00002 0.00037 -0.00500
O3 0.00017 0.00019 -0.00472
O4 -0.00002 -0.00976 -0.00644
O5 -0.00008 0.00014 -0.00430
O6 0.00007 -0.00002 -0.00507
O7 -0.00003 -0.00045 -0.00500
O8 -0.00037 0.00270 -0.00035
O9 -0.00009 0.00049 -0.00521
O10 -0.00002 -0.00015 -0.00497
O11 -0.00021 0.00007 -0.00546
O12 -0.00127 0.00177 -0.00771

O1 moved by 0.01500 0.00000 0.00000; energy -15521.792672
H1 0.00044 0.00065 -0.00036
H2 -0.00006 0.00019 0.00063
H3 -0.00023 0.00023 -0.00020
H4 -0.00006 0.00032 0.00026
H5 0.00003 0.00027 -0.00077
H6 0.00012 -0.00013 0.00010
H7 0.00060 0.00015 -0.00061
H8 0.00007 0.00008 0.00052
H9 -0.00004 -0.00035 0.00006
H10 -0.00008 0.00028 0.00038
H11 -0.00052 -0.00061 0.00020
H12 0.00043 -0.00017 0.00055
Li1 -0.00001 -0.00002 0.00046
Li2 0.00022 0.00016 0.00051
Li3 0.01106 -0.00001 0.00002
Li4 0.00000 0.00012 0.00067
Li5 -0.00029 -0.00015 0.00115
Li6 0.00659 -0.00361 0.00397
Li7 -0.00004 0.00011 -0.00004
Li8 0.00012 0.00003 0.00020
Li9 0.01302 0.00214 0.00208
Li10 0.01234 -0.00162 -0.00120
Li11 -0.00021 -0.00009 0.00009
Li12 -0.00004 -0.00030 -0.00032
Li13 0.01114 -0.00001 0.00006
Li14 -0.00001 -0.00015 -0.00005
Li15 -0.00014 0.00019 -0.00045
Li16 0.00013 0.00088 -0.00018
Li17 -0.00007 -0.00021 0.00069
Li18 -0.00011 0.00017 0.00028
Li19 0.00019 0.00152 0.00013
Li20 0.00006 -0.00149 0.00016
Li21 0.00020 0.00014 0.00069
Li22 0.00017 -0.00001 -0.00107
Li23 0.00019 -0.00133 0.00001
Li24 0.00004 0.00010 -0.00084
Li25 0.00006 -0.00032 -0.00045
Li26 0.00686 -0.00337 -0.00344
Li27 -0.00002 -0.00015 -0.00098
Li28 0.00024 -0.00011 0.00010
Li29 0.01376 0.00290 -0.00233
Li30 0.01073 0.00013 -0.00008
N1 -0.00022 -0.00027 -0.00077
N2 0.00044 -0.00053 0.00083
N3 0.00066 -0.00008 -0.00129
N4 -0.00123 -0.00092 0.00019
N5 -0.00099 0.00004 -0.00091
N6 0.00024 0.00125 0.00047
O1 -0.13444 0.00263 0.00140
O2 -0.00250 0.00028 -0.00022
O3 0.00011 -0.00004 -0.00005
O4 0.01409 -0.00005 0.00009
O5 0.01448 -0.00001 0.00006
O6 -0.00238 -0.00006 -0.00004
O7 -0.00006 0.00001 -0.00020
O8 -0.00292 0.00037 -0.00014
O9 0.01452 0.00023 0.00028
O10 0.01543 -0.00004 -0.00020
O11 0.00020 -0.00017 -0.00010
O12 -0.00236 0.00088 -0.00002

O1 moved by -0.01500 0.00000 0.00000; energy -15521.792671
H1 0.00045 0.00064 -0.00037
H2 -0.00006 0.00019 0.00063
H3 -0.00026 0.00022 -0.00004
H4 -0.00005 0.00031 0.00026
H5 0.00003 0.00029 -0.00074
H6 0.00013 -0.00013 0.00010
H7 0.00059 0.00016 -0.00064
H8 0.00007 0.00008 0.00051
H9 -0.00007 -0.00036 -0.00010
H10 -0.00008 0.00028 0.00038
H11 -0.00051 -0.00062 0.00020
H12 0.00043 -0.00017 0.00055
Li1 -0.00001 -0.00001 0.00049
Li2 0.00014 0.00022 -0.00085
Li3 -0.01156 0.00071 0.00017
Li4 -0.00008 -0.00015 -0.00120
Li5 -0.00029 -0.00031 -0.00021
Li6 -0.00684 0.00349 -0.00359
Li7 0.00009 -0.00004 -0.00003
Li8 0.00012 0.00003 0.00020
Li9 -0.01371 -0.00302 -0.00252
Li10 -0.01179 0.00088 0.00078
Li11 -0.00021 -0.00010 0.00009
Li12 -0.00004 -0.00029 -0.00032
Li13 -0.01078 -0.00009 0.00066
Li14 0.00009 -0.00006 -0.00004
Li15 -0.00015 0.00004 0.00089
Li16 0.00016 -0.00086 -0.00018
Li17 -0.00016 0.00006 -0.00114
Li18 -0.00011 0.00016 0.00032
Li19 -0.00015 -0.00166 0.00014
Li20 -0.00014 0.00123 0.00017
Li21 0.00020 0.00014 0.00066
Li22 0.00009 0.00006 0.00029
Li23 0.00013 0.00082 0.00000
Li24 -0.00002 -0.00005 0.00078
Li25 0.00025 -0.00021 -0.00045
Li26 -0.00644 0.00386 0.00418
Li27 -0.00009 0.00011 0.00086
Li28 0.00024 -0.00011 0.00006
Li29 -0.01298 -0.00211 0.00218
Li30 -0.01138 0.00060 -0.00025
N1 -0.00023 -0.00027 -0.00077
N2 -0.00006 -0.00031 0.00083
N3 0.00066 -0.00008 -0.00129
N4 -0.00121 -0.00098 0.00023
N5 -0.00100 0.00004 -0.00091
N6 0.00027 0.00119 0.00043
O1 0.13444 -0.00318 -0.00101
O2 0.00245 0.00036 -0.00014
O3 0.00019 -0.00002 -0.00003
O4 -0.01312 -0.00077 0.00006
O5 -0.01469 -0.00005 0.00042
O6 0.00253 0.00000 -0.00014
O7 0.00002 0.00001 -0.00021
O8 0.00221 -0.00026 0.00044
O9 -0.01464 0.00023 -0.00003
O10 -0.01547 -0.00011 -0.00012
O11 -0.00042 -0.00018 -0.00010
O12 0.00276 0.00022 -0.00059

O1 moved by 0.00466 0.01426 0.00000; energy -15521.792597
H1 0.00034 0.00076 -0.00040
H2 -0.00009 0.00017 0.00059
H3 -0.00025 0.00025 -0.00025
H4 -0.00008 0.00037 0.00027
H5 0.00022 -0.00001 -0.00087
H6 0.00012 -0.00014 0.00013
H7 0.00078 -0.00013 -0.00052
H8 0.00005 0.00008 0.00054
H9 -0.00006 -0.00034 0.00011
H10 -0.00007 0.00028 0.00036
H11 -0.00063 -0.00049 0.00025
H12 0.00044 -0.00013 0.00052
Li1 0.00002 0.00016 0.00024
Li2 -0.00072 0.00141 0.00155
Li3 0.00280 0.01510 -0.00133
Li4 0.00089 0.00124 -0.00183
Li5 0.00070 0.00097 -0.00108
Li6 -0.00122 0.00995 0.00643
Li7 0.00168 -0.00246 -0.00002
Li8 0.00017 -0.00031 0.00022
Li9 0.00647 0.01732 0.00097
Li10 0.00222 0.01535 -0.00094
Li11 -0.00026 -0.00044 0.00008
Li12 -0.00007 -0.00051 -0.00031
Li13 0.00321 0.01473 0.00176
Li14 -0.00163 -0.00258 -0.00004
Li15 0.00082 0.00127 0.00177
Li16 0.00039 -0.00701 -0.00018
Li17 -0.00105 0.00113 0.00190
Li18 -0.00012 0.00031 0.00050
Li19 0.00060 -0.00885 0.00015
Li20 -0.00047 -0.00945 0.00019
Li21 0.00020 0.00026 0.00085
Li22 -0.00080 0.00129 -0.00211
Li23 0.00004 -0.00899 0.00000
Li24 0.00095 0.00127 0.00144
Li25 -0.00145 -0.00282 -0.00046
Li26 -0.00086 0.01048 -0.00574
Li27 -0.00096 0.00115 -0.00217
Li28 0.00022 0.00007 -0.00012
Li29 0.00765 0.01850 -0.00170
Li30 0.00267 0.01505 0.00150
N1 -0.00020 -0.00028 -0.00070
N2 0.00043 -0.00176 0.00083
N3 0.00066 -0.00001 -0.00139
N4 -0.00097 -0.00042 -0.00025
N5 -0.00099 -0.00003 -0.00086
N6 0.00050 0.00171 0.00091
O1 -0.03901 -0.13884 -0.00039
O2 -0.00077 0.01004 0.01097
O3 0.00013 0.00087 0.00058
O4 0.00444 -0.00905 -0.00009
O5 0.00435 0.01738 -0.00015
O6 -0.00067 0.00966 -0.01141
O7 -0.00004 0.00084 -0.00083
O8 -0.00029 0.00925 -0.01159
O9 0.00453 0.01744 0.00049
O10 0.00478 -0.00917 0.00003
O11 -0.00001 -0.00170 -0.00009
O12 0.00024 0.00983 0.01164

O1 moved by -0.00466 -0.01426 0.00000; energy -15521.792605
H1 0.00056 0.00052 -0.00032
H2 -0.00004 0.00021 0.00066
H3 -0.00023 0.00020 0.00001
H4 -0.00003 0.00026 0.00024
H5 -0.00016 0.00056 -0.00065
H6 0.00013 -0.00012 0.00006
H7 0.00041 0.00044 -0.00074
H8 0.00010 0.00009 0.00048
H9 -0.00005 -0.00038 -0.00014
H10 -0.00008 0.00027 0.00039
H11 -0.00041 -0.00074 0.00016
H12 0.00042 -0.00020 0.00059
Li1 -0.00004 -0.00020 0.00071
Li2 0.00112 -0.00107 -0.00190
Li3 -0.00302 -0.01470 0.00122
Li4 -0.00100 -0.00132 0.00129
Li5 -0.00125 -0.00139 0.00204
Li6 0.00088 -0.01038 -0.00585
Li7 -0.00164 0.00252 -0.00003
Li8 0.00007 0.00036 0.00018
Li9 -0.00761 -0.01861 -0.00186
Li10 -0.00207 -0.01570 0.00088
Li11 -0.00015 0.00025 0.00011
Li12 -0.00002 -0.00009 -0.00033
Li13 -0.00313 -0.01457 -0.00132
Li14 0.00171 0.00237 -0.00003
Li15 -0.00114 -0.00108 -0.00133
Li16 -0.00009 0.00703 -0.00019
Li17 0.00079 -0.00123 -0.00235
Li18 -0.00009 0.00002 0.00009
Li19 -0.00056 0.00871 0.00013
Li20 0.00039 0.00918 0.00017
Li21 0.00020 0.00002 0.00050
Li22 0.00103 -0.00120 0.00134
Li23 0.00027 0.00848 -0.00001
Li24 -0.00089 -0.00118 -0.00151
Li25 0.00176 0.00229 -0.00046
Li26 0.00138 -0.00968 0.00668
Li27 0.00088 -0.00125 0.00206
Li28 0.00026 -0.00030 0.00028
Li29 -0.00642 -0.01730 0.00110
Li30 -0.00293 -0.01465 -0.00149
N1 -0.00025 -0.00026 -0.00085
N2 -0.00005 0.00093 0.00082
N3 0.00065 -0.00015 -0.00118
N4 -0.00147 -0.00145 0.00067
N5 -0.00101 0.00010 -0.00096
N6 0.00001 0.00071 0.00000
O1 0.03903 0.13825 0.00105
O2 0.00075 -0.00946 -0.01153
O3 0.00017 -0.00090 -0.00067
O4 -0.00347 0.00823 -0.00012
O5 -0.00472 -0.01721 0.00063
O6 0.00080 -0.00966 0.01103
O7 0.00000 -0.00086 0.00041
O8 -0.00041 -0.00919 0.01209
O9 -0.00449 -0.01721 -0.00024
O10 -0.00483 0.00901 0.00005
O11 -0.00021 0.00135 -0.00009
O12 0.00015 -0.00868 -0.01206

O1 moved by 0.00233 0.00235 0.01463; energy -15521.792561
H1 0.00034 0.00154 -0.00097
H2 0.00014 0.00033 -0.00016
H3 -0.00093 0.00037 -0.00012
H4 -0.00045 -0.00001 -0.00016
H5 0.00053 0.00014 -0.00164
H6 0.00051 0.00021 -0.00029
H7 0.00014 0.00020 -0.00146
H8 -0.00013 -0.00002 -0.00025
H9 0.00063 -0.00049 0.00006
H10 -0.00006 -0.00009 -0.00032
H11 -0.00044 -0.00149 -0.00039
H12 0.00038 0.00016 -0.00014
Li1 -0.00016 -0.00051 -0.00297
Li2 0.00026 0.00202 -0.00411
Li3 0.00068 0.00190 0.01894
Li4 0.00048 -0.00189 -0.00500
Li5 -0.00001 -0.00154 -0.00391
Li6 0.00379 0.00623 0.01623
Li7 0.00028 -0.00035 -0.00185
Li8 0.00025 -0.00012 -0.00297
Li9 0.00488 0.00339 0.02137
Li10 0.00011 0.00169 0.01982
Li11 0.00000 0.00009 -0.00311
Li12 -0.00004 -0.00031 -0.00368
Li13 0.00221 0.00360 0.01922
Li14 -0.00023 -0.00051 -0.00195
Li15 -0.00009 0.00182 -0.00379
Li16 0.00019 -0.00105 0.00502
Li17 0.00010 0.00218 -0.00435
Li18 -0.00004 0.00043 -0.00326
Li19 0.00014 -0.00133 0.00632
Li20 -0.00011 -0.00179 0.00623
Li21 0.00012 0.00039 -0.00262
Li22 -0.00024 -0.00142 -0.00504
Li23 0.00013 -0.00180 0.00591
Li24 -0.00009 0.00221 -0.00433
Li25 -0.00012 -0.00069 -0.00295
Li26 -0.00247 -0.00327 0.01381
Li27 -0.00055 -0.00194 -0.00507
Li28 0.00004 -0.00023 -0.00333
Li29 -0.00013 0.00262 0.02093
Li30 0.00217 0.00410 0.01939
N1 -0.00019 -0.00017 0.00363
N2 0.00026 -0.00064 0.00488
N3 0.00093 0.00033 0.00330
N4 -0.00085 -0.00225 0.00482
N5 -0.00124 -0.00046 0.00381
N6 -0.00004 0.00270 0.00522
O1 -0.01902 -0.02381 -0.14600
O2 -0.00041 0.01346 0.00456
O3 0.00014 0.00076 0.00633
O4 0.00260 -0.00180 0.01006
O5 0.00227 0.00275 -0.01761
O6 -0.00031 -0.00996 0.00099
O7 0.00000 -0.00055 0.00592
O8 -0.00116 -0.01022 0.00175
O9 0.00214 0.00308 -0.01757
O10 0.00227 -0.00156 0.00999
O11 -0.00010 -0.00040 0.00758
O12 0.00048 0.01400 0.00527

O1 moved by -0.00233 -0.00235 -0.01463; energy -15521.792565
H1 0.00056 -0.00026 0.00025
H2 -0.00026 0.00006 0.00142
H3 0.00045 0.00008 -0.00012
H4 0.00035 0.00065 0.00067
H5 -0.00047 0.00042 0.00013
H6 -0.00025 -0.00048 0.00049
H7 0.00104 0.00010 0.00022
H8 0.00028 0.00018 0.00128
H9 -0.00074 -0.00023 -0.00008
H10 -0.00010 0.00065 0.00108
H11 -0.00060 0.00025 0.00080
H12 0.00048 -0.00049 0.00125
Li1 0.00014 0.00048 0.00393
Li2 0.00014 -0.00164 0.00375
Li3 -0.00121 -0.00116 -0.01871
Li4 -0.00060 0.00187 0.00449
Li5 -0.00053 0.00109 0.00484
Li6 -0.00370 -0.00615 -0.01599
Li7 -0.00024 0.00042 0.00178
Li8 -0.00001 0.00017 0.00337
Li9 -0.00593 -0.00463 -0.02210
Li10 0.00032 -0.00231 -0.02013
Li11 -0.00041 -0.00029 0.00329
Li12 -0.00004 -0.00029 0.00305
Li13 -0.00185 -0.00375 -0.01846
Li14 0.00031 0.00031 0.00185
Li15 -0.00023 -0.00158 0.00421
Li16 0.00011 0.00106 -0.00529
Li17 -0.00036 -0.00235 0.00392
Li18 -0.00018 -0.00011 0.00385
Li19 -0.00010 0.00120 -0.00613
Li20 0.00003 0.00154 -0.00598
Li21 0.00028 -0.00011 0.00397
Li22 0.00046 0.00146 0.00424
Li23 0.00017 0.00128 -0.00581
Li24 0.00015 -0.00217 0.00429
Li25 0.00042 0.00015 0.00205
Li26 0.00303 0.00403 -0.01269
Li27 0.00049 0.00191 0.00500
Li28 0.00044 0.00001 0.00349
Li29 0.00046 -0.00231 -0.02063
Li30 -0.00268 -0.00346 -0.01964
N1 -0.00026 -0.00037 -0.00517
N2 0.00012 -0.00020 -0.00323
N3 0.00038 -0.00049 -0.00588
N4 -0.00159 0.00036 -0.00440
N5 -0.00075 0.00053 -0.00563
N6 0.00055 -0.00026 -0.00432
O1 0.01939 0.02358 0.14562
O2 0.00038 -0.01308 -0.00499
O3 0.00016 -0.00082 -0.00642
O4 -0.00155 0.00096 -0.01015
O5 -0.00250 -0.00244 0.01810
O6 0.00047 0.01005 -0.00116
O7 -0.00004 0.00055 -0.00633
O8 0.00044 0.01018 -0.00145
O9 -0.00224 -0.00300 0.01780
O10 -0.00240 0.00143 -0.01005
O11 -0.00013 0.00005 -0.00779
O12 -0.00007 -0.01265 -0.00580

O2 moved by 0.01500 0.00000 0.00000; energy -15521.792683
H1 0.00045 0.00064 -0.00036
H2 -0.00006 0.00019 0.00062
H3 -0.00024 0.00022 -0.00012
H4 -0.00004 0.00030 0.00020
H5 0.00003 0.00028 -0.00076
H6 0.00014 -0.00015 0.00015
H7 0.00059 0.00015 -0.00063
H8 0.00007 0.00008 0.00052
H9 -0.00005 -0.00036 -0.00002
H10 -0.00008 0.00027 0.00037
H11 -0.00052 -0.00062 0.00020
H12 0.00043 -0.00017 0.00056
Li1 0.00002 -0.00015 0.00144
Li2 0.00020 0.00018 -0.00018
Li3 -0.00003 0.00012 -0.00018
Li4 0.01284 0.00201 -0.00211
Li5 -0.00028 -0.00022 0.00047
Li6 0.00020 0.00015 0.00064
Li7 0.01374 -0.00317 -0.00302
Li8 0.00015 0.00011 0.00109
Li9 0.00849 0.00223 0.00237
Li10 0.00936 -0.00140 -0.00136
Li11 -0.00018 -0.00024 -0.00087
Li12 -0.00004 -0.00030 -0.00031
Li13 -0.00004 0.00017 -0.00063
Li14 0.01280 0.00183 0.00166
Li15 -0.00016 0.00012 0.00024
Li16 0.00015 -0.00009 -0.00038
Li17 0.00007 -0.00149 -0.00023
Li18 -0.00015 0.00011 0.00030
Li19 0.00507 0.00525 -0.00550
Li20 0.00851 -0.00252 0.00267
Li21 0.00015 0.00017 0.00068
Li22 0.00012 0.00003 -0.00039
Li23 0.00019 -0.00026 0.00070
Li24 0.00007 0.00137 -0.00003
Li25 0.00016 -0.00026 -0.00046
Li26 -0.00009 0.00002 0.00017
Li27 0.01144 -0.00068 0.00060
Li28 0.00029 -0.00005 -0.00076
Li29 0.00012 -0.00115 0.00023
Li30 -0.00002 0.00126 0.00011
N1 0.00003 -0.00015 -0.00078
N2 0.00019 -0.00041 0.00083
N3 0.00063 -0.00007 -0.00130
N4 -0.00122 -0.00094 0.00021
N5 -0.00102 0.00004 -0.00090
N6 0.00025 0.00121 0.00045
O1 -0.00246 -0.00031 -0.00015
O2 -0.13284 -0.00389 0.00407
O3 0.01583 -0.00010 -0.00004
O4 0.00045 -0.00042 -0.00006
O5 0.01492 0.00001 0.00033
O6 0.01408 0.00042 -0.00021
O7 -0.00226 -0.00004 -0.00028
O8 -0.00003 0.00002 0.00021
O9 -0.00234 0.00009 0.00020
O10 0.01407 0.00022 -0.00001
O11 -0.00235 -0.00023 -0.00003
O12 0.00017 0.00059 -0.00028

O2 moved by -0.01500 0.00000 0.00000; energy -15521.792684
H1 0.00045 0.00064 -0.00036
H2 -0.00006 0.00020 0.00063
H3 -0.00024 0.00022 -0.00012
H4 -0.00006 0.00033 0.00031
H5 0.00003 0.00028 -0.00076
H6 0.00011 -0.00011 0.00005
H7 0.00059 0.00015 -0.00062
H8 0.00007 0.00008 0.00051
H9 -0.00005 -0.00036 -0.00002
H10 -0.00008 0.00028 0.00039
H11 -0.00052 -0.00062 0.00020
H12 0.00043 -0.00016 0.00055
Li1 -0.00001 0.00011 -0.00049
Li2 0.00019 0.00018 -0.00017
Li3 0.00007 0.00003 -0.00017
Li4 -0.01227 -0.00139 0.00096
Li5 -0.00028 -0.00022 0.00047
Li6 0.00010 0.00011 -0.00067
Li7 -0.01298 0.00250 0.00231
Li8 0.00011 -0.00005 -0.00070
Li9 -0.00903 -0.00194 -0.00170
Li10 -0.00893 0.00180 0.00202
Li11 -0.00026 0.00006 0.00104
Li12 -0.00004 -0.00030 -0.00032
Li13 -0.00012 0.00024 0.00083
Li14 -0.01339 -0.00273 -0.00238
Li15 -0.00015 0.00010 0.00019
Li16 0.00015 0.00013 0.00005
Li17 -0.00032 0.00136 -0.00020
Li18 -0.00006 0.00021 0.00029
Li19 -0.00460 -0.00567 0.00606
Li20 -0.00912 0.00181 -0.00190
Li21 0.00025 0.00011 0.00067
Li22 0.00012 0.00003 -0.00039
Li23 0.00010 -0.00024 -0.00065
Li24 -0.00002 -0.00131 0.00000
Li25 0.00015 -0.00026 -0.00045
Li26 -0.00004 0.00006 0.00016
Li27 -0.01217 0.00125 -0.00129
Li28 0.00017 -0.00019 0.00092
Li29 -0.00003 0.00123 0.00022
Li30 0.00002 -0.00113 0.00010
N1 -0.00049 -0.00039 -0.00077
N2 0.00019 -0.00042 0.00083
N3 0.00068 -0.00009 -0.00128
N4 -0.00122 -0.00094 0.00022
N5 -0.00098 0.00005 -0.00091
N6 0.00025 0.00122 0.00046
O1 0.00249 -0.00034 -0.00013
O2 0.13281 0.00436 -0.00369
O3 -0.01553 0.00006 -0.00033
O4 0.00052 -0.00038 -0.00004
O5 -0.01513 0.00019 0.00041
O6 -0.01393 -0.00064 -0.00005
O7 0.00222 0.00011 -0.00008
O8 -0.00068 0.00001 0.00017
O9 0.00222 0.00019 -0.00001
O10 -0.01412 -0.00014 -0.00003
O11 0.00213 -0.00020 -0.00010
O12 0.00024 0.00057 -0.00027

O2 moved by 0.00466 0.01426 0.00000; energy -15521.792619
H1 0.00045 0.00068 -0.00039
H2 -0.00015 -0.00001 0.00070
H3 -0.00024 0.00022 -0.00010
H4 -0.00003 0.00033 0.00041
H5 0.00002 0.00027 -0.00073
H6 0.00015 -0.00011 -0.00006
H7 0.00059 0.00015 -0.00064
H8 -0.00002 -0.00011 0.00045
H9 -0.00004 -0.00033 -0.00001
H10 0.00014 0.00052 0.00033
H11 -0.00052 -0.00059 0.00018
H12 0.00064 0.00007 0.00059
Li1 -0.00087 0.00125 0.00265
Li2 0.00021 0.00031 -0.00035
Li3 0.00181 -0.00232 -0.00022
Li4 0.00657 0.01736 -0.00115
Li5 -0.00025 -0.00050 0.00054
Li6 0.00110 0.00130 -0.00140
Li7 0.00107 0.01629 -0.00007
Li8 0.00108 0.00113 -0.00130
Li9 0.00426 0.01328 -0.00266
Li10 0.00190 0.01289 -0.00324
Li11 -0.00105 0.00114 -0.00211
Li12 -0.00006 -0.00047 -0.00031
Li13 -0.00101 0.00144 -0.00180
Li14 0.00632 0.01698 0.00039
Li15 -0.00017 0.00025 0.00006
Li16 0.00089 0.00102 0.00095
Li17 -0.00044 -0.00930 -0.00020
Li18 -0.00168 -0.00217 0.00030
Li19 0.00638 0.01011 0.00545
Li20 0.00080 0.01114 0.00491
Li21 0.00184 -0.00199 0.00067
Li22 0.00011 -0.00023 -0.00037
Li23 -0.00074 0.00093 0.00187
Li24 0.00038 -0.00812 -0.00002
Li25 0.00016 -0.00013 -0.00030
Li26 -0.00191 -0.00234 0.00009
Li27 0.00204 0.01539 0.00079
Li28 0.00121 0.00101 0.00154
Li29 -0.00023 -0.00867 0.00026
Li30 0.00030 -0.00797 0.00013
N1 -0.00038 -0.00149 -0.00076
N2 0.00018 -0.00042 0.00087
N3 0.00049 0.00054 -0.00090
N4 -0.00121 -0.00099 0.00028
N5 -0.00116 0.00064 -0.00129
N6 0.00026 0.00127 0.00035
O1 -0.00081 0.00946 0.01133
O2 -0.04520 -0.13427 -0.00486
O3 0.00506 -0.00926 0.00009
O4 0.00051 0.00044 0.00052
O5 0.00463 -0.00896 0.00024
O6 0.00485 0.01770 0.00015
O7 -0.00089 0.00926 0.01027
O8 -0.00026 -0.00152 0.00029
O9 -0.00098 0.00957 -0.01063
O10 0.00458 0.01738 -0.00028
O11 -0.00098 0.00899 -0.01070
O12 0.00029 0.00157 -0.00084

O2 moved by -0.00466 -0.01426 0.00000; energy -15521.792611
H1 0.00045 0.00061 -0.00033
H2 0.00003 0.00039 0.00056
H3 -0.00024 0.00022 -0.00014
H4 -0.00008 0.00030 0.00011
H5 0.00004 0.00028 -0.00078
H6 0.00010 -0.00016 0.00026
H7 0.00060 0.00016 -0.00061
H8 0.00017 0.00028 0.00058
H9 -0.00007 -0.00039 -0.00003
H10 -0.00030 0.00004 0.00042
H11 -0.00051 -0.00064 0.00022
H12 0.00021 -0.00040 0.00051
Li1 0.00084 -0.00125 -0.00170
Li2 0.00018 0.00005 0.00000
Li3 -0.00177 0.00247 -0.00014
Li4 -0.00560 -0.01634 -0.00039
Li5 -0.00031 0.00006 0.00040
Li6 -0.00078 -0.00100 0.00138
Li7 -0.00071 -0.01648 -0.00022
Li8 -0.00085 -0.00111 0.00168
Li9 -0.00447 -0.01320 0.00306
Li10 -0.00125 -0.01215 0.00419
Li11 0.00064 -0.00137 0.00229
Li12 -0.00003 -0.00013 -0.00032
Li13 0.00082 -0.00099 0.00200
Li14 -0.00735 -0.01830 -0.00153
Li15 -0.00014 -0.00003 0.00037
Li16 -0.00061 -0.00103 -0.00127
Li17 0.00019 0.00917 -0.00020
Li18 0.00147 0.00250 0.00031
Li19 -0.00620 -0.01049 -0.00504
Li20 -0.00163 -0.01221 -0.00385
Li21 -0.00144 0.00227 0.00068
Li22 0.00013 0.00030 -0.00041
Li23 0.00106 -0.00147 -0.00182
Li24 -0.00033 0.00817 0.00000
Li25 0.00015 -0.00040 -0.00061
Li26 0.00178 0.00243 0.00023
Li27 -0.00239 -0.01519 -0.00113
Li28 -0.00072 -0.00120 -0.00139
Li29 0.00033 0.00876 0.00018
Li30 -0.00030 0.00810 0.00006
N1 -0.00007 0.00095 -0.00078
N2 0.00020 -0.00042 0.00079
N3 0.00082 -0.00068 -0.00168
N4 -0.00123 -0.00090 0.00014
N5 -0.00083 -0.00058 -0.00053
N6 0.00025 0.00116 0.00055
O1 0.00081 -0.01007 -0.01141
O2 0.04520 0.13485 0.00509
O3 -0.00476 0.00921 -0.00006
O4 0.00046 -0.00127 -0.00062
O5 -0.00484 0.00915 0.00011
O6 -0.00486 -0.01772 -0.00041
O7 0.00088 -0.00924 -0.01081
O8 -0.00045 0.00155 0.00006
O9 0.00088 -0.00935 0.01100
O10 -0.00447 -0.01751 0.00024
O11 0.00074 -0.00937 0.01039
O12 0.00012 -0.00037 0.00030

O2 moved by 0.00233 0.00235 0.01463; energy -15521.792588
H1 0.00038 0.00145 -0.00079
H2 0.00011 0.00024 -0.00014
H3 -0.00087 0.00052 -0.00022
H4 -0.00052 0.00027 0.00010
H5 0.00051 0.00020 -0.00166
H6 0.00060 -0.00008 -0.00010
H7 0.00007 0.00028 -0.00155
H8 -0.00013 -0.00002 -0.00027
H9 0.00058 -0.00065 -0.00013
H10 -0.00006 -0.00019 -0.00051
H11 -0.00042 -0.00145 -0.00024
H12 0.00048 0.00036 -0.00031
Li1 0.00004 0.00205 -0.00384
Li2 0.00036 -0.00003 -0.00365
Li3 0.00033 -0.00030 -0.00226
Li4 0.00010 0.00319 0.02009
Li5 -0.00036 -0.00009 -0.00285
Li6 0.00045 -0.00158 -0.00442
Li7 -0.00109 0.00274 0.02092
Li8 0.00075 -0.00198 -0.00440
Li9 0.00283 -0.00110 0.01676
Li10 0.00056 -0.00090 0.01688
Li11 -0.00053 -0.00183 -0.00514
Li12 -0.00004 -0.00030 -0.00367
Li13 -0.00041 -0.00160 -0.00478
Li14 0.00473 0.00284 0.02102
Li15 -0.00017 -0.00029 -0.00338
Li16 0.00043 0.00160 -0.00405
Li17 -0.00018 -0.00169 0.00565
Li18 -0.00036 -0.00021 -0.00170
Li19 -0.00352 0.00970 0.01161
Li20 0.00235 0.00520 0.01757
Li21 0.00045 -0.00019 -0.00141
Li22 0.00006 -0.00005 -0.00361
Li23 0.00014 0.00189 -0.00392
Li24 0.00012 -0.00113 0.00579
Li25 0.00024 0.00003 -0.00410
Li26 -0.00044 -0.00036 -0.00197
Li27 0.00286 0.00346 0.02000
Li28 -0.00003 0.00220 -0.00421
Li29 -0.00005 -0.00154 0.00602
Li30 0.00010 -0.00117 0.00597
N1 -0.00022 -0.00045 0.00417
N2 0.00017 -0.00030 0.00468
N3 0.00086 0.00103 0.00326
N4 -0.00095 -0.00195 0.00505
N5 -0.00125 -0.00088 0.00352
N6 -0.00005 0.00216 0.00515
O1 -0.00043 0.01296 0.00469
O2 -0.01732 -0.02867 -0.14167
O3 0.00267 -0.00153 0.01008
O4 0.00050 0.00041 0.00647
O5 0.00225 -0.00112 0.01035
O6 0.00243 0.00288 -0.01765
O7 -0.00042 0.01232 0.00440
O8 -0.00050 0.00008 0.00799
O9 -0.00035 -0.00930 0.00105
O10 0.00220 0.00252 -0.01766
O11 -0.00045 -0.00955 0.00123
O12 0.00039 -0.00008 0.00579

O2 moved by -0.00233 -0.00235 -0.01463; energy -15521.792594
H1 0.00052 -0.00017 0.00007
H2 -0.00023 0.00015 0.00140
H3 0.00039 -0.00007 -0.00002
H4 0.00042 0.00036 0.00041
H5 -0.00045 0.00036 0.00014
H6 -0.00035 -0.00019 0.00029
H7 0.00111 0.00002 0.00030
H8 0.00028 0.00019 0.00130
H9 -0.00068 -0.00007 0.00010
H10 -0.00010 0.00074 0.00126
H11 -0.00061 0.00021 0.00064
H12 0.00038 -0.00069 0.00142
Li1 -0.00007 -0.00211 0.00481
Li2 0.00003 0.00038 0.00330
Li3 -0.00028 0.00045 0.00192
Li4 0.00003 -0.00300 -0.02082
Li5 -0.00020 -0.00035 0.00379
Li6 -0.00012 0.00184 0.00437
Li7 0.00171 -0.00320 -0.02142
Li8 -0.00053 0.00206 0.00482
Li9 -0.00331 0.00140 -0.01602
Li10 0.00014 0.00164 -0.01582
Li11 0.00014 0.00166 0.00536
Li12 -0.00004 -0.00029 0.00303
Li13 0.00022 0.00200 0.00495
Li14 -0.00570 -0.00410 -0.02204
Li15 -0.00015 0.00052 0.00382
Li16 -0.00014 -0.00157 0.00372
Li17 -0.00006 0.00158 -0.00616
Li18 0.00015 0.00054 0.00229
Li19 0.00392 -0.01014 -0.01087
Li20 -0.00267 -0.00570 -0.01697
Li21 -0.00006 0.00047 0.00276
Li22 0.00018 0.00011 0.00284
Li23 0.00018 -0.00238 0.00395
Li24 -0.00007 0.00120 -0.00591
Li25 0.00007 -0.00055 0.00319
Li26 0.00030 0.00044 0.00231
Li27 -0.00347 -0.00299 -0.02060
Li28 0.00052 -0.00245 0.00439
Li29 0.00014 0.00162 -0.00548
Li30 -0.00009 0.00129 -0.00567
N1 -0.00023 -0.00009 -0.00572
N2 0.00021 -0.00054 -0.00303
N3 0.00045 -0.00119 -0.00583
N4 -0.00149 0.00006 -0.00463
N5 -0.00074 0.00096 -0.00533
N6 0.00056 0.00028 -0.00425
O1 0.00044 -0.01338 -0.00490
O2 0.01758 0.02928 0.14107
O3 -0.00247 0.00152 -0.01018
O4 0.00047 -0.00122 -0.00658
O5 -0.00238 0.00129 -0.00988
O6 -0.00229 -0.00275 0.01744
O7 0.00040 -0.01249 -0.00482
O8 -0.00021 -0.00006 -0.00761
O9 0.00022 0.00944 -0.00088
O10 -0.00223 -0.00280 0.01762
O11 0.00024 0.00927 -0.00134
O12 0.00002 0.00125 -0.00634

O3 moved by 0.01500 0.00000 0.00000; energy -15521.792682
H1 0.00050 0.00066 -0.00034
H2 -0.00008 0.00037 0.00032
H3 -0.00024 0.00016 -0.00009
H4 0.00039 -0.00071 -0.00216
H5 0.00001 0.00027 -0.00074
H6 0.00060 -0.00115 0.00244
H7 0.00058 0.00015 -0.00064
H8 0.00006 0.00027 0.00083
H9 -0.00005 -0.00041 -0.00005
H10 0.00007 0.00022 -0.00011
H11 -0.00046 -0.00061 0.00018
H12 0.00058 -0.00022 0.00102
Li1 0.01044 -0.00122 0.00080
Li2 0.00020 0.00018 -0.00017
Li3 0.00002 0.00008 -0.00018
Li4 0.00815 0.00244 0.00213
Li5 -0.00028 -0.00022 0.00047
Li6 0.00016 0.00014 -0.00001
Li7 0.00729 -0.00355 0.00357
Li8 0.01395 0.00151 0.00282
Li9 0.00006 -0.00011 -0.00054
Li10 -0.00007 -0.00006 0.00078
Li11 0.01115 -0.00216 -0.00105
Li12 0.00002 -0.00026 -0.00032
Li13 -0.00009 0.00021 0.00008
Li14 0.00854 0.00229 -0.00235
Li15 -0.00016 0.00012 0.00021
Li16 0.00015 0.00001 -0.00017
Li17 -0.00023 0.00113 -0.00024
Li18 -0.00009 0.00152 0.00031
Li19 0.00003 -0.00001 0.00057
Li20 0.00000 -0.00013 -0.00048
Li21 0.00045 -0.00124 0.00068
Li22 0.00012 0.00003 -0.00039
Li23 0.00016 -0.00025 0.00003
Li24 0.00018 -0.00122 -0.00004
Li25 0.00016 -0.00027 -0.00046
Li26 -0.00007 0.00005 0.00016
Li27 0.00952 -0.00154 -0.00150
Li28 0.01382 0.00099 -0.00219
Li29 -0.00001 0.00009 0.00025
Li30 -0.00001 0.00006 0.00013
N1 0.01369 0.00501 -0.00082
N2 0.00025 -0.00034 0.00083
N3 -0.00123 -0.00055 -0.00170
N4 -0.00127 -0.00096 0.00022
N5 -0.00286 -0.00048 -0.00044
N6 0.00020 0.00120 0.00045
O1 -0.00003 -0.00029 -0.00011
O2 0.01566 0.00032 0.00006
O3 -0.13318 -0.00269 -0.00186
O4 0.00049 -0.00041 -0.00005
O5 0.00020 0.00011 0.00024
O6 -0.00237 -0.00005 -0.00004
O7 0.01385 0.00051 -0.00046
O8 -0.00035 0.00002 0.00019
O9 -0.00010 0.00007 0.00013
O10 -0.00255 -0.00023 -0.00020
O11 0.01383 0.00061 0.00022
O12 0.00020 0.00059 -0.00027

O3 moved by -0.01500 0.00000 0.00000; energy -15521.792678
H1 0.00039 0.00063 -0.00038
H2 -0.00006 0.00000 0.00095
H3 -0.00025 0.00028 -0.00015
H4 -0.00051 0.00134 0.00262
H5 0.00005 0.00029 -0.00077
H6 -0.00033 0.00088 -0.00230
H7 0.00061 0.00016 -0.00061
H8 0.00009 -0.00009 0.00021
H9 -0.00005 -0.00030 0.00002
H10 -0.00024 0.00033 0.00085
H11 -0.00057 -0.00063 0.00022
H12 0.00029 -0.00011 0.00008
Li1 -0.01120 0.00183 -0.00046
Li2 0.00019 0.00018 -0.00018
Li3 0.00002 0.00007 -0.00017
Li4 -0.00880 -0.00202 -0.00220
Li5 -0.00028 -0.00023 0.00047
Li6 0.00016 0.00014 -0.00003
Li7 -0.00774 0.00323 -0.00322
Li8 -0.01434 -0.00213 -0.00305
Li9 -0.00004 -0.00007 0.00075
Li10 -0.00008 -0.00005 -0.00060
Li11 -0.01082 0.00130 0.00061
Li12 -0.00011 -0.00034 -0.00032
Li13 -0.00009 0.00021 0.00011
Li14 -0.00792 -0.00294 0.00272
Li15 -0.00015 0.00011 0.00022
Li16 0.00015 0.00001 -0.00016
Li17 -0.00002 -0.00127 -0.00024
Li18 -0.00013 -0.00119 0.00031
Li19 -0.00001 -0.00011 -0.00032
Li20 -0.00007 -0.00012 0.00080
Li21 -0.00005 0.00152 0.00069
Li22 0.00012 0.00003 -0.00038
Li23 0.00016 -0.00025 0.00001
Li24 -0.00013 0.00127 -0.00004
Li25 0.00015 -0.00026 -0.00045
Li26 -0.00007 0.00004 0.00017
Li27 -0.00906 0.00196 0.00187
Li28 -0.01273 -0.00059 0.00177
Li29 0.00011 0.00000 0.00025
Li30 0.00001 0.00008 0.00012
N1 -0.01414 -0.00555 -0.00090
N2 0.00013 -0.00049 0.00083
N3 0.00252 0.00046 -0.00082
N4 -0.00117 -0.00093 0.00021
N5 0.00089 0.00049 -0.00132
N6 0.00030 0.00124 0.00046
O1 0.00005 -0.00028 -0.00011
O2 -0.01570 0.00024 -0.00021
O3 0.13347 0.00260 0.00244
O4 0.00048 -0.00041 -0.00005
O5 -0.00042 0.00008 0.00023
O6 0.00251 0.00014 -0.00027
O7 -0.01389 -0.00074 0.00004
O8 -0.00036 0.00001 0.00018
O9 -0.00002 0.00012 0.00011
O10 0.00251 0.00000 0.00009
O11 -0.01405 -0.00073 -0.00042
O12 0.00021 0.00059 -0.00028

O3 moved by 0.00466 0.01426 0.00000; energy -15521.792618
H1 0.00040 0.00097 -0.00049
H2 0.00084 0.00012 -0.00082
H3 -0.00010 0.00051 -0.00009
H4 0.00024 0.00046 0.00063
H5 0.00008 0.00002 -0.00064
H6 0.00046 -0.00003 -0.00030
H7 0.00064 -0.00010 -0.00075
H8 0.00099 0.00003 0.00196
H9 0.00008 -0.00007 -0.00005
H10 -0.00039 0.00066 -0.00055
H11 -0.00057 -0.00029 0.00032
H12 0.00014 0.00024 0.00139
Li1 0.00289 0.01593 0.00119
Li2 0.00022 0.00028 -0.00028
Li3 0.00001 -0.00022 -0.00016
Li4 0.00432 0.01321 -0.00311
Li5 -0.00032 -0.00018 0.00055
Li6 0.00015 0.00029 -0.00020
Li7 -0.00084 0.00970 0.00610
Li8 0.00726 0.01703 0.00157
Li9 -0.00092 0.00115 -0.00170
Li10 0.00087 0.00121 -0.00131
Li11 0.00281 0.01577 -0.00073
Li12 -0.00140 -0.00204 -0.00032
Li13 -0.00008 0.00036 -0.00009
Li14 0.00479 0.01256 0.00318
Li15 -0.00018 0.00021 0.00012
Li16 0.00016 0.00010 -0.00006
Li17 0.00020 -0.00800 -0.00023
Li18 0.00018 -0.00827 0.00032
Li19 -0.00084 0.00108 0.00170
Li20 0.00088 0.00106 0.00156
Li21 0.00025 -0.00834 0.00070
Li22 0.00016 0.00007 -0.00031
Li23 0.00016 -0.00012 0.00020
Li24 -0.00028 -0.00890 -0.00003
Li25 0.00021 -0.00042 -0.00044
Li26 -0.00007 -0.00024 0.00015
Li27 0.00190 0.01276 -0.00330
Li28 0.00719 0.01672 -0.00116
Li29 0.00189 -0.00237 0.00022
Li30 -0.00187 -0.00241 0.00010
N1 0.00412 -0.00613 -0.00068
N2 0.00003 -0.00118 0.00084
N3 -0.00163 0.00720 0.00589
N4 -0.00111 -0.00058 0.00052
N5 -0.00328 0.00722 -0.00809
N6 0.00036 0.00160 0.00015
O1 -0.00001 0.00059 0.00053
O2 0.00477 -0.00892 -0.00023
O3 -0.04382 -0.13472 -0.00337
O4 0.00049 -0.00043 0.00007
O5 0.00001 -0.00143 0.00026
O6 -0.00076 0.00969 -0.01131
O7 0.00466 0.01769 0.00023
O8 -0.00037 -0.00007 0.00026
O9 -0.00009 0.00102 -0.00048
O10 -0.00087 0.00981 0.01148
O11 0.00480 0.01751 -0.00052
O12 0.00020 0.00067 -0.00045

O3 moved by -0.00466 -0.01426 0.00000; energy -15521.792617
H1 0.00050 0.00031 -0.00024
H2 -0.00097 0.00027 0.00205
H3 -0.00038 -0.00006 -0.00015
H4 -0.00037 0.00021 -0.00010
H5 -0.00002 0.00054 -0.00088
H6 -0.00019 -0.00027 0.00050
H7 0.00055 0.00041 -0.00050
H8 -0.00084 0.00014 -0.00096
H9 -0.00019 -0.00065 0.00001
H10 0.00024 -0.00011 0.00128
H11 -0.00047 -0.00095 0.00008
H12 0.00073 -0.00056 -0.00030
Li1 -0.00316 -0.01573 -0.00044
Li2 0.00017 0.00008 -0.00007
Li3 0.00003 0.00037 -0.00020
Li4 -0.00463 -0.01300 0.00277
Li5 -0.00024 -0.00026 0.00039
Li6 0.00016 -0.00001 0.00017
Li7 0.00025 -0.01036 -0.00550
Li8 -0.00815 -0.01815 -0.00229
Li9 0.00091 -0.00129 0.00191
Li10 -0.00099 -0.00127 0.00150
Li11 -0.00296 -0.01620 0.00071
Li12 0.00131 0.00144 -0.00031
Li13 -0.00010 0.00006 0.00029
Li14 -0.00451 -0.01303 -0.00307
Li15 -0.00013 0.00001 0.00031
Li16 0.00013 -0.00008 -0.00026
Li17 -0.00045 0.00786 -0.00027
Li18 -0.00039 0.00860 0.00031
Li19 0.00089 -0.00125 -0.00144
Li20 -0.00097 -0.00136 -0.00124
Li21 0.00015 0.00862 0.00070
Li22 0.00008 -0.00001 -0.00047
Li23 0.00016 -0.00039 -0.00015
Li24 0.00033 0.00896 -0.00008
Li25 0.00010 -0.00010 -0.00047
Li26 -0.00007 0.00033 0.00017
Li27 -0.00120 -0.01198 0.00398
Li28 -0.00567 -0.01585 0.00027
Li29 -0.00180 0.00246 0.00026
Li30 0.00187 0.00254 0.00013
N1 -0.00457 0.00559 -0.00079
N2 0.00035 0.00034 0.00083
N3 0.00296 -0.00733 -0.00853
N4 -0.00133 -0.00130 -0.00011
N5 0.00126 -0.00716 0.00621
N6 0.00015 0.00083 0.00075
O1 0.00003 -0.00119 -0.00073
O2 -0.00482 0.00948 -0.00032
O3 0.04407 0.13464 0.00401
O4 0.00048 -0.00039 -0.00017
O5 -0.00022 0.00163 0.00019
O6 0.00093 -0.00966 0.01118
O7 -0.00485 -0.01772 -0.00065
O8 -0.00035 0.00010 0.00011
O9 -0.00003 -0.00079 0.00073
O10 0.00081 -0.00998 -0.01139
O11 -0.00486 -0.01783 0.00032
O12 0.00021 0.00051 -0.00010

O3 moved by 0.00233 0.00235 0.01463; energy -15521.792557
H1 0.00039 0.00135 -0.00085
H2 -0.00028 -0.00076 -0.00005
H3 -0.00088 0.00067 -0.00033
H4 -0.00292 0.00262 -0.00105
H5 0.00050 0.00012 -0.00160
H6 0.00319 -0.00260 -0.00078
H7 0.00012 0.00023 -0.00151
H8 0.00058 0.00107 0.00036
H9 0.00063 -0.00071 -0.00024
H10 -0.00077 -0.00134 -0.00335
H11 -0.00045 -0.00122 -0.00024
H12 0.00102 0.00155 -0.00275
Li1 0.00200 0.00269 0.02061
Li2 0.00024 0.00012 -0.00361
Li3 0.00003 0.00011 -0.00337
Li4 0.00289 -0.00119 0.01617
Li5 -0.00040 0.00004 -0.00302
Li6 0.00009 -0.00016 -0.00342
Li7 0.00332 0.00630 0.01607
Li8 0.00556 0.00284 0.02197
Li9 -0.00026 -0.00173 -0.00467
Li10 0.00022 -0.00172 -0.00449
Li11 0.00085 0.00226 0.02002
Li12 -0.00025 -0.00057 -0.00308
Li13 0.00000 -0.00010 -0.00333
Li14 0.00003 0.00621 0.01644
Li15 -0.00005 -0.00016 -0.00334
Li16 0.00025 0.00024 -0.00364
Li17 -0.00005 -0.00125 0.00563
Li18 -0.00005 -0.00107 0.00648
Li19 -0.00015 0.00180 -0.00383
Li20 0.00002 0.00189 -0.00408
Li21 0.00022 -0.00138 0.00622
Li22 0.00009 0.00008 -0.00376
Li23 0.00006 0.00003 -0.00326
Li24 -0.00004 -0.00157 0.00588
Li25 0.00017 -0.00025 -0.00408
Li26 -0.00010 0.00006 -0.00302
Li27 0.00058 -0.00102 0.01659
Li28 0.00037 0.00336 0.02040
Li29 0.00035 -0.00036 -0.00199
Li30 -0.00031 -0.00034 -0.00205
N1 0.00194 -0.00066 0.00641
N2 0.00017 -0.00053 0.00484
N3 -0.00121 0.01050 0.00364
N4 -0.00099 -0.00181 0.00489
N5 -0.00023 -0.00829 0.00179
N6 0.00004 0.00220 0.00501
O1 0.00000 0.00050 0.00627
O2 0.00259 -0.00121 0.00991
O3 -0.02292 -0.02553 -0.14571
O4 0.00049 -0.00027 0.00683
O5 -0.00006 -0.00009 0.00805
O6 -0.00021 -0.00975 0.00088
O7 0.00211 0.00314 -0.01766
O8 -0.00052 0.00028 0.00703
O9 -0.00006 -0.00041 0.00631
O10 -0.00049 0.01320 0.00475
O11 0.00215 0.00244 -0.01765
O12 0.00038 0.00020 0.00634

O3 moved by -0.00233 -0.00235 -0.01463; energy -15521.792558
H1 0.00051 -0.00006 0.00012
H2 0.00015 0.00116 0.00132
H3 0.00040 -0.00023 0.00010
H4 0.00286 -0.00202 0.00160
H5 -0.00045 0.00044 0.00009
H6 -0.00299 0.00236 0.00099
H7 0.00107 0.00008 0.00026
H8 -0.00044 -0.00092 0.00066
H9 -0.00074 -0.00001 0.00022
H10 0.00063 0.00192 0.00415
H11 -0.00059 -0.00002 0.00064
H12 -0.00017 -0.00189 0.00388
Li1 -0.00255 -0.00221 -0.02012
Li2 0.00015 0.00024 0.00327
Li3 0.00001 0.00004 0.00302
Li4 -0.00346 0.00162 -0.01617
Li5 -0.00016 -0.00049 0.00396
Li6 0.00022 0.00044 0.00338
Li7 -0.00350 -0.00645 -0.01583
Li8 -0.00638 -0.00389 -0.02254
Li9 0.00024 0.00154 0.00484
Li10 -0.00034 0.00162 0.00464
Li11 -0.00074 -0.00294 -0.02029
Li12 0.00017 -0.00002 0.00244
Li13 -0.00018 0.00052 0.00353
Li14 0.00051 -0.00687 -0.01600
Li15 -0.00026 0.00039 0.00378
Li16 0.00005 -0.00022 0.00331
Li17 -0.00020 0.00110 -0.00602
Li18 -0.00017 0.00141 -0.00595
Li19 0.00020 -0.00192 0.00407
Li20 -0.00011 -0.00213 0.00438
Li21 0.00018 0.00168 -0.00493
Li22 0.00015 -0.00002 0.00298
Li23 0.00025 -0.00053 0.00331
Li24 0.00008 0.00161 -0.00588
Li25 0.00014 -0.00027 0.00317
Li26 -0.00004 0.00003 0.00335
Li27 0.00017 0.00179 -0.01581
Li28 0.00036 -0.00333 -0.02046
Li29 -0.00025 0.00045 0.00248
Li30 0.00031 0.00047 0.00229
N1 -0.00248 0.00012 -0.00798
N2 0.00021 -0.00031 -0.00319
N3 0.00254 -0.01079 -0.00624
N4 -0.00145 -0.00008 -0.00447
N5 -0.00175 0.00843 -0.00358
N6 0.00047 0.00024 -0.00410
O1 0.00003 -0.00108 -0.00648
O2 -0.00254 0.00175 -0.01033
O3 0.02343 0.02567 0.14549
O4 0.00048 -0.00055 -0.00693
O5 -0.00016 0.00028 -0.00757
O6 0.00035 0.00970 -0.00121
O7 -0.00216 -0.00303 0.01728
O8 -0.00019 -0.00025 -0.00666
O9 -0.00005 0.00061 -0.00607
O10 0.00043 -0.01320 -0.00479
O11 -0.00236 -0.00291 0.01745
O12 0.00003 0.00097 -0.00689

O4 moved by 0.01500 0.00000 0.00000; energy -15521.792737
H1 0.00053 0.00071 -0.00050
H2 -0.00009 0.00020 0.00064
H3 -0.00012 0.00071 -0.00332
H4 -0.00011 0.00040 0.00030
H5 -0.00013 -0.00002 -0.00139
H6 0.00006 -0.00004 0.00005
H7 0.00044 -0.00013 0.00000
H8 0.00005 0.00009 0.00051
H9 0.00005 0.00012 0.00318
H10 -0.00003 0.00027 0.00041
H11 -0.00044 -0.00055 0.00035
H12 0.00047 -0.00018 0.00052
Li1 -0.00001 -0.00002 0.00048
Li2 0.01399 -0.00233 0.00225
Li3 0.00667 -0.00299 0.00324
Li4 -0.00005 -0.00001 -0.00026
Li5 0.00438 -0.00446 -0.00432
Li6 0.01307 -0.00144 -0.00118
Li7 0.00002 0.00002 -0.00003
Li8 0.00012 0.00003 0.00021
Li9 0.00008 0.00006 0.00086
Li10 -0.00007 -0.00009 -0.00074
Li11 -0.00021 -0.00010 0.00009
Li12 0.00000 -0.00032 -0.00032
Li13 0.00642 -0.00290 -0.00333
Li14 0.00004 -0.00012 -0.00004
Li15 0.00375 -0.00473 0.00551
Li16 0.00004 -0.00185 -0.00015
Li17 -0.00012 -0.00007 -0.00020
Li18 -0.00011 0.00016 0.00030
Li19 -0.00013 -0.00022 0.00012
Li20 0.00000 -0.00017 0.00015
Li21 0.00020 0.00014 0.00068
Li22 0.01327 -0.00182 -0.00219
Li23 0.00057 0.00077 0.00004
Li24 0.00002 0.00004 -0.00004
Li25 0.00049 0.00085 -0.00047
Li26 0.01226 -0.00091 0.00072
Li27 -0.00004 -0.00003 -0.00008
Li28 0.00025 -0.00011 0.00007
Li29 0.00011 0.00018 -0.00052
Li30 0.00001 0.00002 0.00089
N1 -0.00007 -0.00038 -0.00077
N2 0.01432 -0.00413 0.00094
N3 0.00062 -0.00007 -0.00129
N4 -0.00282 -0.00065 -0.00055
N5 -0.00103 0.00005 -0.00091
N6 -0.00134 0.00143 0.00116
O1 0.01361 -0.00058 -0.00021
O2 -0.00006 0.00031 -0.00020
O3 0.00016 -0.00002 -0.00004
O4 -0.12621 0.02729 -0.00054
O5 -0.00240 0.00038 0.00069
O6 0.00004 0.00005 -0.00014
O7 -0.00002 0.00000 -0.00021
O8 0.01554 -0.00182 -0.00013
O9 -0.00234 0.00031 -0.00028
O10 0.00026 -0.00013 -0.00002
O11 -0.00011 -0.00018 -0.00009
O12 0.01612 -0.00098 0.00006

O4 moved by -0.01500 0.00000 0.00000; energy -15521.792722
H1 0.00037 0.00057 -0.00021
H2 -0.00004 0.00018 0.00062
H3 -0.00035 -0.00026 0.00314
H4 0.00001 0.00023 0.00021
H5 0.00019 0.00056 -0.00013
H6 0.00019 -0.00022 0.00014
H7 0.00075 0.00045 -0.00126
H8 0.00009 0.00007 0.00052
H9 -0.00016 -0.00085 -0.00315
H10 -0.00012 0.00029 0.00034
H11 -0.00060 -0.00068 0.00007
H12 0.00038 -0.00015 0.00059
Li1 -0.00001 -0.00002 0.00047
Li2 -0.01297 0.00204 -0.00198
Li3 -0.00607 0.00355 -0.00400
Li4 -0.00005 -0.00003 -0.00027
Li5 -0.00444 0.00440 0.00555
Li6 -0.01217 0.00113 0.00057
Li7 0.00003 0.00004 -0.00003
Li8 0.00012 0.00003 0.00019
Li9 -0.00006 -0.00022 -0.00067
Li10 -0.00008 0.00001 0.00091
Li11 -0.00021 -0.00009 0.00009
Li12 -0.00009 -0.00028 -0.00032
Li13 -0.00717 0.00288 0.00310
Li14 0.00004 -0.00009 -0.00004
Li15 -0.00455 0.00459 -0.00479
Li16 0.00025 0.00187 -0.00016
Li17 -0.00013 -0.00007 -0.00025
Li18 -0.00011 0.00017 0.00030
Li19 0.00017 0.00008 0.00012
Li20 -0.00008 -0.00010 0.00015
Li21 0.00020 0.00014 0.00067
Li22 -0.01367 0.00252 0.00204
Li23 -0.00026 -0.00128 0.00004
Li24 0.00003 0.00002 -0.00002
Li25 -0.00019 -0.00138 -0.00047
Li26 -0.01297 0.00158 -0.00097
Li27 -0.00004 -0.00003 -0.00003
Li28 0.00024 -0.00012 0.00009
Li29 -0.00003 -0.00011 0.00100
Li30 0.00001 0.00010 -0.00066
N1 -0.00039 -0.00016 -0.00077
N2 -0.01394 0.00330 0.00086
N3 0.00069 -0.00009 -0.00129
N4 0.00038 -0.00117 0.00092
N5 -0.00096 0.00003 -0.00091
N6 0.00186 0.00093 -0.00031
O1 -0.01359 -0.00001 -0.00024
O2 0.00001 0.00023 -0.00022
O3 0.00014 -0.00003 -0.00005
O4 0.12719 -0.02809 0.00060
O5 0.00218 -0.00010 -0.00016
O6 0.00011 -0.00002 -0.00011
O7 -0.00002 0.00000 -0.00020
O8 -0.01626 0.00158 0.00049
O9 0.00223 -0.00018 0.00059
O10 -0.00030 -0.00002 -0.00002
O11 -0.00011 -0.00017 -0.00010
O12 -0.01570 0.00243 -0.00061

O4 moved by 0.00466 0.01426 0.00000; energy -15521.792793
H1 0.00059 0.00092 -0.00029
H2 -0.00058 -0.00010 0.00027
H3 -0.00029 0.00092 -0.00198
H4 -0.00031 0.00067 0.00019
H5 0.00011 -0.00098 -0.00094
H6 -0.00013 0.00021 0.00018
H7 0.00067 -0.00108 -0.00048
H8 -0.00044 -0.00022 0.00087
H9 -0.00012 0.00028 0.00179
H10 0.00009 0.00055 0.00054
H11 -0.00038 -0.00033 0.00018
H12 0.00061 0.00012 0.00039
Li1 0.00001 0.00010 0.00038
Li2 0.00231 0.01660 0.00066
Li3 -0.00046 0.01065 0.00597
Li4 -0.00008 0.00017 -0.00048
Li5 -0.00370 0.00707 -0.00772
Li6 0.00267 0.01602 -0.00131
Li7 -0.00003 -0.00033 -0.00002
Li8 0.00009 0.00007 0.00031
Li9 0.00091 0.00121 -0.00140
Li10 -0.00094 0.00116 -0.00191
Li11 -0.00018 -0.00005 0.00016
Li12 0.00102 -0.00202 -0.00032
Li13 -0.00076 0.01058 -0.00618
Li14 0.00009 -0.00045 -0.00003
Li15 -0.00451 0.00626 0.00920
Li16 -0.00051 -0.01120 -0.00013
Li17 -0.00011 0.00008 -0.00001
Li18 -0.00006 -0.00002 0.00031
Li19 -0.00163 -0.00278 0.00013
Li20 0.00159 -0.00265 0.00016
Li21 0.00018 -0.00005 0.00069
Li22 0.00197 0.01668 -0.00100
Li23 0.00053 -0.00869 0.00005
Li24 0.00002 0.00017 0.00016
Li25 0.00037 -0.00857 -0.00048
Li26 0.00218 0.01617 0.00121
Li27 -0.00002 0.00015 -0.00028
Li28 0.00023 0.00001 -0.00005
Li29 0.00096 0.00136 0.00173
Li30 -0.00088 0.00129 0.00205
N1 0.00013 -0.00109 -0.00077
N2 0.00527 -0.00860 0.00083
N3 0.00070 0.00037 -0.00156
N4 -0.00236 0.00610 -0.00808
N5 -0.00095 0.00044 -0.00063
N6 -0.00094 0.00824 0.00883
O1 0.00458 -0.00913 -0.00004
O2 -0.00006 0.00116 0.00045
O3 0.00015 -0.00004 0.00010
O4 -0.01257 -0.11999 -0.00062
O5 -0.00118 0.00941 0.01153
O6 0.00004 0.00088 -0.00080
O7 -0.00002 0.00009 -0.00041
O8 0.00326 0.01711 0.00084
O9 -0.00114 0.00935 -0.01128
O10 0.00008 -0.00164 0.00000
O11 -0.00011 -0.00026 -0.00003
O12 0.00395 0.01769 -0.00093

O4 moved by -0.00466 -0.01426 0.00000; energy -15521.792800
H1 0.00030 0.00036 -0.00040
H2 0.00045 0.00049 0.00098
H3 -0.00018 -0.00044 0.00174
H4 0.00021 -0.00004 0.00032
H5 -0.00005 0.00152 -0.00059
H6 0.00039 -0.00047 0.00002
H7 0.00051 0.00140 -0.00079
H8 0.00058 0.00038 0.00016
H9 0.00000 -0.00103 -0.00183
H10 -0.00025 0.00000 0.00022
H11 -0.00066 -0.00090 0.00026
H12 0.00025 -0.00044 0.00072
Li1 -0.00002 -0.00013 0.00057
Li2 -0.00165 -0.01648 -0.00076
Li3 0.00118 -0.00977 -0.00694
Li4 -0.00003 -0.00021 -0.00005
Li5 0.00377 -0.00671 0.00918
Li6 -0.00209 -0.01600 0.00103
Li7 0.00008 0.00039 -0.00004
Li8 0.00014 -0.00002 0.00009
Li9 -0.00092 -0.00141 0.00159
Li10 0.00082 -0.00128 0.00208
Li11 -0.00024 -0.00014 0.00002
Li12 -0.00111 0.00143 -0.00032
Li13 -0.00012 -0.01092 0.00574
Li14 -0.00001 0.00024 -0.00005
Li15 0.00358 -0.00682 -0.00827
Li16 0.00080 0.01122 -0.00014
Li17 -0.00014 -0.00022 -0.00044
Li18 -0.00016 0.00035 0.00028
Li19 0.00168 0.00264 0.00013
Li20 -0.00168 0.00238 0.00016
Li21 0.00022 0.00033 0.00066
Li22 -0.00201 -0.01638 0.00046
Li23 -0.00022 0.00818 0.00004
Li24 0.00003 -0.00011 -0.00022
Li25 -0.00007 0.00805 -0.00048
Li26 -0.00259 -0.01582 -0.00113
Li27 -0.00006 -0.00022 0.00017
Li28 0.00025 -0.00023 0.00022
Li29 -0.00086 -0.00124 -0.00126
Li30 0.00087 -0.00113 -0.00182
N1 -0.00058 0.00055 -0.00078
N2 -0.00489 0.00777 0.00077
N3 0.00061 -0.00051 -0.00101
N4 -0.00005 -0.00796 0.00857
N5 -0.00105 -0.00037 -0.00118
N6 0.00142 -0.00582 -0.00785
O1 -0.00456 0.00855 -0.00006
O2 0.00001 -0.00059 -0.00088
O3 0.00015 -0.00001 -0.00018
O4 0.01355 0.11920 0.00079
O5 0.00099 -0.00919 -0.01118
O6 0.00011 -0.00088 0.00055
O7 -0.00002 -0.00009 -0.00001
O8 -0.00412 -0.01708 -0.00047
O9 0.00100 -0.00917 0.01140
O10 -0.00012 0.00149 -0.00002
O11 -0.00011 -0.00009 -0.00016
O12 -0.00340 -0.01652 0.00039

O4 moved by 0.00233 0.00235 0.01463; energy -15521.792667
H1 0.00024 0.00210 -0.00415
H2 0.00006 0.00030 -0.00018
H3 -0.00278 -0.00140 -0.00200
H4 -0.00046 -0.00010 -0.00023
H5 0.00013 0.00029 -0.00044
H6 0.00042 0.00043 -0.00037
H7 0.00049 -0.00033 -0.00014
H8 -0.00023 -0.00012 -0.00017
H9 0.00250 0.00155 -0.00060
H10 0.00003 0.00008 -0.00032
H11 -0.00024 -0.00198 -0.00357
H12 0.00039 0.00010 -0.00021
Li1 -0.00024 -0.00034 -0.00301
Li2 0.00487 0.00162 0.02148
Li3 0.00359 0.00647 0.01599
Li4 -0.00012 -0.00023 -0.00379
Li5 -0.00454 -0.00483 0.01364
Li6 0.00042 0.00234 0.01925
Li7 0.00001 -0.00001 -0.00332
Li8 0.00023 -0.00002 -0.00317
Li9 0.00043 -0.00174 -0.00453
Li10 -0.00046 -0.00173 -0.00479
Li11 0.00003 0.00021 -0.00333
Li12 0.00014 -0.00058 -0.00286
Li13 -0.00234 -0.00323 0.01377
Li14 0.00006 -0.00016 -0.00334
Li15 0.00408 0.00641 0.01680
Li16 0.00002 -0.00202 0.00609
Li17 -0.00018 0.00019 -0.00366
Li18 -0.00010 0.00016 -0.00331
Li19 -0.00026 -0.00052 -0.00175
Li20 0.00023 -0.00054 -0.00187
Li21 0.00019 0.00014 -0.00267
Li22 -0.00111 0.00356 0.02059
Li23 0.00026 -0.00153 0.00548
Li24 0.00009 0.00028 -0.00345
Li25 0.00023 -0.00152 0.00590
Li26 0.00308 0.00288 0.01998
Li27 0.00003 -0.00025 -0.00357
Li28 0.00012 -0.00007 -0.00336
Li29 -0.00007 0.00214 -0.00405
Li30 0.00008 0.00209 -0.00391
N1 -0.00013 -0.00042 0.00379
N2 0.00249 -0.00214 0.00694
N3 0.00089 0.00047 0.00336
N4 -0.00117 -0.00954 0.00368
N5 -0.00121 -0.00037 0.00385
N6 -0.00053 0.01225 0.00684
O1 0.00215 -0.00175 0.00999
O2 -0.00004 0.00101 0.00634
O3 0.00015 0.00010 0.00684
O4 -0.01529 -0.01774 -0.13311
O5 -0.00090 0.01280 0.00568
O6 0.00007 -0.00044 0.00619
O7 0.00001 -0.00018 0.00652
O8 0.00221 0.00263 -0.01773
O9 -0.00009 -0.00950 0.00179
O10 0.00003 -0.00033 0.00770
O11 -0.00014 -0.00012 0.00684
O12 0.00216 0.00320 -0.01836

O4 moved by -0.00233 -0.00235 -0.01463; energy -15521.792666
H1 0.00066 -0.00080 0.00338
H2 -0.00019 0.00008 0.00143
H3 0.00226 0.00183 0.00172
H4 0.00035 0.00073 0.00074
H5 -0.00007 0.00026 -0.00108
H6 -0.00017 -0.00069 0.00057
H7 0.00070 0.00063 -0.00110
H8 0.00038 0.00029 0.00119
H9 -0.00257 -0.00225 0.00056
H10 -0.00018 0.00048 0.00107
H11 -0.00079 0.00073 0.00392
H12 0.00047 -0.00044 0.00131
Li1 0.00022 0.00030 0.00396
Li2 -0.00389 -0.00187 -0.02127
Li3 -0.00335 -0.00614 -0.01662
Li4 0.00002 0.00019 0.00326
Li5 0.00446 0.00494 -0.01212
Li6 0.00049 -0.00266 -0.01989
Li7 0.00003 0.00008 0.00326
Li8 0.00000 0.00008 0.00357
Li9 -0.00045 0.00159 0.00475
Li10 0.00035 0.00166 0.00499
Li11 -0.00045 -0.00040 0.00351
Li12 -0.00022 -0.00002 0.00223
Li13 0.00146 0.00297 -0.01436
Li14 0.00002 -0.00005 0.00325
Li15 -0.00453 -0.00633 -0.01615
Li16 0.00027 0.00205 -0.00647
Li17 -0.00007 -0.00033 0.00321
Li18 -0.00012 0.00016 0.00391
Li19 0.00031 0.00039 0.00199
Li20 -0.00032 0.00028 0.00217
Li21 0.00021 0.00014 0.00402
Li22 0.00072 -0.00290 -0.02080
Li23 0.00004 0.00103 -0.00550
Li24 -0.00004 -0.00022 0.00339
Li25 0.00008 0.00098 -0.00674
Li26 -0.00378 -0.00219 -0.02023
Li27 -0.00011 0.00019 0.00347
Li28 0.00036 -0.00016 0.00353
Li29 0.00018 -0.00208 0.00455
Li30 -0.00008 -0.00198 0.00416
N1 -0.00032 -0.00012 -0.00533
N2 -0.00204 0.00127 -0.00524
N3 0.00042 -0.00062 -0.00593
N4 -0.00127 0.00760 -0.00328
N5 -0.00078 0.00045 -0.00566
N6 0.00102 -0.00968 -0.00589
O1 -0.00221 0.00119 -0.01022
O2 -0.00001 -0.00046 -0.00676
O3 0.00015 -0.00015 -0.00692
O4 0.01640 0.01706 0.13332
O5 0.00070 -0.01278 -0.00522
O6 0.00008 0.00046 -0.00643
O7 -0.00005 0.00017 -0.00694
O8 -0.00296 -0.00247 0.01814
O9 -0.00002 0.00979 -0.00147
O10 -0.00007 0.00018 -0.00775
O11 -0.00008 -0.00023 -0.00702
O12 -0.00172 -0.00216 0.01781

O5 moved by 0.01500 0.00000 0.00000; energy -15521.792680
H1 0.00049 0.00064 -0.00035
H2 -0.00006 0.00019 0.00063
H3 -0.00023 0.00024 -0.00010
H4 -0.00005 0.00031 0.00026
H5 0.00002 0.00030 -0.00078
H6 0.00013 -0.00013 0.00010
H7 0.00061 0.00018 -0.00074
H8 0.00007 0.00008 0.00052
H9 -0.00006 -0.00038 -0.00003
H10 -0.00008 0.00028 0.00038
H11 -0.00052 -0.00064 0.00022
H12 0.00043 -0.00017 0.00055
Li1 -0.00001 -0.00002 0.00049
Li2 0.00042 0.00002 -0.00079
Li3 0.00015 -0.00112 -0.00017
Li4 -0.00002 0.00006 -0.00117
Li5 -0.00026 -0.00024 0.00057
Li6 0.01276 0.00098 0.00116
Li7 0.00006 -0.00010 -0.00093
Li8 0.00012 0.00003 0.00022
Li9 0.01235 0.00146 -0.00159
Li10 0.01176 -0.00101 0.00071
Li11 -0.00021 -0.00010 0.00008
Li12 -0.00003 -0.00030 -0.00032
Li13 0.00800 0.00184 0.00213
Li14 0.00008 0.00002 0.00085
Li15 -0.00025 0.00021 0.00128
Li16 0.00212 -0.00709 0.00834
Li17 -0.00020 0.00001 -0.00024
Li18 -0.00011 0.00017 0.00030
Li19 0.01629 0.00612 0.00534
Li20 0.01038 0.00000 0.00012
Li21 0.00020 0.00014 0.00067
Li22 0.00001 0.00011 -0.00033
Li23 0.00900 0.00195 -0.00208
Li24 0.00000 0.00002 -0.00004
Li25 0.00032 -0.00020 -0.00099
Li26 -0.00013 0.00133 0.00018
Li27 0.00002 -0.00017 0.00081
Li28 0.00024 -0.00011 0.00006
Li29 0.00009 0.00149 0.00018
Li30 0.00019 -0.00125 0.00005
N1 -0.00022 -0.00027 -0.00077
N2 0.00014 -0.00034 0.00083
N3 0.00066 -0.00008 -0.00129
N4 -0.00111 -0.00089 0.00020
N5 -0.00100 0.00004 -0.00091
N6 0.00023 0.00113 0.00044
O1 0.01459 -0.00016 0.00001
O2 0.01500 0.00035 -0.00038
O3 0.00046 0.00000 -0.00005
O4 -0.00181 -0.00083 -0.00047
O5 -0.13318 -0.00454 -0.01562
O6 -0.00218 -0.00021 -0.00023
O7 -0.00006 -0.00002 -0.00021
O8 0.01570 0.00025 0.00231
O9 0.01308 0.00038 0.00065
O10 -0.00236 -0.00008 0.00016
O11 -0.00015 -0.00018 -0.00009
O12 -0.00193 0.00036 -0.00016

O5 moved by -0.01500 0.00000 0.00000; energy -15521.792683
H1 0.00041 0.00065 -0.00037
H2 -0.00006 0.00019 0.00063
H3 -0.00025 0.00021 -0.00013
H4 -0.00005 0.00031 0.00026
H5 0.00004 0.00026 -0.00074
H6 0.00013 -0.00013 0.00010
H7 0.00058 0.00013 -0.00051
H8 0.00007 0.00008 0.00051
H9 -0.00004 -0.00034 0.00000
H10 -0.00008 0.00028 0.00038
H11 -0.00052 -0.00060 0.00018
H12 0.00043 -0.00017 0.00055
Li1 -0.00001 -0.00001 0.00046
Li2 -0.00001 0.00032 0.00045
Li3 -0.00011 0.00127 -0.00021
Li4 -0.00011 -0.00012 0.00063
Li5 -0.00030 -0.00020 0.00038
Li6 -0.01189 -0.00013 -0.00062
Li7 -0.00004 0.00018 0.00087
Li8 0.00012 0.00003 0.00018
Li9 -0.01168 -0.00100 0.00117
Li10 -0.01255 0.00154 -0.00114
Li11 -0.00021 -0.00009 0.00011
Li12 -0.00005 -0.00030 -0.00031
Li13 -0.00881 -0.00089 -0.00142
Li14 0.00003 -0.00022 -0.00094
Li15 -0.00009 0.00000 -0.00085
Li16 -0.00213 0.00698 -0.00849
Li17 -0.00005 -0.00014 -0.00021
Li18 -0.00011 0.00016 0.00030
Li19 -0.01700 -0.00716 -0.00583
Li20 -0.00984 -0.00084 -0.00033
Li21 0.00020 0.00014 0.00067
Li22 0.00022 -0.00005 -0.00044
Li23 -0.00815 -0.00292 0.00258
Li24 0.00005 0.00004 -0.00002
Li25 0.00001 -0.00031 0.00009
Li26 -0.00001 -0.00124 0.00012
Li27 -0.00008 0.00009 -0.00093
Li28 0.00024 -0.00011 0.00010
Li29 0.00000 -0.00140 0.00033
Li30 -0.00019 0.00139 0.00022
N1 -0.00023 -0.00027 -0.00077
N2 0.00023 -0.00048 0.00083
N3 0.00065 -0.00008 -0.00128
N4 -0.00134 -0.00099 0.00022
N5 -0.00100 0.00004 -0.00091
N6 0.00028 0.00129 0.00046
O1 -0.01457 -0.00018 -0.00023
O2 -0.01505 0.00021 -0.00032
O3 -0.00016 -0.00004 -0.00004
O4 0.00278 -0.00005 0.00031
O5 0.13297 0.00442 0.01688
O6 0.00232 0.00030 0.00003
O7 0.00002 0.00000 -0.00020
O8 -0.01644 -0.00021 -0.00165
O9 -0.01319 -0.00040 -0.00041
O10 0.00232 -0.00015 -0.00014
O11 -0.00007 -0.00015 -0.00010
O12 0.00233 0.00088 -0.00044

O5 moved by 0.00466 0.01426 0.00000; energy -15521.792618
H1 0.00050 0.00063 -0.00062
H2 -0.00005 0.00018 0.00064
H3 -0.00041 0.00003 -0.00008
H4 -0.00004 0.00029 0.00026
H5 -0.00010 0.00043 -0.00058
H6 0.00013 -0.00011 0.00008
H7 0.00056 0.00025 -0.00058
H8 0.00008 0.00007 0.00052
H9 0.00014 -0.00016 -0.00010
H10 -0.00007 0.00030 0.00038
H11 -0.00046 -0.00070 -0.00012
H12 0.00043 -0.00017 0.00054
Li1 0.00001 0.00015 0.00066
Li2 -0.00067 0.00133 -0.00189
Li3 -0.00027 -0.00878 -0.00028
Li4 0.00087 0.00127 0.00120
Li5 -0.00201 -0.00251 0.00080
Li6 0.00565 0.01632 0.00011
Li7 -0.00087 0.00112 -0.00221
Li8 0.00009 0.00018 -0.00002
Li9 0.00592 0.01685 -0.00035
Li10 0.00197 0.01561 0.00084
Li11 -0.00018 0.00007 -0.00014
Li12 -0.00004 -0.00023 -0.00021
Li13 0.00361 0.01371 -0.00275
Li14 0.00092 0.00106 -0.00161
Li15 0.00068 0.00140 -0.00092
Li16 -0.00570 0.00285 0.01229
Li17 0.00146 -0.00239 -0.00023
Li18 -0.00006 -0.00015 0.00029
Li19 0.01124 0.02202 0.00530
Li20 0.00315 0.01405 -0.00182
Li21 0.00018 -0.00013 0.00067
Li22 0.00187 -0.00218 -0.00031
Li23 0.00447 0.01228 0.00305
Li24 -0.00162 -0.00228 -0.00004
Li25 0.00102 0.00092 0.00103
Li26 0.00020 -0.00789 -0.00010
Li27 -0.00094 0.00118 0.00195
Li28 0.00022 0.00004 0.00026
Li29 0.00044 -0.00818 0.00032
Li30 -0.00028 -0.00896 0.00017
N1 -0.00023 -0.00033 -0.00073
N2 0.00008 0.00027 0.00102
N3 0.00064 -0.00005 -0.00120
N4 -0.00123 -0.00189 0.00044
N5 -0.00100 0.00007 -0.00098
N6 0.00007 0.00184 0.00034
O1 0.00464 0.01701 -0.00032
O2 0.00456 -0.00873 0.00012
O3 0.00026 -0.00155 0.00003
O4 -0.00001 0.00868 0.01083
O5 -0.04586 -0.13412 -0.01613
O6 -0.00068 0.00932 0.01034
O7 -0.00003 0.00090 0.00041
O8 0.00450 -0.00920 0.00088
O9 0.00432 0.01792 0.00067
O10 -0.00079 0.00900 -0.01089
O11 -0.00011 0.00064 -0.00065
O12 -0.00120 0.01048 -0.01059

O5 moved by -0.00466 -0.01426 0.00000; energy -15521.792616
H1 0.00040 0.00066 -0.00011
H2 -0.00007 0.00020 0.00062
H3 -0.00007 0.00041 -0.00016
H4 -0.00007 0.00034 0.00026
H5 0.00016 0.00012 -0.00093
H6 0.00013 -0.00015 0.00012
H7 0.00063 0.00005 -0.00067
H8 0.00006 0.00010 0.00052
H9 -0.00024 -0.00056 0.00006
H10 -0.00009 0.00025 0.00037
H11 -0.00057 -0.00053 0.00052
H12 0.00043 -0.00016 0.00057
Li1 -0.00003 -0.00018 0.00029
Li2 0.00105 -0.00094 0.00154
Li3 0.00032 0.00894 -0.00013
Li4 -0.00097 -0.00128 -0.00175
Li5 0.00145 0.00207 0.00013
Li6 -0.00441 -0.01508 0.00084
Li7 0.00092 -0.00109 0.00215
Li8 0.00014 -0.00013 0.00042
Li9 -0.00491 -0.01602 -0.00043
Li10 -0.00236 -0.01546 -0.00088
Li11 -0.00024 -0.00027 0.00032
Li12 -0.00005 -0.00037 -0.00043
Li13 -0.00400 -0.01307 0.00312
Li14 -0.00085 -0.00131 0.00151
Li15 -0.00098 -0.00115 0.00137
Li16 0.00577 -0.00321 -0.01238
Li17 -0.00171 0.00226 -0.00021
Li18 -0.00016 0.00048 0.00031
Li19 -0.01267 -0.02357 -0.00638
Li20 -0.00297 -0.01460 0.00191
Li21 0.00022 0.00041 0.00068
Li22 -0.00163 0.00224 -0.00048
Li23 -0.00394 -0.01305 -0.00280
Li24 0.00167 0.00234 -0.00001
Li25 -0.00072 -0.00148 -0.00192
Li26 -0.00034 0.00798 0.00038
Li27 0.00085 -0.00121 -0.00206
Li28 0.00026 -0.00026 -0.00009
Li29 -0.00034 0.00826 0.00021
Li30 0.00028 0.00909 0.00012
N1 -0.00022 -0.00021 -0.00081
N2 0.00030 -0.00111 0.00064
N3 0.00067 -0.00010 -0.00138
N4 -0.00121 0.00000 -0.00002
N5 -0.00099 0.00000 -0.00084
N6 0.00044 0.00060 0.00058
O1 -0.00446 -0.01757 0.00010
O2 -0.00461 0.00928 -0.00043
O3 0.00004 0.00151 -0.00010
O4 0.00096 -0.00952 -0.01081
O5 0.04537 0.13428 0.01776
O6 0.00085 -0.00928 -0.01072
O7 0.00000 -0.00088 -0.00083
O8 -0.00523 0.00921 -0.00062
O9 -0.00458 -0.01774 -0.00044
O10 0.00073 -0.00918 0.01072
O11 -0.00011 -0.00101 0.00046
O12 0.00164 -0.00928 0.01016

O5 moved by 0.00233 0.00235 0.01463; energy -15521.792554
H1 0.00039 0.00134 -0.00061
H2 0.00015 0.00033 -0.00014
H3 -0.00087 0.00048 -0.00019
H4 -0.00048 0.00004 -0.00010
H5 0.00043 0.00036 -0.00162
H6 0.00058 0.00011 -0.00028
H7 0.00000 0.00044 -0.00163
H8 -0.00010 -0.00001 -0.00030
H9 0.00058 -0.00068 -0.00019
H10 -0.00008 -0.00015 -0.00037
H11 -0.00037 -0.00154 -0.00029
H12 0.00042 0.00021 -0.00017
Li1 -0.00030 0.00000 -0.00293
Li2 -0.00001 -0.00140 -0.00513
Li3 -0.00010 -0.00163 0.00573
Li4 -0.00027 0.00222 -0.00472
Li5 -0.00070 -0.00056 -0.00163
Li6 0.00433 0.00247 0.02072
Li7 -0.00052 -0.00200 -0.00504
Li8 0.00017 -0.00033 -0.00323
Li9 0.00032 0.00325 0.02015
Li10 0.00293 0.00324 0.02035
Li11 0.00009 -0.00009 -0.00339
Li12 -0.00007 -0.00012 -0.00374
Li13 0.00201 -0.00045 0.01746
Li14 0.00053 -0.00200 -0.00472
Li15 0.00046 -0.00178 -0.00499
Li16 0.00728 0.01074 0.00730
Li17 0.00009 -0.00039 -0.00212
Li18 -0.00011 0.00014 -0.00309
Li19 0.00857 0.00729 0.02487
Li20 0.00157 -0.00017 0.01843
Li21 0.00020 0.00013 -0.00248
Li22 0.00044 -0.00054 -0.00257
Li23 0.00057 0.00590 0.01722
Li24 -0.00022 -0.00030 -0.00203
Li25 0.00020 0.00190 -0.00492
Li26 0.00011 -0.00136 0.00597
Li27 0.00017 0.00216 -0.00421
Li28 0.00019 0.00027 -0.00328
Li29 0.00014 -0.00103 0.00612
Li30 -0.00007 -0.00146 0.00590
N1 -0.00024 -0.00023 0.00372
N2 0.00013 0.00030 0.00458
N3 0.00091 0.00054 0.00342
N4 -0.00093 -0.00199 0.00552
N5 -0.00125 -0.00062 0.00373
N6 -0.00014 0.00201 0.00495
O1 0.00211 0.00215 -0.01790
O2 0.00221 -0.00110 0.00993
O3 0.00020 -0.00023 0.00777
O4 0.00058 0.01265 0.00523
O5 -0.03724 -0.03474 -0.14264
O6 -0.00040 0.01241 0.00432
O7 0.00000 0.00068 0.00614
O8 0.00402 -0.00056 0.01083
O9 0.00152 0.00278 -0.01727
O10 -0.00032 -0.00988 0.00150
O11 -0.00014 -0.00063 0.00608
O12 0.00028 -0.00851 -0.00005

O5 moved by -0.00233 -0.00235 -0.01463; energy -15521.792549
H1 0.00051 -0.00005 -0.00011
H2 -0.00027 0.00006 0.00140
H3 0.00039 -0.00004 -0.00005
H4 0.00037 0.00059 0.00062
H5 -0.00037 0.00020 0.00010
H6 -0.00033 -0.00038 0.00048
H7 0.00118 -0.00013 0.00037
H8 0.00024 0.00018 0.00133
H9 -0.00069 -0.00004 0.00016
H10 -0.00007 0.00071 0.00112
H11 -0.00066 0.00030 0.00069
H12 0.00044 -0.00054 0.00127
Li1 0.00029 -0.00004 0.00388
Li2 0.00039 0.00174 0.00475
Li3 0.00013 0.00177 -0.00603
Li4 0.00018 -0.00229 0.00421
Li5 0.00013 0.00011 0.00258
Li6 -0.00300 -0.00114 -0.01971
Li7 0.00059 0.00209 0.00502
Li8 0.00006 0.00039 0.00363
Li9 -0.00007 -0.00319 -0.02018
Li10 -0.00363 -0.00277 -0.02071
Li11 -0.00051 -0.00010 0.00357
Li12 -0.00002 -0.00047 0.00311
Li13 -0.00266 0.00129 -0.01679
Li14 -0.00047 0.00181 0.00466
Li15 -0.00075 0.00199 0.00540
Li16 -0.00711 -0.01083 -0.00731
Li17 -0.00035 0.00026 0.00166
Li18 -0.00011 0.00019 0.00368
Li19 -0.00968 -0.00862 -0.02547
Li20 -0.00116 -0.00059 -0.01860
Li21 0.00020 0.00016 0.00383
Li22 -0.00020 0.00059 0.00180
Li23 0.00018 -0.00685 -0.01669
Li24 0.00027 0.00036 0.00197
Li25 0.00010 -0.00240 0.00400
Li26 -0.00023 0.00144 -0.00558
Li27 -0.00027 -0.00225 0.00411
Li28 0.00029 -0.00049 0.00344
Li29 -0.00005 0.00113 -0.00570
Li30 0.00008 0.00161 -0.00573
N1 -0.00021 -0.00031 -0.00526
N2 0.00025 -0.00112 -0.00293
N3 0.00040 -0.00070 -0.00600
N4 -0.00151 0.00011 -0.00509
N5 -0.00075 0.00070 -0.00554
N6 0.00065 0.00042 -0.00405
O1 -0.00208 -0.00286 0.01769
O2 -0.00235 0.00169 -0.01037
O3 0.00010 0.00019 -0.00787
O4 0.00039 -0.01331 -0.00533
O5 0.03710 0.03488 0.14281
O6 0.00056 -0.01256 -0.00457
O7 -0.00003 -0.00069 -0.00655
O8 -0.00461 0.00057 -0.01044
O9 -0.00165 -0.00247 0.01756
O10 0.00028 0.00981 -0.00146
O11 -0.00008 0.00028 -0.00627
O12 0.00012 0.00963 -0.00058

O6 moved by 0.01500 0.00000 0.00000; energy -15521.792696
H1 0.00045 0.00064 -0.00036
H2 -0.00006 0.00019 0.00062
H3 -0.00024 0.00022 -0.00012
H4 -0.00006 0.00032 0.00026
H5 0.00003 0.00028 -0.00076
H6 0.00013 -0.00013 0.00009
H7 0.00059 0.00015 -0.00062
H8 0.00008 0.00009 0.00045
H9 -0.00005 -0.00036 -0.00002
H10 -0.00007 0.00029 0.00042
H11 -0.00052 -0.00062 0.00020
H12 0.00043 -0.00017 0.00055
Li1 -0.00007 0.00004 0.00047
Li2 0.00019 0.00018 -0.00018
Li3 0.00004 0.00005 0.00057
Li4 0.00004 0.00141 -0.00024
Li5 -0.00028 -0.00021 0.00044
Li6 0.00013 0.00012 -0.00001
Li7 0.01329 -0.00296 0.00269
Li8 0.00011 0.00017 -0.00074
Li9 0.00007 -0.00128 0.00008
Li10 -0.00008 0.00113 0.00007
Li11 -0.00015 -0.00023 0.00105
Li12 -0.00004 -0.00030 -0.00031
Li13 -0.00014 0.00025 0.00011
Li14 0.01383 0.00301 -0.00272
Li15 -0.00016 0.00011 0.00022
Li16 0.00013 -0.00011 0.00005
Li17 0.01254 -0.00198 -0.00198
Li18 -0.00004 0.00032 0.00119
Li19 0.00456 0.00563 0.00621
Li20 0.00885 -0.00230 -0.00213
Li21 0.00023 0.00011 0.00002
Li22 0.00012 0.00003 -0.00038
Li23 0.00022 -0.00027 -0.00064
Li24 0.01009 -0.00078 -0.00082
Li25 0.00016 -0.00027 -0.00045
Li26 0.00000 0.00007 -0.00048
Li27 0.00013 -0.00143 -0.00003
Li28 0.00020 -0.00015 0.00007
Li29 0.00916 0.00190 -0.00159
Li30 0.00941 -0.00119 0.00140
N1 -0.00025 -0.00027 -0.00076
N2 0.00019 -0.00042 0.00083
N3 0.00090 -0.00016 -0.00125
N4 -0.00122 -0.00094 0.00021
N5 -0.00102 0.00004 -0.00089
N6 0.00026 0.00122 0.00046
O1 -0.00244 -0.00022 -0.00015
O2 0.01398 0.00093 -0.00011
O3 -0.00229 -0.00016 0.00010
O4 0.00045 -0.00044 -0.00005
O5 -0.00236 0.00000 0.00009
O6 -0.13123 -0.00189 -0.00091
O7 0.01490 -0.00001 -0.00037
O8 -0.00040 0.00004 0.00018
O9 0.01495 0.00002 0.00038
O10 0.01419 -0.00013 -0.00006
O11 -0.00243 -0.00015 -0.00005
O12 0.00053 0.00059 -0.00029

O6 moved by -0.01500 0.00000 0.00000; energy -15521.792694
H1 0.00045 0.00064 -0.00036
H2 -0.00006 0.00020 0.00064
H3 -0.00024 0.00022 -0.00012
H4 -0.00005 0.00031 0.00026
H5 0.00003 0.00028 -0.00076
H6 0.00012 -0.00013 0.00011
H7 0.00059 0.00015 -0.00063
H8 0.00006 0.00007 0.00058
H9 -0.00005 -0.00036 -0.00002
H10 -0.00009 0.00026 0.00033
H11 -0.00052 -0.00062 0.00020
H12 0.00043 -0.00017 0.00055
Li1 0.00006 -0.00008 0.00047
Li2 0.00020 0.00018 -0.00017
Li3 -0.00002 0.00012 -0.00092
Li4 -0.00014 -0.00145 -0.00026
Li5 -0.00028 -0.00023 0.00050
Li6 0.00018 0.00016 -0.00001
Li7 -0.01398 0.00378 -0.00342
Li8 0.00011 -0.00013 0.00114
Li9 -0.00007 0.00110 0.00009
Li10 -0.00005 -0.00122 0.00008
Li11 -0.00024 0.00002 -0.00088
Li12 -0.00004 -0.00030 -0.00032
Li13 -0.00004 0.00017 0.00010
Li14 -0.01308 -0.00252 0.00200
Li15 -0.00016 0.00011 0.00022
Li16 0.00014 0.00012 -0.00038
Li17 -0.01212 0.00119 0.00092
Li18 -0.00015 0.00003 -0.00060
Li19 -0.00495 -0.00550 -0.00565
Li20 -0.00842 0.00247 0.00289
Li21 0.00014 0.00019 0.00133
Li22 0.00011 0.00003 -0.00040
Li23 0.00011 -0.00025 0.00069
Li24 -0.01065 0.00030 0.00023
Li25 0.00015 -0.00026 -0.00046
Li26 -0.00011 0.00003 0.00082
Li27 -0.00021 0.00137 -0.00005
Li28 0.00028 -0.00007 0.00009
Li29 -0.00853 -0.00227 0.00254
Li30 -0.00999 0.00080 -0.00065
N1 -0.00020 -0.00026 -0.00078
N2 0.00019 -0.00042 0.00083
N3 0.00041 0.00001 -0.00133
N4 -0.00122 -0.00094 0.00021
N5 -0.00097 0.00003 -0.00092
N6 0.00025 0.00121 0.00045
O1 0.00246 -0.00028 -0.00012
O2 -0.01403 -0.00013 -0.00032
O3 0.00259 0.00003 -0.00012
O4 0.00052 -0.00039 -0.00006
O5 0.00214 0.00013 0.00033
O6 0.13134 0.00192 0.00140
O7 -0.01494 0.00000 -0.00032
O8 -0.00032 0.00001 0.00018
O9 -0.01506 0.00018 0.00013
O10 -0.01424 -0.00027 0.00002
O11 0.00221 -0.00013 -0.00008
O12 -0.00012 0.00059 -0.00025

O6 moved by 0.00466 0.01426 0.00000; energy -15521.792625
H1 0.00045 0.00064 -0.00032
H2 0.00006 0.00041 0.00049
H3 -0.00023 0.00021 -0.00011
H4 0.00016 0.00001 0.00012
H5 0.00003 0.00030 -0.00077
H6 -0.00011 0.00016 0.00014
H7 0.00058 0.00018 -0.00064
H8 0.00005 0.00008 0.00044
H9 -0.00007 -0.00037 -0.00002
H10 -0.00011 0.00029 0.00066
H11 -0.00050 -0.00066 0.00021
H12 0.00025 -0.00040 0.00082
Li1 0.00164 -0.00241 0.00055
Li2 0.00018 -0.00009 -0.00018
Li3 -0.00089 0.00127 0.00173
Li4 0.00037 -0.00834 -0.00030
Li5 -0.00028 -0.00011 0.00062
Li6 -0.00167 -0.00223 0.00006
Li7 0.00056 0.01682 -0.00048
Li8 0.00101 0.00141 0.00173
Li9 -0.00026 -0.00878 0.00005
Li10 0.00022 -0.00797 0.00005
Li11 -0.00119 0.00101 0.00229
Li12 -0.00004 -0.00019 -0.00042
Li13 0.00168 -0.00215 0.00015
Li14 0.00780 0.01876 -0.00212
Li15 -0.00013 -0.00017 0.00016
Li16 0.00089 0.00104 -0.00126
Li17 0.00179 0.01548 -0.00091
Li18 0.00080 0.00136 -0.00134
Li19 0.00628 0.01028 -0.00507
Li20 0.00131 0.01162 -0.00413
Li21 -0.00064 0.00122 -0.00107
Li22 0.00012 0.00013 -0.00022
Li23 -0.00073 0.00095 -0.00181
Li24 0.00275 0.01358 -0.00263
Li25 0.00015 -0.00010 -0.00061
Li26 0.00086 0.00118 0.00155
Li27 -0.00037 -0.00928 -0.00008
Li28 -0.00144 -0.00249 0.00014
Li29 0.00450 0.01320 0.00321
Li30 0.00196 0.01294 0.00341
N1 -0.00008 0.00045 -0.00113
N2 0.00019 -0.00034 0.00077
N3 0.00095 -0.00123 -0.00138
N4 -0.00122 -0.00092 0.00026
N5 -0.00113 0.00072 -0.00066
N6 0.00024 0.00117 0.00049
O1 -0.00077 0.00940 -0.01134
O2 0.00491 0.01800 -0.00033
O3 -0.00071 0.00965 -0.01109
O4 0.00051 0.00046 -0.00063
O5 -0.00107 0.00945 0.01096
O6 -0.04263 -0.13406 0.00900
O7 0.00460 -0.00895 -0.00013
O8 -0.00027 0.00096 0.00073
O9 0.00467 -0.00892 0.00005
O10 0.00437 0.01740 0.00010
O11 -0.00070 0.00896 0.01061
O12 0.00030 -0.00093 -0.00039

O6 moved by -0.00466 -0.01426 0.00000; energy -15521.792626
H1 0.00045 0.00065 -0.00041
H2 -0.00019 -0.00003 0.00077
H3 -0.00025 0.00024 -0.00013
H4 -0.00026 0.00061 0.00040
H5 0.00003 0.00026 -0.00074
H6 0.00036 -0.00042 0.00005
H7 0.00060 0.00013 -0.00061
H8 0.00009 0.00009 0.00059
H9 -0.00004 -0.00035 -0.00002
H10 -0.00005 0.00027 0.00010
H11 -0.00053 -0.00057 0.00019
H12 0.00061 0.00007 0.00029
Li1 -0.00165 0.00238 0.00041
Li2 0.00021 0.00045 -0.00017
Li3 0.00094 -0.00115 -0.00208
Li4 -0.00048 0.00830 -0.00019
Li5 -0.00028 -0.00034 0.00032
Li6 0.00199 0.00251 -0.00010
Li7 -0.00083 -0.01650 0.00018
Li8 -0.00076 -0.00133 -0.00135
Li9 0.00026 0.00861 0.00010
Li10 -0.00034 0.00787 0.00008
Li11 0.00077 -0.00117 -0.00212
Li12 -0.00005 -0.00041 -0.00021
Li13 -0.00186 0.00257 0.00004
Li14 -0.00658 -0.01782 0.00094
Li15 -0.00019 0.00039 0.00027
Li16 -0.00059 -0.00099 0.00094
Li17 -0.00176 -0.01587 0.00023
Li18 -0.00102 -0.00106 0.00191
Li19 -0.00637 -0.01018 0.00548
Li20 -0.00067 -0.01110 0.00517
Li21 0.00105 -0.00096 0.00241
Li22 0.00011 -0.00008 -0.00056
Li23 0.00104 -0.00143 0.00186
Li24 -0.00358 -0.01444 0.00171
Li25 0.00016 -0.00042 -0.00030
Li26 -0.00101 -0.00112 -0.00121
Li27 0.00029 0.00922 0.00003
Li28 0.00192 0.00226 0.00003
Li29 -0.00420 -0.01336 -0.00253
Li30 -0.00279 -0.01366 -0.00235
N1 -0.00037 -0.00100 -0.00041
N2 0.00019 -0.00049 0.00089
N3 0.00036 0.00108 -0.00118
N4 -0.00122 -0.00096 0.00017
N5 -0.00087 -0.00063 -0.00115
N6 0.00027 0.00126 0.00042
O1 0.00081 -0.00996 0.01126
O2 -0.00480 -0.01741 -0.00010
O3 0.00099 -0.00971 0.01088
O4 0.00046 -0.00126 0.00053
O5 0.00083 -0.00927 -0.01037
O6 0.04259 0.13391 -0.00871
O7 -0.00463 0.00895 -0.00017
O8 -0.00045 -0.00095 -0.00036
O9 -0.00479 0.00913 0.00009
O10 -0.00456 -0.01758 -0.00014
O11 0.00050 -0.00929 -0.01093
O12 0.00011 0.00211 -0.00017

O6 moved by 0.00233 0.00235 0.01463; energy -15521.792618
H1 0.00034 0.00154 -0.00081
H2 0.00013 0.00025 -0.00022
H3 -0.00087 0.00052 -0.00021
H4 -0.00039 -0.00010 -0.00015
H5 0.00055 0.00013 -0.00170
H6 0.00044 0.00038 -0.00042
H7 0.00009 0.00022 -0.00156
H8 -0.00012 -0.00019 -0.00020
H9 0.00059 -0.00059 -0.00009
H10 0.00000 0.00012 -0.00007
H11 -0.00042 -0.00145 -0.00020
H12 0.00044 0.00025 -0.00008
Li1 0.00005 -0.00063 -0.00134
Li2 0.00026 0.00020 -0.00341
Li3 0.00006 0.00230 -0.00428
Li4 -0.00004 -0.00130 0.00562
Li5 -0.00027 0.00022 -0.00307
Li6 -0.00009 -0.00025 -0.00213
Li7 0.00443 0.00166 0.02175
Li8 0.00000 0.00226 -0.00427
Li9 0.00004 -0.00163 0.00585
Li10 -0.00009 -0.00120 0.00589
Li11 0.00025 0.00249 -0.00395
Li12 -0.00010 -0.00046 -0.00382
Li13 0.00018 -0.00020 -0.00198
Li14 -0.00014 0.00247 0.02089
Li15 -0.00007 -0.00009 -0.00312
Li16 0.00010 -0.00127 -0.00437
Li17 -0.00035 0.00195 0.01984
Li18 0.00041 -0.00165 -0.00468
Li19 0.00675 -0.00541 0.01092
Li20 -0.00015 -0.00208 0.01562
Li21 -0.00007 -0.00142 -0.00400
Li22 -0.00005 0.00026 -0.00379
Li23 -0.00010 -0.00201 -0.00467
Li24 0.00127 -0.00029 0.01759
Li25 0.00007 -0.00052 -0.00416
Li26 -0.00003 0.00214 -0.00392
Li27 -0.00002 -0.00176 0.00587
Li28 -0.00019 -0.00046 -0.00183
Li29 0.00050 0.00590 0.01741
Li30 0.00170 0.00466 0.01868
N1 -0.00020 -0.00068 0.00334
N2 0.00019 -0.00059 0.00464
N3 0.00091 0.00016 0.00383
N4 -0.00089 -0.00190 0.00505
N5 -0.00132 0.00008 0.00357
N6 -0.00003 0.00229 0.00531
O1 -0.00033 -0.01025 0.00091
O2 0.00216 0.00350 -0.01781
O3 -0.00013 -0.00998 0.00108
O4 0.00047 -0.00096 0.00628
O5 -0.00064 0.01255 0.00470
O6 -0.02173 -0.01273 -0.13960
O7 0.00231 -0.00136 0.00987
O8 -0.00053 0.00100 0.00643
O9 0.00241 -0.00169 0.01026
O10 0.00221 0.00305 -0.01759
O11 -0.00045 0.01257 0.00478
O12 0.00045 0.00003 0.00749

O6 moved by -0.00233 -0.00235 -0.01463; energy -15521.792622
H1 0.00056 -0.00026 0.00008
H2 -0.00026 0.00014 0.00147
H3 0.00038 -0.00007 -0.00002
H4 0.00029 0.00073 0.00067
H5 -0.00049 0.00043 0.00018
H6 -0.00019 -0.00065 0.00062
H7 0.00110 0.00009 0.00031
H8 0.00026 0.00036 0.00122
H9 -0.00069 -0.00013 0.00005
H10 -0.00016 0.00044 0.00082
H11 -0.00062 0.00021 0.00060
H12 0.00042 -0.00058 0.00118
Li1 -0.00008 0.00061 0.00229
Li2 0.00013 0.00016 0.00306
Li3 -0.00001 -0.00212 0.00391
Li4 -0.00007 0.00127 -0.00621
Li5 -0.00029 -0.00066 0.00402
Li6 0.00039 0.00052 0.00210
Li7 -0.00493 -0.00103 -0.02224
Li8 0.00025 -0.00224 0.00469
Li9 -0.00004 0.00144 -0.00560
Li10 -0.00004 0.00110 -0.00565
Li11 -0.00068 -0.00271 0.00414
Li12 0.00002 -0.00014 0.00319
Li13 -0.00036 0.00061 0.00218
Li14 0.00045 -0.00245 -0.02115
Li15 -0.00024 0.00031 0.00356
Li16 0.00020 0.00128 0.00403
Li17 0.00067 -0.00262 -0.02080
Li18 -0.00065 0.00200 0.00530
Li19 -0.00702 0.00561 -0.01017
Li20 0.00085 0.00261 -0.01443
Li21 0.00049 0.00172 0.00538
Li22 0.00028 -0.00020 0.00301
Li23 0.00040 0.00148 0.00468
Li24 -0.00211 -0.00055 -0.01855
Li25 0.00023 -0.00001 0.00325
Li26 -0.00011 -0.00203 0.00423
Li27 -0.00006 0.00172 -0.00603
Li28 0.00068 0.00025 0.00198
Li29 0.00007 -0.00628 -0.01639
Li30 -0.00194 -0.00475 -0.01819
N1 -0.00025 0.00014 -0.00488
N2 0.00019 -0.00024 -0.00298
N3 0.00040 -0.00031 -0.00641
N4 -0.00155 0.00002 -0.00463
N5 -0.00067 -0.00001 -0.00538
N6 0.00054 0.00014 -0.00441
O1 0.00034 0.00960 -0.00120
O2 -0.00220 -0.00306 0.01737
O3 0.00043 0.01001 -0.00109
O4 0.00050 0.00014 -0.00638
O5 0.00041 -0.01222 -0.00423
O6 0.02183 0.01297 0.13919
O7 -0.00244 0.00138 -0.01031
O8 -0.00018 -0.00096 -0.00607
O9 -0.00244 0.00186 -0.01000
O10 -0.00227 -0.00308 0.01759
O11 0.00024 -0.01309 -0.00498
O12 -0.00003 0.00115 -0.00802

O7 moved by 0.01500 0.00000 0.00000; energy -15521.792702
H1 0.00037 0.00068 -0.00035
H2 -0.00019 -0.00016 0.00014
H3 -0.00025 0.00026 -0.00012
H4 -0.00016 0.00026 0.00047
H5 0.00003 0.00027 -0.00075
H6 0.00020 0.00005 -0.00052
H7 0.00069 0.00016 -0.00055
H8 0.00006 0.00054 -0.00259
H9 -0.00003 -0.00034 -0.00001
H10 0.00033 0.00137 0.00250
H11 -0.00052 -0.00062 0.00022
H12 0.00038 -0.00017 0.00074
Li1 0.00012 -0.00143 0.00060
Li2 0.00018 0.00017 -0.00020
Li3 0.00002 0.00007 -0.00018
Li4 -0.00002 -0.00115 -0.00039
Li5 -0.00029 -0.00021 0.00045
Li6 0.00016 0.00014 -0.00003
Li7 0.00705 -0.00394 -0.00433
Li8 0.01275 0.00360 -0.00221
Li9 -0.00004 -0.00006 0.00008
Li10 -0.00009 -0.00006 0.00007
Li11 0.01421 -0.00220 0.00328
Li12 -0.00012 -0.00046 -0.00003
Li13 -0.00009 0.00021 0.00009
Li14 0.00596 0.00449 0.00455
Li15 -0.00014 0.00011 0.00020
Li16 0.00015 0.00001 -0.00017
Li17 0.00765 -0.00300 0.00274
Li18 0.01300 0.00283 0.00214
Li19 0.00006 -0.00002 -0.00031
Li20 -0.00002 -0.00014 0.00073
Li21 0.00984 0.00159 0.00193
Li22 0.00012 0.00003 -0.00041
Li23 0.00016 -0.00026 0.00000
Li24 0.01052 0.00032 -0.00046
Li25 0.00015 -0.00026 -0.00048
Li26 -0.00007 0.00005 0.00014
Li27 -0.00001 0.00113 -0.00016
Li28 0.00039 0.00134 0.00020
Li29 0.00006 0.00005 0.00085
Li30 0.00004 0.00009 -0.00057
N1 -0.00235 -0.00025 -0.00099
N2 0.00016 -0.00049 0.00088
N3 0.01395 -0.00395 0.00056
N4 -0.00105 -0.00093 0.00013
N5 -0.00282 0.00057 -0.00100
N6 0.00024 0.00125 0.00046
O1 -0.00003 -0.00031 -0.00008
O2 -0.00226 0.00005 -0.00027
O3 0.01402 0.00057 -0.00014
O4 0.00048 -0.00041 -0.00002
O5 -0.00014 0.00010 0.00026
O6 0.01499 -0.00001 0.00007
O7 -0.13032 -0.00152 -0.00758
O8 -0.00035 0.00002 0.00021
O9 0.00024 0.00011 0.00016
O10 -0.00243 0.00004 0.00001
O11 0.01481 -0.00069 0.00027
O12 0.00021 0.00058 -0.00024

O7 moved by -0.01500 0.00000 0.00000; energy -15521.792702
H1 0.00053 0.00061 -0.00037
H2 0.00006 0.00055 0.00113
H3 -0.00024 0.00019 -0.00012
H4 0.00007 0.00035 0.00007
H5 0.00003 0.00028 -0.00076
H6 0.00004 -0.00031 0.00071
H7 0.00050 0.00015 -0.00070
H8 0.00007 -0.00037 0.00356
H9 -0.00008 -0.00039 -0.00002
H10 -0.00047 -0.00082 -0.00178
H11 -0.00052 -0.00062 0.00018
H12 0.00050 -0.00015 0.00038
Li1 -0.00014 0.00140 0.00038
Li2 0.00020 0.00018 -0.00015
Li3 0.00002 0.00008 -0.00018
Li4 -0.00008 0.00111 -0.00017
Li5 -0.00027 -0.00023 0.00049
Li6 0.00016 0.00014 0.00000
Li7 -0.00654 0.00435 0.00464
Li8 -0.01177 -0.00283 0.00196
Li9 0.00004 -0.00011 0.00012
Li10 -0.00004 -0.00003 0.00011
Li11 -0.01531 0.00275 -0.00374
Li12 0.00005 -0.00012 -0.00060
Li13 -0.00009 0.00021 0.00011
Li14 -0.00637 -0.00434 -0.00427
Li15 -0.00017 0.00011 0.00024
Li16 0.00015 0.00001 -0.00015
Li17 -0.00843 0.00244 -0.00274
Li18 -0.01394 -0.00322 -0.00222
Li19 0.00001 -0.00013 0.00056
Li20 -0.00008 -0.00014 -0.00042
Li21 -0.00887 -0.00176 -0.00106
Li22 0.00011 0.00003 -0.00037
Li23 0.00016 -0.00025 0.00005
Li24 -0.00988 -0.00080 0.00093
Li25 0.00016 -0.00026 -0.00043
Li26 -0.00007 0.00004 0.00019
Li27 -0.00007 -0.00119 0.00002
Li28 0.00010 -0.00157 -0.00001
Li29 0.00001 0.00006 -0.00036
Li30 -0.00002 0.00006 0.00081
N1 0.00186 -0.00036 -0.00051
N2 0.00022 -0.00034 0.00078
N3 -0.01263 0.00381 -0.00331
N4 -0.00139 -0.00096 0.00029
N5 0.00079 -0.00044 -0.00078
N6 0.00027 0.00117 0.00045
O1 0.00005 -0.00029 -0.00014
O2 0.00222 0.00044 -0.00021
O3 -0.01372 -0.00038 0.00006
O4 0.00049 -0.00041 -0.00008
O5 -0.00007 0.00011 0.00021
O6 -0.01485 0.00003 -0.00006
O7 0.13038 0.00153 0.00791
O8 -0.00036 0.00001 0.00015
O9 -0.00036 0.00010 0.00009
O10 0.00239 -0.00011 -0.00011
O11 -0.01504 0.00008 -0.00045
O12 0.00020 0.00059 -0.00030

O7 moved by 0.00466 0.01426 0.00000; energy -15521.792627
H1 0.00034 0.00076 -0.00019
H2 -0.00032 0.00067 0.00101
H3 -0.00046 -0.00010 0.00002
H4 -0.00132 0.00016 -0.00222
H5 0.00007 0.00038 -0.00095
H6 0.00036 0.00031 -0.00026
H7 0.00055 0.00029 -0.00069
H8 -0.00004 0.00060 -0.00085
H9 0.00000 -0.00034 0.00013
H10 -0.00026 0.00086 0.00263
H11 -0.00033 -0.00102 0.00028
H12 0.00166 -0.00051 0.00320
Li1 -0.00023 -0.00943 0.00024
Li2 0.00021 0.00019 -0.00011
Li3 0.00002 0.00021 0.00001
Li4 -0.00027 -0.00864 -0.00021
Li5 -0.00024 -0.00031 0.00048
Li6 0.00016 -0.00014 0.00003
Li7 -0.00109 0.00915 -0.00674
Li8 0.00624 0.01948 -0.00174
Li9 0.00178 -0.00243 0.00015
Li10 -0.00186 -0.00242 0.00013
Li11 0.00004 0.01682 -0.00043
Li12 0.00053 0.00050 -0.00130
Li13 -0.00010 -0.00008 0.00012
Li14 0.00562 0.01128 -0.00433
Li15 -0.00017 0.00012 0.00028
Li16 0.00016 0.00013 -0.00025
Li17 -0.00013 0.01080 0.00535
Li18 0.00687 0.01775 0.00081
Li19 -0.00079 0.00104 -0.00138
Li20 0.00083 0.00102 -0.00118
Li21 0.00462 0.01391 -0.00200
Li22 0.00008 -0.00007 -0.00038
Li23 0.00016 -0.00010 -0.00013
Li24 0.00343 0.01418 0.00207
Li25 0.00014 -0.00017 -0.00051
Li26 -0.00007 0.00017 0.00035
Li27 0.00020 -0.00790 0.00002
Li28 0.00050 -0.00831 0.00018
Li29 -0.00084 0.00126 0.00198
Li30 0.00092 0.00132 0.00150
N1 0.00152 0.00818 -0.00794
N2 0.00027 0.00001 0.00079
N3 0.00500 -0.00808 -0.00123
N4 -0.00108 -0.00141 0.00037
N5 -0.00346 0.00727 0.00469
N6 0.00003 0.00143 0.00090
O1 0.00000 0.00056 -0.00077
O2 -0.00081 0.00948 0.01045
O3 0.00513 0.01765 0.00003
O4 0.00049 -0.00032 -0.00023
O5 -0.00013 0.00098 0.00077
O6 0.00471 -0.00895 -0.00006
O7 -0.04188 -0.13399 0.00839
O8 -0.00036 0.00005 0.00025
O9 0.00005 -0.00139 0.00008
O10 -0.00080 0.00937 -0.01120
O11 0.00409 0.01732 -0.00016
O12 0.00021 0.00050 -0.00029

O7 moved by -0.00466 -0.01426 0.00000; energy -15521.792627
H1 0.00055 0.00053 -0.00054
H2 0.00020 -0.00030 0.00023
H3 -0.00003 0.00055 -0.00025
H4 0.00122 0.00047 0.00271
H5 -0.00001 0.00017 -0.00057
H6 -0.00011 -0.00056 0.00043
H7 0.00063 0.00002 -0.00056
H8 0.00017 -0.00047 0.00187
H9 -0.00011 -0.00037 -0.00016
H10 0.00012 -0.00027 -0.00185
H11 -0.00070 -0.00021 0.00013
H12 -0.00080 0.00018 -0.00212
Li1 0.00021 0.00940 0.00076
Li2 0.00018 0.00017 -0.00024
Li3 0.00002 -0.00006 -0.00037
Li4 0.00017 0.00860 -0.00037
Li5 -0.00032 -0.00013 0.00046
Li6 0.00015 0.00042 -0.00007
Li7 0.00171 -0.00841 0.00727
Li8 -0.00486 -0.01831 0.00110
Li9 -0.00178 0.00226 0.00004
Li10 0.00173 0.00233 0.00004
Li11 -0.00079 -0.01670 0.00033
Li12 -0.00062 -0.00112 0.00066
Li13 -0.00008 0.00050 0.00008
Li14 -0.00571 -0.01124 0.00442
Li15 -0.00015 0.00011 0.00015
Li16 0.00013 -0.00011 -0.00008
Li17 -0.00081 -0.01167 -0.00511
Li18 -0.00824 -0.01853 -0.00131
Li19 0.00083 -0.00116 0.00164
Li20 -0.00091 -0.00125 0.00150
Li21 -0.00402 -0.01389 0.00315
Li22 0.00015 0.00013 -0.00039
Li23 0.00015 -0.00041 0.00018
Li24 -0.00315 -0.01435 -0.00191
Li25 0.00017 -0.00036 -0.00040
Li26 -0.00007 -0.00009 -0.00002
Li27 -0.00029 0.00784 -0.00017
Li28 -0.00002 0.00809 0.00002
Li29 0.00094 -0.00120 -0.00149
Li30 -0.00092 -0.00121 -0.00125
N1 -0.00199 -0.00873 0.00631
N2 0.00010 -0.00085 0.00087
N3 -0.00368 0.00794 -0.00127
N4 -0.00136 -0.00048 0.00007
N5 0.00147 -0.00718 -0.00657
N6 0.00048 0.00101 0.00000
O1 0.00002 -0.00113 0.00056
O2 0.00074 -0.00894 -0.01076
O3 -0.00467 -0.01767 -0.00012
O4 0.00048 -0.00050 0.00013
O5 -0.00008 -0.00080 -0.00029
O6 -0.00456 0.00897 -0.00031
O7 0.04205 0.13399 -0.00784
O8 -0.00036 -0.00002 0.00012
O9 -0.00017 0.00159 0.00015
O10 0.00078 -0.00950 0.01128
O11 -0.00447 -0.01769 -0.00004
O12 0.00020 0.00067 -0.00026

O7 moved by 0.00233 0.00235 0.01463; energy -15521.792608
H1 0.00025 0.00188 -0.00092
H2 -0.00011 -0.00056 -0.00049
H3 -0.00088 0.00049 -0.00013
H4 0.00058 -0.00145 -0.00013
H5 0.00053 0.00007 -0.00167
H6 -0.00029 0.00202 -0.00237
H7 0.00005 0.00018 -0.00165
H8 -0.00157 -0.00207 -0.00296
H9 0.00065 -0.00044 -0.00002
H10 0.00217 0.00221 0.00055
H11 -0.00039 -0.00144 -0.00015
H12 0.00186 0.00144 0.00107
Li1 0.00040 -0.00115 0.00648
Li2 0.00032 0.00031 -0.00356
Li3 -0.00006 0.00042 -0.00351
Li4 0.00002 -0.00163 0.00544
Li5 -0.00036 -0.00001 -0.00297
Li6 0.00019 0.00005 -0.00317
Li7 -0.00274 -0.00458 0.01206
Li8 0.00089 0.00220 0.02123
Li9 0.00028 -0.00045 -0.00209
Li10 -0.00036 -0.00044 -0.00208
Li11 0.00487 0.00197 0.02233
Li12 0.00000 -0.00136 -0.00462
Li13 -0.00010 0.00010 -0.00308
Li14 0.00502 -0.00356 0.01343
Li15 -0.00013 0.00002 -0.00327
Li16 0.00005 -0.00020 -0.00365
Li17 0.00268 0.00578 0.01674
Li18 0.00536 0.00413 0.02113
Li19 -0.00005 -0.00151 -0.00436
Li20 0.00017 -0.00173 -0.00431
Li21 0.00374 -0.00077 0.01728
Li22 0.00004 0.00003 -0.00371
Li23 0.00025 -0.00050 -0.00330
Li24 0.00185 0.00445 0.01868
Li25 0.00019 -0.00040 -0.00413
Li26 0.00000 0.00038 -0.00314
Li27 -0.00011 -0.00122 0.00563
Li28 0.00049 -0.00192 0.00601
Li29 -0.00001 0.00203 -0.00373
Li30 0.00003 0.00215 -0.00411
N1 -0.00237 -0.00911 0.00070
N2 0.00015 -0.00067 0.00457
N3 0.00369 -0.00120 0.00625
N4 -0.00074 -0.00209 0.00552
N5 -0.00427 0.00907 0.00232
N6 -0.00009 0.00249 0.00520
O1 0.00001 -0.00079 0.00601
O2 -0.00049 0.01270 0.00442
O3 0.00217 0.00341 -0.01756
O4 0.00048 -0.00060 0.00669
O5 -0.00012 0.00088 0.00657
O6 0.00240 -0.00145 0.01000
O7 -0.02784 -0.01125 -0.14000
O8 -0.00054 0.00038 0.00684
O9 -0.00001 -0.00019 0.00784
O10 -0.00040 -0.00993 0.00114
O11 0.00181 0.00308 -0.01779
O12 0.00037 0.00037 0.00648

O7 moved by -0.00233 -0.00235 -0.01463; energy -15521.792614
H1 0.00065 -0.00060 0.00019
H2 -0.00001 0.00096 0.00176
H3 0.00040 -0.00004 -0.00011
H4 -0.00068 0.00209 0.00066
H5 -0.00047 0.00049 0.00016
H6 0.00056 -0.00231 0.00259
H7 0.00114 0.00012 0.00040
H8 0.00174 0.00225 0.00405
H9 -0.00076 -0.00029 -0.00002
H10 -0.00237 -0.00167 0.00019
H11 -0.00064 0.00020 0.00055
H12 -0.00101 -0.00180 0.00002
Li1 -0.00041 0.00114 -0.00558
Li2 0.00007 0.00005 0.00321
Li3 0.00010 -0.00027 0.00316
Li4 -0.00013 0.00157 -0.00592
Li5 -0.00020 -0.00043 0.00391
Li6 0.00013 0.00023 0.00314
Li7 0.00343 0.00531 -0.01130
Li8 -0.00043 -0.00195 -0.02099
Li9 -0.00027 0.00027 0.00230
Li10 0.00022 0.00034 0.00227
Li11 -0.00582 -0.00159 -0.02259
Li12 -0.00010 0.00077 0.00401
Li13 -0.00008 0.00032 0.00328
Li14 -0.00532 0.00374 -0.01301
Li15 -0.00018 0.00020 0.00370
Li16 0.00024 0.00022 0.00333
Li17 -0.00317 -0.00614 -0.01689
Li18 -0.00666 -0.00487 -0.02146
Li19 0.00009 0.00136 0.00458
Li20 -0.00024 0.00145 0.00460
Li21 -0.00288 0.00057 -0.01648
Li22 0.00019 0.00004 0.00293
Li23 0.00006 -0.00001 0.00334
Li24 -0.00128 -0.00490 -0.01821
Li25 0.00011 -0.00013 0.00322
Li26 -0.00013 -0.00029 0.00347
Li27 0.00004 0.00115 -0.00568
Li28 -0.00002 0.00171 -0.00591
Li29 0.00011 -0.00192 0.00421
Li30 -0.00003 -0.00200 0.00433
N1 0.00192 0.00864 -0.00220
N2 0.00023 -0.00016 -0.00292
N3 -0.00245 0.00107 -0.00888
N4 -0.00170 0.00020 -0.00511
N5 0.00232 -0.00913 -0.00414
N6 0.00060 -0.00006 -0.00430
O1 0.00002 0.00021 -0.00623
O2 0.00043 -0.01199 -0.00484
O3 -0.00185 -0.00356 0.01746
O4 0.00049 -0.00022 -0.00679
O5 -0.00009 -0.00068 -0.00610
O6 -0.00217 0.00144 -0.01024
O7 0.02816 0.01171 0.13953
O8 -0.00017 -0.00035 -0.00647
O9 -0.00011 0.00039 -0.00758
O10 0.00035 0.00970 -0.00126
O11 -0.00204 -0.00331 0.01764
O12 0.00004 0.00081 -0.00702

O8 moved by 0.01500 0.00000 0.00000; energy -15521.792575
H1 0.00172 0.00003 -0.00030
H2 -0.00009 0.00014 0.00065
H3 -0.00012 0.00070 0.00040
H4 -0.00004 0.00032 0.00025
H5 -0.00030 0.00061 -0.00150
H6 0.00009 -0.00009 0.00013
H7 0.00161 0.00072 -0.00505
H8 0.00004 0.00004 0.00065
H9 -0.00019 -0.00075 -0.00055
H10 -0.00010 0.00029 0.00038
H11 -0.00073 -0.00055 0.00034
H12 0.00042 -0.00017 0.00055
Li1 0.00000 -0.00001 0.00055
Li2 0.01369 -0.00195 -0.00285
Li3 -0.00008 0.00138 -0.00048
Li4 -0.00006 0.00000 -0.00021
Li5 -0.00050 0.00113 0.00033
Li6 0.01670 -0.00532 0.00504
Li7 0.00001 0.00002 0.00003
Li8 0.00010 0.00005 0.00029
Li9 0.00024 0.00007 -0.00066
Li10 -0.00019 -0.00010 0.00116
Li11 -0.00020 -0.00009 0.00018
Li12 0.00011 -0.00044 0.00021
Li13 0.01186 0.00069 -0.00042
Li14 0.00005 -0.00011 0.00005
Li15 0.01997 0.00924 0.00955
Li16 0.01742 -0.00804 -0.00660
Li17 -0.00012 -0.00007 -0.00012
Li18 -0.00010 0.00015 0.00040
Li19 -0.00017 0.00012 0.00128
Li20 0.00018 -0.00026 -0.00058
Li21 0.00019 0.00012 0.00076
Li22 0.00040 -0.00145 -0.00034
Li23 0.01348 0.00194 0.00134
Li24 0.00002 0.00003 0.00007
Li25 0.00959 -0.00233 0.00162
Li26 0.00022 -0.00145 -0.00027
Li27 -0.00003 -0.00002 0.00004
Li28 0.00025 -0.00012 0.00016
Li29 0.00002 -0.00002 0.00032
Li30 -0.00007 0.00009 0.00019
N1 -0.00022 -0.00033 -0.00087
N2 -0.00223 -0.00002 0.00105
N3 0.00077 -0.00006 -0.00151
N4 0.00556 -0.00012 -0.00004
N5 -0.00099 0.00012 -0.00102
N6 -0.00064 0.00096 0.00064
O1 -0.00255 0.00057 -0.00063
O2 0.00030 0.00027 -0.00041
O3 0.00015 -0.00003 -0.00021
O4 0.01640 -0.00158 0.00028
O5 0.01597 -0.00004 0.00197
O6 0.00004 0.00011 -0.00031
O7 -0.00001 0.00000 -0.00040
O8 -0.14706 0.00173 -0.00493
O9 -0.00218 -0.00066 -0.00040
O10 -0.00007 -0.00017 -0.00022
O11 -0.00011 -0.00017 -0.00027
O12 0.01156 0.00492 0.00022

O8 moved by -0.01500 0.00000 0.00000; energy -15521.792590
H1 -0.00083 0.00125 -0.00038
H2 -0.00004 0.00024 0.00061
H3 -0.00037 -0.00028 -0.00066
H4 -0.00006 0.00031 0.00027
H5 0.00036 -0.00006 -0.00001
H6 0.00016 -0.00018 0.00007
H7 -0.00042 -0.00042 0.00380
H8 0.00011 0.00012 0.00038
H9 0.00009 0.00003 0.00050
H10 -0.00005 0.00026 0.00037
H11 -0.00031 -0.00069 0.00006
H12 0.00044 -0.00016 0.00056
Li1 -0.00001 -0.00002 0.00040
Li2 -0.01392 0.00293 0.00315
Li3 0.00012 -0.00122 0.00015
Li4 -0.00004 -0.00004 -0.00032
Li5 -0.00006 -0.00157 0.00059
Li6 -0.01710 0.00640 -0.00586
Li7 0.00004 0.00005 -0.00009
Li8 0.00013 0.00000 0.00010
Li9 -0.00027 -0.00025 0.00085
Li10 0.00008 0.00000 -0.00099
Li11 -0.00021 -0.00011 -0.00001
Li12 -0.00020 -0.00014 -0.00084
Li13 -0.01128 0.00036 -0.00003
Li14 0.00003 -0.00010 -0.00014
Li15 -0.01927 -0.00809 -0.00802
Li16 -0.01604 0.00690 0.00555
Li17 -0.00013 -0.00006 -0.00033
Li18 -0.00012 0.00018 0.00019
Li19 0.00024 -0.00025 -0.00104
Li20 -0.00029 0.00001 0.00088
Li21 0.00021 0.00016 0.00058
Li22 -0.00016 0.00151 -0.00046
Li23 -0.01368 -0.00307 -0.00185
Li24 0.00003 0.00003 -0.00013
Li25 -0.00969 0.00140 -0.00214
Li26 -0.00035 0.00154 0.00062
Li27 -0.00005 -0.00004 -0.00015
Li28 0.00024 -0.00011 0.00001
Li29 0.00008 0.00011 0.00016
Li30 0.00007 0.00004 0.00004
N1 -0.00023 -0.00020 -0.00067
N2 0.00263 -0.00088 0.00057
N3 0.00055 -0.00009 -0.00106
N4 -0.00796 -0.00173 0.00061
N5 -0.00101 -0.00005 -0.00080
N6 0.00117 0.00150 0.00026
O1 0.00257 -0.00124 0.00049
O2 -0.00035 0.00029 -0.00001
O3 0.00014 -0.00001 0.00013
O4 -0.01540 0.00105 -0.00038
O5 -0.01617 0.00023 -0.00180
O6 0.00011 -0.00011 0.00006
O7 -0.00002 0.00000 -0.00002
O8 0.14560 -0.00258 0.00597
O9 0.00206 0.00093 0.00070
O10 0.00002 0.00004 0.00019
O11 -0.00011 -0.00018 0.00009
O12 -0.01112 -0.00393 -0.00077

O8 moved by 0.00466 0.01426 0.00000; energy -15521.792552
H1 0.00100 0.00055 -0.00209
H2 0.00016 0.00014 0.00085
H3 0.00029 0.00063 0.00224
H4 0.00028 -0.00005 0.00015
H5 -0.00001 0.00011 0.00020
H6 -0.00001 0.00006 -0.00004
H7 0.00093 0.00109 -0.00107
H8 0.00014 0.00026 0.00058
H9 0.00000 -0.00005 0.00081
H10 0.00005 0.00048 0.00019
H11 -0.00136 -0.00049 -0.00239
H12 0.00013 -0.00056 0.00039
Li1 -0.00003 -0.00010 0.00038
Li2 0.00244 0.01770 0.00019
Li3 0.00041 -0.00822 0.00022
Li4 -0.00008 0.00016 -0.00017
Li5 -0.00012 -0.00861 0.00135
Li6 -0.00066 0.01875 -0.00195
Li7 0.00005 0.00018 -0.00034
Li8 0.00012 0.00011 0.00006
Li9 0.00104 0.00135 0.00150
Li10 -0.00107 0.00130 0.00197
Li11 -0.00020 -0.00001 -0.00007
Li12 -0.00041 0.00017 0.00090
Li13 0.00505 0.01653 0.00071
Li14 0.00002 0.00004 -0.00033
Li15 0.01379 0.02376 0.00860
Li16 -0.00273 0.01855 0.00202
Li17 -0.00018 -0.00039 -0.00028
Li18 -0.00012 0.00017 0.00026
Li19 0.00092 0.00103 -0.00164
Li20 -0.00085 0.00084 -0.00216
Li21 0.00020 0.00015 0.00066
Li22 0.00026 -0.00865 -0.00047
Li23 0.00613 0.01674 0.00030
Li24 0.00006 -0.00028 -0.00009
Li25 0.00280 0.01083 0.00463
Li26 -0.00037 -0.00909 0.00054
Li27 -0.00002 0.00015 0.00006
Li28 0.00025 -0.00020 0.00002
Li29 -0.00163 -0.00234 0.00017
Li30 0.00167 -0.00224 0.00007
N1 -0.00032 -0.00005 -0.00055
N2 -0.00206 0.00578 0.00721
N3 0.00057 -0.00054 -0.00128
N4 0.00121 -0.00660 0.00037
N5 -0.00090 0.00041 -0.00093
N6 0.00145 0.00664 -0.00321
O1 -0.00049 0.00909 -0.01180
O2 0.00008 -0.00125 0.00005
O3 0.00015 -0.00012 0.00018
O4 0.00388 0.01680 -0.00003
O5 0.00511 -0.00922 0.00178
O6 0.00008 0.00100 0.00061
O7 -0.00001 0.00004 0.00008
O8 -0.04389 -0.14371 -0.01914
O9 -0.00096 0.00977 0.01025
O10 -0.00003 0.00067 -0.00044
O11 -0.00012 -0.00011 -0.00009
O12 0.00784 0.02084 -0.00004

O8 moved by -0.00466 -0.01426 0.00000; energy -15521.792553
H1 -0.00011 0.00075 0.00135
H2 -0.00029 0.00024 0.00040
H3 -0.00078 -0.00018 -0.00245
H4 -0.00039 0.00069 0.00036
H5 0.00007 0.00043 -0.00172
H6 0.00026 -0.00032 0.00023
H7 0.00026 -0.00080 -0.00017
H8 0.00000 -0.00009 0.00046
H9 -0.00011 -0.00067 -0.00083
H10 -0.00020 0.00008 0.00057
H11 0.00032 -0.00075 0.00281
H12 0.00073 0.00023 0.00072
Li1 0.00001 0.00007 0.00056
Li2 -0.00232 -0.01712 -0.00028
Li3 -0.00036 0.00836 -0.00053
Li4 -0.00003 -0.00020 -0.00037
Li5 -0.00044 0.00817 -0.00045
Li6 0.00066 -0.01829 0.00165
Li7 0.00000 -0.00012 0.00028
Li8 0.00012 -0.00005 0.00034
Li9 -0.00104 -0.00149 -0.00132
Li10 0.00093 -0.00136 -0.00180
Li11 -0.00021 -0.00018 0.00025
Li12 0.00033 -0.00079 -0.00153
Li13 -0.00426 -0.01521 -0.00144
Li14 0.00006 -0.00026 0.00025
Li15 -0.01287 -0.02273 -0.00692
Li16 0.00349 -0.01883 -0.00258
Li17 -0.00007 0.00025 -0.00016
Li18 -0.00010 0.00016 0.00033
Li19 -0.00088 -0.00121 0.00187
Li20 0.00077 -0.00114 0.00247
Li21 0.00020 0.00013 0.00069
Li22 -0.00003 0.00871 -0.00036
Li23 -0.00692 -0.01851 -0.00141
Li24 -0.00001 0.00033 0.00003
Li25 -0.00325 -0.01226 -0.00472
Li26 0.00023 0.00918 -0.00016
Li27 -0.00007 -0.00020 -0.00017
Li28 0.00024 -0.00003 0.00014
Li29 0.00172 0.00243 0.00032
Li30 -0.00167 0.00238 0.00018
N1 -0.00013 -0.00050 -0.00098
N2 0.00242 -0.00665 -0.00548
N3 0.00074 0.00038 -0.00130
N4 -0.00361 0.00471 0.00001
N5 -0.00109 -0.00033 -0.00088
N6 -0.00095 -0.00419 0.00416
O1 0.00049 -0.00971 0.01146
O2 -0.00013 0.00181 -0.00045
O3 0.00015 0.00007 -0.00026
O4 -0.00277 -0.01763 -0.00006
O5 -0.00532 0.00942 -0.00119
O6 0.00007 -0.00097 -0.00087
O7 -0.00002 -0.00004 -0.00050
O8 0.04295 0.14421 0.01979
O9 0.00086 -0.00954 -0.01012
O10 -0.00002 -0.00084 0.00040
O11 -0.00010 -0.00025 -0.00010
O12 -0.00761 -0.01975 -0.00052

O8 moved by 0.00233 0.00235 0.01463; energy -15521.792481
H1 0.00136 0.00095 -0.00039
H2 0.00036 0.00042 0.00005
H3 0.00008 0.00155 0.00062
H4 -0.00033 -0.00011 -0.00009
H5 -0.00028 0.00186 -0.00153
H6 0.00063 0.00000 -0.00032
H7 -0.00086 0.00272 -0.00307
H8 -0.00002 0.00013 -0.00051
H9 -0.00004 -0.00169 -0.00108
H10 -0.00012 -0.00035 -0.00048
H11 0.00000 -0.00216 -0.00039
H12 0.00029 0.00003 -0.00015
Li1 -0.00024 -0.00028 -0.00286
Li2 0.00018 0.00452 0.02195
Li3 0.00002 -0.00089 0.00573
Li4 0.00001 0.00024 -0.00367
Li5 0.00012 -0.00166 0.00623
Li6 0.00772 -0.00089 0.02459
Li7 0.00009 -0.00023 -0.00347
Li8 0.00027 -0.00018 -0.00321
Li9 -0.00020 0.00217 -0.00456
Li10 0.00012 0.00209 -0.00409
Li11 -0.00001 0.00004 -0.00333
Li12 0.00008 0.00111 -0.00437
Li13 0.00047 0.00381 0.02021
Li14 -0.00002 -0.00037 -0.00347
Li15 0.01436 0.01241 0.03050
Li16 -0.00325 0.00481 0.02149
Li17 -0.00013 -0.00008 -0.00341
Li18 -0.00015 0.00029 -0.00322
Li19 0.00066 -0.00234 -0.00455
Li20 -0.00044 -0.00223 -0.00485
Li21 0.00022 0.00027 -0.00259
Li22 -0.00012 -0.00168 0.00495
Li23 0.00476 0.00299 0.02106
Li24 0.00003 0.00003 -0.00320
Li25 0.00135 0.00498 0.01714
Li26 0.00002 -0.00149 0.00611
Li27 -0.00011 0.00023 -0.00343
Li28 0.00013 -0.00002 -0.00320
Li29 -0.00015 -0.00016 -0.00164
Li30 0.00017 -0.00011 -0.00184
N1 -0.00035 0.00010 0.00360
N2 -0.00199 0.01098 0.00521
N3 0.00096 0.00030 0.00365
N4 -0.00342 -0.00392 0.00682
N5 -0.00129 -0.00057 0.00361
N6 -0.00101 -0.00276 0.00138
O1 -0.00061 -0.01067 0.00154
O2 0.00005 0.00014 0.00758
O3 0.00015 0.00004 0.00681
O4 0.00240 0.00299 -0.01805
O5 0.00428 -0.00130 0.01097
O6 0.00007 0.00074 0.00614
O7 0.00001 0.00007 0.00646
O8 -0.02782 -0.04246 -0.15290
O9 -0.00056 0.01217 0.00371
O10 -0.00003 -0.00068 0.00618
O11 -0.00014 -0.00029 0.00647
O12 0.00221 0.00438 -0.01692

O8 moved by -0.00233 -0.00235 -0.01463; energy -15521.792481
H1 -0.00044 0.00034 -0.00034
H2 -0.00049 -0.00004 0.00121
H3 -0.00056 -0.00109 -0.00085
H4 0.00023 0.00074 0.00060
H5 0.00033 -0.00129 0.00002
H6 -0.00038 -0.00027 0.00051
H7 0.00203 -0.00238 0.00179
H8 0.00016 0.00003 0.00153
H9 -0.00007 0.00094 0.00103
H10 -0.00004 0.00090 0.00123
H11 -0.00103 0.00091 0.00079
H12 0.00057 -0.00037 0.00125
Li1 0.00022 0.00024 0.00381
Li2 -0.00048 -0.00347 -0.02158
Li3 0.00002 0.00105 -0.00615
Li4 -0.00012 -0.00029 0.00313
Li5 -0.00066 0.00120 -0.00521
Li6 -0.00813 0.00193 -0.02523
Li7 -0.00005 0.00030 0.00341
Li8 -0.00003 0.00024 0.00360
Li9 0.00021 -0.00237 0.00478
Li10 -0.00026 -0.00221 0.00427
Li11 -0.00040 -0.00024 0.00351
Li12 -0.00016 -0.00169 0.00373
Li13 -0.00037 -0.00315 -0.02025
Li14 0.00010 0.00016 0.00339
Li15 -0.01297 -0.01081 -0.02866
Li16 0.00391 -0.00511 -0.02191
Li17 -0.00012 -0.00006 0.00295
Li18 -0.00007 0.00004 0.00381
Li19 -0.00064 0.00222 0.00482
Li20 0.00037 0.00199 0.00519
Li21 0.00018 0.00001 0.00393
Li22 0.00035 0.00173 -0.00566
Li23 -0.00546 -0.00467 -0.02199
Li24 0.00002 0.00003 0.00314
Li25 -0.00128 -0.00577 -0.01773
Li26 -0.00015 0.00159 -0.00584
Li27 0.00003 -0.00029 0.00332
Li28 0.00035 -0.00021 0.00336
Li29 0.00025 0.00026 0.00211
Li30 -0.00018 0.00025 0.00207
N1 -0.00011 -0.00064 -0.00514
N2 0.00234 -0.01164 -0.00352
N3 0.00035 -0.00045 -0.00622
N4 0.00096 0.00199 -0.00638
N5 -0.00071 0.00065 -0.00542
N6 0.00151 0.00517 -0.00052
O1 0.00065 0.01016 -0.00167
O2 -0.00009 0.00042 -0.00802
O3 0.00015 -0.00008 -0.00689
O4 -0.00140 -0.00394 0.01791
O5 -0.00464 0.00152 -0.01053
O6 0.00008 -0.00073 -0.00639
O7 -0.00005 -0.00007 -0.00688
O8 0.02752 0.04108 0.15267
O9 0.00045 -0.01211 -0.00345
O10 -0.00001 0.00053 -0.00621
O11 -0.00008 -0.00006 -0.00666
O12 -0.00177 -0.00310 0.01640

O9 moved by 0.01500 0.00000 0.00000; energy -15521.792683
H1 0.00045 0.00063 -0.00038
H2 -0.00006 0.00019 0.00062
H3 -0.00025 0.00021 -0.00010
H4 -0.00005 0.00032 0.00026
H5 0.00005 0.00030 -0.00064
H6 0.00013 -0.00013 0.00010
H7 0.00058 0.00017 -0.00060
H8 0.00007 0.00008 0.00051
H9 -0.00004 -0.00035 -0.00003
H10 -0.00008 0.00028 0.00038
H11 -0.00048 -0.00062 0.00019
H12 0.00043 -0.00017 0.00055
Li1 -0.00001 -0.00001 0.00047
Li2 0.00009 0.00026 -0.00023
Li3 0.00911 0.00081 -0.00133
Li4 -0.00009 -0.00005 -0.00026
Li5 -0.00035 -0.00011 -0.00060
Li6 0.00011 0.00142 -0.00007
Li7 0.00008 -0.00012 0.00088
Li8 0.00012 0.00003 0.00018
Li9 0.00005 0.00136 0.00019
Li10 0.00013 -0.00140 0.00019
Li11 -0.00021 -0.00010 0.00011
Li12 -0.00003 -0.00030 -0.00031
Li13 0.00003 -0.00097 0.00007
Li14 0.00006 0.00002 -0.00094
Li15 -0.00014 0.00009 0.00012
Li16 0.00238 -0.00699 -0.00855
Li17 -0.00008 -0.00020 -0.00111
Li18 -0.00011 0.00017 0.00032
Li19 0.01720 0.00724 -0.00599
Li20 0.00999 0.00036 -0.00013
Li21 0.00020 0.00014 0.00066
Li22 0.00032 -0.00011 0.00023
Li23 0.00835 0.00253 0.00269
Li24 0.00007 0.00009 0.00075
Li25 0.00030 -0.00022 0.00008
Li26 0.01196 0.00028 -0.00042
Li27 -0.00011 0.00004 -0.00004
Li28 0.00024 -0.00011 0.00008
Li29 0.01181 0.00103 0.00140
Li30 0.01165 -0.00064 -0.00029
N1 -0.00023 -0.00027 -0.00077
N2 0.00015 -0.00036 0.00083
N3 0.00066 -0.00007 -0.00129
N4 -0.00124 -0.00102 0.00022
N5 -0.00099 0.00004 -0.00090
N6 0.00037 0.00126 0.00047
O1 0.01459 -0.00044 -0.00018
O2 -0.00230 0.00001 -0.00008
O3 0.00011 -0.00003 -0.00004
O4 -0.00180 -0.00075 0.00031
O5 0.01303 0.00060 -0.00030
O6 0.01508 0.00007 -0.00018
O7 0.00028 0.00002 -0.00021
O8 -0.00247 -0.00028 0.00003
O9 -0.13289 -0.00482 0.01538
O10 -0.00236 0.00002 -0.00013
O11 -0.00015 -0.00019 -0.00010
O12 0.01627 0.00081 -0.00210

O9 moved by -0.01500 0.00000 0.00000; energy -15521.792684
H1 0.00045 0.00066 -0.00034
H2 -0.00006 0.00019 0.00063
H3 -0.00023 0.00024 -0.00014
H4 -0.00005 0.00031 0.00026
H5 0.00001 0.00025 -0.00088
H6 0.00013 -0.00013 0.00010
H7 0.00061 0.00014 -0.00065
H8 0.00007 0.00008 0.00052
H9 -0.00006 -0.00037 0.00000
H10 -0.00008 0.00028 0.00038
H11 -0.00056 -0.00062 0.00021
H12 0.00043 -0.00016 0.00055
Li1 -0.00001 -0.00002 0.00047
Li2 0.00030 0.00010 -0.00012
Li3 -0.00842 -0.00121 0.00150
Li4 -0.00002 0.00001 -0.00028
Li5 -0.00019 -0.00032 0.00155
Li6 0.00021 -0.00114 0.00001
Li7 -0.00001 0.00017 -0.00095
Li8 0.00012 0.00002 0.00022
Li9 -0.00005 -0.00153 0.00003
Li10 -0.00026 0.00130 0.00001
Li11 -0.00021 -0.00010 0.00008
Li12 -0.00005 -0.00030 -0.00032
Li13 -0.00021 0.00139 0.00010
Li14 0.00000 -0.00024 0.00085
Li15 -0.00017 0.00013 0.00031
Li16 -0.00178 0.00715 0.00840
Li17 -0.00019 0.00008 0.00065
Li18 -0.00011 0.00016 0.00028
Li19 -0.01639 -0.00647 0.00549
Li20 -0.01070 -0.00005 -0.00009
Li21 0.00020 0.00015 0.00069
Li22 -0.00011 0.00018 -0.00100
Li23 -0.00858 -0.00258 -0.00220
Li24 0.00000 -0.00001 -0.00081
Li25 -0.00001 -0.00032 -0.00099
Li26 -0.01266 -0.00077 0.00132
Li27 0.00003 -0.00010 -0.00007
Li28 0.00024 -0.00012 0.00008
Li29 -0.01238 -0.00158 -0.00153
Li30 -0.01101 0.00020 -0.00005
N1 -0.00022 -0.00027 -0.00077
N2 0.00024 -0.00049 0.00083
N3 0.00065 -0.00008 -0.00129
N4 -0.00119 -0.00085 0.00020
N5 -0.00100 0.00004 -0.00091
N6 0.00014 0.00117 0.00044
O1 -0.01456 -0.00040 -0.00004
O2 0.00225 0.00048 -0.00029
O3 0.00019 0.00000 -0.00005
O4 0.00277 0.00001 -0.00047
O5 -0.01324 -0.00018 0.00076
O6 -0.01493 -0.00006 -0.00035
O7 -0.00032 -0.00002 -0.00021
O8 0.00177 0.00024 0.00029
O9 0.13278 0.00530 -0.01436
O10 0.00232 -0.00010 0.00015
O11 -0.00007 -0.00018 -0.00009
O12 -0.01584 0.00036 0.00184

O9 moved by 0.00466 0.01426 0.00000; energy -15521.792618
H1 0.00050 0.00055 -0.00004
H2 -0.00005 0.00021 0.00064
H3 -0.00005 0.00041 -0.00004
H4 -0.00004 0.00030 0.00024
H5 0.00000 0.00039 -0.00081
H6 0.00013 -0.00014 0.00009
H7 0.00046 0.00031 -0.00079
H8 0.00008 0.00010 0.00049
H9 -0.00022 -0.00054 -0.00005
H10 -0.00009 0.00025 0.00039
H11 -0.00047 -0.00064 0.00045
H12 0.00042 -0.00019 0.00059
Li1 -0.00006 -0.00035 0.00052
Li2 0.00194 -0.00202 -0.00026
Li3 0.00369 0.01357 0.00263
Li4 -0.00167 -0.00240 -0.00024
Li5 0.00055 0.00104 0.00163
Li6 0.00042 -0.00778 0.00021
Li7 -0.00088 0.00117 0.00215
Li8 0.00010 0.00019 0.00040
Li9 0.00040 -0.00831 0.00006
Li10 -0.00036 -0.00917 0.00009
Li11 -0.00019 0.00005 0.00033
Li12 -0.00002 -0.00019 -0.00044
Li13 -0.00038 -0.00859 0.00016
Li14 0.00094 0.00111 0.00151
Li15 -0.00188 -0.00216 -0.00011
Li16 -0.00551 0.00315 -0.01245
Li17 -0.00101 0.00111 -0.00224
Li18 -0.00013 0.00034 0.00011
Li19 0.01293 0.02366 -0.00655
Li20 0.00276 0.01449 0.00177
Li21 0.00021 0.00029 0.00052
Li22 -0.00074 0.00115 0.00132
Li23 0.00432 0.01245 -0.00288
Li24 0.00092 0.00125 -0.00144
Li25 0.00102 0.00095 -0.00192
Li26 0.00447 0.01524 0.00104
Li27 0.00156 -0.00237 -0.00004
Li28 0.00029 -0.00043 0.00009
Li29 0.00508 0.01607 -0.00017
Li30 0.00284 0.01494 -0.00134
N1 -0.00023 -0.00020 -0.00088
N2 0.00009 0.00029 0.00064
N3 0.00067 -0.00015 -0.00129
N4 -0.00141 -0.00034 0.00032
N5 -0.00100 0.00007 -0.00087
N6 0.00024 0.00027 0.00024
O1 0.00446 0.01701 0.00005
O2 -0.00079 0.00967 -0.01089
O3 0.00012 0.00088 -0.00068
O4 0.00001 0.00867 -0.01078
O5 0.00442 0.01794 -0.00028
O6 0.00466 -0.00897 -0.00032
O7 0.00008 -0.00149 -0.00025
O8 -0.00179 0.00983 0.01056
O9 -0.04602 -0.13399 0.01861
O10 -0.00076 0.00906 0.01075
O11 -0.00014 0.00062 0.00045
O12 0.00508 -0.00860 -0.00107

O9 moved by -0.00466 -0.01426 0.00000; energy -15521.792615
H1 0.00039 0.00073 -0.00069
H2 -0.00007 0.00017 0.00061
H3 -0.00043 0.00003 -0.00020
H4 -0.00006 0.00033 0.00027
H5 0.00006 0.00017 -0.00071
H6 0.00012 -0.00012 0.00011
H7 0.00072 0.00000 -0.00046
H8 0.00006 0.00007 0.00054
H9 0.00012 -0.00017 0.00001
H10 -0.00006 0.00031 0.00036
H11 -0.00057 -0.00060 -0.00006
H12 0.00044 -0.00014 0.00051
Li1 0.00005 0.00032 0.00044
Li2 -0.00155 0.00238 -0.00010
Li3 -0.00344 -0.01364 -0.00281
Li4 0.00157 0.00236 -0.00028
Li5 -0.00111 -0.00151 -0.00067
Li6 -0.00011 0.00806 -0.00029
Li7 0.00092 -0.00107 -0.00221
Li8 0.00014 -0.00013 0.00000
Li9 -0.00040 0.00814 0.00018
Li10 0.00024 0.00908 0.00013
Li11 -0.00023 -0.00024 -0.00015
Li12 -0.00006 -0.00041 -0.00020
Li13 0.00020 0.00901 -0.00001
Li14 -0.00085 -0.00129 -0.00161
Li15 0.00157 0.00238 0.00054
Li16 0.00602 -0.00275 0.01236
Li17 0.00077 -0.00128 0.00179
Li18 -0.00008 -0.00001 0.00048
Li19 -0.01140 -0.02238 0.00547
Li20 -0.00311 -0.01448 -0.00168
Li21 0.00019 -0.00001 0.00083
Li22 0.00098 -0.00112 -0.00209
Li23 -0.00423 -0.01269 0.00313
Li24 -0.00088 -0.00122 0.00136
Li25 -0.00070 -0.00145 0.00102
Li26 -0.00554 -0.01611 0.00027
Li27 -0.00164 0.00231 -0.00006
Li28 0.00020 0.00021 0.00008
Li29 -0.00601 -0.01699 -0.00032
Li30 -0.00260 -0.01505 0.00136
N1 -0.00022 -0.00034 -0.00066
N2 0.00029 -0.00111 0.00102
N3 0.00064 0.00000 -0.00128
N4 -0.00103 -0.00156 0.00010
N5 -0.00100 0.00001 -0.00094
N6 0.00027 0.00216 0.00066
O1 -0.00459 -0.01762 -0.00027
O2 0.00072 -0.00913 0.01034
O3 0.00018 -0.00094 0.00059
O4 0.00097 -0.00946 0.01080
O5 -0.00448 -0.01772 0.00073
O6 -0.00451 0.00898 0.00018
O7 -0.00012 0.00148 -0.00015
O8 0.00104 -0.00981 -0.01007
O9 0.04618 0.13426 -0.01717
O10 0.00073 -0.00919 -0.01091
O11 -0.00008 -0.00096 -0.00065
O12 -0.00466 0.00980 0.00041

O9 moved by 0.00233 0.00235 0.01463; energy -15521.792687
H1 0.00033 0.00153 -0.00076
H2 0.00010 0.00029 -0.00020
H3 -0.00081 0.00061 -0.00027
H4 -0.00048 0.00004 -0.00013
H5 0.00061 0.00003 -0.00176
H6 0.00051 0.00021 -0.00031
H7 0.00014 0.00013 -0.00154
H8 -0.00016 -0.00009 -0.00026
H9 0.00052 -0.00066 -0.00009
H10 -0.00004 -0.00007 -0.00029
H11 -0.00042 -0.00133 0.00005
H12 0.00044 0.00025 -0.00014
Li1 -0.00023 -0.00031 -0.00273
Li2 0.00044 0.00003 -0.00239
Li3 0.00125 0.00511 0.01816
Li4 -0.00036 -0.00046 -0.00217
Li5 -0.00064 0.00213 -0.00460
Li6 0.00006 -0.00080 0.00584
Li7 0.00029 0.00243 -0.00419
Li8 0.00031 0.00020 -0.00315
Li9 0.00003 -0.00141 0.00599
Li10 -0.00003 -0.00177 0.00592
Li11 -0.00004 0.00044 -0.00328
Li12 -0.00001 -0.00046 -0.00380
Li13 -0.00005 -0.00125 0.00600
Li14 -0.00014 0.00220 -0.00440
Li15 -0.00031 -0.00031 -0.00202
Li16 -0.00842 -0.01119 0.00146
Li17 -0.00062 -0.00191 -0.00524
Li18 -0.00017 -0.00007 -0.00335
Li19 -0.00169 0.00090 0.02224
Li20 0.00163 0.00452 0.01922
Li21 0.00028 -0.00007 -0.00270
Li22 0.00008 0.00194 -0.00463
Li23 0.00300 -0.00184 0.01662
Li24 0.00044 -0.00168 -0.00466
Li25 0.00043 -0.00201 -0.00529
Li26 0.00037 0.00343 0.02044
Li27 0.00025 -0.00047 -0.00195
Li28 0.00013 -0.00006 -0.00311
Li29 0.00374 0.00210 0.02033
Li30 0.00104 0.00086 0.01905
N1 -0.00021 -0.00043 0.00359
N2 0.00020 -0.00089 0.00451
N3 0.00093 0.00047 0.00343
N4 -0.00089 -0.00155 0.00476
N5 -0.00127 -0.00038 0.00379
N6 -0.00003 0.00197 0.00569
O1 0.00242 0.00294 -0.01783
O2 -0.00028 -0.00929 0.00082
O3 0.00015 -0.00049 0.00614
O4 -0.00026 -0.01049 0.00172
O5 0.00252 0.00342 -0.01747
O6 0.00246 -0.00151 0.00996
O7 0.00006 -0.00029 0.00749
O8 -0.00136 0.01230 0.00383
O9 -0.00655 -0.00849 -0.13331
O10 -0.00042 0.01275 0.00496
O11 -0.00015 0.00065 0.00627
O12 0.00088 -0.00184 0.00971

O9 moved by -0.00233 -0.00235 -0.01463; energy -15521.792681
H1 0.00057 -0.00025 0.00004
H2 -0.00023 0.00010 0.00146
H3 0.00033 -0.00017 0.00003
H4 0.00037 0.00059 0.00064
H5 -0.00055 0.00053 0.00024
H6 -0.00026 -0.00047 0.00050
H7 0.00105 0.00018 0.00029
H8 0.00030 0.00025 0.00129
H9 -0.00063 -0.00006 0.00006
H10 -0.00011 0.00063 0.00104
H11 -0.00061 0.00009 0.00036
H12 0.00042 -0.00059 0.00125
Li1 0.00021 0.00028 0.00368
Li2 -0.00004 0.00032 0.00205
Li3 -0.00072 -0.00541 -0.01803
Li4 0.00026 0.00043 0.00163
Li5 0.00007 -0.00254 0.00552
Li6 0.00026 0.00107 -0.00582
Li7 -0.00026 -0.00239 0.00414
Li8 -0.00007 -0.00015 0.00355
Li9 -0.00003 0.00125 -0.00585
Li10 -0.00009 0.00169 -0.00581
Li11 -0.00037 -0.00064 0.00346
Li12 -0.00007 -0.00014 0.00317
Li13 -0.00014 0.00165 -0.00575
Li14 0.00023 -0.00244 0.00433
Li15 -0.00001 0.00052 0.00246
Li16 0.00897 0.01146 -0.00126
Li17 0.00039 0.00180 0.00482
Li18 -0.00004 0.00039 0.00394
Li19 0.00192 -0.00085 -0.02205
Li20 -0.00220 -0.00430 -0.01938
Li21 0.00012 0.00035 0.00405
Li22 0.00016 -0.00186 0.00384
Li23 -0.00313 0.00178 -0.01607
Li24 -0.00040 0.00176 0.00463
Li25 -0.00011 0.00147 0.00436
Li26 -0.00079 -0.00363 -0.01982
Li27 -0.00034 0.00041 0.00184
Li28 0.00036 -0.00016 0.00328
Li29 -0.00466 -0.00302 -0.02080
Li30 -0.00048 -0.00126 -0.01936
N1 -0.00024 -0.00011 -0.00513
N2 0.00018 0.00006 -0.00286
N3 0.00038 -0.00062 -0.00600
N4 -0.00155 -0.00033 -0.00434
N5 -0.00072 0.00045 -0.00560
N6 0.00054 0.00046 -0.00478
O1 -0.00241 -0.00340 0.01766
O2 0.00024 0.00992 -0.00117
O3 0.00015 0.00045 -0.00622
O4 0.00122 0.00960 -0.00189
O5 -0.00272 -0.00333 0.01793
O6 -0.00240 0.00155 -0.01022
O7 -0.00010 0.00029 -0.00792
O8 0.00062 -0.01214 -0.00347
O9 0.00720 0.00961 0.13379
O10 0.00039 -0.01307 -0.00501
O11 -0.00007 -0.00101 -0.00646
O12 -0.00042 0.00298 -0.01025

O10 moved by 0.01500 0.00000 0.00000; energy -15521.792682
H1 0.00045 0.00064 -0.00036
H2 -0.00006 0.00020 0.00070
H3 -0.00024 0.00022 -0.00012
H4 -0.00005 0.00032 0.00027
H5 0.00003 0.00028 -0.00076
H6 0.00012 -0.00013 0.00009
H7 0.00059 0.00015 -0.00063
H8 0.00007 0.00008 0.00052
H9 -0.00005 -0.00036 -0.00002
H10 -0.00008 0.00028 0.00037
H11 -0.00052 -0.00062 0.00020
H12 0.00044 -0.00015 0.00051
Li1 0.00001 -0.00013 -0.00051
Li2 0.00019 0.00018 -0.00016
Li3 0.00006 0.00003 -0.00086
Li4 0.01297 0.00236 0.00178
Li5 -0.00028 -0.00022 0.00048
Li6 0.00017 0.00014 -0.00064
Li7 0.00018 -0.00144 -0.00001
Li8 0.00007 -0.00002 0.00020
Li9 0.00794 0.00277 -0.00285
Li10 0.00820 -0.00270 0.00288
Li11 -0.00027 -0.00003 0.00008
Li12 -0.00004 -0.00030 -0.00033
Li13 -0.00006 0.00018 0.00077
Li14 0.00015 0.00133 -0.00002
Li15 -0.00016 0.00011 0.00020
Li16 0.00014 0.00003 -0.00016
Li17 0.01245 -0.00196 0.00148
Li18 -0.00009 0.00030 -0.00063
Li19 0.00003 -0.00111 0.00011
Li20 -0.00002 0.00101 0.00014
Li21 0.00027 0.00008 0.00134
Li22 0.00012 0.00003 -0.00040
Li23 0.00011 -0.00023 0.00002
Li24 0.01117 0.00031 -0.00032
Li25 0.00015 -0.00026 -0.00046
Li26 -0.00006 0.00003 0.00078
Li27 0.01295 -0.00247 -0.00225
Li28 0.00028 0.00004 0.00099
Li29 0.00759 0.00323 0.00356
Li30 0.00952 -0.00133 -0.00131
N1 -0.00026 -0.00029 -0.00077
N2 0.00019 -0.00042 0.00083
N3 0.00063 -0.00006 -0.00129
N4 -0.00122 -0.00094 0.00021
N5 -0.00075 -0.00005 -0.00095
N6 0.00026 0.00122 0.00046
O1 0.01546 -0.00029 -0.00003
O2 0.01407 0.00032 -0.00021
O3 -0.00238 -0.00003 -0.00007
O4 0.00077 -0.00040 -0.00005
O5 -0.00245 0.00010 0.00027
O6 0.01429 0.00018 -0.00010
O7 -0.00243 -0.00009 -0.00017
O8 -0.00040 0.00002 0.00018
O9 -0.00240 0.00005 0.00006
O10 -0.13302 -0.00058 -0.00244
O11 0.01498 -0.00017 -0.00038
O12 0.00016 0.00060 -0.00026

O10 moved by -0.01500 0.00000 0.00000; energy -15521.792682
H1 0.00045 0.00064 -0.00036
H2 -0.00007 0.00018 0.00056
H3 -0.00024 0.00022 -0.00012
H4 -0.00006 0.00031 0.00025
H5 0.00003 0.00028 -0.00075
H6 0.00013 -0.00014 0.00010
H7 0.00059 0.00015 -0.00062
H8 0.00007 0.00009 0.00051
H9 -0.00005 -0.00036 -0.00002
H10 -0.00007 0.00028 0.00038
H11 -0.00052 -0.00062 0.00020
H12 0.00042 -0.00018 0.00060
Li1 -0.00005 0.00012 0.00146
Li2 0.00019 0.00018 -0.00019
Li3 0.00001 0.00010 0.00051
Li4 -0.01376 -0.00311 -0.00295
Li5 -0.00028 -0.00022 0.00046
Li6 0.00016 0.00016 0.00061
Li7 -0.00013 0.00150 -0.00002
Li8 0.00016 0.00008 0.00020
Li9 -0.00741 -0.00336 0.00348
Li10 -0.00885 0.00217 -0.00226
Li11 -0.00015 -0.00016 0.00009
Li12 -0.00004 -0.00030 -0.00031
Li13 -0.00014 0.00025 -0.00057
Li14 -0.00007 -0.00154 -0.00004
Li15 -0.00016 0.00011 0.00023
Li16 0.00015 -0.00001 -0.00016
Li17 -0.01338 0.00252 -0.00256
Li18 -0.00015 0.00001 0.00122
Li19 0.00002 0.00097 0.00011
Li20 -0.00007 -0.00128 0.00014
Li21 0.00015 0.00019 0.00001
Li22 0.00012 0.00003 -0.00038
Li23 0.00020 -0.00028 0.00003
Li24 -0.01050 0.00032 -0.00029
Li25 0.00016 -0.00026 -0.00045
Li26 -0.00010 0.00004 -0.00045
Li27 -0.01234 0.00173 0.00151
Li28 0.00023 -0.00025 -0.00083
Li29 -0.00802 -0.00272 -0.00264
Li30 -0.00897 0.00194 0.00203
N1 -0.00020 -0.00026 -0.00077
N2 0.00019 -0.00041 0.00083
N3 0.00068 -0.00008 -0.00128
N4 -0.00122 -0.00094 0.00021
N5 -0.00125 0.00013 -0.00087
N6 0.00025 0.00121 0.00045
O1 -0.01544 -0.00030 0.00009
O2 -0.01412 0.00000 -0.00021
O3 0.00268 0.00007 0.00005
O4 0.00020 -0.00042 -0.00005
O5 0.00223 0.00017 0.00014
O6 -0.01414 0.00008 -0.00015
O7 0.00239 0.00001 -0.00019
O8 -0.00031 0.00000 0.00019
O9 0.00228 0.00008 0.00013
O10 0.13302 0.00050 0.00307
O11 -0.01521 -0.00018 -0.00009
O12 0.00025 0.00060 -0.00028

O10 moved by 0.00466 0.01426 0.00000; energy -15521.792619
H1 0.00045 0.00061 -0.00037
H2 -0.00009 0.00019 0.00070
H3 -0.00025 0.00024 -0.00014
H4 -0.00030 0.00062 0.00021
H5 0.00004 0.00026 -0.00077
H6 0.00034 -0.00044 0.00025
H7 0.00061 0.00014 -0.00060
H8 0.00020 0.00030 0.00066
H9 -0.00006 -0.00038 -0.00003
H10 -0.00026 0.00004 0.00011
H11 -0.00053 -0.00059 0.00021
H12 0.00040 -0.00015 0.00028
Li1 -0.00101 0.00107 -0.00176
Li2 0.00019 0.00032 0.00001
Li3 -0.00089 0.00131 -0.00197
Li4 0.00644 0.01761 0.00070
Li5 -0.00030 -0.00005 0.00024
Li6 0.00105 0.00139 0.00133
Li7 -0.00039 -0.00952 0.00006
Li8 -0.00160 -0.00243 0.00016
Li9 0.00499 0.01225 0.00371
Li10 0.00029 0.01094 0.00520
Li11 0.00147 -0.00255 0.00004
Li12 -0.00003 -0.00023 -0.00021
Li13 -0.00097 0.00140 0.00187
Li14 0.00053 -0.00851 0.00005
Li15 -0.00017 0.00026 0.00043
Li16 -0.00151 -0.00214 -0.00017
Li17 0.00114 0.01618 -0.00011
Li18 0.00082 0.00141 0.00194
Li19 -0.00017 -0.00831 0.00009
Li20 0.00017 -0.00797 0.00012
Li21 -0.00067 0.00126 0.00245
Li22 0.00012 0.00020 -0.00058
Li23 0.00195 -0.00270 0.00001
Li24 0.00426 0.01522 0.00105
Li25 0.00016 -0.00057 -0.00046
Li26 0.00084 0.00134 -0.00119
Li27 0.00177 0.01585 -0.00055
Li28 0.00114 0.00125 -0.00148
Li29 0.00480 0.01271 -0.00318
Li30 0.00212 0.01295 -0.00313
N1 -0.00008 0.00047 -0.00042
N2 0.00020 -0.00050 0.00085
N3 0.00052 0.00062 -0.00155
N4 -0.00123 -0.00091 0.00009
N5 -0.00069 -0.00113 -0.00080
N6 0.00027 0.00121 0.00052
O1 0.00485 -0.00939 -0.00018
O2 0.00445 0.01770 -0.00044
O3 -0.00074 0.00990 0.01115
O4 0.00052 -0.00195 -0.00004
O5 -0.00079 0.00918 -0.01074
O6 0.00463 0.01750 0.00006
O7 -0.00070 0.00938 -0.01136
O8 -0.00047 0.00081 -0.00051
O9 -0.00074 0.00919 0.01128
O10 -0.04180 -0.13497 -0.00344
O11 0.00456 -0.00921 -0.00012
O12 0.00009 0.00136 0.00045

O10 moved by -0.00466 -0.01426 0.00000; energy -15521.792621
H1 0.00044 0.00067 -0.00035
H2 -0.00004 0.00020 0.00055
H3 -0.00024 0.00021 -0.00010
H4 0.00020 0.00001 0.00031
H5 0.00002 0.00030 -0.00075
H6 -0.00009 0.00017 -0.00005
H7 0.00057 0.00017 -0.00065
H8 -0.00005 -0.00014 0.00037
H9 -0.00005 -0.00034 -0.00001
H10 0.00011 0.00052 0.00065
H11 -0.00051 -0.00064 0.00019
H12 0.00046 -0.00018 0.00083
Li1 0.00100 -0.00113 0.00271
Li2 0.00020 0.00003 -0.00036
Li3 0.00092 -0.00113 0.00162
Li4 -0.00769 -0.01879 -0.00231
Li5 -0.00026 -0.00039 0.00070
Li6 -0.00074 -0.00114 -0.00135
Li7 0.00044 0.00959 -0.00007
Li8 0.00184 0.00248 0.00025
Li9 -0.00480 -0.01267 -0.00332
Li10 -0.00113 -0.01182 -0.00430
Li11 -0.00189 0.00235 0.00015
Li12 -0.00005 -0.00036 -0.00042
Li13 0.00080 -0.00101 -0.00166
Li14 -0.00045 0.00830 -0.00010
Li15 -0.00014 -0.00004 0.00000
Li16 0.00180 0.00216 -0.00016
Li17 -0.00168 -0.01606 -0.00058
Li18 -0.00103 -0.00105 -0.00136
Li19 0.00021 0.00817 0.00011
Li20 -0.00026 0.00770 0.00014
Li21 0.00106 -0.00095 -0.00111
Li22 0.00012 -0.00013 -0.00019
Li23 -0.00164 0.00220 0.00003
Li24 -0.00329 -0.01420 -0.00201
Li25 0.00015 0.00005 -0.00046
Li26 -0.00097 -0.00122 0.00153
Li27 -0.00156 -0.01617 0.00021
Li28 -0.00066 -0.00151 0.00162
Li29 -0.00489 -0.01237 0.00386
Li30 -0.00133 -0.01198 0.00416
N1 -0.00037 -0.00099 -0.00112
N2 0.00018 -0.00034 0.00080
N3 0.00079 -0.00078 -0.00103
N4 -0.00121 -0.00098 0.00033
N5 -0.00130 0.00121 -0.00101
N6 0.00024 0.00122 0.00039
O1 -0.00482 0.00881 -0.00014
O2 -0.00465 -0.01717 0.00001
O3 0.00106 -0.00993 -0.01137
O4 0.00045 0.00114 -0.00007
O5 0.00059 -0.00896 0.01133
O6 -0.00433 -0.01746 -0.00031
O7 0.00065 -0.00941 0.01081
O8 -0.00024 -0.00077 0.00089
O9 0.00061 -0.00901 -0.01091
O10 0.04191 0.13497 0.00399
O11 -0.00479 0.00885 0.00005
O12 0.00032 -0.00019 -0.00099

O10 moved by 0.00233 0.00235 0.01463; energy -15521.792571
H1 0.00036 0.00147 -0.00083
H2 0.00011 0.00046 -0.00006
H3 -0.00091 0.00044 -0.00020
H4 -0.00046 -0.00009 -0.00027
H5 0.00053 0.00019 -0.00168
H6 0.00052 0.00021 -0.00027
H7 0.00009 0.00028 -0.00152
H8 -0.00010 0.00010 -0.00026
H9 0.00059 -0.00062 -0.00009
H10 -0.00014 -0.00021 -0.00033
H11 -0.00041 -0.00151 -0.00028
H12 0.00034 -0.00001 0.00000
Li1 -0.00079 -0.00227 -0.00449
Li2 0.00018 0.00044 -0.00354
Li3 -0.00027 -0.00143 -0.00485
Li4 0.00481 0.00361 0.02120
Li5 -0.00043 -0.00024 -0.00307
Li6 0.00022 0.00203 -0.00425
Li7 -0.00006 -0.00164 0.00606
Li8 -0.00002 -0.00043 -0.00168
Li9 -0.00055 0.00676 0.01587
Li10 0.00252 0.00547 0.01730
Li11 0.00027 -0.00027 -0.00174
Li12 0.00002 -0.00013 -0.00376
Li13 -0.00010 0.00208 -0.00383
Li14 0.00016 -0.00129 0.00595
Li15 0.00000 0.00016 -0.00323
Li16 -0.00013 -0.00034 -0.00290
Li17 0.00371 0.00221 0.02084
Li18 -0.00033 0.00242 -0.00433
Li19 -0.00003 -0.00153 0.00575
Li20 0.00001 -0.00129 0.00587
Li21 0.00021 0.00207 -0.00331
Li22 0.00012 -0.00020 -0.00384
Li23 0.00045 -0.00065 -0.00204
Li24 0.00135 0.00416 0.01913
Li25 0.00015 -0.00030 -0.00395
Li26 0.00017 -0.00144 -0.00439
Li27 -0.00042 0.00234 0.02032
Li28 0.00063 -0.00181 -0.00469
Li29 0.00372 -0.00197 0.01562
Li30 0.00072 -0.00085 0.01682
N1 -0.00018 0.00035 0.00345
N2 0.00021 -0.00037 0.00470
N3 0.00094 0.00011 0.00308
N4 -0.00092 -0.00210 0.00497
N5 -0.00110 -0.00059 0.00423
N6 -0.00007 0.00234 0.00532
O1 0.00241 -0.00180 0.00991
O2 0.00220 0.00295 -0.01783
O3 -0.00040 0.01330 0.00471
O4 0.00052 -0.00065 0.00768
O5 -0.00032 -0.00958 0.00163
O6 0.00226 0.00297 -0.01771
O7 -0.00031 -0.00997 0.00105
O8 -0.00058 -0.00022 0.00635
O9 -0.00056 0.01284 0.00517
O10 -0.02332 -0.02525 -0.14386
O11 0.00196 -0.00173 0.00992
O12 0.00038 0.00108 0.00614

O10 moved by -0.00233 -0.00235 -0.01463; energy -15521.792572
H1 0.00054 -0.00018 0.00010
H2 -0.00023 -0.00008 0.00131
H3 0.00043 0.00001 -0.00003
H4 0.00035 0.00072 0.00078
H5 -0.00047 0.00037 0.00017
H6 -0.00027 -0.00047 0.00047
H7 0.00110 0.00003 0.00027
H8 0.00024 0.00007 0.00129
H9 -0.00070 -0.00010 0.00005
H10 -0.00001 0.00077 0.00109
H11 -0.00063 0.00028 0.00068
H12 0.00052 -0.00032 0.00110
Li1 0.00079 0.00226 0.00548
Li2 0.00021 -0.00008 0.00320
Li3 0.00030 0.00157 0.00447
Li4 -0.00596 -0.00472 -0.02266
Li5 -0.00013 -0.00021 0.00401
Li6 0.00008 -0.00173 0.00420
Li7 0.00011 0.00173 -0.00618
Li8 0.00026 0.00049 0.00207
Li9 0.00100 -0.00735 -0.01515
Li10 -0.00289 -0.00578 -0.01684
Li11 -0.00069 0.00008 0.00191
Li12 -0.00011 -0.00047 0.00313
Li13 -0.00008 -0.00164 0.00403
Li14 -0.00008 0.00109 -0.00609
Li15 -0.00031 0.00006 0.00367
Li16 0.00041 0.00035 0.00258
Li17 -0.00451 -0.00178 -0.02177
Li18 0.00012 -0.00212 0.00495
Li19 0.00007 0.00138 -0.00544
Li20 -0.00009 0.00102 -0.00551
Li21 0.00018 -0.00181 0.00467
Li22 0.00011 0.00026 0.00306
Li23 -0.00013 0.00014 0.00209
Li24 -0.00106 -0.00388 -0.01941
Li25 0.00016 -0.00023 0.00304
Li26 -0.00029 0.00151 0.00470
Li27 0.00091 -0.00294 -0.02090
Li28 -0.00016 0.00161 0.00488
Li29 -0.00407 0.00251 -0.01461
Li30 0.00012 0.00182 -0.01570
N1 -0.00027 -0.00089 -0.00499
N2 0.00017 -0.00047 -0.00304
N3 0.00037 -0.00026 -0.00566
N4 -0.00152 0.00021 -0.00455
N5 -0.00090 0.00067 -0.00605
N6 0.00058 0.00010 -0.00442
O1 -0.00231 0.00119 -0.01012
O2 -0.00226 -0.00227 0.01744
O3 0.00071 -0.01352 -0.00480
O4 0.00045 -0.00017 -0.00777
O5 0.00010 0.00971 -0.00123
O6 -0.00210 -0.00307 0.01744
O7 0.00029 0.01005 -0.00139
O8 -0.00014 0.00025 -0.00599
O9 0.00043 -0.01247 -0.00491
O10 0.02346 0.02529 0.14368
O11 -0.00227 0.00141 -0.01012
O12 0.00003 0.00010 -0.00669

O11 moved by 0.01500 0.00000 0.00000; energy -15521.792696
H1 0.00045 0.00065 -0.00039
H2 -0.00006 0.00063 0.00372
H3 -0.00022 0.00025 -0.00013
H4 0.00003 0.00051 0.00087
H5 0.00012 0.00028 -0.00083
H6 0.00000 -0.00017 -0.00009
H7 0.00059 0.00015 -0.00063
H8 -0.00005 -0.00028 0.00102
H9 -0.00006 -0.00032 -0.00002
H10 -0.00015 0.00026 0.00020
H11 -0.00060 -0.00058 0.00019
H12 0.00085 0.00095 -0.00159
Li1 0.01512 -0.00289 -0.00335
Li2 0.00020 0.00018 -0.00016
Li3 0.00002 0.00007 -0.00018
Li4 0.00644 0.00411 -0.00442
Li5 -0.00027 -0.00022 0.00049
Li6 0.00016 0.00014 -0.00001
Li7 0.00004 0.00113 0.00005
Li8 0.00026 0.00152 0.00011
Li9 0.00004 -0.00007 0.00070
Li10 -0.00004 -0.00005 -0.00051
Li11 -0.00008 -0.00152 -0.00001
Li12 -0.00014 -0.00048 -0.00061
Li13 -0.00009 0.00021 0.00013
Li14 0.00007 -0.00121 0.00006
Li15 -0.00016 0.00012 0.00023
Li16 0.00015 0.00001 -0.00015
Li17 0.00753 -0.00313 -0.00336
Li18 0.01402 0.00393 -0.00248
Li19 0.00000 -0.00007 0.00014
Li20 -0.00008 -0.00015 0.00017
Li21 0.00935 0.00189 -0.00087
Li22 0.00011 0.00002 -0.00036
Li23 0.00016 -0.00025 0.00004
Li24 0.00978 0.00116 0.00121
Li25 0.00015 -0.00026 -0.00043
Li26 -0.00007 0.00004 0.00019
Li27 0.00777 -0.00324 0.00342
Li28 0.01143 0.00199 0.00116
Li29 0.00007 0.00005 -0.00034
Li30 0.00004 0.00007 0.00078
N1 -0.00232 -0.00020 -0.00053
N2 0.00016 -0.00050 0.00078
N3 -0.00116 0.00040 -0.00116
N4 -0.00123 -0.00090 0.00020
N5 0.01232 -0.00387 -0.00295
N6 0.00042 0.00123 0.00053
O1 0.00032 -0.00029 -0.00014
O2 -0.00227 0.00014 -0.00021
O3 0.01409 0.00039 -0.00003
O4 0.00049 -0.00040 -0.00008
O5 -0.00015 0.00010 0.00021
O6 -0.00224 0.00010 -0.00016
O7 0.01491 -0.00025 -0.00055
O8 -0.00036 0.00001 0.00015
O9 -0.00010 0.00010 0.00009
O10 0.01508 -0.00010 -0.00012
O11 -0.13109 -0.00194 0.01026
O12 0.00021 0.00059 -0.00030

O11 moved by -0.01500 0.00000 0.00000; energy -15521.792700
H1 0.00045 0.00064 -0.00034
H2 -0.00005 -0.00024 -0.00252
H3 -0.00026 0.00020 -0.00011
H4 -0.00012 0.00012 -0.00036
H5 -0.00007 0.00027 -0.00068
H6 0.00023 -0.00007 0.00031
H7 0.00060 0.00016 -0.00062
H8 0.00020 0.00044 0.00002
H9 -0.00005 -0.00039 -0.00002
H10 -0.00002 0.00028 0.00057
H11 -0.00044 -0.00065 0.00021
H12 0.00000 -0.00128 0.00265
Li1 -0.01444 0.00212 0.00365
Li2 0.00019 0.00017 -0.00019
Li3 0.00002 0.00008 -0.00018
Li4 -0.00605 -0.00451 0.00425
Li5 -0.00029 -0.00022 0.00045
Li6 0.00016 0.00014 -0.00002
Li7 0.00001 -0.00106 -0.00014
Li8 -0.00003 -0.00146 0.00031
Li9 -0.00006 -0.00008 -0.00050
Li10 -0.00007 -0.00003 0.00069
Li11 -0.00034 0.00132 0.00021
Li12 0.00004 -0.00014 -0.00003
Li13 -0.00009 0.00021 0.00007
Li14 0.00001 0.00100 -0.00017
Li15 -0.00015 0.00011 0.00020
Li16 0.00015 0.00001 -0.00018
Li17 -0.00726 0.00340 0.00334
Li18 -0.01351 -0.00286 0.00240
Li19 0.00005 -0.00007 0.00012
Li20 -0.00001 -0.00012 0.00014
Li21 -0.00952 -0.00114 0.00173
Li22 0.00013 0.00004 -0.00041
Li23 0.00016 -0.00025 0.00001
Li24 -0.01030 -0.00058 -0.00075
Li25 0.00016 -0.00027 -0.00048
Li26 -0.00007 0.00004 0.00014
Li27 -0.00835 0.00277 -0.00312
Li28 -0.01167 -0.00289 -0.00162
Li29 0.00005 0.00002 0.00083
Li30 -0.00006 0.00005 -0.00054
N1 0.00191 -0.00026 -0.00097
N2 0.00022 -0.00035 0.00088
N3 0.00251 -0.00061 -0.00138
N4 -0.00121 -0.00098 0.00022
N5 -0.01432 0.00394 0.00097
N6 0.00009 0.00120 0.00037
O1 -0.00030 -0.00029 -0.00007
O2 0.00222 0.00048 -0.00027
O3 -0.01379 -0.00067 -0.00005
O4 0.00048 -0.00041 -0.00002
O5 -0.00007 0.00008 0.00026
O6 0.00239 -0.00016 -0.00015
O7 -0.01494 0.00050 0.00013
O8 -0.00036 0.00002 0.00021
O9 -0.00002 0.00013 0.00015
O10 -0.01512 -0.00006 0.00034
O11 0.13075 0.00162 -0.00974
O12 0.00020 0.00059 -0.00024

O11 moved by 0.00466 0.01426 0.00000; energy -15521.792620
H1 0.00064 0.00025 -0.00044
H2 -0.00017 0.00075 0.00200
H3 -0.00019 0.00025 -0.00027
H4 0.00018 0.00076 0.00064
H5 -0.00001 0.00041 -0.00069
H6 -0.00118 -0.00029 0.00259
H7 0.00064 0.00025 -0.00043
H8 -0.00019 0.00059 0.00009
H9 -0.00027 -0.00068 -0.00015
H10 0.00117 -0.00006 -0.00235
H11 -0.00062 -0.00050 0.00003
H12 0.00025 0.00038 -0.00165
Li1 0.00059 0.01658 0.00070
Li2 0.00016 0.00008 -0.00014
Li3 0.00003 0.00024 -0.00038
Li4 0.00567 0.01122 0.00418
Li5 -0.00027 -0.00016 0.00039
Li6 0.00016 0.00027 0.00012
Li7 0.00023 -0.00768 -0.00015
Li8 0.00042 -0.00830 0.00014
Li9 -0.00084 0.00105 0.00181
Li10 0.00080 0.00109 0.00143
Li11 -0.00046 -0.00957 0.00037
Li12 0.00055 0.00051 0.00067
Li13 -0.00009 0.00035 0.00027
Li14 -0.00014 -0.00867 -0.00016
Li15 -0.00012 0.00002 0.00024
Li16 0.00011 -0.00021 -0.00018
Li17 -0.00014 0.01075 -0.00591
Li18 0.00843 0.01934 -0.00166
Li19 0.00178 -0.00232 0.00009
Li20 -0.00180 -0.00248 0.00012
Li21 0.00433 0.01428 0.00307
Li22 0.00011 0.00010 -0.00047
Li23 0.00015 -0.00055 0.00000
Li24 0.00335 0.01421 -0.00208
Li25 0.00013 -0.00023 -0.00041
Li26 -0.00006 0.00021 -0.00001
Li27 -0.00030 0.01009 0.00574
Li28 0.00428 0.01732 0.00009
Li29 -0.00084 0.00129 -0.00146
Li30 0.00092 0.00133 -0.00124
N1 0.00152 0.00827 0.00629
N2 0.00028 -0.00003 0.00086
N3 -0.00181 0.00727 -0.00702
N4 -0.00145 -0.00071 -0.00025
N5 0.00336 -0.00799 -0.00092
N6 0.00039 0.00075 0.00030
O1 0.00011 -0.00182 -0.00010
O2 -0.00072 0.00942 -0.01079
O3 0.00503 0.01759 -0.00033
O4 0.00048 -0.00049 0.00000
O5 -0.00013 0.00094 -0.00035
O6 -0.00067 0.00916 0.01097
O7 0.00433 0.01752 0.00003
O8 -0.00035 0.00008 0.00005
O9 -0.00008 0.00088 0.00080
O10 0.00467 -0.00911 -0.00023
O11 -0.04257 -0.13458 -0.00380
O12 0.00021 0.00060 -0.00009

O11 moved by -0.00466 -0.01426 0.00000; energy -15521.792626
H1 0.00026 0.00104 -0.00028
H2 0.00005 -0.00033 -0.00075
H3 -0.00029 0.00019 0.00003
H4 -0.00028 -0.00014 -0.00015
H5 0.00007 0.00015 -0.00083
H6 0.00143 0.00003 -0.00242
H7 0.00055 0.00006 -0.00082
H8 0.00034 -0.00041 0.00093
H9 0.00016 -0.00004 0.00012
H10 -0.00133 0.00062 0.00308
H11 -0.00042 -0.00074 0.00036
H12 0.00059 -0.00074 0.00277
Li1 -0.00027 -0.01693 -0.00003
Li2 0.00023 0.00027 -0.00020
Li3 0.00002 -0.00009 0.00003
Li4 -0.00560 -0.01152 -0.00454
Li5 -0.00028 -0.00028 0.00055
Li6 0.00015 0.00000 -0.00016
Li7 -0.00018 0.00775 0.00005
Li8 -0.00018 0.00835 0.00030
Li9 0.00085 -0.00125 -0.00160
Li10 -0.00094 -0.00121 -0.00124
Li11 0.00004 0.00937 -0.00015
Li12 -0.00063 -0.00109 -0.00131
Li13 -0.00009 0.00007 -0.00007
Li14 0.00022 0.00846 0.00002
Li15 -0.00019 0.00020 0.00019
Li16 0.00018 0.00023 -0.00015
Li17 0.00054 -0.01017 0.00611
Li18 -0.00745 -0.01787 0.00115
Li19 -0.00173 0.00218 0.00015
Li20 0.00172 0.00222 0.00018
Li21 -0.00414 -0.01374 -0.00192
Li22 0.00012 -0.00004 -0.00031
Li23 0.00016 0.00005 0.00004
Li24 -0.00353 -0.01391 0.00224
Li25 0.00018 -0.00030 -0.00050
Li26 -0.00007 -0.00012 0.00034
Li27 -0.00046 -0.01090 -0.00516
Li28 -0.00487 -0.01861 -0.00093
Li29 0.00092 -0.00118 0.00195
Li30 -0.00091 -0.00117 0.00149
N1 -0.00195 -0.00880 -0.00792
N2 0.00010 -0.00079 0.00079
N3 0.00312 -0.00743 0.00437
N4 -0.00099 -0.00118 0.00067
N5 -0.00536 0.00806 -0.00082
N6 0.00011 0.00168 0.00061
O1 -0.00009 0.00123 -0.00013
O2 0.00070 -0.00884 0.01048
O3 -0.00489 -0.01766 0.00025
O4 0.00049 -0.00032 -0.00011
O5 -0.00008 -0.00073 0.00082
O6 0.00080 -0.00917 -0.01110
O7 -0.00421 -0.01750 -0.00045
O8 -0.00036 -0.00005 0.00032
O9 -0.00004 -0.00069 -0.00055
O10 -0.00471 0.00896 0.00008
O11 0.04219 0.13425 0.00452
O12 0.00020 0.00057 -0.00045

O11 moved by 0.00233 0.00235 0.01463; energy -15521.792603
H1 0.00039 0.00134 -0.00076
H2 0.00151 0.00263 -0.00181
H3 -0.00093 0.00031 -0.00018
H4 0.00043 -0.00163 -0.00189
H5 0.00057 0.00029 -0.00177
H6 -0.00097 0.00157 0.00047
H7 0.00010 0.00039 -0.00147
H8 0.00000 0.00093 -0.00064
H9 0.00052 -0.00071 -0.00006
H10 -0.00113 -0.00145 0.00002
H11 -0.00036 -0.00183 -0.00041
H12 -0.00179 -0.00169 -0.00046
Li1 -0.00187 0.00296 0.02209
Li2 0.00025 0.00021 -0.00349
Li3 0.00012 -0.00007 -0.00359
Li4 -0.00179 0.00801 0.01383
Li5 -0.00031 -0.00015 -0.00307
Li6 0.00029 0.00033 -0.00334
Li7 0.00014 -0.00111 0.00555
Li8 -0.00003 -0.00057 0.00614
Li9 -0.00006 0.00188 -0.00386
Li10 -0.00001 0.00191 -0.00403
Li11 -0.00064 -0.00235 0.00620
Li12 0.00009 0.00100 -0.00435
Li13 -0.00019 0.00039 -0.00323
Li14 -0.00007 -0.00157 0.00562
Li15 -0.00006 -0.00006 -0.00320
Li16 0.00014 -0.00001 -0.00348
Li17 -0.00160 -0.00329 0.01377
Li18 -0.00084 0.00221 0.02087
Li19 0.00032 -0.00044 -0.00227
Li20 -0.00034 -0.00053 -0.00207
Li21 0.00013 0.00581 0.01804
Li22 0.00000 -0.00012 -0.00382
Li23 0.00016 -0.00029 -0.00308
Li24 0.00161 0.00013 0.01784
Li25 0.00010 -0.00014 -0.00407
Li26 -0.00019 -0.00011 -0.00322
Li27 0.00297 0.00590 0.01649
Li28 0.00263 0.00342 0.02082
Li29 -0.00018 -0.00152 -0.00442
Li30 0.00029 -0.00154 -0.00437
N1 0.00211 0.01130 0.00297
N2 0.00026 -0.00005 0.00458
N3 0.00279 -0.00675 0.00006
N4 -0.00096 -0.00215 0.00480
N5 0.00018 -0.00227 0.00624
N6 -0.00015 0.00223 0.00574
O1 0.00006 -0.00054 0.00759
O2 -0.00034 -0.00910 0.00102
O3 0.00273 0.00246 -0.01759
O4 0.00048 -0.00035 0.00687
O5 -0.00011 -0.00034 0.00639
O6 -0.00028 0.01266 0.00480
O7 0.00260 0.00261 -0.01796
O8 -0.00053 0.00009 0.00674
O9 -0.00007 0.00081 0.00651
O10 0.00221 -0.00162 0.00998
O11 -0.01080 -0.02988 -0.14052
O12 0.00039 0.00050 0.00642

O11 moved by -0.00233 -0.00235 -0.01463; energy -15521.792608
H1 0.00050 -0.00005 0.00003
H2 -0.00166 -0.00227 0.00308
H3 0.00044 0.00014 -0.00006
H4 -0.00056 0.00228 0.00243
H5 -0.00052 0.00026 0.00026
H6 0.00123 -0.00186 -0.00028
H7 0.00109 -0.00009 0.00022
H8 0.00015 -0.00078 0.00168
H9 -0.00062 0.00000 0.00003
H10 0.00098 0.00203 0.00074
H11 -0.00068 0.00059 0.00082
H12 0.00269 0.00137 0.00159
Li1 0.00244 -0.00357 -0.02159
Li2 0.00014 0.00015 0.00314
Li3 -0.00008 0.00022 0.00323
Li4 0.00208 -0.00842 -0.01385
Li5 -0.00025 -0.00029 0.00401
Li6 0.00003 -0.00005 0.00330
Li7 -0.00009 0.00117 -0.00555
Li8 0.00027 0.00063 -0.00580
Li9 0.00007 -0.00203 0.00406
Li10 -0.00013 -0.00198 0.00419
Li11 0.00024 0.00218 -0.00608
Li12 -0.00017 -0.00162 0.00373
Li13 0.00001 0.00003 0.00343
Li14 0.00014 0.00135 -0.00565
Li15 -0.00026 0.00029 0.00364
Li16 0.00015 0.00003 0.00315
Li17 0.00208 0.00387 -0.01338
Li18 0.00086 -0.00166 -0.02044
Li19 -0.00027 0.00030 0.00253
Li20 0.00025 0.00026 0.00239
Li21 -0.00021 -0.00506 -0.01723
Li22 0.00024 0.00018 0.00304
Li23 0.00015 -0.00022 0.00313
Li24 -0.00208 0.00044 -0.01736
Li25 0.00021 -0.00039 0.00316
Li26 0.00006 0.00020 0.00355
Li27 -0.00328 -0.00618 -0.01630
Li28 -0.00312 -0.00464 -0.02153
Li29 0.00026 0.00159 0.00488
Li30 -0.00027 0.00166 0.00459
N1 -0.00256 -0.01199 -0.00452
N2 0.00012 -0.00079 -0.00293
N3 -0.00148 0.00666 -0.00260
N4 -0.00148 0.00026 -0.00438
N5 -0.00224 0.00239 -0.00808
N6 0.00065 0.00020 -0.00485
O1 -0.00003 -0.00005 -0.00778
O2 0.00029 0.00959 -0.00152
O3 -0.00244 -0.00238 0.01754
O4 0.00048 -0.00047 -0.00697
O5 -0.00011 0.00053 -0.00593
O6 0.00042 -0.01249 -0.00504
O7 -0.00262 -0.00273 0.01753
O8 -0.00018 -0.00005 -0.00637
O9 -0.00004 -0.00059 -0.00626
O10 -0.00218 0.00144 -0.01001
O11 0.01084 0.02977 0.14021
O12 0.00002 0.00068 -0.00696

O12 moved by 0.01500 0.00000 0.00000; energy -15521.792587
H1 0.00025 0.00071 -0.00051
H2 -0.00010 0.00015 0.00049
H3 -0.00039 -0.00016 0.00042
H4 -0.00009 0.00037 0.00023
H5 0.00105 0.00087 0.00366
H6 0.00013 -0.00013 0.00011
H7 0.00027 0.00049 0.00011
H8 0.00005 0.00003 0.00049
H9 0.00008 0.00014 -0.00055
H10 -0.00008 0.00027 0.00038
H11 0.00078 -0.00121 0.00021
H12 0.00040 -0.00015 0.00055
Li1 0.00000 0.00000 0.00038
Li2 0.00047 -0.00130 -0.00025
Li3 0.01095 -0.00033 -0.00054
Li4 -0.00005 -0.00002 -0.00037
Li5 0.01897 0.00810 -0.00786
Li6 0.00044 -0.00136 0.00044
Li7 0.00001 0.00001 -0.00008
Li8 0.00012 0.00002 0.00012
Li9 -0.00003 -0.00015 0.00001
Li10 -0.00014 -0.00002 0.00001
Li11 -0.00020 -0.00009 0.00001
Li12 0.00012 -0.00045 -0.00084
Li13 -0.00018 0.00152 0.00043
Li14 0.00005 -0.00011 -0.00014
Li15 -0.00037 0.00144 0.00034
Li16 0.01640 -0.00697 0.00559
Li17 -0.00011 -0.00006 -0.00032
Li18 -0.00010 0.00015 0.00019
Li19 -0.00020 0.00011 -0.00105
Li20 0.00020 -0.00027 0.00088
Li21 0.00019 0.00012 0.00059
Li22 0.01420 -0.00266 0.00290
Li23 0.01402 0.00260 -0.00187
Li24 0.00002 0.00004 -0.00009
Li25 0.01004 -0.00190 -0.00211
Li26 0.01726 -0.00631 -0.00576
Li27 -0.00004 -0.00003 -0.00016
Li28 0.00023 -0.00009 -0.00001
Li29 0.00032 0.00021 0.00099
Li30 -0.00014 0.00004 -0.00091
N1 -0.00022 -0.00034 -0.00068
N2 -0.00224 0.00004 0.00054
N3 0.00066 0.00001 -0.00118
N4 -0.00215 -0.00123 0.00002
N5 -0.00089 0.00005 -0.00068
N6 0.00693 0.00195 0.00086
O1 -0.00255 0.00064 0.00048
O2 -0.00006 0.00039 -0.00003
O3 0.00015 -0.00003 0.00014
O4 0.01638 -0.00188 -0.00038
O5 -0.00224 -0.00074 0.00081
O6 0.00040 0.00000 0.00007
O7 -0.00001 0.00000 -0.00004
O8 0.01097 0.00453 -0.00030
O9 0.01598 -0.00003 -0.00189
O10 -0.00007 -0.00019 0.00019
O11 -0.00011 -0.00018 0.00009
O12 -0.14577 0.00337 0.00581

O12 moved by -0.01500 0.00000 0.00000; energy -15521.792577
H1 0.00066 0.00057 -0.00022
H2 -0.00003 0.00023 0.00076
H3 -0.00010 0.00061 -0.00066
H4 -0.00002 0.00027 0.00028
H5 -0.00100 -0.00031 -0.00517
H6 0.00012 -0.00013 0.00009
H7 0.00091 -0.00018 -0.00136
H8 0.00010 0.00013 0.00054
H9 -0.00018 -0.00084 0.00050
H10 -0.00007 0.00029 0.00037
H11 -0.00181 -0.00002 0.00023
H12 0.00046 -0.00018 0.00056
Li1 -0.00001 -0.00003 0.00057
Li2 -0.00009 0.00166 -0.00012
Li3 -0.01166 -0.00014 -0.00045
Li4 -0.00005 -0.00002 -0.00016
Li5 -0.02055 -0.00949 0.00991
Li6 -0.00013 0.00164 -0.00045
Li7 0.00004 0.00005 0.00003
Li8 0.00011 0.00003 0.00028
Li9 0.00003 -0.00002 0.00018
Li10 0.00001 -0.00008 0.00016
Li11 -0.00021 -0.00010 0.00017
Li12 -0.00019 -0.00015 0.00021
Li13 0.00001 -0.00111 -0.00020
Li14 0.00003 -0.00010 0.00005
Li15 0.00006 -0.00122 0.00008
Li16 -0.01719 0.00816 -0.00664
Li17 -0.00014 -0.00007 -0.00013
Li18 -0.00012 0.00018 0.00040
Li19 0.00022 -0.00027 0.00129
Li20 -0.00026 0.00000 -0.00058
Li21 0.00021 0.00016 0.00076
Li22 -0.01336 0.00210 -0.00303
Li23 -0.01319 -0.00248 0.00137
Li24 0.00003 0.00002 0.00003
Li25 -0.00932 0.00178 0.00160
Li26 -0.01669 0.00559 0.00529
Li27 -0.00004 -0.00003 0.00005
Li28 0.00026 -0.00014 0.00017
Li29 -0.00019 -0.00011 -0.00052
Li30 0.00012 0.00011 0.00114
N1 -0.00023 -0.00021 -0.00086
N2 0.00260 -0.00081 0.00107
N3 0.00065 -0.00016 -0.00140
N4 -0.00031 -0.00068 0.00039
N5 -0.00111 0.00003 -0.00113
N6 -0.00646 0.00044 0.00019
O1 0.00258 -0.00114 -0.00062
O2 0.00002 0.00018 -0.00039
O3 0.00015 -0.00001 -0.00022
O4 -0.01544 0.00077 0.00028
O5 0.00203 0.00086 -0.00029
O6 -0.00025 0.00001 -0.00032
O7 -0.00002 -0.00001 -0.00037
O8 -0.01171 -0.00431 0.00066
O9 -0.01612 0.00023 0.00184
O10 0.00003 0.00002 -0.00022
O11 -0.00011 -0.00018 -0.00028
O12 0.14691 -0.00133 -0.00572

O12 moved by 0.00466 0.01426 0.00000; energy -15521.792561
H1 -0.00040 0.00077 0.00224
H2 0.00001 0.00037 0.00057
H3 -0.00018 0.00049 -0.00088
H4 -0.00019 0.00049 0.00040
H5 0.00036 0.00125 -0.00033
H6 0.00046 -0.00051 0.00019
H7 0.00053 0.00001 -0.00155
H8 0.00030 0.00004 0.00029
H9 0.00050 0.00007 -0.00234
H10 -0.00038 -0.00010 0.00054
H11 0.00004 -0.00072 0.00191
H12 0.00055 0.00003 0.00075
Li1 0.00001 0.00001 0.00062
Li2 0.00035 -0.00849 -0.00014
Li3 0.00388 0.01520 -0.00199
Li4 0.00000 -0.00034 -0.00020
Li5 0.01263 0.02272 -0.00676
Li6 -0.00015 -0.00900 -0.00035
Li7 0.00004 0.00017 0.00028
Li8 0.00013 -0.00006 0.00029
Li9 -0.00168 -0.00247 0.00018
Li10 0.00160 -0.00238 0.00015
Li11 -0.00023 -0.00019 0.00021
Li12 -0.00041 0.00020 -0.00153
Li13 0.00031 -0.00812 -0.00027
Li14 0.00002 0.00003 0.00024
Li15 -0.00001 -0.00824 -0.00070
Li16 -0.00325 0.01890 -0.00262
Li17 -0.00010 0.00012 -0.00034
Li18 -0.00010 0.00023 0.00032
Li19 0.00092 0.00107 0.00188
Li20 -0.00086 0.00087 0.00247
Li21 0.00019 0.00021 0.00068
Li22 0.00267 0.01731 -0.00049
Li23 0.00726 0.01806 -0.00146
Li24 0.00000 0.00021 -0.00012
Li25 0.00358 0.01178 -0.00469
Li26 -0.00064 0.01851 0.00187
Li27 -0.00009 -0.00035 0.00001
Li28 0.00023 -0.00009 0.00021
Li29 0.00109 0.00145 -0.00118
Li30 -0.00098 0.00137 -0.00171
N1 -0.00033 0.00000 -0.00099
N2 -0.00208 0.00582 -0.00551
N3 0.00076 0.00025 -0.00127
N4 -0.00001 0.00443 0.00390
N5 -0.00108 -0.00043 -0.00091
N6 0.00263 -0.00445 0.00026
O1 -0.00047 0.00915 0.01146
O2 -0.00003 0.00127 -0.00096
O3 0.00015 0.00006 -0.00038
O4 0.00373 0.01682 -0.00011
O5 -0.00102 0.00980 -0.01005
O6 0.00018 -0.00151 -0.00036
O7 -0.00002 -0.00008 -0.00036
O8 0.00746 0.02036 -0.00003
O9 0.00514 -0.00921 -0.00130
O10 -0.00003 0.00067 0.00040
O11 -0.00011 -0.00016 -0.00013
O12 -0.04295 -0.14361 0.01964

O12 moved by -0.00466 -0.01426 0.00000; energy -15521.792545
H1 0.00129 0.00052 -0.00294
H2 -0.00013 0.00001 0.00069
H3 -0.00030 -0.00006 0.00066
H4 0.00009 0.00014 0.00012
H5 -0.00031 -0.00067 -0.00118
H6 -0.00021 0.00024 0.00001
H7 0.00065 0.00031 0.00030
H8 -0.00015 0.00013 0.00074
H9 -0.00060 -0.00079 0.00234
H10 0.00022 0.00066 0.00022
H11 -0.00107 -0.00052 -0.00153
H12 0.00030 -0.00037 0.00035
Li1 -0.00003 -0.00004 0.00034
Li2 0.00005 0.00885 -0.00026
Li3 -0.00478 -0.01593 0.00073
Li4 -0.00010 0.00030 -0.00033
Li5 -0.01443 -0.02397 0.00896
Li6 0.00047 0.00928 0.00036
Li7 0.00000 -0.00010 -0.00034
Li8 0.00011 0.00011 0.00011
Li9 0.00168 0.00230 0.00003
Li10 -0.00173 0.00229 0.00003
Li11 -0.00019 -0.00001 -0.00004
Li12 0.00032 -0.00078 0.00090
Li13 -0.00049 0.00855 0.00051
Li14 0.00006 -0.00023 -0.00033
Li15 -0.00030 0.00846 0.00109
Li16 0.00306 -0.01858 0.00206
Li17 -0.00015 -0.00026 -0.00011
Li18 -0.00011 0.00010 0.00027
Li19 -0.00087 -0.00118 -0.00165
Li20 0.00077 -0.00111 -0.00217
Li21 0.00021 0.00007 0.00067
Li22 -0.00216 -0.01747 -0.00003
Li23 -0.00585 -0.01730 0.00034
Li24 0.00005 -0.00016 0.00006
Li25 -0.00253 -0.01141 0.00460
Li26 0.00082 -0.01861 -0.00181
Li27 0.00001 0.00029 -0.00012
Li28 0.00025 -0.00014 -0.00004
Li29 -0.00100 -0.00139 0.00165
Li30 0.00099 -0.00127 0.00194
N1 -0.00012 -0.00053 -0.00055
N2 0.00248 -0.00663 0.00724
N3 0.00056 -0.00041 -0.00130
N4 -0.00243 -0.00633 -0.00343
N5 -0.00091 0.00051 -0.00091
N6 -0.00216 0.00689 0.00060
O1 0.00051 -0.00970 -0.01181
O2 -0.00002 -0.00073 0.00054
O3 0.00015 -0.00010 0.00029
O4 -0.00291 -0.01762 0.00002
O5 0.00079 -0.00962 0.01041
O6 -0.00003 0.00153 0.00013
O7 -0.00002 0.00008 -0.00006
O8 -0.00799 -0.02024 0.00038
O9 -0.00527 0.00941 0.00166
O10 -0.00001 -0.00081 -0.00044
O11 -0.00011 -0.00019 -0.00006
O12 0.04356 0.14430 -0.01994

O12 moved by 0.00233 0.00235 0.01463; energy -15521.792591
H1 -0.00039 0.00224 -0.00012
H2 0.00003 0.00019 -0.00046
H3 -0.00025 0.00161 -0.00137
H4 -0.00062 0.00026 -0.00011
H5 0.00181 -0.00186 -0.00212
H6 0.00050 0.00019 -0.00022
H7 0.00079 -0.00139 -0.00156
H8 -0.00029 -0.00018 -0.00014
H9 -0.00016 -0.00144 -0.00019
H10 -0.00004 -0.00005 -0.00025
H11 -0.00094 -0.00110 0.00077
H12 0.00051 0.00053 -0.00024
Li1 -0.00019 -0.00018 -0.00288
Li2 0.00054 -0.00129 0.00516
Li3 0.00270 0.00108 0.01892
Li4 -0.00005 -0.00010 -0.00346
Li5 -0.00578 -0.00257 0.02580
Li6 0.00004 -0.00163 0.00592
Li7 -0.00005 0.00035 -0.00338
Li8 0.00024 -0.00003 -0.00307
Li9 -0.00036 -0.00067 -0.00178
Li10 0.00029 -0.00062 -0.00182
Li11 0.00002 0.00020 -0.00322
Li12 -0.00026 -0.00158 -0.00489
Li13 0.00000 -0.00128 0.00596
Li14 0.00012 0.00020 -0.00339
Li15 -0.00055 -0.00094 0.00568
Li16 0.00604 -0.00022 0.02202
Li17 -0.00005 -0.00029 -0.00367
Li18 -0.00007 0.00002 -0.00328
Li19 -0.00037 0.00262 -0.00423
Li20 0.00014 0.00227 -0.00395
Li21 0.00018 0.00000 -0.00264
Li22 0.00373 0.00096 0.02223
Li23 0.00014 0.00237 0.02086
Li24 -0.00006 -0.00018 -0.00345
Li25 0.00228 -0.00172 0.01555
Li26 -0.00439 0.00604 0.02429
Li27 -0.00004 -0.00012 -0.00324
Li28 0.00009 0.00008 -0.00327
Li29 0.00064 -0.00173 -0.00472
Li30 -0.00049 -0.00162 -0.00484
N1 -0.00012 -0.00060 0.00353
N2 0.00110 -0.00965 0.00307
N3 0.00099 0.00065 0.00326
N4 0.00027 0.00478 0.00233
N5 -0.00130 -0.00047 0.00408
N6 0.00466 0.00247 0.00709
O1 -0.00006 0.01333 0.00541
O2 -0.00003 -0.00013 0.00585
O3 0.00015 -0.00019 0.00657
O4 0.00300 0.00157 -0.01810
O5 -0.00034 -0.00905 0.00061
O6 0.00010 -0.00034 0.00762
O7 0.00001 -0.00004 0.00654
O8 0.00257 0.00386 -0.01666
O9 0.00051 -0.00156 0.01000
O10 -0.00002 0.00077 0.00637
O11 -0.00014 0.00002 0.00659
O12 -0.01686 -0.00381 -0.14541

O12 moved by -0.00233 -0.00235 -0.01463; energy -15521.792595
H1 0.00128 -0.00093 -0.00060
H2 -0.00016 0.00019 0.00171
H3 -0.00023 -0.00115 0.00111
H4 0.00051 0.00038 0.00062
H5 -0.00173 0.00240 0.00061
H6 -0.00025 -0.00046 0.00042
H7 0.00040 0.00168 0.00031
H8 0.00043 0.00034 0.00116
H9 0.00006 0.00072 0.00015
H10 -0.00012 0.00061 0.00101
H11 -0.00011 -0.00015 -0.00036
H12 0.00035 -0.00085 0.00134
Li1 0.00018 0.00015 0.00382
Li2 -0.00015 0.00163 -0.00545
Li3 -0.00368 -0.00188 -0.02025
Li4 -0.00005 0.00006 0.00293
Li5 0.00476 0.00176 -0.02460
Li6 0.00028 0.00193 -0.00601
Li7 0.00009 -0.00029 0.00331
Li8 0.00000 0.00008 0.00347
Li9 0.00037 0.00051 0.00197
Li10 -0.00043 0.00053 0.00199
Li11 -0.00043 -0.00039 0.00340
Li12 0.00016 0.00096 0.00424
Li13 -0.00019 0.00171 -0.00583
Li14 -0.00004 -0.00041 0.00330
Li15 0.00024 0.00115 -0.00518
Li16 -0.00608 0.00061 -0.02244
Li17 -0.00020 0.00016 0.00322
Li18 -0.00015 0.00031 0.00387
Li19 0.00043 -0.00279 0.00450
Li20 -0.00024 -0.00256 0.00426
Li21 0.00022 0.00028 0.00398
Li22 -0.00283 -0.00160 -0.02231
Li23 0.00043 -0.00260 -0.02101
Li24 0.00011 0.00025 0.00339
Li25 -0.00117 0.00208 -0.01552
Li26 0.00504 -0.00667 -0.02457
Li27 -0.00004 0.00006 0.00313
Li28 0.00040 -0.00030 0.00343
Li29 -0.00056 0.00184 0.00523
Li30 0.00051 0.00177 0.00511
N1 -0.00033 0.00006 -0.00507
N2 -0.00073 0.00872 -0.00144
N3 0.00032 -0.00081 -0.00583
N4 -0.00270 -0.00660 -0.00192
N5 -0.00070 0.00055 -0.00588
N6 -0.00405 -0.00002 -0.00615
O1 0.00009 -0.01410 -0.00564
O2 -0.00002 0.00069 -0.00626
O3 0.00015 0.00014 -0.00664
O4 -0.00206 -0.00225 0.01801
O5 0.00013 0.00930 -0.00006
O6 0.00005 0.00037 -0.00788
O7 -0.00005 0.00003 -0.00695
O8 -0.00330 -0.00392 0.01701
O9 -0.00068 0.00179 -0.00974
O10 -0.00002 -0.00093 -0.00640
O11 -0.00008 -0.00038 -0.00677
O12 0.01653 0.00629 0.14473
```

The force constants are Φ(iα, jβ) = −ΔF(jβ)/Δu(iα), with the forces at rest taken off. In the first cell the force on H1 changes by -0.07887 eV/Å along its shift, so its spring that way is 0.07887/0.015 = 5.258 eV/Å² from this one sense. The two senses are averaged, and symmetry supplies the other atoms.

An exact Φ is symmetric, and each row sums to zero over the atoms, since moving the whole crystal costs nothing. The raw one is asymmetric by 0.0012 eV/Å² in root mean square and 0.036 at most, and its sums miss zero by up to 0.001. Both faults were taken out. That repair, weighted by the masses and applied to a mode's eigenvector, measures the mode's noise, which is taken as no less than the root-mean-square asymmetry divided by the mode's mean mass, weighted by the squared displacements. For the lowest mode its size is 0.00202 eV/Å²/amu, which is worth 521.47 × √0.00202 = 23.5 cm⁻¹. A mode whose frequency is under its own noise can't be told from zero.

Each site's own block of Φ gives the springs that hold it when all other atoms stand still, and the frequencies at which it would rattle alone:

| Site | Atoms | Principal springs (eV/Å²) | Lone frequencies (cm⁻¹) |
| --- | --- | --- | --- |
| H1 | 1 | 1.43 4.34 41.47 | 620 1081 3345 |
| H2 | 1 | 1.37 5.02 40.95 | 608 1164 3324 |
| H3 | 1 | 0.56 4.53 42.36 | 389 1106 3380 |
| H4 | 1 | 0.76 5.01 42.21 | 453 1162 3374 |
| H5 | 1 | 2.00 4.35 41.62 | 734 1084 3351 |
| H6 | 1 | 0.76 5.01 42.25 | 452 1163 3376 |
| H7 | 1 | 2.00 4.35 41.61 | 734 1084 3351 |
| H8 | 1 | 1.37 5.01 40.95 | 608 1163 3324 |
| H9 | 1 | 0.57 4.51 42.35 | 391 1104 3380 |
| H10 | 1 | 1.57 4.84 40.41 | 651 1142 3302 |
| H11 | 1 | 1.44 4.34 41.43 | 623 1082 3343 |
| H12 | 1 | 1.57 4.85 40.36 | 650 1143 3300 |
| Li1 | 1 | 5.88 6.25 6.70 | 480 495 512 |
| Li2 | 1 | 5.75 6.40 7.06 | 475 501 526 |
| Li3 | 1 | 5.06 5.63 6.95 | 445 470 522 |
| Li4 | 1 | 4.95 6.41 6.60 | 440 501 509 |
| Li5 | 1 | 3.88 4.66 7.52 | 390 427 543 |
| Li6 | 1 | 5.46 6.57 7.47 | 462 507 541 |
| Li7 | 1 | 4.92 5.92 6.86 | 439 482 519 |
| Li8 | 1 | 5.53 6.42 6.63 | 466 502 510 |
| Li9 | 1 | 5.22 6.40 6.57 | 452 501 507 |
| Li10 | 1 | 5.31 6.23 6.65 | 456 494 510 |
| Li11 | 1 | 5.90 6.25 6.68 | 481 495 511 |
| Li12 | 1 | 2.91 4.58 5.44 | 338 424 462 |
| Li13 | 1 | 5.12 5.55 6.99 | 448 466 523 |
| Li14 | 1 | 4.90 6.45 6.61 | 438 503 509 |
| Li15 | 1 | 3.87 4.67 7.52 | 389 428 543 |
| Li16 | 1 | 3.08 3.83 8.20 | 348 387 567 |
| Li17 | 1 | 5.06 6.38 6.49 | 445 500 504 |
| Li18 | 1 | 5.31 5.48 6.24 | 456 463 494 |
| Li19 | 1 | 4.47 5.31 7.83 | 418 456 554 |
| Li20 | 1 | 5.24 5.82 6.31 | 453 478 497 |
| Li21 | 1 | 5.22 5.56 7.49 | 452 467 542 |
| Li22 | 1 | 5.75 6.39 7.08 | 475 501 527 |
| Li23 | 1 | 5.29 6.36 6.72 | 455 499 513 |
| Li24 | 1 | 5.83 5.96 6.14 | 478 483 491 |
| Li25 | 1 | 2.97 5.83 6.13 | 341 478 490 |
| Li26 | 1 | 5.45 6.57 7.47 | 462 508 541 |
| Li27 | 1 | 5.27 6.35 6.45 | 454 499 503 |
| Li28 | 1 | 5.61 6.16 6.77 | 469 491 515 |
| Li29 | 1 | 5.23 6.41 6.59 | 453 501 508 |
| Li30 | 1 | 5.57 6.03 6.45 | 467 486 503 |
| N1 | 1 | 5.55 42.70 55.81 | 328 911 1041 |
| N2 | 1 | 5.71 41.44 53.72 | 333 897 1021 |
| N3 | 1 | 6.15 42.04 52.40 | 345 903 1009 |
| N4 | 1 | 6.96 39.72 53.72 | 368 878 1021 |
| N5 | 1 | 6.15 42.06 52.35 | 346 904 1008 |
| N6 | 1 | 6.94 39.72 53.70 | 367 878 1021 |
| O1 | 1 | 8.92 9.78 10.02 | 389 408 413 |
| O2 | 1 | 8.56 9.33 9.95 | 381 398 411 |
| O3 | 1 | 8.83 9.34 10.01 | 387 398 412 |
| O4 | 1 | 6.85 9.09 10.59 | 341 393 424 |
| O5 | 1 | 7.97 8.89 10.78 | 368 389 428 |
| O6 | 1 | 8.64 8.94 10.15 | 383 390 415 |
| O7 | 1 | 8.27 9.08 10.29 | 375 393 418 |
| O8 | 1 | 8.78 9.87 11.43 | 386 410 441 |
| O9 | 1 | 8.02 8.78 10.79 | 369 386 428 |
| O10 | 1 | 8.83 9.36 9.90 | 387 399 410 |
| O11 | 1 | 8.26 9.29 10.19 | 375 397 416 |
| O12 | 1 | 8.76 9.89 11.44 | 386 410 441 |

### The modes

Dividing Φ by the square roots of the two masses gives the dynamical matrix, whose eigenvalues are the squared frequencies. Three are the crystal's rigid translations, which leaves 177 optical modes. The matrix was first split by the point group's representations, so that each mode has a label however close two frequencies lie. By symmetry the optical modes are 177A, allowed in both Raman and infrared spectra.

For the highest mode the eigenvalue is 45.7213 eV/Å²/amu, and 521.47 × √45.7213 = 3526.1 cm⁻¹. These are transverse frequencies, without the field of a long polar wave. The number of atoms that take part is the inverse of the sum of the squares of their shares of the kinetic energy.

| Mode | cm⁻¹ | THz | Symmetry | Allowed in | Atoms taking part | Kinetic energy and motion |
| --- | --- | --- | --- | --- | --- | --- |
| 1 | 78.1 | 2.34 | A | Raman and infrared | 35.2 | Li 36%, N 27%, O 23% |
| 2 | 90.0 | 2.70 | A | Raman and infrared | 35.3 | Li 42%, O 29%, N 23% |
| 3 | 116.4 | 3.49 | A | Raman and infrared | 31.3 | Li 30%, N 27%, H 25% |
| 4 | 131.1 | 3.93 | A | Raman and infrared | 30.8 | Li 43%, N 28%, O 22% |
| 5 | 135.9 | 4.07 | A | Raman and infrared | 34.0 | Li 43%, H 22%, O 21% |
| 6 | 166.7 | 5.00 | A | Raman and infrared | 27.7 | Li 40%, O 32%, N 23% |
| 7 | 176.4 | 5.29 | A | Raman and infrared | 11.0 | H 43%, Li 37% |
| 8 | 178.8 | 5.36 | A | Raman and infrared | 27.8 | Li 50%, O 19%, H 19% |
| 9 | 183.7 | 5.51 | A | Raman and infrared | 24.6 | Li 56%, N 22% |
| 10 | 194.5 | 5.83 | A | Raman and infrared | 27.0 | Li 69%, O 19% |
| 11 | 200.8 | 6.02 | A | Raman and infrared | 33.7 | Li 55%, N 20% |
| 12 | 204.7 | 6.14 | A | Raman and infrared | 29.2 | Li 44%, H 24%, N 21% |
| 13 | 209.4 | 6.28 | A | Raman and infrared | 32.6 | Li 48%, N 25% |
| 14 | 212.9 | 6.38 | A | Raman and infrared | 14.1 | Li 71% |
| 15 | 216.4 | 6.49 | A | Raman and infrared | 29.6 | Li 48%, N 26%, O 18% |
| 16 | 220.0 | 6.60 | A | Raman and infrared | 31.0 | Li 58%, N 21%, O 15% |
| 17 | 222.0 | 6.66 | A | Raman and infrared | 6.7 | Li 86% |
| 18 | 224.7 | 6.74 | A | Raman and infrared | 29.4 | Li 51%, N 28% |
| 19 | 228.8 | 6.86 | A | Raman and infrared | 28.8 | Li 62%, N 16% |
| 20 | 230.2 | 6.90 | A | Raman and infrared | 33.5 | Li 58%, O 17%, N 15% |
| 21 | 234.0 | 7.02 | A | Raman and infrared | 25.5 | Li 64%, O 17% |
| 22 | 236.1 | 7.08 | A | Raman and infrared | 24.4 | Li 62% |
| 23 | 239.4 | 7.18 | A | Raman and infrared | 35.2 | Li 68%, O 18% |
| 24 | 240.7 | 7.22 | A | Raman and infrared | 29.9 | Li 59%, N 18% |
| 25 | 241.2 | 7.23 | A | Raman and infrared | 31.3 | Li 61% |
| 26 | 246.2 | 7.38 | A | Raman and infrared | 21.6 | Li 76% |
| 27 | 251.7 | 7.54 | A | Raman and infrared | 23.1 | Li 46%, N 29%, H 16% |
| 28 | 253.9 | 7.61 | A | Raman and infrared | 23.0 | Li 43%, N 29%, O 16% |
| 29 | 261.9 | 7.85 | A | Raman and infrared | 26.4 | Li 39%, H 32%, N 18% |
| 30 | 265.0 | 7.94 | A | Raman and infrared | 19.4 | H 32%, Li 31%, N 30% |
| 31 | 270.2 | 8.10 | A | Raman and infrared | 23.9 | Li 55%, N 24% |
| 32 | 280.2 | 8.40 | A | Raman and infrared | 32.1 | Li 64%, N 18% |
| 33 | 284.6 | 8.53 | A | Raman and infrared | 23.3 | Li 55%, H 23% |
| 34 | 287.5 | 8.62 | A | Raman and infrared | 25.4 | Li 54%, O 18%, N 17% |
| 35 | 290.2 | 8.70 | A | Raman and infrared | 31.4 | Li 54%, N 22% |
| 36 | 293.0 | 8.78 | A | Raman and infrared | 22.6 | Li 64%, N 20% |
| 37 | 297.1 | 8.91 | A | Raman and infrared | 28.1 | Li 43%, N 24%, O 23% |
| 38 | 306.3 | 9.18 | A | Raman and infrared | 21.2 | Li 36%, N 30%, O 28% |
| 39 | 307.0 | 9.20 | A | Raman and infrared | 15.4 | Li 34%, N 32%, O 25% |
| 40 | 311.9 | 9.35 | A | Raman and infrared | 22.8 | Li 32%, N 27%, O 24% |
| 41 | 313.8 | 9.41 | A | Raman and infrared | 24.9 | Li 61%, N 21% |
| 42 | 316.0 | 9.47 | A | Raman and infrared | 12.7 | N 52%, Li 26%; shifts NH₂ groups |
| 43 | 320.9 | 9.62 | A | Raman and infrared | 28.0 | Li 45%, O 22%, N 22% |
| 44 | 324.1 | 9.72 | A | Raman and infrared | 23.9 | O 47%, Li 36% |
| 45 | 326.0 | 9.77 | A | Raman and infrared | 33.7 | Li 47%, O 31%, N 18% |
| 46 | 329.8 | 9.89 | A | Raman and infrared | 34.6 | Li 52%, O 26%, N 18% |
| 47 | 330.6 | 9.91 | A | Raman and infrared | 30.8 | Li 51%, O 24%, N 20% |
| 48 | 331.3 | 9.93 | A | Raman and infrared | 10.8 | Li 41%, N 37%, O 17% |
| 49 | 335.1 | 10.05 | A | Raman and infrared | 28.4 | Li 45%, O 38% |
| 50 | 340.0 | 10.19 | A | Raman and infrared | 32.7 | Li 44%, O 34%, N 16% |
| 51 | 341.6 | 10.24 | A | Raman and infrared | 23.6 | Li 62%, O 26% |
| 52 | 344.1 | 10.31 | A | Raman and infrared | 24.6 | O 38%, Li 34%, N 22% |
| 53 | 349.8 | 10.49 | A | Raman and infrared | 25.4 | Li 34%, N 31%, O 25% |
| 54 | 349.9 | 10.49 | A | Raman and infrared | 28.2 | O 41%, Li 37%, N 15% |
| 55 | 352.9 | 10.58 | A | Raman and infrared | 28.0 | Li 42%, O 35%, N 16% |
| 56 | 354.0 | 10.61 | A | Raman and infrared | 27.5 | Li 42%, O 26%, N 24% |
| 57 | 355.5 | 10.66 | A | Raman and infrared | 28.7 | Li 54%, O 28% |
| 58 | 359.6 | 10.78 | A | Raman and infrared | 31.9 | Li 51%, O 36% |
| 59 | 364.8 | 10.94 | A | Raman and infrared | 31.6 | Li 54%, O 36% |
| 60 | 367.0 | 11.00 | A | Raman and infrared | 32.2 | Li 50%, O 24%, N 20% |
| 61 | 370.9 | 11.12 | A | Raman and infrared | 28.3 | Li 60%, O 23%, N 16% |
| 62 | 371.3 | 11.13 | A | Raman and infrared | 35.1 | Li 54%, O 28% |
| 63 | 378.0 | 11.33 | A | Raman and infrared | 30.1 | Li 53%, O 28%, N 16% |
| 64 | 379.7 | 11.38 | A | Raman and infrared | 27.6 | O 42%, Li 34%, N 19% |
| 65 | 382.0 | 11.45 | A | Raman and infrared | 23.3 | O 54%, Li 29% |
| 66 | 386.2 | 11.58 | A | Raman and infrared | 29.0 | Li 55%, O 30% |
| 67 | 386.8 | 11.59 | A | Raman and infrared | 25.4 | Li 53%, O 25% |
| 68 | 390.1 | 11.70 | A | Raman and infrared | 23.9 | Li 45%, O 34%, N 16% |
| 69 | 393.0 | 11.78 | A | Raman and infrared | 20.9 | O 54%, Li 28% |
| 70 | 395.1 | 11.84 | A | Raman and infrared | 18.1 | O 60%, Li 30% |
| 71 | 395.2 | 11.85 | A | Raman and infrared | 21.2 | O 54%, Li 41% |
| 72 | 399.9 | 11.99 | A | Raman and infrared | 19.2 | O 60%, Li 33% |
| 73 | 400.5 | 12.01 | A | Raman and infrared | 18.9 | O 52%, Li 37% |
| 74 | 402.9 | 12.08 | A | Raman and infrared | 27.5 | O 47%, Li 35% |
| 75 | 404.6 | 12.13 | A | Raman and infrared | 13.1 | O 61%, Li 30% |
| 76 | 408.5 | 12.25 | A | Raman and infrared | 24.3 | O 40%, Li 38%, H 18% |
| 77 | 409.7 | 12.28 | A | Raman and infrared | 19.5 | O 58%, Li 38% |
| 78 | 410.7 | 12.31 | A | Raman and infrared | 23.7 | O 52%, Li 41% |
| 79 | 413.5 | 12.40 | A | Raman and infrared | 22.3 | O 46%, Li 40% |
| 80 | 415.5 | 12.46 | A | Raman and infrared | 26.6 | O 47%, Li 36% |
| 81 | 416.5 | 12.49 | A | Raman and infrared | 25.1 | O 49%, Li 40% |
| 82 | 420.3 | 12.60 | A | Raman and infrared | 16.5 | O 58%, Li 36% |
| 83 | 421.1 | 12.62 | A | Raman and infrared | 28.6 | Li 56%, O 35% |
| 84 | 422.5 | 12.67 | A | Raman and infrared | 23.0 | O 58%, Li 34% |
| 85 | 424.2 | 12.72 | A | Raman and infrared | 30.0 | Li 56%, O 37% |
| 86 | 425.9 | 12.77 | A | Raman and infrared | 23.4 | O 57%, Li 32% |
| 87 | 426.8 | 12.79 | A | Raman and infrared | 17.9 | O 60%, Li 31% |
| 88 | 428.9 | 12.86 | A | Raman and infrared | 21.5 | O 56%, Li 36% |
| 89 | 434.6 | 13.03 | A | Raman and infrared | 23.6 | Li 52%, O 43% |
| 90 | 437.8 | 13.13 | A | Raman and infrared | 24.6 | Li 46%, O 43% |
| 91 | 441.9 | 13.25 | A | Raman and infrared | 21.8 | O 47%, Li 42% |
| 92 | 444.4 | 13.32 | A | Raman and infrared | 19.2 | O 42%, Li 42% |
| 93 | 448.4 | 13.44 | A | Raman and infrared | 14.3 | O 61%, Li 32% |
| 94 | 450.4 | 13.50 | A | Raman and infrared | 28.9 | Li 50%, O 37% |
| 95 | 454.0 | 13.61 | A | Raman and infrared | 25.0 | O 49%, Li 44% |
| 96 | 456.0 | 13.67 | A | Raman and infrared | 21.8 | O 50%, Li 36% |
| 97 | 457.4 | 13.71 | A | Raman and infrared | 20.2 | O 53%, Li 38% |
| 98 | 459.6 | 13.78 | A | Raman and infrared | 18.4 | O 49%, Li 39% |
| 99 | 462.5 | 13.87 | A | Raman and infrared | 18.4 | O 52%, Li 36% |
| 100 | 465.6 | 13.96 | A | Raman and infrared | 28.3 | Li 46%, O 40% |
| 101 | 466.8 | 13.99 | A | Raman and infrared | 21.2 | Li 44%, O 30%, N 15% |
| 102 | 474.2 | 14.22 | A | Raman and infrared | 32.6 | Li 60%, O 22% |
| 103 | 481.1 | 14.42 | A | Raman and infrared | 35.1 | Li 55%, H 21%, O 18% |
| 104 | 481.7 | 14.44 | A | Raman and infrared | 32.9 | Li 51%, H 22%, O 21% |
| 105 | 489.3 | 14.67 | A | Raman and infrared | 27.4 | Li 53%, H 26%, O 15% |
| 106 | 497.4 | 14.91 | A | Raman and infrared | 24.7 | Li 43%, H 39% |
| 107 | 505.5 | 15.15 | A | Raman and infrared | 26.9 | Li 80% |
| 108 | 509.0 | 15.26 | A | Raman and infrared | 21.8 | Li 54%, H 24%, O 20% |
| 109 | 515.8 | 15.46 | A | Raman and infrared | 31.6 | Li 73%, H 18% |
| 110 | 518.0 | 15.53 | A | Raman and infrared | 31.1 | Li 74%, H 19% |
| 111 | 524.6 | 15.73 | A | Raman and infrared | 29.0 | Li 70%, H 18% |
| 112 | 526.0 | 15.77 | A | Raman and infrared | 25.0 | Li 75%, H 17% |
| 113 | 533.6 | 16.00 | A | Raman and infrared | 32.3 | Li 68%, H 22% |
| 114 | 538.8 | 16.15 | A | Raman and infrared | 23.6 | Li 84% |
| 115 | 540.2 | 16.20 | A | Raman and infrared | 16.5 | Li 88% |
| 116 | 546.0 | 16.37 | A | Raman and infrared | 21.3 | Li 91% |
| 117 | 547.6 | 16.42 | A | Raman and infrared | 24.5 | Li 88% |
| 118 | 552.7 | 16.57 | A | Raman and infrared | 16.7 | Li 91% |
| 119 | 555.8 | 16.66 | A | Raman and infrared | 19.9 | Li 83% |
| 120 | 560.3 | 16.80 | A | Raman and infrared | 29.8 | Li 67%, H 25% |
| 121 | 562.2 | 16.85 | A | Raman and infrared | 25.2 | Li 68%, H 26% |
| 122 | 565.0 | 16.94 | A | Raman and infrared | 25.4 | Li 85% |
| 123 | 567.2 | 17.01 | A | Raman and infrared | 20.5 | Li 92% |
| 124 | 572.4 | 17.16 | A | Raman and infrared | 24.6 | Li 90% |
| 125 | 580.7 | 17.41 | A | Raman and infrared | 19.4 | Li 90% |
| 126 | 582.2 | 17.46 | A | Raman and infrared | 12.9 | Li 94% |
| 127 | 584.8 | 17.53 | A | Raman and infrared | 21.7 | Li 77%, H 21% |
| 128 | 591.3 | 17.73 | A | Raman and infrared | 24.5 | Li 88% |
| 129 | 592.6 | 17.76 | A | Raman and infrared | 26.1 | Li 71%, H 22% |
| 130 | 595.9 | 17.86 | A | Raman and infrared | 26.0 | Li 83% |
| 131 | 598.4 | 17.94 | A | Raman and infrared | 29.0 | Li 70%, H 25% |
| 132 | 602.7 | 18.07 | A | Raman and infrared | 21.3 | Li 87% |
| 133 | 607.6 | 18.21 | A | Raman and infrared | 11.8 | Li 92% |
| 134 | 609.1 | 18.26 | A | Raman and infrared | 24.9 | Li 77%, H 17% |
| 135 | 615.0 | 18.44 | A | Raman and infrared | 22.1 | Li 88% |
| 136 | 618.8 | 18.55 | A | Raman and infrared | 24.0 | Li 82% |
| 137 | 629.2 | 18.86 | A | Raman and infrared | 17.5 | Li 88% |
| 138 | 632.5 | 18.96 | A | Raman and infrared | 11.8 | Li 90% |
| 139 | 634.4 | 19.02 | A | Raman and infrared | 25.4 | Li 87% |
| 140 | 640.8 | 19.21 | A | Raman and infrared | 20.5 | Li 87% |
| 141 | 646.7 | 19.39 | A | Raman and infrared | 23.0 | Li 82% |
| 142 | 657.0 | 19.70 | A | Raman and infrared | 17.4 | Li 59%, H 28% |
| 143 | 662.1 | 19.85 | A | Raman and infrared | 21.3 | Li 70%, H 21% |
| 144 | 680.3 | 20.39 | A | Raman and infrared | 22.8 | Li 83% |
| 145 | 683.8 | 20.50 | A | Raman and infrared | 17.7 | Li 90% |
| 146 | 687.0 | 20.59 | A | Raman and infrared | 14.6 | Li 93% |
| 147 | 689.8 | 20.68 | A | Raman and infrared | 21.0 | Li 95% |
| 148 | 701.7 | 21.04 | A | Raman and infrared | 24.3 | Li 54%, H 29% |
| 149 | 705.7 | 21.16 | A | Raman and infrared | 33.2 | Li 75% |
| 150 | 712.8 | 21.37 | A | Raman and infrared | 27.1 | Li 72%, H 16% |
| 151 | 719.2 | 21.56 | A | Raman and infrared | 14.2 | H 70%, Li 24%; turns NH₂ groups |
| 152 | 724.3 | 21.72 | A | Raman and infrared | 33.9 | Li 66%, O 26% |
| 153 | 730.7 | 21.91 | A | Raman and infrared | 34.3 | Li 77% |
| 154 | 732.8 | 21.97 | A | Raman and infrared | 25.8 | Li 69%, O 16% |
| 155 | 734.8 | 22.03 | A | Raman and infrared | 16.2 | H 51%, Li 42% |
| 156 | 741.7 | 22.24 | A | Raman and infrared | 33.8 | Li 74%, H 21% |
| 157 | 791.4 | 23.73 | A | Raman and infrared | 6.2 | H 71%, Li 25%; turns NH₂ groups |
| 158 | 792.0 | 23.74 | A | Raman and infrared | 6.1 | H 69%, Li 25%; turns NH₂ groups |
| 159 | 835.3 | 25.04 | A | Raman and infrared | 3.1 | H 91%; turns NH₂ groups |
| 160 | 1497.3 | 44.89 | A | Raman and infrared | 5.1 | H 92%; bends NH₂ groups |
| 161 | 1552.0 | 46.53 | A | Raman and infrared | 7.0 | H 93%; bends NH₂ groups |
| 162 | 1569.7 | 47.06 | A | Raman and infrared | 4.3 | H 93%; bends NH₂ groups |
| 163 | 1579.3 | 47.35 | A | Raman and infrared | 5.0 | H 93%; bends NH₂ groups |
| 164 | 1604.9 | 48.11 | A | Raman and infrared | 2.5 | H 94%; bends NH₂ groups |
| 165 | 1624.8 | 48.71 | A | Raman and infrared | 4.7 | H 94%; bends NH₂ groups |
| 166 | 3391.5 | 101.67 | A | Raman and infrared | 2.0 | H 95%; stretches N–H symmetrically |
| 167 | 3392.4 | 101.70 | A | Raman and infrared | 2.0 | H 95%; stretches N–H symmetrically |
| 168 | 3412.9 | 102.31 | A | Raman and infrared | 3.8 | H 96%; stretches N–H symmetrically |
| 169 | 3415.0 | 102.38 | A | Raman and infrared | 3.8 | H 96%; stretches N–H symmetrically |
| 170 | 3447.3 | 103.35 | A | Raman and infrared | 4.1 | H 92%; stretches N–H out of phase |
| 171 | 3452.3 | 103.50 | A | Raman and infrared | 5.2 | H 95%; stretches N–H |
| 172 | 3454.4 | 103.56 | A | Raman and infrared | 7.2 | H 94%; stretches N–H |
| 173 | 3459.7 | 103.72 | A | Raman and infrared | 5.0 | H 95%; stretches N–H symmetrically |
| 174 | 3494.2 | 104.75 | A | Raman and infrared | 4.7 | H 92%; stretches N–H out of phase |
| 175 | 3501.7 | 104.98 | A | Raman and infrared | 4.6 | H 92%; stretches N–H out of phase |
| 176 | 3515.1 | 105.38 | A | Raman and infrared | 3.6 | H 92%; stretches N–H out of phase |
| 177 | 3526.1 | 105.71 | A | Raman and infrared | 3.5 | H 92%; stretches N–H out of phase |

The eigenvectors of the lowest and highest modes follow, weighted by mass and of unit length, with one partner of any degenerate set:

| Atom | 78 cm⁻¹ (A) | 90 cm⁻¹ (A) | 116 cm⁻¹ (A) | 3515 cm⁻¹ (A) | 3526 cm⁻¹ (A) |
| --- | --- | --- | --- | --- | --- |
| H1 | 0.103 0.077 -0.025 | -0.012 0.032 -0.019 | 0.173 0.081 -0.031 | -0.007 -0.044 -0.039 | -0.001 0.004 0.003 |
| H2 | -0.010 -0.074 -0.018 | 0.039 -0.040 -0.001 | 0.063 0.038 -0.043 | -0.008 -0.001 -0.006 | 0.005 0.000 0.003 |
| H3 | 0.049 0.117 0.001 | -0.062 0.049 -0.028 | 0.130 0.073 0.065 | 0.225 -0.091 -0.199 | 0.430 -0.176 -0.384 |
| H4 | 0.012 -0.088 -0.005 | 0.077 -0.036 0.000 | 0.048 0.026 0.017 | 0.345 0.289 -0.379 | -0.183 -0.152 0.203 |
| H5 | -0.005 0.154 -0.061 | -0.054 0.051 -0.037 | 0.029 0.159 -0.143 | -0.051 -0.017 -0.010 | -0.007 -0.003 -0.002 |
| H6 | 0.013 -0.088 0.006 | 0.076 -0.035 0.000 | 0.044 0.031 -0.018 | 0.351 0.306 0.387 | -0.184 -0.159 -0.205 |
| H7 | -0.005 0.156 0.063 | -0.054 0.051 0.037 | 0.030 0.159 0.144 | -0.056 -0.018 0.011 | -0.007 -0.003 0.002 |
| H8 | -0.011 -0.074 0.017 | 0.040 -0.039 0.002 | 0.063 0.037 0.043 | -0.009 -0.001 0.006 | 0.005 0.000 -0.003 |
| H9 | 0.046 0.110 0.000 | -0.065 0.042 0.028 | 0.128 0.066 -0.065 | 0.222 -0.087 0.200 | 0.426 -0.170 0.388 |
| H10 | 0.022 -0.030 0.001 | 0.068 0.001 -0.004 | 0.058 0.030 -0.015 | -0.006 0.005 -0.005 | -0.001 0.003 -0.001 |
| H11 | 0.101 0.076 0.022 | -0.012 0.031 0.017 | 0.172 0.082 0.030 | -0.007 -0.040 0.036 | -0.001 0.004 -0.002 |
| H12 | 0.023 -0.029 0.000 | 0.068 0.001 0.003 | 0.060 0.031 0.015 | -0.005 0.005 0.004 | -0.001 0.003 0.002 |
| Li1 | -0.029 -0.135 -0.014 | 0.149 -0.034 0.003 | 0.054 0.091 -0.010 | 0.002 0.002 0.003 | -0.001 -0.001 -0.002 |
| Li2 | 0.057 0.154 0.007 | -0.145 0.019 -0.006 | 0.084 0.037 0.011 | 0.000 0.001 0.001 | 0.000 0.002 0.002 |
| Li3 | 0.008 0.094 -0.003 | -0.094 0.009 -0.012 | -0.071 -0.083 0.009 | 0.000 0.000 0.000 | 0.000 0.000 0.000 |
| Li4 | -0.021 -0.086 -0.006 | 0.100 -0.022 0.002 | -0.046 -0.005 -0.005 | 0.000 0.000 0.000 | 0.000 0.000 0.000 |
| Li5 | 0.050 0.143 -0.002 | -0.157 0.020 -0.025 | 0.076 -0.061 0.016 | 0.000 -0.001 0.002 | 0.001 -0.002 0.003 |
| Li6 | 0.010 0.083 0.003 | -0.100 0.022 -0.004 | -0.067 -0.093 0.006 | 0.000 0.000 0.000 | 0.000 0.000 0.000 |
| Li7 | -0.022 -0.087 0.007 | 0.094 -0.020 0.002 | -0.059 -0.010 -0.008 | 0.000 0.000 0.000 | 0.000 0.000 0.000 |
| Li8 | -0.027 -0.139 0.013 | 0.149 -0.041 0.006 | 0.049 0.075 -0.010 | -0.001 -0.001 0.000 | 0.000 0.000 0.000 |
| Li9 | -0.010 -0.007 0.003 | -0.001 0.008 -0.004 | -0.093 -0.079 0.006 | 0.000 0.000 0.000 | 0.000 0.000 0.000 |
| Li10 | -0.012 -0.005 0.000 | 0.001 0.016 0.004 | -0.094 -0.083 -0.004 | 0.000 0.000 0.000 | 0.000 0.000 0.000 |
| Li11 | -0.029 -0.134 0.014 | 0.149 -0.034 -0.002 | 0.054 0.090 0.008 | 0.002 0.002 -0.003 | -0.001 -0.001 0.002 |
| Li12 | -0.087 0.008 0.000 | -0.059 0.060 0.000 | 0.135 0.075 0.000 | 0.000 0.000 0.000 | 0.000 0.000 0.000 |
| Li13 | 0.008 0.095 0.001 | -0.095 0.009 0.011 | -0.070 -0.082 -0.010 | 0.000 0.000 0.000 | 0.000 0.000 0.000 |
| Li14 | -0.019 -0.086 0.007 | 0.096 -0.022 0.000 | -0.057 0.000 0.003 | 0.000 0.000 0.000 | 0.000 0.000 0.000 |
| Li15 | 0.052 0.144 -0.001 | -0.157 0.020 0.023 | 0.078 -0.061 -0.018 | 0.000 -0.001 -0.002 | 0.001 -0.003 -0.003 |
| Li16 | 0.066 0.133 0.003 | -0.167 -0.017 0.000 | -0.043 -0.074 -0.003 | 0.000 0.000 0.000 | 0.000 0.000 0.000 |
| Li17 | -0.022 -0.086 -0.002 | 0.102 -0.018 0.000 | -0.041 -0.002 0.000 | 0.000 0.000 0.000 | 0.000 0.000 0.000 |
| Li18 | -0.019 -0.131 -0.001 | 0.144 -0.029 0.000 | 0.055 0.062 0.001 | 0.000 0.000 0.000 | 0.000 0.000 0.000 |
| Li19 | -0.014 0.006 0.004 | -0.030 0.025 0.001 | -0.086 -0.084 -0.004 | 0.000 0.000 0.000 | 0.000 0.000 0.000 |
| Li20 | -0.016 -0.014 0.003 | -0.015 0.006 0.000 | -0.092 -0.083 0.001 | 0.000 0.000 0.000 | 0.000 0.000 0.000 |
| Li21 | -0.033 -0.127 0.000 | 0.135 -0.031 0.000 | 0.063 0.088 0.002 | 0.000 0.000 0.000 | 0.000 0.000 0.000 |
| Li22 | 0.057 0.152 -0.006 | -0.144 0.018 0.006 | 0.084 0.035 -0.010 | 0.000 0.001 -0.001 | 0.000 0.002 -0.002 |
| Li23 | 0.054 0.078 0.001 | -0.145 0.030 0.000 | -0.037 -0.089 0.000 | 0.000 0.000 0.000 | 0.000 0.000 0.000 |
| Li24 | -0.022 -0.092 -0.002 | 0.105 -0.023 -0.002 | -0.037 0.002 0.004 | 0.000 0.000 0.000 | 0.000 0.000 0.000 |
| Li25 | -0.030 0.143 0.001 | -0.185 0.016 0.000 | -0.077 0.017 0.000 | 0.000 0.000 0.000 | 0.000 0.000 0.000 |
| Li26 | 0.010 0.083 -0.004 | -0.099 0.022 0.003 | -0.068 -0.092 -0.006 | 0.000 0.000 0.000 | 0.000 0.000 0.000 |
| Li27 | -0.023 -0.089 -0.004 | 0.099 -0.019 -0.002 | -0.044 0.000 0.008 | 0.000 0.000 0.000 | 0.000 0.000 0.000 |
| Li28 | -0.028 -0.140 -0.012 | 0.149 -0.041 -0.006 | 0.051 0.076 0.010 | -0.001 -0.001 0.000 | 0.000 0.000 0.000 |
| Li29 | -0.011 -0.007 -0.006 | 0.001 0.008 0.003 | -0.091 -0.080 -0.003 | 0.000 0.000 0.000 | 0.000 0.000 0.000 |
| Li30 | -0.013 -0.007 -0.004 | 0.005 0.015 -0.005 | -0.092 -0.080 0.004 | 0.000 0.000 0.000 | 0.000 0.000 0.000 |
| N1 | -0.048 -0.192 0.000 | 0.210 -0.042 0.000 | 0.072 0.139 -0.001 | -0.187 -0.158 -0.002 | 0.097 0.083 0.001 |
| N2 | 0.086 0.199 0.002 | -0.210 0.015 0.002 | 0.170 0.018 0.000 | -0.119 0.047 0.000 | -0.227 0.091 -0.001 |
| N3 | -0.041 -0.173 0.028 | 0.175 -0.037 0.005 | 0.129 0.116 0.025 | 0.003 -0.003 -0.001 | 0.000 0.000 0.001 |
| N4 | 0.057 0.228 0.054 | -0.181 0.053 0.040 | 0.163 0.175 0.143 | 0.016 0.017 0.007 | 0.001 0.000 -0.001 |
| N5 | -0.039 -0.173 -0.027 | 0.175 -0.037 -0.004 | 0.131 0.119 -0.023 | 0.002 -0.002 0.001 | 0.000 0.000 -0.001 |
| N6 | 0.057 0.228 -0.054 | -0.180 0.053 -0.040 | 0.163 0.174 -0.143 | 0.015 0.015 -0.007 | 0.001 0.001 0.001 |
| O1 | -0.008 0.046 -0.001 | -0.062 0.025 -0.001 | -0.124 -0.133 0.000 | 0.000 0.000 0.000 | 0.000 0.000 0.000 |
| O2 | -0.024 -0.081 0.008 | 0.091 -0.017 0.004 | -0.105 -0.054 -0.002 | 0.000 0.000 0.000 | 0.000 0.000 0.000 |
| O3 | -0.038 -0.173 0.002 | 0.202 -0.043 0.001 | 0.011 0.083 -0.004 | 0.000 0.000 0.000 | 0.000 0.000 0.000 |
| O4 | 0.047 0.168 -0.001 | -0.184 0.031 -0.001 | -0.014 -0.099 -0.001 | 0.000 0.000 0.000 | -0.001 0.000 0.000 |
| O5 | -0.009 0.041 0.028 | -0.072 0.033 -0.017 | -0.125 -0.133 0.009 | 0.000 0.000 0.000 | 0.000 0.000 0.000 |
| O6 | -0.023 -0.085 -0.005 | 0.090 -0.021 -0.004 | -0.105 -0.052 0.000 | 0.000 0.000 0.000 | 0.000 0.000 0.000 |
| O7 | -0.041 -0.179 0.015 | 0.193 -0.042 0.008 | 0.023 0.075 0.004 | 0.000 0.000 0.000 | 0.000 0.000 0.000 |
| O8 | 0.048 0.172 0.024 | -0.207 0.023 0.012 | -0.033 -0.074 0.023 | 0.000 0.000 0.000 | 0.000 0.000 0.000 |
| O9 | -0.010 0.040 -0.027 | -0.072 0.034 0.018 | -0.124 -0.132 -0.010 | 0.000 0.000 0.000 | 0.000 0.000 0.000 |
| O10 | -0.026 -0.091 -0.003 | 0.093 -0.012 -0.001 | -0.101 -0.054 0.002 | 0.000 0.000 0.000 | 0.000 0.000 0.000 |
| O11 | -0.041 -0.181 -0.017 | 0.194 -0.044 -0.009 | 0.024 0.075 0.002 | 0.000 0.000 0.000 | 0.000 0.000 0.000 |
| O12 | 0.048 0.171 -0.023 | -0.206 0.022 -0.012 | -0.034 -0.075 -0.023 | 0.000 0.000 0.000 | 0.000 0.000 0.000 |

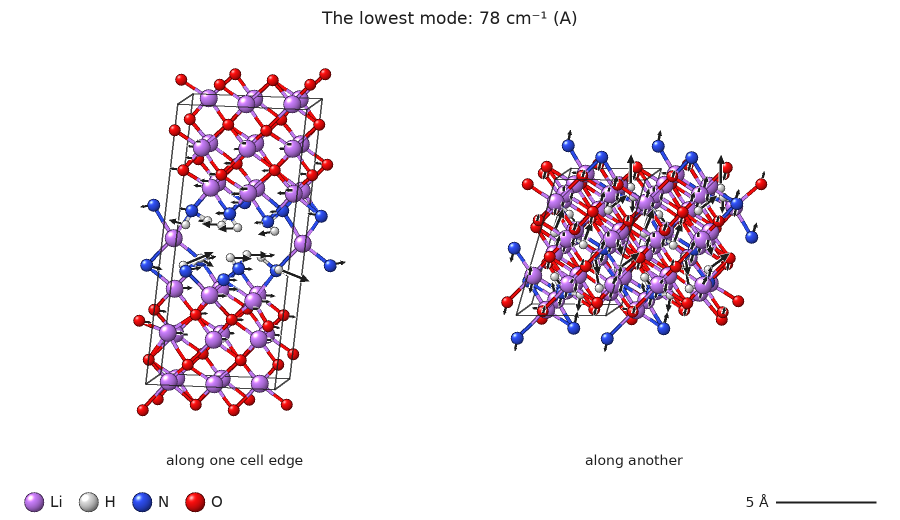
The lowest mode of polymorph S26 of Li5H2NO2, at 78 cm⁻¹ (A). Its kinetic energy and motion: Li 36%, N 27%, O 23%. The arrows give the atoms' displacements, much enlarged and seen along two edges of the cell. Those under 15% of the largest are left out.

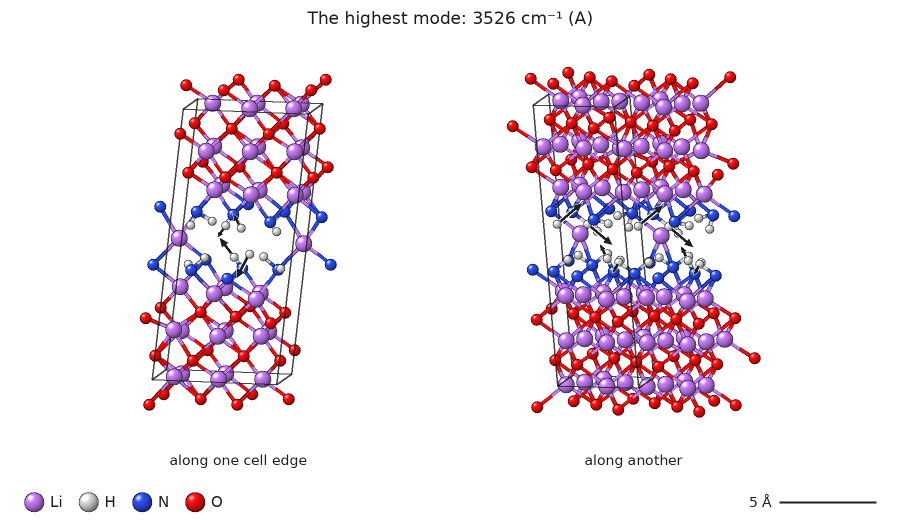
The highest mode of polymorph S26 of Li5H2NO2, at 3526 cm⁻¹ (A). Its kinetic energy and motion: H 92%; stretches N–H out of phase. The arrows give the atoms' displacements, much enlarged and seen along two edges of the cell. Those under 15% of the largest are left out.

### Convergence and error bars

To test the settings, a mode was frozen in, by 0.03 Å for the atom that moves most, in both senses. The table has its normal coordinate Q in Å √amu, and the returned forces projected on it, in eV/(Å √amu). The frequency is 521.47 times the root of (F₋ − F₊)/2Q.

| Mode | k-mesh | Cutoff (eV) | Q | F₊ | F₋ | cm⁻¹ |
| --- | --- | --- | --- | --- | --- | --- |
| 467 cm⁻¹ (A) | 5×4×2 | 500 | 0.21403 | -0.172057 | 0.173030 | 468.21 |
| 467 cm⁻¹ (A) | 8×5×3 | 500 | 0.21403 | -0.172055 | 0.173032 | 468.21 |
| 467 cm⁻¹ (A) | 5×4×2 | 650 | 0.21403 | -0.172027 | 0.173080 | 468.22 |
| 3526 cm⁻¹ (A) | 5×4×2 | 500 | 0.04997 | -2.296683 | 2.296352 | 3535.25 |
| 3526 cm⁻¹ (A) | 8×5×3 | 500 | 0.04997 | -2.296676 | 2.296351 | 3535.25 |
| 3526 cm⁻¹ (A) | 5×4×2 | 650 | 0.04997 | -2.295134 | 2.294794 | 3534.05 |

So the mode at 467 cm⁻¹ (A) moves by 0.00 for the finer mesh, 0.01 for the higher cutoff, 1.41 for freezing the mode in place of single atoms and 0.95 for the noise in the force constants, which add in quadrature to ±1.8 cm⁻¹.

So the mode at 3526 cm⁻¹ (A) moves by 0.00 for the finer mesh, 1.20 for the higher cutoff, 9.19 for freezing the mode in place of single atoms and 0.29 for the noise in the force constants, which add in quadrature to ±9.3 cm⁻¹.

A frozen mode moves its atoms further than the force constants' step does, so in a stiff bond the change from freezing it is largely that longer step's anharmonicity, and overstates the error.

The error bars are numerical, and rounded up. They leave out the functional's own error, which is usually the larger, and all effects of temperature.

### Against the learned potential

The search for structures calculated the same modes in its learned interatomic potential, which is neither PET-MAD nor PET-OMat, and returned the frequencies in the last column.

| Place | DFT (cm⁻¹) | Potential (cm⁻¹) |
| --- | --- | --- |
| 1 | 78 | 79 |
| 2 | 90 | 90 |
| 3 | 116 | 118 |
| 4 | 131 | 132 |
| 5 | 136 | 137 |
| 6 | 167 | 165 |
| 7 | 176 | 171 |
| 8 | 179 | 180 |
| 9 | 184 | 185 |
| 10 | 194 | 195 |
| 11 | 201 | 201 |
| 12 | 205 | 204 |
| 13 | 209 | 211 |
| 14 | 213 | 212 |
| 15 | 216 | 217 |
| 16 | 220 | 221 |
| 17 | 222 | 222 |
| 18 | 225 | 225 |
| 19 | 229 | 228 |
| 20 | 230 | 230 |
| 21 | 234 | 234 |
| 22 | 236 | 238 |
| 23 | 239 | 239 |
| 24 | 241 | 240 |
| 25 | 241 | 242 |
| 26 | 246 | 248 |
| 27 | 252 | 251 |
| 28 | 254 | 255 |
| 29 | 262 | 263 |
| 30 | 265 | 270 |
| 31 | 270 | 271 |
| 32 | 280 | 281 |
| 33 | 285 | 285 |
| 34 | 287 | 288 |
| 35 | 290 | 290 |
| 36 | 293 | 293 |
| 37 | 297 | 297 |
| 38 | 306 | 304 |
| 39 | 307 | 307 |
| 40 | 312 | 311 |
| 41 | 314 | 312 |
| 42 | 316 | 315 |
| 43 | 321 | 322 |
| 44 | 324 | 327 |
| 45 | 326 | 327 |
| 46 | 330 | 330 |
| 47 | 331 | 331 |
| 48 | 331 | 332 |
| 49 | 335 | 338 |
| 50 | 340 | 342 |
| 51 | 342 | 343 |
| 52 | 344 | 346 |
| 53 | 350 | 351 |
| 54 | 350 | 352 |
| 55 | 353 | 353 |
| 56 | 354 | 354 |
| 57 | 355 | 358 |
| 58 | 360 | 361 |
| 59 | 365 | 365 |
| 60 | 367 | 367 |
| 61 | 371 | 370 |
| 62 | 371 | 373 |
| 63 | 378 | 377 |
| 64 | 380 | 381 |
| 65 | 382 | 383 |
| 66 | 386 | 386 |
| 67 | 387 | 387 |
| 68 | 390 | 390 |
| 69 | 393 | 395 |
| 70 | 395 | 396 |
| 71 | 395 | 398 |
| 72 | 400 | 402 |
| 73 | 401 | 402 |
| 74 | 403 | 405 |
| 75 | 405 | 408 |
| 76 | 408 | 411 |
| 77 | 410 | 412 |
| 78 | 411 | 413 |
| 79 | 413 | 415 |
| 80 | 415 | 418 |
| 81 | 417 | 419 |
| 82 | 420 | 422 |
| 83 | 421 | 423 |
| 84 | 423 | 425 |
| 85 | 424 | 426 |
| 86 | 426 | 428 |
| 87 | 427 | 430 |
| 88 | 429 | 432 |
| 89 | 435 | 436 |
| 90 | 438 | 440 |
| 91 | 442 | 444 |
| 92 | 444 | 447 |
| 93 | 448 | 451 |
| 94 | 450 | 452 |
| 95 | 454 | 457 |
| 96 | 456 | 460 |
| 97 | 457 | 461 |
| 98 | 460 | 462 |
| 99 | 463 | 465 |
| 100 | 466 | 468 |
| 101 | 467 | 469 |
| 102 | 474 | 476 |
| 103 | 481 | 483 |
| 104 | 482 | 484 |
| 105 | 489 | 491 |
| 106 | 497 | 500 |
| 107 | 505 | 506 |
| 108 | 509 | 512 |
| 109 | 516 | 517 |
| 110 | 518 | 519 |
| 111 | 525 | 526 |
| 112 | 526 | 528 |
| 113 | 534 | 535 |
| 114 | 539 | 539 |
| 115 | 540 | 542 |
| 116 | 546 | 547 |
| 117 | 548 | 549 |
| 118 | 553 | 554 |
| 119 | 556 | 557 |
| 120 | 560 | 562 |
| 121 | 562 | 565 |
| 122 | 565 | 567 |
| 123 | 567 | 569 |
| 124 | 572 | 574 |
| 125 | 581 | 582 |
| 126 | 582 | 584 |
| 127 | 585 | 587 |
| 128 | 591 | 593 |
| 129 | 593 | 596 |
| 130 | 596 | 597 |
| 131 | 598 | 602 |
| 132 | 603 | 606 |
| 133 | 608 | 609 |
| 134 | 609 | 612 |
| 135 | 615 | 618 |
| 136 | 619 | 622 |
| 137 | 629 | 631 |
| 138 | 632 | 635 |
| 139 | 634 | 637 |
| 140 | 641 | 644 |
| 141 | 647 | 649 |
| 142 | 657 | 664 |
| 143 | 662 | 667 |
| 144 | 680 | 686 |
| 145 | 684 | 687 |
| 146 | 687 | 691 |
| 147 | 690 | 694 |
| 148 | 702 | 706 |
| 149 | 706 | 712 |
| 150 | 713 | 718 |
| 151 | 719 | 720 |
| 152 | 724 | 732 |
| 153 | 731 | 739 |
| 154 | 733 | 740 |
| 155 | 735 | 743 |
| 156 | 742 | 747 |
| 157 | 791 | 798 |
| 158 | 792 | 799 |
| 159 | 835 | 840 |
| 160 | 1497 | 1519 |
| 161 | 1552 | 1572 |
| 162 | 1570 | 1593 |
| 163 | 1579 | 1597 |
| 164 | 1605 | 1626 |
| 165 | 1625 | 1641 |
| 166 | 3391 | 3417 |
| 167 | 3392 | 3419 |
| 168 | 3413 | 3436 |
| 169 | 3415 | 3439 |
| 170 | 3447 | 3473 |
| 171 | 3452 | 3478 |
| 172 | 3454 | 3480 |
| 173 | 3460 | 3486 |
| 174 | 3494 | 3520 |
| 175 | 3502 | 3528 |
| 176 | 3515 | 3538 |
| 177 | 3526 | 3550 |

Paired in order of frequency, the learned potential's 177 optical modes differ from DFT's by 8 cm⁻¹ in root mean square, and by 26 at most. Above 100 cm⁻¹ the potential is 0.4% higher at the median. Its lowest is 79 cm⁻¹ and its highest 3550. Each method is on its own relaxed cell.

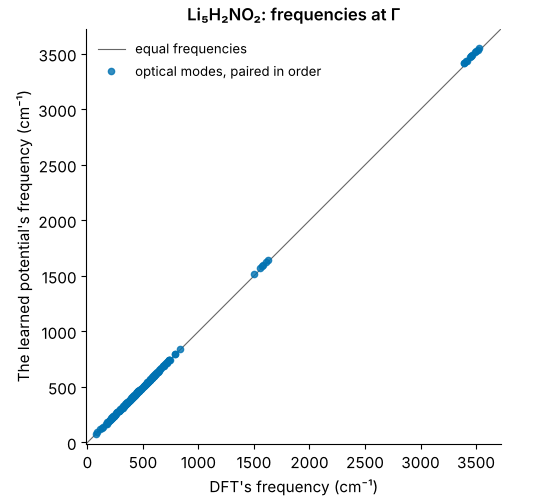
The optical frequencies at Γ of polymorph S26 of Li5H2NO2, in the learned potential against DFT, paired in order of frequency and not by symmetry. An imaginary frequency is drawn as negative.

```
Our DFT code, r²SCAN+rVV10, a relaxation of the cell and the atoms: 60 atoms (P1 at rest), 5×4×2 k-points, 500 eV, 6 s on one NVIDIA H100 GPU
Our DFT code, r²SCAN+rVV10, the forces and stress at rest: 60 atoms (P1 at rest), 5×4×2 k-points, 500 eV, 4 s on one NVIDIA H100 GPU
Our DFT code, r²SCAN+rVV10, the forces of a displaced cell: 60 atoms (P1 at rest), 5×4×2 k-points, 500 eV, 4 s (median of 360 runs) on one NVIDIA H100 GPU
Our DFT code, r²SCAN+rVV10, the forces of a frozen mode: 60 atoms (P1 at rest), 5×4×2 k-points, 500 eV, 4 s (median of 4 runs) on one NVIDIA H100 GPU
Our DFT code, r²SCAN+rVV10, the forces of a frozen mode: 60 atoms (P1 at rest), 8×5×3 k-points, 500 eV, 5 s (median of 4 runs) on one NVIDIA H100 GPU
Our DFT code, r²SCAN+rVV10, the forces of a frozen mode: 60 atoms (P1 at rest), 5×4×2 k-points, 650 eV, 4 s (median of 4 runs) on one NVIDIA H100 GPU
```

### Limits

Only Γ was calculated, so these modes say nothing of distortions that enlarge the cell. They are harmonic, at 0 K.

## Permittivity and Born charges: polymorph S26 of Li5H2NO2

### The electrons' response

A steady field polarises the electrons while the nuclei stay where they are. Density-functional perturbation theory gives that response, local fields included, here in r²SCAN in our DFT code, starting from a mesh of 5×3×2 k-points. The cell is the one that was relaxed for the vibrations, in r²SCAN+rVV10, and the axes are its Cartesian ones. The gap in this run is 4.09 eV.

It returned the following, as our script lays it out, with the sites numbered from 0 in the order H1, H2, H3, H4, H5, H6, H7, H8, H9, H10, H11, H12, Li1, Li2, Li3, Li4, Li5, Li6, Li7, Li8, Li9, Li10, Li11, Li12, Li13, Li14, Li15, Li16, Li17, Li18, Li19, Li20, Li21, Li22, Li23, Li24, Li25, Li26, Li27, Li28, Li29, Li30, N1, N2, N3, N4, N5, N6, O1, O2, O3, O4, O5, O6, O7, O8, O9, O10, O11, O12.

```
  ε∞ (high-frequency dielectric tensor):
        2.719948     0.001177     0.000003
        0.001177     2.767160     0.000040
        0.000003     0.000040     2.758729
  Born effective charges Z* (e; rows j = field, columns β = displacement):
    site 0:
          0.257087    -0.010675     0.015684
          0.007273     0.034246    -0.205668
          0.025486    -0.227104     0.119465
    site 1:
          0.130180     0.022865    -0.098809
          0.063444     0.325394     0.001112
         -0.051044    -0.032739     0.213756
    site 2:
          0.082604     0.079091     0.194665
          0.069922     0.337586    -0.084264
          0.171438    -0.071872     0.023786
    site 3:
          0.238049    -0.071458     0.124121
         -0.080282     0.304836     0.103348
          0.111147     0.078662     0.103100
    site 4:
         -0.088671    -0.013436    -0.089769
         -0.069768     0.355917     0.049506
         -0.134872     0.028633     0.246252
    site 5:
          0.243499    -0.071702    -0.121965
         -0.078997     0.300119    -0.106068
         -0.108562    -0.082686     0.104743
    site 6:
         -0.089803    -0.012329     0.092201
         -0.069530     0.355938    -0.048996
          0.137087    -0.028986     0.245448
    site 7:
          0.130746     0.025000     0.101530
          0.065175     0.325049    -0.000628
          0.053536     0.032953     0.210062
    site 8:
          0.085222     0.077045    -0.194648
          0.069512     0.337380     0.081302
         -0.170731     0.069348     0.021021
    site 9:
          0.328230     0.039125    -0.052606
          0.010203     0.207792     0.123066
         -0.003921     0.102839     0.188289
    site 10:
          0.257115    -0.009504    -0.017774
          0.007849     0.034823     0.206977
         -0.028155     0.227975     0.117542
    site 11:
          0.323318     0.043572     0.053268
          0.013877     0.209290    -0.120893
          0.004121    -0.100726     0.189000
    site 12:
          0.894958     0.010909     0.058294
          0.002068     0.892019     0.061367
          0.059428     0.067372     0.908546
    site 13:
          0.884768     0.009683    -0.035385
         -0.008625     0.846726    -0.016194
         -0.018783    -0.008058     0.911159
    site 14:
          0.920588    -0.003999    -0.002580
         -0.003147     0.887178    -0.017885
         -0.002452    -0.021001     0.895775
    site 15:
          0.905097    -0.011479     0.000849
         -0.009616     0.902222    -0.000356
          0.001271     0.002208     0.906754
    site 16:
          0.926032    -0.018180     0.028673
         -0.008259     0.886816    -0.045654
          0.021400    -0.048975     0.940974
    site 17:
          0.880544     0.006527    -0.004676
          0.008293     0.877483     0.012434
         -0.008441     0.017847     0.889428
    site 18:
          0.907612     0.008548     0.002265
          0.009851     0.909500    -0.000837
          0.001064    -0.002948     0.906517
    site 19:
          0.914098    -0.007725    -0.052680
          0.002143     0.888954     0.045259
         -0.033246     0.028573     0.900147
    site 20:
          0.901421    -0.007208     0.002878
         -0.009539     0.896675     0.001207
          0.000555     0.000909     0.901841
    site 21:
          0.901736     0.010028    -0.001788
          0.008106     0.896768     0.000435
          0.000142     0.005145     0.898539
    site 22:
          0.895166     0.009807    -0.058503
          0.002418     0.891420    -0.060840
         -0.059288    -0.065833     0.908642
    site 23:
          0.928549     0.035002    -0.000027
          0.060219     0.920127     0.000295
         -0.000084    -0.000506     0.930921
    site 24:
          0.919864    -0.004367     0.002645
         -0.003356     0.886465     0.017961
          0.002280     0.021294     0.895883
    site 25:
          0.900856    -0.010316    -0.001606
         -0.012541     0.905454     0.000410
         -0.002234    -0.000180     0.905580
    site 26:
          0.926235    -0.018943    -0.028350
         -0.007861     0.886864     0.045447
         -0.021445     0.048848     0.940091
    site 27:
          0.965725    -0.003165     0.000060
         -0.003516     0.976385     0.000118
         -0.000020    -0.000432     0.922796
    site 28:
          0.903708     0.010133    -0.000207
          0.007025     0.902601    -0.000284
         -0.000355    -0.001144     0.903431
    site 29:
          0.922613    -0.039159     0.000007
         -0.048623     0.967983    -0.000101
         -0.000087    -0.000409     0.955739
    site 30:
          0.912968    -0.012873    -0.000397
         -0.010057     0.922813    -0.000497
         -0.000272    -0.001696     0.905565
    site 31:
          0.901360     0.003948     0.000520
          0.008637     0.916015    -0.000342
          0.000304    -0.001252     0.905525
    site 32:
          0.907357    -0.000205    -0.000118
         -0.002180     0.909141    -0.000043
          0.000069    -0.001639     0.887659
    site 33:
          0.884870     0.009549     0.035404
         -0.009002     0.846042     0.016343
          0.019013     0.008795     0.910472
    site 34:
          0.871234    -0.002417     0.000054
         -0.007437     0.941384     0.000068
         -0.000081    -0.000221     0.874992
    site 35:
          0.902981    -0.007647     0.000554
         -0.005601     0.903877    -0.000146
          0.000915    -0.001899     0.899039
    site 36:
          0.907284    -0.021235     0.000493
         -0.015865     1.006935    -0.000262
          0.000131    -0.000358     0.979919
    site 37:
          0.880134     0.006817     0.004713
          0.008044     0.877798    -0.012418
          0.008526    -0.017273     0.889429
    site 38:
          0.899965     0.007875    -0.002588
          0.008102     0.902192     0.001077
         -0.000839     0.004188     0.903956
    site 39:
          0.912991    -0.007971     0.053323
          0.002876     0.888335    -0.046403
          0.033043    -0.028269     0.899646
    site 40:
          0.899424    -0.007740    -0.002323
         -0.008241     0.896922    -0.000857
         -0.000064     0.000792     0.900399
    site 41:
          0.904412     0.010008     0.001323
          0.007373     0.898407    -0.000183
         -0.000459    -0.003793     0.897482
    site 42:
         -1.408514     0.104635    -0.003378
          0.138915    -1.490339     0.002673
         -0.003537     0.002903    -1.192047
    site 43:
         -1.150747    -0.089871     0.002613
         -0.081018    -1.509530     0.001279
          0.000064     0.000329    -1.037351
    site 44:
         -1.344248    -0.069355    -0.086884
         -0.078790    -1.455316    -0.108722
         -0.072991    -0.141333    -1.261227
    site 45:
         -1.079675     0.075777    -0.000104
          0.104098    -1.317375     0.275488
         -0.081767     0.282212    -1.299036
    site 46:
         -1.339348    -0.070083     0.083243
         -0.079524    -1.457027     0.107624
          0.070163     0.141579    -1.263124
    site 47:
         -1.081556     0.077867    -0.001700
          0.105568    -1.317711    -0.277374
          0.082504    -0.282576    -1.298637
    site 48:
         -1.807460    -0.004710     0.000232
         -0.004480    -1.792102     0.000070
          0.000110    -0.000874    -1.799461
    site 49:
         -1.807526    -0.003336     0.000478
         -0.003063    -1.809125     0.000015
          0.001598    -0.001640    -1.808159
    site 50:
         -1.813720     0.012769    -0.000769
          0.001908    -1.803323     0.000354
         -0.000712    -0.001740    -1.819391
    site 51:
         -1.803035    -0.017494     0.000029
         -0.008877    -1.788130    -0.000075
         -0.000067    -0.000340    -1.844318
    site 52:
         -1.807445     0.012364    -0.000371
          0.012868    -1.818154    -0.007757
          0.000194    -0.010110    -1.807614
    site 53:
         -1.807235    -0.001645    -0.001087
         -0.001353    -1.809937     0.000349
         -0.001210     0.004317    -1.806620
    site 54:
         -1.804658    -0.003534     0.000428
          0.001921    -1.816056     0.009459
         -0.007259     0.014460    -1.804238
    site 55:
         -1.804586    -0.042033     0.032597
         -0.046689    -1.817161    -0.070168
          0.047346    -0.063283    -1.801491
    site 56:
         -1.807966     0.011678    -0.000082
          0.012252    -1.817951     0.007924
         -0.000207     0.010992    -1.806582
    site 57:
         -1.805514     0.002162     0.000854
          0.001708    -1.807256     0.000088
         -0.000346    -0.002656    -1.804335
    site 58:
         -1.804019    -0.004782    -0.000190
          0.000598    -1.816335    -0.009163
          0.007543    -0.012431    -1.804091
    site 59:
         -1.804877    -0.042209    -0.032637
         -0.046407    -1.817044     0.070025
         -0.046946     0.063811    -1.801588
  Z* charge neutrality: 0.01203012 e pre-enforcement
  ε∞ is read to err by 0.005248, Z* by 0.000976 e
```

This build chooses its own k-points for the field. Its relative estimates, times the values, put the error of ε∞ at 0.00525 and that of the charges at 0.000976 e.

The principal values of the electronic permittivity ε∞ are 2.720, 2.759 and 2.767, with a mean of 2.749. Their square roots, 1.649, 1.661 and 1.663, are the refractive indices well below the gap and above the vibrations.

### Born charges

A Born charge Z*(αβ) is the dipole along α that appears for each Å that the atom moves along β, which is also the force along β in a field along α. The charges have to sum to zero over the cell. Our DFT code's raw ones missed that by 0.012 e, which it took off itself. The printed tensors come to the following in e, for one atom of each site:

| Site | Atoms | Mean | Principal values of the symmetric part |
| --- | --- | --- | --- |
| H1 | 1 | 0.137 | -0.14 0.25 0.30 |
| H2 | 1 | 0.223 | 0.08 0.24 0.34 |
| H3 | 1 | 0.148 | -0.16 0.24 0.36 |
| H4 | 1 | 0.215 | -0.01 0.30 0.36 |
| H5 | 1 | 0.171 | -0.12 0.26 0.38 |
| H6 | 1 | 0.216 | -0.01 0.30 0.35 |
| H7 | 1 | 0.171 | -0.13 0.26 0.38 |
| H8 | 1 | 0.222 | 0.08 0.24 0.34 |
| H9 | 1 | 0.148 | -0.15 0.24 0.36 |
| H10 | 1 | 0.241 | 0.08 0.31 0.33 |
| H11 | 1 | 0.136 | -0.15 0.25 0.30 |
| H12 | 1 | 0.241 | 0.08 0.31 0.33 |
| Li1 | 1 | 0.899 | 0.82 0.89 0.99 |
| Li2 | 1 | 0.881 | 0.84 0.87 0.93 |
| Li3 | 1 | 0.901 | 0.87 0.91 0.92 |
| Li4 | 1 | 0.905 | 0.89 0.91 0.91 |
| Li5 | 1 | 0.918 | 0.86 0.91 0.98 |
| Li6 | 1 | 0.882 | 0.86 0.89 0.90 |
| Li7 | 1 | 0.908 | 0.90 0.91 0.92 |
| Li8 | 1 | 0.901 | 0.85 0.90 0.96 |
| Li9 | 1 | 0.900 | 0.89 0.90 0.91 |
| Li10 | 1 | 0.899 | 0.89 0.90 0.91 |
| Li11 | 1 | 0.898 | 0.82 0.89 0.99 |
| Li12 | 1 | 0.927 | 0.88 0.93 0.97 |
| Li13 | 1 | 0.901 | 0.87 0.91 0.92 |
| Li14 | 1 | 0.904 | 0.89 0.91 0.91 |
| Li15 | 1 | 0.918 | 0.86 0.91 0.98 |
| Li16 | 1 | 0.955 | 0.92 0.96 0.98 |
| Li17 | 1 | 0.903 | 0.89 0.90 0.91 |
| Li18 | 1 | 0.949 | 0.90 0.96 0.99 |
| Li19 | 1 | 0.914 | 0.90 0.91 0.93 |
| Li20 | 1 | 0.908 | 0.90 0.91 0.92 |
| Li21 | 1 | 0.901 | 0.89 0.91 0.91 |
| Li22 | 1 | 0.880 | 0.84 0.87 0.93 |
| Li23 | 1 | 0.896 | 0.87 0.87 0.94 |
| Li24 | 1 | 0.902 | 0.90 0.90 0.91 |
| Li25 | 1 | 0.965 | 0.90 0.98 1.01 |
| Li26 | 1 | 0.882 | 0.86 0.89 0.90 |
| Li27 | 1 | 0.902 | 0.89 0.90 0.91 |
| Li28 | 1 | 0.900 | 0.84 0.90 0.96 |
| Li29 | 1 | 0.899 | 0.89 0.90 0.91 |
| Li30 | 1 | 0.900 | 0.89 0.90 0.91 |
| N1 | 1 | -1.364 | -1.58 -1.32 -1.19 |
| N2 | 1 | -1.233 | -1.53 -1.13 -1.04 |
| N3 | 1 | -1.354 | -1.56 -1.31 -1.19 |
| N4 | 1 | -1.232 | -1.60 -1.08 -1.01 |
| N5 | 1 | -1.353 | -1.56 -1.30 -1.19 |
| N6 | 1 | -1.233 | -1.61 -1.09 -1.01 |
| O1 | 1 | -1.800 | -1.81 -1.80 -1.79 |
| O2 | 1 | -1.808 | -1.81 -1.81 -1.80 |
| O3 | 1 | -1.812 | -1.82 -1.82 -1.80 |
| O4 | 1 | -1.812 | -1.84 -1.81 -1.78 |
| O5 | 1 | -1.811 | -1.83 -1.81 -1.80 |
| O6 | 1 | -1.808 | -1.81 -1.81 -1.80 |
| O7 | 1 | -1.808 | -1.82 -1.81 -1.80 |
| O8 | 1 | -1.808 | -1.88 -1.84 -1.71 |
| O9 | 1 | -1.811 | -1.83 -1.81 -1.80 |
| O10 | 1 | -1.806 | -1.81 -1.80 -1.80 |
| O11 | 1 | -1.808 | -1.82 -1.81 -1.80 |
| O12 | 1 | -1.808 | -1.88 -1.84 -1.71 |

The mean Born charges are +0.19 on H (nominally +1), +0.91 on Li (nominally +1), -1.29 on N (nominally -3) and -1.81 on O (nominally -2). A Born charge differs from the ion's own charge because electrons shift along the bonds as their lengths change. The nominal charges are only those assumed for the formula, and needn't be the ions' own.

### The lattice's part

In a slow field the ions move too, along the modes that were calculated for the vibrations at Γ. A mode with the mass-weighted eigenvector e has the dipole p(α) = Σ Z*(αβ) e(β)/√m, summed over the atoms, and adds 4π(e²/4πε₀) p(α) p(β)/(V ω²) to the permittivity, where e²/4πε₀ = 14.400 eV Å.

For the mode that adds most, at 467 cm⁻¹ (A), |p|² is 2.27209 e²/amu, ω² is 0.80131 eV/Å²/amu and V is 463.68 Å³. So it adds 4π × 14.400 × 2.27209/(463.68 × 0.80131) = 1.107 to the trace, or 0.369 to the mean. All the real modes that carry a dipole follow.

| cm⁻¹ | Symmetry | Dipole p (e/√amu) | Δε xx | yy | zz | yz | xz | xy | Mean |
| --- | --- | --- | --- | --- | --- | --- | --- | --- | --- |
| 78.1 | A | 0.0930 0.1076 -0.0012 | 0.151 | 0.202 | 0.000 | -0.002 | -0.002 | 0.174 | 0.117 |
| 90.0 | A | -0.0141 0.0253 -0.0015 | 0.003 | 0.008 | 0.000 | 0.000 | 0.000 | -0.005 | 0.004 |
| 116.4 | A | 0.1481 0.0598 -0.0015 | 0.172 | 0.028 | 0.000 | -0.001 | -0.002 | 0.069 | 0.067 |
| 131.1 | A | -0.0559 -0.0052 0.0003 | 0.019 | 0.000 | 0.000 | 0.000 | 0.000 | 0.002 | 0.006 |
| 135.9 | A | 0.0816 0.0478 -0.0004 | 0.038 | 0.013 | 0.000 | 0.000 | 0.000 | 0.022 | 0.017 |
| 166.7 | A | 0.0003 -0.0103 -0.0285 | 0.000 | 0.000 | 0.003 | 0.001 | 0.000 | 0.000 | 0.001 |
| 176.4 | A | 0.0118 0.0403 -0.0728 | 0.000 | 0.006 | 0.018 | -0.010 | -0.003 | 0.002 | 0.008 |
| 178.8 | A | 0.0926 0.1896 0.0161 | 0.028 | 0.119 | 0.001 | 0.010 | 0.005 | 0.058 | 0.050 |
| 183.7 | A | -0.0995 -0.0548 0.0253 | 0.031 | 0.009 | 0.002 | -0.004 | -0.008 | 0.017 | 0.014 |
| 194.5 | A | 0.0716 0.1317 -0.0030 | 0.014 | 0.049 | 0.000 | -0.001 | -0.001 | 0.026 | 0.021 |
| 200.8 | A | 0.0421 -0.1546 -0.0550 | 0.005 | 0.063 | 0.008 | 0.022 | -0.006 | -0.017 | 0.025 |
| 204.7 | A | -0.0414 -0.0860 0.0659 | 0.004 | 0.019 | 0.011 | -0.014 | -0.007 | 0.009 | 0.011 |
| 209.4 | A | -0.0542 -0.0450 -0.0451 | 0.007 | 0.005 | 0.005 | 0.005 | 0.006 | 0.006 | 0.006 |
| 212.9 | A | 0.0019 0.0537 0.0188 | 0.000 | 0.007 | 0.001 | 0.002 | 0.000 | 0.000 | 0.003 |
| 216.4 | A | 0.1784 0.1078 -0.0548 | 0.072 | 0.026 | 0.007 | -0.013 | -0.022 | 0.044 | 0.035 |
| 220.0 | A | -0.1650 -0.0338 -0.0261 | 0.060 | 0.003 | 0.001 | 0.002 | 0.009 | 0.012 | 0.021 |
| 222.0 | A | 0.0976 0.0317 0.0370 | 0.021 | 0.002 | 0.003 | 0.003 | 0.008 | 0.007 | 0.009 |
| 224.7 | A | -0.1006 -0.0185 -0.1452 | 0.021 | 0.001 | 0.044 | 0.006 | 0.031 | 0.004 | 0.022 |
| 228.8 | A | -0.1359 -0.0100 0.1991 | 0.037 | 0.000 | 0.080 | -0.004 | -0.055 | 0.003 | 0.039 |
| 230.2 | A | 0.1148 -0.0073 0.1199 | 0.026 | 0.000 | 0.029 | -0.002 | 0.028 | -0.002 | 0.018 |
| 234.0 | A | -0.0579 -0.0876 0.0840 | 0.006 | 0.015 | 0.014 | -0.014 | -0.009 | 0.010 | 0.012 |
| 236.1 | A | 0.0212 0.0014 -0.0080 | 0.001 | 0.000 | 0.000 | 0.000 | 0.000 | 0.000 | 0.000 |
| 239.4 | A | -0.0956 -0.0628 -0.0123 | 0.017 | 0.007 | 0.000 | 0.001 | 0.002 | 0.011 | 0.008 |
| 240.7 | A | 0.0067 -0.0453 -0.0271 | 0.000 | 0.004 | 0.001 | 0.002 | 0.000 | -0.001 | 0.002 |
| 241.2 | A | 0.0903 0.0322 0.1480 | 0.015 | 0.002 | 0.040 | 0.009 | 0.024 | 0.005 | 0.019 |
| 246.2 | A | 0.0003 0.0415 -0.0034 | 0.000 | 0.003 | 0.000 | 0.000 | 0.000 | 0.000 | 0.001 |
| 251.7 | A | 0.1845 0.1380 0.0708 | 0.057 | 0.032 | 0.008 | 0.016 | 0.022 | 0.043 | 0.032 |
| 253.9 | A | -0.1670 -0.1232 0.0980 | 0.046 | 0.025 | 0.016 | -0.020 | -0.027 | 0.034 | 0.029 |
| 261.9 | A | 0.0549 0.0355 0.1714 | 0.005 | 0.002 | 0.045 | 0.009 | 0.015 | 0.003 | 0.017 |
| 265.0 | A | -0.0382 0.0126 0.0192 | 0.002 | 0.000 | 0.001 | 0.000 | -0.001 | -0.001 | 0.001 |
| 270.2 | A | -0.0393 -0.0303 0.0083 | 0.002 | 0.001 | 0.000 | 0.000 | 0.000 | 0.002 | 0.001 |
| 280.2 | A | -0.0941 -0.1633 -0.0769 | 0.012 | 0.036 | 0.008 | 0.017 | 0.010 | 0.021 | 0.019 |
| 284.6 | A | -0.1016 0.1775 -0.0877 | 0.014 | 0.041 | 0.010 | -0.020 | 0.012 | -0.024 | 0.022 |
| 287.5 | A | -0.1706 -0.0184 0.0011 | 0.037 | 0.000 | 0.000 | 0.000 | 0.000 | 0.004 | 0.013 |
| 290.2 | A | -0.2391 -0.1354 0.1089 | 0.072 | 0.023 | 0.015 | -0.019 | -0.033 | 0.041 | 0.037 |
| 293.0 | A | 0.0481 -0.0350 -0.0464 | 0.003 | 0.002 | 0.003 | 0.002 | -0.003 | -0.002 | 0.002 |
| 297.1 | A | -0.1263 -0.0162 0.0576 | 0.019 | 0.000 | 0.004 | -0.001 | -0.009 | 0.002 | 0.008 |
| 306.3 | A | -0.1222 0.1567 0.0505 | 0.017 | 0.028 | 0.003 | 0.009 | -0.007 | -0.022 | 0.016 |
| 307.0 | A | 0.3007 0.0501 0.0429 | 0.102 | 0.003 | 0.002 | 0.002 | 0.015 | 0.017 | 0.036 |
| 311.9 | A | -0.0582 0.0917 -0.0118 | 0.004 | 0.009 | 0.000 | -0.001 | 0.001 | -0.006 | 0.004 |
| 313.8 | A | 0.2042 -0.3649 -0.0233 | 0.045 | 0.144 | 0.001 | 0.009 | -0.005 | -0.080 | 0.063 |
| 316.0 | A | 0.1276 -0.1194 0.1906 | 0.017 | 0.015 | 0.039 | -0.024 | 0.026 | -0.016 | 0.024 |
| 320.9 | A | 0.2042 -0.2845 -0.0439 | 0.043 | 0.083 | 0.002 | 0.013 | -0.009 | -0.060 | 0.043 |
| 324.1 | A | 0.0436 -0.0054 -0.1315 | 0.002 | 0.000 | 0.017 | 0.001 | -0.006 | 0.000 | 0.006 |
| 326.0 | A | 0.1542 -0.0646 -0.0145 | 0.024 | 0.004 | 0.000 | 0.001 | -0.002 | -0.010 | 0.009 |
| 329.8 | A | 0.1734 0.0605 -0.1353 | 0.029 | 0.004 | 0.018 | -0.008 | -0.023 | 0.010 | 0.017 |
| 330.6 | A | -0.0086 0.1474 0.0442 | 0.000 | 0.021 | 0.002 | 0.006 | 0.000 | -0.001 | 0.008 |
| 331.3 | A | -0.0497 -0.2194 0.1632 | 0.002 | 0.047 | 0.026 | -0.035 | -0.008 | 0.011 | 0.025 |
| 335.1 | A | 0.1901 0.4064 -0.0693 | 0.034 | 0.156 | 0.005 | -0.027 | -0.012 | 0.073 | 0.065 |
| 340.0 | A | 0.0351 0.1403 -0.0461 | 0.001 | 0.018 | 0.002 | -0.006 | -0.001 | 0.005 | 0.007 |
| 341.6 | A | 0.0382 -0.1901 -0.1407 | 0.001 | 0.033 | 0.018 | 0.024 | -0.005 | -0.007 | 0.017 |
| 344.1 | A | -0.2576 -0.4836 -0.1606 | 0.060 | 0.210 | 0.023 | 0.070 | 0.037 | 0.112 | 0.097 |
| 349.8 | A | -0.0244 -0.0455 -0.1915 | 0.001 | 0.002 | 0.032 | 0.008 | 0.004 | 0.001 | 0.011 |
| 349.9 | A | 0.0303 -0.2771 0.1017 | 0.001 | 0.067 | 0.009 | -0.024 | 0.003 | -0.007 | 0.025 |
| 352.9 | A | 0.1788 0.1218 0.1520 | 0.027 | 0.013 | 0.020 | 0.016 | 0.023 | 0.019 | 0.020 |
| 354.0 | A | -0.2202 -0.0938 0.2072 | 0.041 | 0.007 | 0.036 | -0.016 | -0.039 | 0.017 | 0.028 |
| 355.5 | A | -0.0822 -0.0658 -0.1582 | 0.006 | 0.004 | 0.021 | 0.009 | 0.011 | 0.005 | 0.010 |
| 359.6 | A | 0.0750 0.0171 0.0395 | 0.005 | 0.000 | 0.001 | 0.001 | 0.002 | 0.001 | 0.002 |
| 364.8 | A | -0.2389 -0.1284 -0.1109 | 0.046 | 0.013 | 0.010 | 0.011 | 0.021 | 0.024 | 0.023 |
| 367.0 | A | -0.0906 0.0727 0.4802 | 0.006 | 0.004 | 0.182 | 0.028 | -0.034 | -0.005 | 0.064 |
| 370.9 | A | 0.2212 0.2585 -0.0084 | 0.038 | 0.052 | 0.000 | -0.002 | -0.001 | 0.044 | 0.030 |
| 371.3 | A | -0.0856 -0.3654 0.2057 | 0.006 | 0.103 | 0.033 | -0.058 | -0.014 | 0.024 | 0.047 |
| 378.0 | A | -0.3216 -0.1497 -0.1354 | 0.077 | 0.017 | 0.014 | 0.015 | 0.032 | 0.036 | 0.036 |
| 379.7 | A | -0.0374 -0.1348 0.2794 | 0.001 | 0.013 | 0.057 | -0.028 | -0.008 | 0.004 | 0.024 |
| 382.0 | A | 0.1543 -0.1100 -0.1280 | 0.017 | 0.009 | 0.012 | 0.010 | -0.014 | -0.012 | 0.013 |
| 386.2 | A | -0.2300 0.0808 0.0386 | 0.038 | 0.005 | 0.001 | 0.002 | -0.006 | -0.013 | 0.014 |
| 386.8 | A | -0.4183 0.2675 -0.0768 | 0.124 | 0.051 | 0.004 | -0.015 | 0.023 | -0.079 | 0.060 |
| 390.1 | A | 0.2071 0.1438 0.0981 | 0.030 | 0.014 | 0.007 | 0.010 | 0.014 | 0.021 | 0.017 |
| 393.0 | A | 0.1017 -0.0755 0.0712 | 0.007 | 0.004 | 0.003 | -0.004 | 0.005 | -0.005 | 0.005 |
| 395.1 | A | -0.0913 -0.0902 -0.0544 | 0.006 | 0.006 | 0.002 | 0.003 | 0.003 | 0.006 | 0.004 |
| 395.2 | A | -0.1528 0.1738 -0.0256 | 0.016 | 0.021 | 0.000 | -0.003 | 0.003 | -0.018 | 0.012 |
| 399.9 | A | -0.0329 0.2693 0.1428 | 0.001 | 0.048 | 0.014 | 0.026 | -0.003 | -0.006 | 0.021 |
| 400.5 | A | 0.0581 -0.0578 0.0541 | 0.002 | 0.002 | 0.002 | -0.002 | 0.002 | -0.002 | 0.002 |
| 402.9 | A | 0.0683 -0.2130 -0.4528 | 0.003 | 0.030 | 0.134 | 0.063 | -0.020 | -0.010 | 0.056 |
| 404.6 | A | -0.0531 0.0153 -0.0058 | 0.002 | 0.000 | 0.000 | 0.000 | 0.000 | -0.001 | 0.001 |
| 408.5 | A | -0.2083 0.0391 0.1469 | 0.028 | 0.001 | 0.014 | 0.004 | -0.019 | -0.005 | 0.014 |
| 409.7 | A | -0.2139 0.4122 -0.1351 | 0.029 | 0.107 | 0.012 | -0.035 | 0.018 | -0.056 | 0.049 |
| 410.7 | A | -0.2712 0.0110 -0.1384 | 0.046 | 0.000 | 0.012 | -0.001 | 0.024 | -0.002 | 0.019 |
| 413.5 | A | -0.1015 -0.1767 0.4987 | 0.006 | 0.019 | 0.154 | -0.055 | -0.031 | 0.011 | 0.060 |
| 415.5 | A | 0.4112 0.1647 0.1810 | 0.104 | 0.017 | 0.020 | 0.018 | 0.046 | 0.042 | 0.047 |
| 416.5 | A | -0.4526 0.3577 0.0746 | 0.125 | 0.078 | 0.003 | 0.016 | -0.021 | -0.099 | 0.069 |
| 420.3 | A | 0.0594 -0.1941 -0.1879 | 0.002 | 0.023 | 0.021 | 0.022 | -0.007 | -0.007 | 0.015 |
| 421.1 | A | -0.1560 0.3630 -0.2673 | 0.015 | 0.079 | 0.043 | -0.058 | 0.025 | -0.034 | 0.045 |
| 422.5 | A | -0.0207 -0.2065 -0.0776 | 0.000 | 0.025 | 0.004 | 0.010 | 0.001 | 0.003 | 0.010 |
| 424.2 | A | 0.2265 -0.0656 0.2446 | 0.030 | 0.003 | 0.035 | -0.009 | 0.033 | -0.009 | 0.023 |
| 425.9 | A | 0.1003 -0.2796 0.1144 | 0.006 | 0.046 | 0.008 | -0.019 | 0.007 | -0.016 | 0.020 |
| 426.8 | A | 0.2113 -0.2089 0.2119 | 0.026 | 0.025 | 0.026 | -0.026 | 0.026 | -0.026 | 0.026 |
| 428.9 | A | 0.3215 0.1543 -0.0858 | 0.060 | 0.014 | 0.004 | -0.008 | -0.016 | 0.029 | 0.026 |
| 434.6 | A | 0.4407 0.1775 -0.5333 | 0.109 | 0.018 | 0.160 | -0.053 | -0.132 | 0.044 | 0.096 |
| 437.8 | A | -0.3018 -0.2492 -0.6038 | 0.050 | 0.034 | 0.202 | 0.083 | 0.101 | 0.042 | 0.096 |
| 441.9 | A | 0.5739 -0.6916 -0.5040 | 0.179 | 0.260 | 0.138 | 0.189 | -0.157 | -0.216 | 0.192 |
| 444.4 | A | -0.5889 -0.1603 -0.2543 | 0.186 | 0.014 | 0.035 | 0.022 | 0.080 | 0.051 | 0.078 |
| 448.4 | A | -0.8138 -0.0602 0.0511 | 0.350 | 0.002 | 0.001 | -0.002 | -0.022 | 0.026 | 0.118 |
| 450.4 | A | -0.5128 -0.9306 0.4105 | 0.138 | 0.453 | 0.088 | -0.200 | -0.110 | 0.250 | 0.226 |
| 454.0 | A | 0.5705 0.6923 0.3225 | 0.168 | 0.247 | 0.054 | 0.115 | 0.095 | 0.203 | 0.156 |
| 456.0 | A | -0.0414 0.4608 -0.3134 | 0.001 | 0.108 | 0.050 | -0.074 | 0.007 | -0.010 | 0.053 |
| 457.4 | A | -0.0764 -0.2832 -0.3467 | 0.003 | 0.041 | 0.061 | 0.050 | 0.013 | 0.011 | 0.035 |
| 459.6 | A | -0.0504 -0.7575 0.3947 | 0.001 | 0.288 | 0.078 | -0.150 | -0.010 | 0.019 | 0.123 |
| 462.5 | A | -0.6590 -0.3391 -0.1360 | 0.215 | 0.057 | 0.009 | 0.023 | 0.044 | 0.111 | 0.094 |
| 465.6 | A | 0.1762 -0.2921 -0.3894 | 0.015 | 0.042 | 0.074 | 0.056 | -0.034 | -0.025 | 0.044 |
| 466.8 | A | -1.0224 1.0938 -0.1741 | 0.509 | 0.583 | 0.015 | -0.093 | 0.087 | -0.545 | 0.369 |
| 474.2 | A | -0.3987 -0.2570 -0.0280 | 0.075 | 0.031 | 0.000 | 0.003 | 0.005 | 0.048 | 0.036 |
| 481.1 | A | 0.3563 -0.1254 0.0473 | 0.058 | 0.007 | 0.001 | -0.003 | 0.008 | -0.020 | 0.022 |
| 481.7 | A | -0.0211 -0.4327 -0.9593 | 0.000 | 0.086 | 0.421 | 0.190 | 0.009 | 0.004 | 0.169 |
| 489.3 | A | 0.3392 0.0493 -0.4777 | 0.051 | 0.001 | 0.101 | -0.010 | -0.072 | 0.007 | 0.051 |
| 497.4 | A | -0.2070 -0.5491 0.3774 | 0.018 | 0.129 | 0.061 | -0.089 | -0.034 | 0.049 | 0.070 |
| 505.5 | A | -0.0357 0.0054 -0.1560 | 0.001 | 0.000 | 0.010 | 0.000 | 0.002 | 0.000 | 0.004 |
| 509.0 | A | 0.0753 0.0159 0.9942 | 0.002 | 0.000 | 0.405 | 0.006 | 0.031 | 0.000 | 0.136 |
| 515.8 | A | 0.1561 0.0383 0.2019 | 0.010 | 0.001 | 0.016 | 0.003 | 0.013 | 0.002 | 0.009 |
| 518.0 | A | -0.0432 0.0803 0.0520 | 0.001 | 0.003 | 0.001 | 0.002 | -0.001 | -0.001 | 0.001 |
| 524.6 | A | 0.1619 0.0070 -0.4864 | 0.010 | 0.000 | 0.091 | -0.001 | -0.030 | 0.000 | 0.034 |
| 526.0 | A | -0.0496 0.0181 -0.1563 | 0.001 | 0.000 | 0.009 | -0.001 | 0.003 | 0.000 | 0.003 |
| 533.6 | A | 0.0958 0.0017 -0.1052 | 0.003 | 0.000 | 0.004 | 0.000 | -0.004 | 0.000 | 0.003 |
| 538.8 | A | 0.3218 -0.0357 0.3284 | 0.038 | 0.000 | 0.039 | -0.004 | 0.039 | -0.004 | 0.026 |
| 540.2 | A | -0.5379 -0.0941 -0.0601 | 0.105 | 0.003 | 0.001 | 0.002 | 0.012 | 0.018 | 0.037 |
| 546.0 | A | -0.0917 0.5526 0.0612 | 0.003 | 0.109 | 0.001 | 0.012 | -0.002 | -0.018 | 0.038 |
| 547.6 | A | 0.2133 -0.1803 0.0256 | 0.016 | 0.012 | 0.000 | -0.002 | 0.002 | -0.014 | 0.009 |
| 552.7 | A | -0.1343 -0.1344 0.0498 | 0.006 | 0.006 | 0.001 | -0.002 | -0.002 | 0.006 | 0.004 |
| 555.8 | A | 0.1961 0.1321 -0.1647 | 0.013 | 0.006 | 0.009 | -0.007 | -0.011 | 0.009 | 0.010 |
| 560.3 | A | -0.0074 -0.0850 0.3927 | 0.000 | 0.002 | 0.052 | -0.011 | -0.001 | 0.000 | 0.018 |
| 562.2 | A | 0.0826 -0.1721 -0.3433 | 0.002 | 0.010 | 0.040 | 0.020 | -0.010 | -0.005 | 0.017 |
| 565.0 | A | 0.1126 0.1423 -0.0330 | 0.004 | 0.007 | 0.000 | -0.002 | -0.001 | 0.005 | 0.004 |
| 567.2 | A | -0.0729 0.1213 -0.0716 | 0.002 | 0.005 | 0.002 | -0.003 | 0.002 | -0.003 | 0.003 |
| 572.4 | A | 0.0550 0.0001 -0.0951 | 0.001 | 0.000 | 0.003 | 0.000 | -0.002 | 0.000 | 0.001 |
| 580.7 | A | 0.0173 -0.0412 0.0314 | 0.000 | 0.001 | 0.000 | 0.000 | 0.000 | 0.000 | 0.000 |
| 582.2 | A | -0.0129 -0.0739 -0.0344 | 0.000 | 0.002 | 0.000 | 0.001 | 0.000 | 0.000 | 0.001 |
| 584.8 | A | -0.1577 -0.0882 0.0278 | 0.008 | 0.002 | 0.000 | -0.001 | -0.001 | 0.004 | 0.003 |
| 591.3 | A | 0.1020 0.0433 0.0210 | 0.003 | 0.001 | 0.000 | 0.000 | 0.001 | 0.001 | 0.001 |
| 592.6 | A | 0.0118 -0.0082 -0.1198 | 0.000 | 0.000 | 0.004 | 0.000 | 0.000 | 0.000 | 0.001 |
| 595.9 | A | 0.0152 0.2289 -0.0308 | 0.000 | 0.016 | 0.000 | -0.002 | 0.000 | 0.001 | 0.005 |
| 598.4 | A | 0.0217 0.1462 -0.0399 | 0.000 | 0.006 | 0.000 | -0.002 | 0.000 | 0.001 | 0.002 |
| 602.7 | A | -0.0416 -0.1108 -0.0832 | 0.001 | 0.004 | 0.002 | 0.003 | 0.001 | 0.001 | 0.002 |
| 607.6 | A | 0.2840 -0.2045 0.0001 | 0.023 | 0.012 | 0.000 | 0.000 | 0.000 | -0.017 | 0.012 |
| 609.1 | A | 0.0585 0.0093 -0.0058 | 0.001 | 0.000 | 0.000 | 0.000 | 0.000 | 0.000 | 0.000 |
| 615.0 | A | 0.0055 0.0366 -0.1230 | 0.000 | 0.000 | 0.004 | -0.001 | 0.000 | 0.000 | 0.002 |
| 618.8 | A | 0.0364 0.0052 0.0095 | 0.000 | 0.000 | 0.000 | 0.000 | 0.000 | 0.000 | 0.000 |
| 629.2 | A | -0.1238 -0.0761 -0.0034 | 0.004 | 0.002 | 0.000 | 0.000 | 0.000 | 0.003 | 0.002 |
| 632.5 | A | 0.1043 -0.0190 0.0677 | 0.003 | 0.000 | 0.001 | 0.000 | 0.002 | -0.001 | 0.001 |
| 634.4 | A | -0.0335 0.0110 -0.0907 | 0.000 | 0.000 | 0.002 | 0.000 | 0.001 | 0.000 | 0.001 |
| 640.8 | A | 0.0251 0.0274 -0.0342 | 0.000 | 0.000 | 0.000 | 0.000 | 0.000 | 0.000 | 0.000 |
| 646.7 | A | -0.0094 -0.0001 -0.2260 | 0.000 | 0.000 | 0.013 | 0.000 | 0.001 | 0.000 | 0.004 |
| 657.0 | A | -0.0004 -0.0202 0.3622 | 0.000 | 0.000 | 0.032 | -0.002 | 0.000 | 0.000 | 0.011 |
| 662.1 | A | -0.0674 0.1476 0.1304 | 0.001 | 0.005 | 0.004 | 0.005 | -0.002 | -0.002 | 0.003 |
| 680.3 | A | 0.0007 0.0230 -0.1496 | 0.000 | 0.000 | 0.005 | -0.001 | 0.000 | 0.000 | 0.002 |
| 683.8 | A | -0.0318 -0.0491 -0.0673 | 0.000 | 0.001 | 0.001 | 0.001 | 0.000 | 0.000 | 0.001 |
| 687.0 | A | -0.0160 0.0070 0.0333 | 0.000 | 0.000 | 0.000 | 0.000 | 0.000 | 0.000 | 0.000 |
| 689.8 | A | 0.0132 -0.0417 0.0112 | 0.000 | 0.000 | 0.000 | 0.000 | 0.000 | 0.000 | 0.000 |
| 701.7 | A | -0.0067 -0.0161 0.1737 | 0.000 | 0.000 | 0.007 | -0.001 | 0.000 | 0.000 | 0.002 |
| 705.7 | A | 0.0066 -0.0218 0.0492 | 0.000 | 0.000 | 0.001 | 0.000 | 0.000 | 0.000 | 0.000 |
| 712.8 | A | -0.0227 -0.0657 0.0147 | 0.000 | 0.001 | 0.000 | 0.000 | 0.000 | 0.000 | 0.000 |
| 719.2 | A | -0.1759 -0.2280 -0.0087 | 0.006 | 0.011 | 0.000 | 0.000 | 0.000 | 0.008 | 0.006 |
| 724.3 | A | -0.0215 -0.0270 0.0496 | 0.000 | 0.000 | 0.000 | 0.000 | 0.000 | 0.000 | 0.000 |
| 730.7 | A | 0.0203 0.0296 -0.0592 | 0.000 | 0.000 | 0.001 | 0.000 | 0.000 | 0.000 | 0.000 |
| 732.8 | A | -0.0033 -0.0065 -0.0574 | 0.000 | 0.000 | 0.001 | 0.000 | 0.000 | 0.000 | 0.000 |
| 734.8 | A | 0.0325 0.0646 0.0202 | 0.000 | 0.001 | 0.000 | 0.000 | 0.000 | 0.000 | 0.000 |
| 741.7 | A | -0.0114 -0.0177 -0.0483 | 0.000 | 0.000 | 0.000 | 0.000 | 0.000 | 0.000 | 0.000 |
| 791.4 | A | 0.0091 0.1153 -0.0278 | 0.000 | 0.002 | 0.000 | -0.001 | 0.000 | 0.000 | 0.001 |
| 792.0 | A | 0.0059 0.0944 0.0423 | 0.000 | 0.002 | 0.000 | 0.001 | 0.000 | 0.000 | 0.001 |
| 835.3 | A | 0.0000 0.0010 0.1123 | 0.000 | 0.000 | 0.002 | 0.000 | 0.000 | 0.000 | 0.001 |
| 1497.3 | A | -0.2739 0.1392 0.0018 | 0.004 | 0.001 | 0.000 | 0.000 | 0.000 | -0.002 | 0.001 |
| 1552.0 | A | -0.0023 -0.0018 -0.3336 | 0.000 | 0.000 | 0.005 | 0.000 | 0.000 | 0.000 | 0.002 |
| 1569.7 | A | 0.0000 -0.0003 -0.0194 | 0.000 | 0.000 | 0.000 | 0.000 | 0.000 | 0.000 | 0.000 |
| 1579.3 | A | -0.1259 -0.1593 0.0054 | 0.001 | 0.001 | 0.000 | 0.000 | 0.000 | 0.001 | 0.001 |
| 1604.9 | A | 0.0014 -0.0033 -0.3182 | 0.000 | 0.000 | 0.004 | 0.000 | 0.000 | 0.000 | 0.001 |
| 1624.8 | A | -0.0010 -0.0028 -0.2621 | 0.000 | 0.000 | 0.003 | 0.000 | 0.000 | 0.000 | 0.001 |
| 3391.5 | A | -0.0645 0.0936 0.0999 | 0.000 | 0.000 | 0.000 | 0.000 | 0.000 | 0.000 | 0.000 |
| 3392.4 | A | 0.0551 -0.0755 0.1200 | 0.000 | 0.000 | 0.000 | 0.000 | 0.000 | 0.000 | 0.000 |
| 3412.9 | A | 0.1024 -0.1287 0.0255 | 0.000 | 0.000 | 0.000 | 0.000 | 0.000 | 0.000 | 0.000 |
| 3415.0 | A | 0.0221 -0.0262 -0.1168 | 0.000 | 0.000 | 0.000 | 0.000 | 0.000 | 0.000 | 0.000 |
| 3447.3 | A | 0.2202 -0.1296 0.0060 | 0.000 | 0.000 | 0.000 | 0.000 | 0.000 | 0.000 | 0.000 |
| 3452.3 | A | 0.0086 -0.0044 -0.0968 | 0.000 | 0.000 | 0.000 | 0.000 | 0.000 | 0.000 | 0.000 |
| 3454.4 | A | 0.0117 -0.0081 0.0023 | 0.000 | 0.000 | 0.000 | 0.000 | 0.000 | 0.000 | 0.000 |
| 3459.7 | A | -0.0035 0.0009 0.1353 | 0.000 | 0.000 | 0.000 | 0.000 | 0.000 | 0.000 | 0.000 |
| 3494.2 | A | -0.0106 -0.0380 0.0004 | 0.000 | 0.000 | 0.000 | 0.000 | 0.000 | 0.000 | 0.000 |
| 3501.7 | A | -0.0004 -0.0017 -0.0127 | 0.000 | 0.000 | 0.000 | 0.000 | 0.000 | 0.000 | 0.000 |
| 3515.1 | A | 0.0747 0.0870 0.0007 | 0.000 | 0.000 | 0.000 | 0.000 | 0.000 | 0.000 | 0.000 |
| 3526.1 | A | -0.0857 -0.0782 0.0013 | 0.000 | 0.000 | 0.000 | 0.000 | 0.000 | 0.000 | 0.000 |

With ε∞, the static permittivity is:

```
 7.499   0.527  -0.008
 0.527   7.850  -0.008
-0.008  -0.008   6.577
```

Its principal values are 6.58, 7.12 and 8.23, with a mean of 7.31, of which the lattice gives 62%. It is the value at fixed cell shape, harmonic and at 0 K.

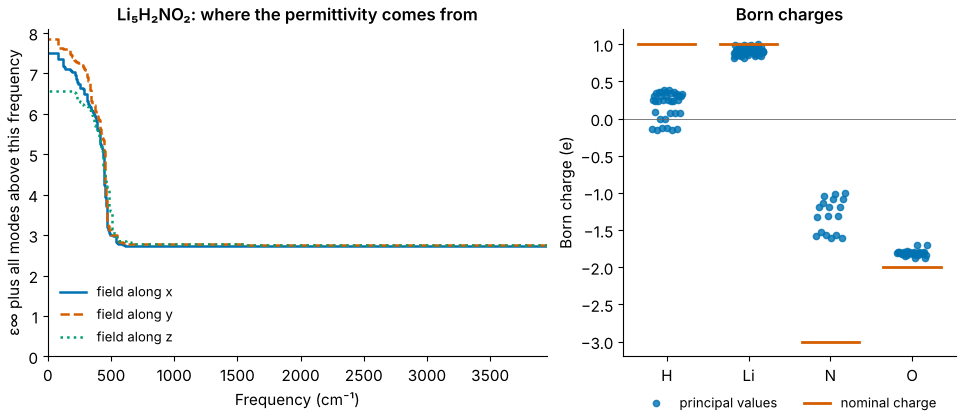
Left: the diagonal entries of the permittivity of polymorph S26 of Li5H2NO2, as ε∞ plus what each real polar mode adds, summed from the highest mode down, so that they reach the static values at zero frequency. Right: the three principal values of the Born charge of each site, by element.

### Longitudinal modes

A long longitudinal wave of polarisation carries its own field, which stiffens it. For a wave along the unit vector q, the dynamical matrix gains 4π(e²/4πε₀) (q·p)(q·p)′/(V q·ε∞·q) between any two polar modes. The table has the polar modes' frequencies in cm⁻¹, in order, without that field and for waves along each axis. A row needn't be one mode throughout, since the field mixes them.

| No field | q along x | q along y | q along z |
| --- | --- | --- | --- |
| 78.1 | 78.8 | 79.1 | 78.1 |
| 90.0 | 90.0 | 90.0 | 90.0 |
| 116.4 | 117.7 | 116.6 | 116.4 |
| 131.1 | 131.2 | 131.1 | 131.1 |
| 135.9 | 136.3 | 136.0 | 135.9 |
| 166.7 | 166.7 | 166.7 | 166.8 |
| 176.4 | 176.4 | 176.4 | 176.6 |
| 178.8 | 179.1 | 179.9 | 178.8 |
| 183.7 | 184.1 | 183.8 | 183.7 |
| 194.5 | 194.6 | 195.0 | 194.5 |
| 200.8 | 200.8 | 201.5 | 200.9 |
| 204.7 | 204.7 | 205.0 | 204.8 |
| 209.4 | 209.5 | 209.5 | 209.5 |
| 212.9 | 212.9 | 213.0 | 213.0 |
| 216.4 | 217.1 | 216.8 | 216.5 |
| 220.0 | 220.7 | 220.1 | 220.0 |
| 222.0 | 222.4 | 222.1 | 222.1 |
| 224.7 | 225.0 | 224.7 | 225.2 |
| 228.8 | 229.3 | 228.8 | 229.6 |
| 230.2 | 230.8 | 230.2 | 231.1 |
| 234.0 | 234.1 | 234.2 | 234.3 |
| 236.1 | 236.1 | 236.1 | 236.1 |
| 239.4 | 239.6 | 239.4 | 239.4 |
| 240.7 | 240.7 | 240.8 | 240.7 |
| 241.2 | 241.4 | 241.2 | 241.9 |
| 246.2 | 246.2 | 246.2 | 246.2 |
| 251.7 | 252.3 | 252.0 | 251.8 |
| 253.9 | 254.8 | 254.3 | 254.2 |
| 261.9 | 261.9 | 261.9 | 262.7 |
| 265.0 | 265.0 | 265.0 | 265.0 |
| 270.2 | 270.3 | 270.2 | 270.2 |
| 280.2 | 280.3 | 280.6 | 280.3 |
| 284.6 | 284.7 | 285.1 | 284.7 |
| 287.5 | 287.8 | 287.5 | 287.5 |
| 290.2 | 291.3 | 290.5 | 290.4 |
| 293.0 | 293.0 | 293.0 | 293.0 |
| 297.1 | 297.3 | 297.1 | 297.1 |
| 306.3 | 306.4 | 306.6 | 306.4 |
| 307.0 | 308.5 | 307.0 | 307.0 |
| 311.9 | 311.9 | 311.9 | 311.9 |
| 313.8 | 314.4 | 315.1 | 313.8 |
| 316.0 | 316.4 | 316.3 | 316.6 |
| 320.9 | 321.6 | 322.0 | 320.9 |
| 324.1 | 324.1 | 324.1 | 324.3 |
| 326.0 | 326.4 | 326.0 | 326.0 |
| 329.8 | 330.3 | 329.8 | 330.0 |
| 330.6 | 330.6 | 330.7 | 330.6 |
| 331.3 | 331.4 | 331.8 | 331.8 |
| 335.1 | 335.7 | 336.9 | 335.2 |
| 340.0 | 340.1 | 340.2 | 340.1 |
| 341.6 | 341.6 | 341.8 | 341.8 |
| 344.1 | 345.0 | 347.2 | 344.4 |
| 349.8 | 349.8 | 349.8 | 349.9 |
| 349.9 | 349.9 | 351.7 | 350.3 |
| 352.9 | 353.2 | 353.4 | 353.1 |
| 354.0 | 354.8 | 354.4 | 354.5 |
| 355.5 | 355.7 | 355.6 | 356.0 |
| 359.6 | 359.7 | 359.6 | 359.6 |
| 364.8 | 365.4 | 365.0 | 364.8 |
| 367.0 | 367.1 | 367.1 | 369.4 |
| 370.9 | 371.2 | 371.0 | 370.9 |
| 371.3 | 371.6 | 373.7 | 372.4 |
| 378.0 | 379.0 | 378.3 | 378.2 |
| 379.7 | 379.7 | 379.9 | 380.8 |
| 382.0 | 382.2 | 382.2 | 382.4 |
| 386.2 | 386.3 | 386.2 | 386.2 |
| 386.8 | 388.7 | 387.6 | 386.8 |
| 390.1 | 391.0 | 390.4 | 390.2 |
| 393.0 | 393.2 | 393.0 | 393.0 |
| 395.1 | 395.1 | 395.1 | 395.1 |
| 395.2 | 395.6 | 395.5 | 395.2 |
| 399.9 | 399.9 | 400.4 | 400.1 |
| 400.5 | 400.6 | 400.7 | 400.6 |
| 402.9 | 402.9 | 403.3 | 404.6 |
| 404.6 | 404.6 | 404.6 | 404.6 |
| 408.5 | 408.7 | 408.5 | 408.6 |
| 409.7 | 409.9 | 410.7 | 409.9 |
| 410.7 | 411.3 | 410.9 | 410.9 |
| 413.5 | 413.5 | 413.7 | 415.0 |
| 415.5 | 415.9 | 415.6 | 416.3 |
| 416.5 | 418.8 | 417.5 | 416.8 |
| 420.3 | 420.3 | 420.4 | 420.5 |
| 421.1 | 421.4 | 421.9 | 421.8 |
| 422.5 | 422.5 | 423.1 | 422.6 |
| 424.2 | 424.6 | 424.3 | 424.8 |
| 425.9 | 426.0 | 426.3 | 426.0 |
| 426.8 | 427.1 | 427.4 | 427.3 |
| 428.9 | 429.6 | 429.2 | 429.0 |
| 434.6 | 435.4 | 434.7 | 435.6 |
| 437.8 | 438.2 | 438.1 | 440.0 |
| 441.9 | 442.8 | 443.6 | 443.8 |
| 444.4 | 445.6 | 444.6 | 446.7 |
| 448.4 | 449.8 | 448.4 | 448.4 |
| 450.4 | 452.6 | 452.2 | 451.9 |
| 454.0 | 456.0 | 455.3 | 454.8 |
| 456.0 | 457.3 | 457.0 | 456.6 |
| 457.4 | 458.3 | 457.9 | 458.5 |
| 459.6 | 459.6 | 461.9 | 462.1 |
| 462.5 | 464.1 | 463.6 | 463.3 |
| 465.6 | 465.6 | 465.7 | 466.6 |
| 466.8 | 473.5 | 473.9 | 469.8 |
| 474.2 | 480.4 | 480.6 | 474.2 |
| 481.1 | 481.7 | 481.2 | 481.1 |
| 481.7 | 488.4 | 489.3 | 487.5 |
| 489.3 | 497.0 | 495.0 | 494.8 |
| 497.4 | 505.5 | 505.5 | 500.5 |
| 505.5 | 508.9 | 509.0 | 505.6 |
| 509.0 | 515.3 | 515.8 | 515.6 |
| 515.8 | 518.0 | 517.9 | 518.0 |
| 518.0 | 523.8 | 524.6 | 522.4 |
| 524.6 | 526.0 | 526.0 | 525.9 |
| 526.0 | 531.4 | 533.6 | 533.5 |
| 533.6 | 534.0 | 538.4 | 537.5 |
| 538.8 | 539.2 | 539.1 | 540.2 |
| 540.2 | 545.9 | 540.8 | 546.0 |
| 546.0 | 547.2 | 547.5 | 547.6 |
| 547.6 | 552.4 | 552.5 | 552.6 |
| 552.7 | 555.3 | 555.6 | 554.4 |
| 555.8 | 560.3 | 560.1 | 557.2 |
| 560.3 | 562.1 | 561.7 | 561.5 |
| 562.2 | 564.7 | 564.6 | 565.0 |
| 565.0 | 567.1 | 567.0 | 567.2 |
| 567.2 | 572.4 | 572.4 | 572.3 |
| 572.4 | 580.7 | 580.6 | 580.7 |
| 580.7 | 582.2 | 582.1 | 582.2 |
| 582.2 | 584.0 | 584.6 | 584.8 |
| 584.8 | 590.9 | 591.2 | 591.3 |
| 591.3 | 592.5 | 592.5 | 592.1 |
| 592.6 | 595.9 | 593.9 | 595.9 |
| 595.9 | 598.3 | 597.9 | 598.3 |
| 598.4 | 602.5 | 602.3 | 602.4 |
| 602.7 | 604.3 | 606.5 | 607.6 |
| 607.6 | 609.0 | 609.1 | 609.1 |
| 609.1 | 615.0 | 614.9 | 614.2 |
| 615.0 | 618.8 | 618.8 | 618.8 |
| 618.8 | 628.3 | 629.0 | 629.2 |
| 629.2 | 632.0 | 632.5 | 631.4 |
| 632.5 | 634.3 | 634.4 | 633.5 |
| 634.4 | 640.7 | 640.7 | 639.1 |
| 640.8 | 646.7 | 646.7 | 641.0 |
| 646.7 | 657.0 | 657.0 | 650.7 |
| 657.0 | 661.5 | 660.0 | 661.6 |
| 662.1 | 680.3 | 680.2 | 678.0 |
| 680.3 | 683.3 | 683.3 | 683.4 |
| 683.8 | 686.8 | 687.0 | 686.9 |
| 687.0 | 689.6 | 689.3 | 689.8 |
| 689.8 | 694.0 | 699.2 | 696.3 |
| 701.7 | 701.7 | 701.9 | 705.5 |
| 705.7 | 705.7 | 705.9 | 712.8 |
| 712.8 | 712.9 | 713.3 | 718.4 |
| 719.2 | 724.1 | 724.3 | 719.4 |
| 724.3 | 726.0 | 730.0 | 725.4 |
| 730.7 | 730.9 | 732.1 | 731.4 |
| 732.8 | 732.8 | 732.8 | 734.0 |
| 734.8 | 735.1 | 737.9 | 735.1 |
| 741.7 | 741.7 | 741.9 | 742.2 |
| 791.4 | 791.4 | 791.7 | 791.5 |
| 792.0 | 792.0 | 793.6 | 792.1 |
| 835.3 | 835.3 | 835.3 | 835.9 |
| 1497.3 | 1498.5 | 1497.6 | 1497.3 |
| 1552.0 | 1552.0 | 1552.0 | 1553.5 |
| 1569.7 | 1569.7 | 1569.7 | 1569.7 |
| 1579.3 | 1579.5 | 1579.6 | 1579.3 |
| 1604.9 | 1604.9 | 1604.9 | 1606.2 |
| 1624.8 | 1624.8 | 1624.8 | 1625.8 |
| 3391.5 | 3391.5 | 3391.5 | 3391.5 |
| 3392.4 | 3392.4 | 3392.4 | 3392.5 |
| 3412.9 | 3412.9 | 3413.0 | 3412.9 |
| 3415.0 | 3415.0 | 3415.0 | 3415.1 |
| 3447.3 | 3447.5 | 3447.4 | 3447.3 |
| 3452.3 | 3452.3 | 3452.3 | 3452.3 |
| 3454.4 | 3454.4 | 3454.4 | 3454.4 |
| 3459.7 | 3459.7 | 3459.7 | 3459.8 |
| 3494.2 | 3494.2 | 3494.3 | 3494.2 |
| 3501.7 | 3501.7 | 3501.7 | 3501.7 |
| 3515.1 | 3515.1 | 3515.1 | 3515.1 |
| 3526.1 | 3526.1 | 3526.1 | 3526.1 |

The Lyddane–Sachs–Teller relation checks the bookkeeping: the product of the squared frequencies with the field, over that without it, has to equal ε(0)/ε∞ along q. Along x the product is 2.757, and 7.499/2.720 = 2.757. Along y the product is 2.837, and 7.850/2.767 = 2.837. Along z the product is 2.384, and 6.577/2.759 = 2.384.

Over all directions the highest polar vibration reaches 3526 cm⁻¹, against 3526 without the field.

### Error bars

The response was calculated again on the same structure in HSE06, from a mesh of 4×2×1, to see how much rests on the functional. That run printed:

```
  ε∞ (high-frequency dielectric tensor):
        2.662719    -0.001318    -0.001779
       -0.001318     2.701928    -0.001457
       -0.001779    -0.001457     2.695731
  Born effective charges Z* (e; rows j = field, columns β = displacement):
    site 0:
         0.25554   -0.01075    0.01571
         0.01005    0.04440   -0.20290
         0.03065   -0.22163    0.12669
    site 1:
         0.13653    0.01998   -0.10040
         0.05977    0.32383    0.00226
        -0.04970   -0.03382    0.21618
    site 2:
         0.08939    0.07452    0.19193
         0.06685    0.33416   -0.08381
         0.16046   -0.06731    0.03083
    site 3:
         0.23887   -0.06754    0.12349
        -0.07752    0.30369    0.10409
         0.10318    0.07243    0.10944
    site 4:
        -0.07189   -0.00795   -0.09378
        -0.06448    0.35307    0.04506
        -0.13077    0.03054    0.24583
    site 5:
         0.24430   -0.06759   -0.12113
        -0.07601    0.29940   -0.10649
        -0.10064   -0.07626    0.11113
    site 6:
        -0.07343   -0.00716    0.09631
        -0.06470    0.35279   -0.04441
         0.13335   -0.03089    0.24510
    site 7:
         0.13731    0.02183    0.10280
         0.06161    0.32331   -0.00197
         0.05196    0.03410    0.21275
    site 8:
         0.09228    0.07237   -0.19165
         0.06637    0.33379    0.08074
        -0.15955    0.06468    0.02821
    site 9:
         0.32467    0.04001   -0.05299
         0.00934    0.21156    0.12432
         0.00194    0.09850    0.19508
    site 10:
         0.25541   -0.00976   -0.01758
         0.01044    0.04489    0.20422
        -0.03335    0.22263    0.12473
    site 11:
         0.31995    0.04417    0.05336
         0.01320    0.21268   -0.12225
        -0.00175   -0.09659    0.19568
    site 12:
         0.90605    0.00997    0.05601
         0.00159    0.90395    0.05838
         0.05613    0.06404    0.91116
    site 13:
         0.89181    0.00584   -0.03155
        -0.00986    0.85507   -0.01712
        -0.02126   -0.00979    0.92208
    site 14:
         0.93279   -0.00332   -0.00234
        -0.00382    0.89688   -0.01812
        -0.00310   -0.02083    0.90493
    site 15:
         0.91605   -0.01002    0.00045
        -0.00852    0.91347   -0.00057
         0.00102    0.00251    0.91385
    site 16:
         0.93931   -0.01563    0.02379
        -0.00673    0.89612   -0.04056
         0.01548   -0.04373    0.95312
    site 17:
         0.89058    0.00707   -0.00529
         0.00879    0.88727    0.01344
        -0.00905    0.01861    0.89885
    site 18:
         0.91848    0.00721    0.00234
         0.00828    0.92063   -0.00067
         0.00094   -0.00289    0.91363
    site 19:
         0.92347   -0.00426   -0.05082
         0.00333    0.89931    0.04453
        -0.03461    0.02891    0.90267
    site 20:
         0.91237   -0.00626    0.00243
        -0.00858    0.90749    0.00123
         0.00051    0.00114    0.90921
    site 21:
         0.91278    0.00915   -0.00182
         0.00728    0.90756    0.00045
         0.00022    0.00504    0.90586
    site 22:
         0.90636    0.00892   -0.05621
         0.00183    0.90337   -0.05785
        -0.05604   -0.06255    0.91127
    site 23:
         0.93575    0.03467    0.00025
         0.05512    0.92599    0.00045
        -0.00008   -0.00054    0.95561
    site 24:
         0.93209   -0.00357    0.00224
        -0.00393    0.89613    0.01803
         0.00290    0.02113    0.90509
    site 25:
         0.91169   -0.00902   -0.00143
        -0.01120    0.91693    0.00047
        -0.00190   -0.00038    0.91273
    site 26:
         0.93960   -0.01656   -0.02314
        -0.00644    0.89618    0.04068
        -0.01519    0.04383    0.95240
    site 27:
         0.97663   -0.00878    0.00004
        -0.00934    0.98762    0.00009
         0.00002   -0.00043    0.93129
    site 28:
         0.91442    0.00854   -0.00028
         0.00594    0.91317   -0.00038
        -0.00037   -0.00118    0.91080
    site 29:
         0.93391   -0.03865    0.00004
        -0.04395    0.97575   -0.00007
         0.00001   -0.00037    0.95724
    site 30:
         0.92321   -0.01065   -0.00047
        -0.00774    0.93393   -0.00054
        -0.00028   -0.00161    0.91226
    site 31:
         0.91213    0.00291    0.00044
         0.00736    0.92774   -0.00040
         0.00032   -0.00124    0.91273
    site 32:
         0.91554   -0.00374   -0.00016
        -0.00574    0.91484   -0.00008
         0.00002   -0.00163    0.89214
    site 33:
         0.89194    0.00578    0.03167
        -0.01020    0.85450    0.01731
         0.02123    0.01026    0.92136
    site 34:
         0.88002   -0.00387   -0.00001
        -0.00594    0.95571    0.00003
        -0.00006   -0.00026    0.88347
    site 35:
         0.91408   -0.00725    0.00053
        -0.00494    0.91443   -0.00022
         0.00099   -0.00185    0.90639
    site 36:
         0.91072   -0.01643    0.00067
        -0.01204    1.01694   -0.00008
         0.00017   -0.00020    0.99359
    site 37:
         0.89019    0.00743    0.00517
         0.00856    0.88766   -0.01354
         0.00918   -0.01794    0.89888
    site 38:
         0.91090    0.00711   -0.00287
         0.00714    0.91336    0.00074
        -0.00072    0.00416    0.91115
    site 39:
         0.92254   -0.00466    0.05158
         0.00376    0.89882   -0.04560
         0.03466   -0.02847    0.90233
    site 40:
         0.91036   -0.00679   -0.00205
        -0.00739    0.90773   -0.00104
         0.00010    0.00063    0.90784
    site 41:
         0.91545    0.00924    0.00112
         0.00680    0.90912   -0.00035
        -0.00056   -0.00369    0.90485
    site 42:
        -1.42030    0.10453   -0.00356
         0.14224   -1.50040    0.00265
        -0.00354    0.00281   -1.20155
    site 43:
        -1.17353   -0.08701    0.00189
        -0.08284   -1.51713    0.00114
         0.00001    0.00059   -1.06264
    site 44:
        -1.35841   -0.07439   -0.09321
        -0.08357   -1.46386   -0.12033
        -0.08280   -0.14345   -1.27694
    site 45:
        -1.09957    0.08029   -0.00981
         0.11011   -1.32821    0.28152
        -0.08380    0.29065   -1.32355
    site 46:
        -1.35344   -0.07472    0.08969
        -0.08387   -1.46563    0.11942
         0.08019    0.14395   -1.27827
    site 47:
        -1.10180    0.08196    0.00746
         0.11100   -1.32888   -0.28393
         0.08425   -0.29115   -1.32292
    site 48:
        -1.82905   -0.00559    0.00037
        -0.00445   -1.81251    0.00025
         0.00015   -0.00093   -1.81417
    site 49:
        -1.82934   -0.00348    0.00069
        -0.00322   -1.83121    0.00019
         0.00175   -0.00201   -1.82266
    site 50:
        -1.83569    0.01076   -0.00044
         0.00268   -1.82759    0.00051
        -0.00079   -0.00191   -1.83163
    site 51:
        -1.82506   -0.01749    0.00008
        -0.00969   -1.80989   -0.00007
        -0.00012   -0.00040   -1.86407
    site 52:
        -1.82852    0.01310    0.00075
         0.01307   -1.84005   -0.00791
         0.00020   -0.01092   -1.82299
    site 53:
        -1.82888   -0.00166   -0.00116
        -0.00152   -1.83207    0.00018
        -0.00144    0.00453   -1.82116
    site 54:
        -1.82777   -0.00276   -0.00019
         0.00124   -1.83820    0.00824
        -0.00782    0.01416   -1.81749
    site 55:
        -1.82255   -0.04501    0.03475
        -0.04991   -1.83610   -0.07040
         0.04836   -0.06556   -1.82111
    site 56:
        -1.82901    0.01241   -0.00080
         0.01236   -1.83998    0.00827
        -0.00045    0.01160   -1.82198
    site 57:
        -1.82736    0.00196    0.00120
         0.00163   -1.82908    0.00037
        -0.00049   -0.00275   -1.81886
    site 58:
        -1.82712   -0.00408    0.00071
        -0.00005   -1.83839   -0.00772
         0.00798   -0.01219   -1.81724
    site 59:
        -1.82276   -0.04537   -0.03481
        -0.04955   -1.83606    0.07015
        -0.04806    0.06591   -1.82123
  Z* charge neutrality: 4.711e-6 e pre-enforcement
```

Its mean ε∞ is 2.6868, and its Born charges differ from the first run's by at most 0.026 e.

The mean of ε∞ is 2.75 ± 0.01. Worked out again, it changes by 0.005 with ε∞ raised by the program's estimate of its error. With the field's response in HSE06 instead it is 2.69, which the error bar leaves out.

The mean static permittivity is 7.31 ± 0.06. Worked out again, it changes by 0.057 with every frequency raised by 0.30%, as the tests moved the first frozen mode, with its noise added in quadrature; by 0.005 with the Born charges raised by the program's estimate of their error; by 0.005 with ε∞ raised by the program's estimate of its error. In quadrature those give 0.058. With the field's response in HSE06 instead it is 7.33, which the error bar leaves out.

The error bars are numerical, and rounded up. They leave out the functional's own error, which is usually the larger, and all effects of temperature.

```
Our DFT code, r²SCAN, ε∞ and the Born charges: 60 atoms (P1 at rest), 5×3×2 k-points, 500 eV, 4 s on one NVIDIA H100 GPU
Our DFT code, HSE06, ε∞ and the Born charges: 60 atoms (P1 at rest), 4×2×1 k-points, 500 eV, 40 s on one NVIDIA H100 GPU
```

### Limits

The static value is harmonic, at 0 K and fixed cell shape, and leaves out any conduction by ions or electrons.

## Raman spectrum: polymorph S26 of Li5H2NO2

### The Raman tensors

A vibration scatters light if it changes the polarisability. The modes are from r²SCAN+rVV10. Third-order perturbation theory in r²SCAN, in our DFT code, gives how a shift of each atom changes the cell's polarisability. It also gives an estimate of its own error.

It returned these slopes of the polarisability in Å², for a shift of each atom along each axis, and 0.0131 Å² as its estimate of any one's error. They were then made to sum to zero over the atoms, and averaged over the symmetry.

| Atom | Shift | xx | yy | zz | yz | xz | xy |
| --- | --- | --- | --- | --- | --- | --- | --- |
| H1 | x | 0.6598 | 1.2681 | 0.4808 | 0.1834 | 0.0441 | 0.4151 |
| H1 | y | 1.0791 | 2.1565 | 2.5800 | 1.9511 | 0.1561 | 0.5624 |
| H1 | z | 0.6934 | 3.2768 | 1.7212 | 1.8461 | 0.1642 | 0.1603 |
| H2 | x | -2.7256 | -1.4076 | -2.7726 | 0.1412 | -1.9991 | 0.8516 |
| H2 | y | 1.2576 | 0.5775 | 0.4066 | -0.0516 | 0.2752 | -0.3984 |
| H2 | z | -2.4266 | -0.5767 | -1.7862 | 0.0427 | -1.8034 | 0.0761 |
| H3 | x | -2.6418 | -1.5797 | -2.0229 | -0.6479 | 1.6387 | 1.2924 |
| H3 | y | 1.6610 | 0.3169 | 0.7035 | -0.1416 | -0.6697 | -0.5648 |
| H3 | z | 2.2056 | 0.7139 | 2.0385 | 0.5451 | -1.6540 | -0.5086 |
| H4 | x | 1.6616 | 1.9401 | 1.8143 | -0.7200 | -0.9782 | 1.3741 |
| H4 | y | 1.9915 | 1.1256 | 1.5200 | -0.5187 | -0.7114 | 1.1831 |
| H4 | z | -1.6596 | -1.2956 | -2.2286 | 1.0988 | 1.3747 | -0.5302 |
| H5 | x | 4.1297 | 2.4195 | 1.1055 | 0.2126 | 0.7687 | 1.7395 |
| H5 | y | 2.0475 | 0.8269 | 0.1510 | -0.1472 | 0.0931 | 1.0479 |
| H5 | z | 0.9234 | 0.1051 | 0.2035 | -0.2632 | 0.2267 | 0.2109 |
| H6 | x | -1.6355 | -1.9639 | -1.7489 | -0.7136 | -0.9284 | -1.3740 |
| H6 | y | -2.0082 | -1.1540 | -1.5753 | -0.5596 | -0.7096 | -1.2114 |
| H6 | z | -1.5993 | -1.3416 | -2.2052 | -1.1292 | -1.3191 | -0.5291 |
| H7 | x | -4.1450 | -2.4154 | -1.1191 | 0.2169 | 0.7957 | -1.7228 |
| H7 | y | -2.0240 | -0.8205 | -0.1481 | -0.1464 | 0.1003 | -1.0402 |
| H7 | z | 0.9538 | 0.1125 | 0.2137 | 0.2618 | -0.2445 | 0.2152 |
| H8 | x | 2.7077 | 1.4041 | 2.7753 | 0.1404 | -2.0045 | -0.8490 |
| H8 | y | -1.2460 | -0.5849 | -0.4092 | -0.0627 | 0.2706 | 0.4010 |
| H8 | z | -2.4513 | -0.5970 | -1.8149 | -0.0492 | 1.8176 | 0.0783 |
| H9 | x | 2.6098 | 1.5315 | 2.0574 | -0.6467 | 1.6497 | -1.2519 |
| H9 | y | -1.6151 | -0.3063 | -0.6905 | -0.1585 | -0.6543 | 0.5332 |
| H9 | z | 2.2286 | 0.7036 | 2.0898 | -0.5436 | 1.6931 | -0.4981 |
| H10 | x | -1.4308 | -2.2972 | -1.0216 | 0.4267 | -0.4430 | 1.2679 |
| H10 | y | 2.0035 | 1.8943 | 1.9409 | -1.1832 | 0.4504 | -1.5162 |
| H10 | z | -0.8855 | -2.1182 | -1.5194 | 1.3312 | -0.5444 | 0.5527 |
| H11 | x | -0.6426 | -1.2353 | -0.4716 | 0.1792 | 0.0441 | -0.4004 |
| H11 | y | -1.0706 | -2.1593 | -2.5933 | 1.9683 | 0.1449 | -0.5302 |
| H11 | z | 0.6996 | 3.2989 | 1.7338 | -1.8613 | -0.1543 | 0.1404 |
| H12 | x | 1.4206 | 2.2666 | 1.0588 | 0.4343 | -0.4586 | -1.2407 |
| H12 | y | -1.9625 | -1.8486 | -1.9777 | -1.1924 | 0.4476 | 1.4820 |
| H12 | z | -0.8936 | -2.1285 | -1.5688 | -1.3702 | 0.5638 | 0.5481 |
| Li1 | x | 0.1269 | 0.0355 | -0.0863 | 0.6371 | 0.1067 | -0.2526 |
| Li1 | y | 0.0298 | 0.0341 | 0.0058 | 0.1106 | 0.5953 | -0.2934 |
| Li1 | z | -0.3676 | -0.2611 | -0.1508 | -0.1900 | -0.1877 | 0.3359 |
| Li2 | x | -0.1361 | -0.3218 | -0.0237 | -0.7587 | -0.2446 | -0.0814 |
| Li2 | y | -0.0838 | -0.1100 | 0.0014 | -0.1095 | -0.6822 | -0.1401 |
| Li2 | z | 0.3559 | 0.1843 | 0.6398 | -0.0841 | 0.0134 | -0.6530 |
| Li3 | x | -0.0333 | -0.0662 | -0.0483 | -0.5576 | -0.0027 | 0.0435 |
| Li3 | y | 0.0374 | -0.0442 | 0.0726 | -0.0589 | -0.5126 | 0.0646 |
| Li3 | z | -0.0612 | -0.0951 | -0.3486 | 0.0076 | 0.0429 | -0.5780 |
| Li4 | x | -0.0116 | 0.0022 | -0.0096 | -0.5250 | 0.0249 | 0.0031 |
| Li4 | y | 0.0108 | 0.0251 | 0.0096 | 0.0077 | -0.5310 | -0.0346 |
| Li4 | z | -0.1845 | -0.1705 | -0.3832 | -0.0020 | 0.0061 | -0.5682 |
| Li5 | x | -0.1780 | -0.1770 | 0.1055 | 0.7589 | -0.0109 | 0.0017 |
| Li5 | y | 0.1795 | 0.5525 | 0.0649 | -0.1116 | 0.5290 | 0.1568 |
| Li5 | z | 0.5707 | 0.2236 | 0.5079 | -0.0295 | -0.0216 | 0.3198 |
| Li6 | x | -0.1348 | -0.1160 | -0.0961 | 0.5412 | -0.0657 | 0.0815 |
| Li6 | y | 0.0848 | 0.1432 | 0.0616 | -0.0959 | 0.5549 | -0.0694 |
| Li6 | z | -0.1114 | -0.1712 | -0.3629 | 0.0555 | -0.0602 | 0.4583 |
| Li7 | x | -0.0246 | -0.0022 | -0.0075 | 0.5089 | 0.0268 | -0.0022 |
| Li7 | y | -0.0075 | -0.0207 | -0.0097 | 0.0566 | 0.5113 | 0.0101 |
| Li7 | z | -0.1697 | -0.1414 | -0.2923 | 0.0039 | -0.0066 | 0.4428 |
| Li8 | x | 0.2778 | 0.2582 | 0.1808 | -0.6306 | 0.1264 | -0.2635 |
| Li8 | y | -0.2435 | -0.1849 | -0.3048 | 0.0706 | -0.5914 | 0.3535 |
| Li8 | z | -0.3539 | -0.2597 | -0.2753 | -0.2010 | 0.2054 | -0.5140 |
| Li9 | x | -0.0016 | -0.0032 | 0.0160 | -0.5238 | -0.0271 | 0.0131 |
| Li9 | y | 0.0022 | 0.0742 | 0.0065 | -0.0348 | -0.5275 | -0.0011 |
| Li9 | z | -0.1975 | -0.1768 | -0.4359 | 0.0146 | 0.0146 | -0.5601 |
| Li10 | x | 0.0192 | 0.0126 | -0.0043 | 0.5085 | 0.0114 | -0.0073 |
| Li10 | y | -0.0192 | 0.0569 | -0.0027 | -0.0158 | 0.5108 | 0.0102 |
| Li10 | z | -0.1597 | -0.1445 | -0.4350 | 0.0129 | -0.0120 | 0.4817 |
| Li11 | x | -0.1257 | -0.0358 | 0.0819 | 0.6419 | 0.1013 | 0.2537 |
| Li11 | y | -0.0258 | -0.0290 | 0.0022 | 0.1193 | 0.5907 | 0.2973 |
| Li11 | z | -0.3645 | -0.2586 | -0.1385 | 0.1937 | 0.1913 | 0.3369 |
| Li12 | x | -0.0052 | 0.0025 | -0.0013 | -0.9654 | 0.0696 | 0.0013 |
| Li12 | y | 0.0012 | 0.0057 | -0.0060 | 0.0893 | -0.6705 | -0.0003 |
| Li12 | z | 0.4102 | 0.4420 | 0.9879 | 0.0019 | -0.0063 | -1.0403 |
| Li13 | x | 0.0356 | 0.0667 | 0.0500 | -0.5580 | 0.0049 | -0.0428 |
| Li13 | y | -0.0403 | 0.0456 | -0.0753 | -0.0546 | -0.5155 | -0.0647 |
| Li13 | z | -0.0584 | -0.0928 | -0.3299 | -0.0102 | -0.0370 | -0.5843 |
| Li14 | x | 0.0073 | -0.0063 | 0.0049 | -0.5219 | 0.0163 | -0.0047 |
| Li14 | y | -0.0142 | -0.0138 | -0.0213 | 0.0315 | -0.5253 | 0.0273 |
| Li14 | z | -0.1819 | -0.1737 | -0.3772 | 0.0041 | 0.0000 | -0.5663 |
| Li15 | x | 0.1757 | 0.1805 | -0.1067 | 0.7579 | -0.0144 | -0.0024 |
| Li15 | y | -0.1832 | -0.5569 | -0.0654 | -0.1084 | 0.5347 | -0.1548 |
| Li15 | z | 0.5712 | 0.2277 | 0.5195 | 0.0245 | 0.0205 | 0.3227 |
| Li16 | x | -0.0010 | -0.0017 | -0.0014 | 0.4534 | 0.1583 | -0.0002 |
| Li16 | y | 0.0025 | 0.0018 | 0.0006 | 0.2507 | 0.3860 | -0.0007 |
| Li16 | z | 0.1301 | 0.1249 | 0.5670 | -0.0015 | 0.0008 | 0.3646 |
| Li17 | x | 0.0026 | 0.0038 | -0.0004 | 0.5368 | 0.0119 | -0.0052 |
| Li17 | y | -0.0067 | -0.0182 | 0.0008 | -0.0137 | 0.5275 | 0.0008 |
| Li17 | z | -0.2066 | -0.1896 | -0.3727 | -0.0119 | 0.0080 | 0.5135 |
| Li18 | x | 0.0001 | 0.0003 | -0.0009 | -0.4438 | -0.0096 | -0.0036 |
| Li18 | y | -0.0054 | -0.0046 | -0.0056 | -0.0711 | -0.4682 | 0.0024 |
| Li18 | z | -0.6383 | -0.5758 | -0.4694 | -0.0039 | -0.0018 | -0.1684 |
| Li19 | x | -0.0015 | 0.0054 | 0.0119 | -0.5060 | 0.0946 | -0.0010 |
| Li19 | y | 0.0064 | -0.0042 | 0.0004 | 0.0931 | -0.4980 | 0.0046 |
| Li19 | z | -0.1241 | -0.1668 | -0.2260 | 0.0005 | 0.0017 | -0.4783 |
| Li20 | x | 0.0068 | -0.0012 | -0.0094 | 0.5373 | -0.0253 | 0.0030 |
| Li20 | y | 0.0079 | 0.0002 | 0.0030 | 0.0478 | 0.5143 | 0.0038 |
| Li20 | z | -0.1683 | -0.1718 | -0.4114 | 0.0042 | 0.0018 | 0.5039 |
| Li21 | x | -0.0040 | -0.0040 | -0.0019 | 0.5390 | -0.0308 | -0.0012 |
| Li21 | y | -0.0041 | -0.0034 | -0.0024 | -0.1197 | 0.5239 | -0.0036 |
| Li21 | z | -0.3036 | -0.1356 | -0.6460 | -0.0016 | 0.0013 | 0.6937 |
| Li22 | x | 0.1350 | 0.3191 | 0.0244 | -0.7637 | -0.2494 | 0.0817 |
| Li22 | y | 0.0858 | 0.1066 | 0.0028 | -0.1110 | -0.6890 | 0.1404 |
| Li22 | z | 0.3514 | 0.1819 | 0.6404 | 0.0793 | -0.0128 | -0.6555 |
| Li23 | x | 0.0005 | 0.0003 | 0.0006 | -0.4761 | -0.0296 | 0.0013 |
| Li23 | y | 0.0033 | 0.0028 | 0.0011 | 0.0712 | -0.5300 | 0.0000 |
| Li23 | z | -0.0606 | -0.1175 | -0.2850 | -0.0007 | 0.0002 | -0.5054 |
| Li24 | x | 0.0073 | 0.0041 | 0.0078 | -0.5201 | -0.0149 | 0.0028 |
| Li24 | y | 0.0054 | -0.0083 | 0.0131 | -0.0269 | -0.5037 | 0.0065 |
| Li24 | z | -0.2053 | -0.1767 | -0.4468 | -0.0055 | 0.0010 | -0.4983 |
| Li25 | x | -0.0039 | -0.0007 | 0.0000 | 0.4869 | -0.0574 | -0.0006 |
| Li25 | y | 0.0025 | 0.0018 | -0.0005 | 0.1635 | 0.6177 | -0.0019 |
| Li25 | z | 0.3351 | 0.3820 | 0.8378 | -0.0020 | -0.0024 | 0.5957 |
| Li26 | x | 0.1372 | 0.1175 | 0.0964 | 0.5429 | -0.0637 | -0.0816 |
| Li26 | y | -0.0876 | -0.1429 | -0.0627 | -0.0939 | 0.5556 | 0.0709 |
| Li26 | z | -0.1091 | -0.1701 | -0.3621 | -0.0567 | 0.0631 | 0.4585 |
| Li27 | x | 0.0211 | -0.0023 | 0.0059 | 0.5202 | -0.0108 | 0.0081 |
| Li27 | y | 0.0137 | 0.0406 | 0.0070 | 0.0037 | 0.5184 | -0.0118 |
| Li27 | z | -0.1913 | -0.1563 | -0.3832 | 0.0045 | 0.0026 | 0.4704 |
| Li28 | x | -0.2798 | -0.2602 | -0.1660 | -0.6323 | 0.1065 | 0.2656 |
| Li28 | y | 0.2531 | 0.1902 | 0.2992 | 0.0460 | -0.5915 | -0.3580 |
| Li28 | z | -0.3732 | -0.2749 | -0.3314 | 0.2013 | -0.1949 | -0.5206 |
| Li29 | x | 0.0035 | -0.0021 | -0.0275 | -0.5231 | -0.0243 | -0.0121 |
| Li29 | y | -0.0087 | -0.0708 | -0.0099 | -0.0321 | -0.5181 | -0.0047 |
| Li29 | z | -0.1919 | -0.1816 | -0.4278 | -0.0210 | -0.0126 | -0.5590 |
| Li30 | x | -0.0261 | -0.0101 | 0.0138 | 0.5038 | -0.0012 | 0.0037 |
| Li30 | y | 0.0110 | -0.0558 | 0.0012 | -0.0295 | 0.5145 | -0.0124 |
| Li30 | z | -0.1604 | -0.1562 | -0.4735 | -0.0202 | 0.0127 | 0.4691 |
| N1 | x | -0.0216 | 0.0374 | -0.0591 | 2.0574 | 1.3412 | -0.0128 |
| N1 | y | -0.0058 | 0.0238 | 0.0528 | 0.5486 | 1.8446 | 0.0333 |
| N1 | z | 2.0911 | 1.5553 | 2.9958 | 0.0311 | -0.0558 | 2.4180 |
| N2 | x | 0.0323 | 0.0424 | -0.0351 | 1.6129 | -2.6733 | -0.0409 |
| N2 | y | -0.0461 | -0.0084 | -0.0124 | 0.5271 | 1.5167 | 0.0286 |
| N2 | z | -3.7248 | -0.1974 | -3.4599 | 0.0013 | -0.0421 | 1.9632 |
| N3 | x | -1.2483 | 1.3576 | -1.6262 | -0.8587 | 1.8043 | -0.2538 |
| N3 | y | -0.4215 | -1.3604 | -1.2058 | 0.9600 | -0.8976 | 1.4222 |
| N3 | z | 2.8713 | 2.2201 | 2.5275 | -0.9017 | -0.8323 | -1.2280 |
| N4 | x | 3.6319 | 0.1675 | 0.1161 | -0.2610 | -0.3716 | 1.1666 |
| N4 | y | 1.4991 | -1.6643 | -2.1732 | -1.5718 | -0.0928 | -0.2198 |
| N4 | z | -1.4961 | -3.2877 | -2.0075 | -1.7505 | -0.4694 | -0.5348 |
| N5 | x | 1.2750 | -1.3342 | 1.5777 | -0.8610 | 1.8086 | 0.2417 |
| N5 | y | 0.3931 | 1.3273 | 1.2522 | 0.9595 | -0.8982 | -1.3951 |
| N5 | z | 2.8720 | 2.2009 | 2.5487 | 0.9390 | 0.8004 | -1.2233 |
| N6 | x | -3.6290 | -0.1961 | -0.1187 | -0.2425 | -0.3391 | -1.2041 |
| N6 | y | -1.5406 | 1.6539 | 2.1874 | -1.5811 | -0.0654 | 0.1828 |
| N6 | z | -1.4656 | -3.2916 | -2.0225 | 1.7765 | 0.4773 | -0.5048 |
| O1 | x | -0.0077 | -0.0067 | -0.0060 | 0.0156 | 0.0274 | -0.0019 |
| O1 | y | 0.0125 | 0.0040 | 0.0025 | 0.1293 | -0.0217 | 0.0018 |
| O1 | z | 0.3280 | 0.2532 | 0.7646 | -0.0011 | -0.0035 | 0.0476 |
| O2 | x | 0.0033 | 0.0347 | 0.0049 | -0.0233 | -0.0020 | 0.0031 |
| O2 | y | -0.0038 | -0.0340 | 0.0127 | -0.0278 | -0.0237 | -0.0050 |
| O2 | z | 0.3464 | 0.3539 | 0.7732 | -0.0090 | -0.0081 | 0.0888 |
| O3 | x | -0.0026 | -0.0103 | -0.0026 | 0.0556 | -0.1523 | 0.0030 |
| O3 | y | -0.0106 | -0.0148 | 0.0047 | -0.0741 | -0.0461 | 0.0007 |
| O3 | z | 0.2701 | 0.3678 | 0.8203 | 0.0022 | -0.0039 | 0.1668 |
| O4 | x | 0.0012 | 0.0020 | 0.0009 | 0.0512 | 0.1934 | -0.0010 |
| O4 | y | 0.0042 | 0.0039 | 0.0021 | 0.1578 | -0.0679 | -0.0001 |
| O4 | z | 0.2203 | -0.0721 | -0.2945 | 0.0020 | -0.0023 | 0.2798 |
| O5 | x | 0.0437 | -0.0265 | 0.0117 | 0.0738 | 0.0238 | -0.0071 |
| O5 | y | -0.0887 | -0.0543 | -0.0280 | -0.0315 | 0.0992 | 0.0190 |
| O5 | z | 0.2912 | 0.3451 | 0.6852 | -0.0388 | 0.0271 | 0.0156 |
| O6 | x | -0.0163 | -0.0651 | -0.0160 | -0.0364 | -0.0085 | 0.0043 |
| O6 | y | -0.0092 | 0.0129 | -0.0332 | -0.0116 | -0.0424 | 0.0015 |
| O6 | z | 0.3314 | 0.3779 | 0.8113 | 0.0200 | 0.0187 | 0.0851 |
| O7 | x | 0.0770 | 0.0708 | 0.0625 | 0.0033 | -0.0791 | -0.0096 |
| O7 | y | 0.1055 | 0.0096 | 0.1186 | -0.1271 | 0.0630 | -0.1846 |
| O7 | z | 0.2575 | 0.3410 | 0.8601 | -0.0207 | -0.0480 | -0.0159 |
| O8 | x | -0.2466 | 0.1059 | 0.0734 | -0.2097 | 0.1958 | -0.0104 |
| O8 | y | -0.1413 | -0.0229 | -0.1416 | 0.2137 | -0.1650 | 0.1685 |
| O8 | z | 0.1795 | 0.1999 | -0.3138 | -0.0930 | 0.0819 | 0.0705 |
| O9 | x | -0.0384 | 0.0331 | -0.0064 | 0.0773 | 0.0218 | 0.0090 |
| O9 | y | 0.0772 | 0.0477 | 0.0275 | -0.0350 | 0.0984 | -0.0214 |
| O9 | z | 0.2856 | 0.3425 | 0.6821 | 0.0472 | -0.0324 | 0.0112 |
| O10 | x | 0.0158 | 0.0298 | 0.0101 | -0.0151 | -0.0111 | -0.0077 |
| O10 | y | 0.0130 | 0.0202 | 0.0209 | 0.0327 | -0.0082 | 0.0053 |
| O10 | z | 0.3361 | 0.2764 | 0.8499 | -0.0037 | -0.0170 | 0.0701 |
| O11 | x | -0.0734 | -0.0623 | -0.0564 | -0.0047 | -0.0812 | 0.0064 |
| O11 | y | -0.0942 | 0.0016 | -0.1211 | -0.1107 | 0.0490 | 0.1844 |
| O11 | z | 0.2568 | 0.3179 | 0.8782 | 0.0231 | 0.0405 | -0.0140 |
| O12 | x | 0.2463 | -0.1087 | -0.0746 | -0.2100 | 0.1957 | 0.0119 |
| O12 | y | 0.1361 | 0.0165 | 0.1385 | 0.2103 | -0.1652 | -0.1680 |
| O12 | z | 0.1792 | 0.1955 | -0.3112 | 0.1001 | -0.0834 | 0.0706 |

Summing over the atoms with a mode's eigenvector, over the roots of the masses, gives its Raman tensor, in Å²/√amu. A degenerate mode has one for each partner.

| cm⁻¹ | Symmetry | xx | yy | zz | yz | xz | xy |
| --- | --- | --- | --- | --- | --- | --- | --- |
| 78.1 | A | 0.007 | -0.007 | 0.003 | 0.006 | 0.025 | 0.000 |
| 90.0 | A | 0.004 | -0.003 | 0.003 | -0.073 | -0.182 | 0.000 |
| 116.4 | A | 0.002 | -0.003 | -0.002 | -0.168 | -0.102 | -0.003 |
| 131.1 | A | -0.003 | 0.000 | -0.003 | 0.106 | -0.023 | 0.000 |
| 135.9 | A | 0.009 | -0.006 | 0.004 | -0.207 | -0.068 | -0.001 |
| 166.7 | A | -0.393 | -0.387 | -0.326 | 0.001 | -0.003 | -0.033 |
| 176.4 | A | 0.198 | -0.180 | -0.113 | -0.023 | 0.001 | 0.005 |
| 178.8 | A | -0.047 | 0.008 | 0.023 | -0.190 | 0.028 | 0.004 |
| 183.7 | A | -0.041 | 0.006 | -0.002 | 0.108 | 0.035 | -0.019 |
| 194.5 | A | 0.003 | -0.016 | -0.003 | 0.068 | 0.080 | 0.009 |
| 200.8 | A | 0.065 | 0.054 | -0.039 | 0.036 | -0.024 | -0.056 |
| 204.7 | A | -0.146 | -0.057 | 0.059 | 0.166 | 0.016 | 0.133 |
| 209.4 | A | -0.074 | 0.014 | -0.018 | -0.115 | -0.045 | 0.095 |
| 212.9 | A | 0.058 | -0.058 | 0.009 | -0.109 | -0.070 | -0.040 |
| 216.4 | A | -0.088 | 0.123 | 0.009 | -0.152 | -0.034 | 0.073 |
| 220.0 | A | 0.053 | 0.093 | 0.001 | 0.185 | 0.052 | 0.009 |
| 222.0 | A | -0.035 | -0.018 | -0.004 | -0.072 | -0.011 | -0.044 |
| 224.7 | A | 0.037 | -0.007 | 0.003 | 0.093 | 0.051 | 0.039 |
| 228.8 | A | -0.280 | 0.246 | 0.021 | 0.070 | 0.009 | -0.092 |
| 230.2 | A | -0.302 | 0.326 | -0.046 | 0.001 | 0.000 | -0.057 |
| 234.0 | A | -0.063 | 0.119 | 0.053 | -0.054 | -0.009 | -0.005 |
| 236.1 | A | 0.137 | -0.214 | 0.121 | 0.003 | -0.013 | 0.073 |
| 239.4 | A | -0.013 | 0.015 | -0.004 | -0.152 | 0.069 | 0.015 |
| 240.7 | A | -0.100 | 0.103 | -0.022 | 0.037 | -0.068 | -0.032 |
| 241.2 | A | 0.235 | -0.070 | 0.166 | -0.070 | -0.033 | 0.108 |
| 246.2 | A | 0.063 | 0.192 | -0.020 | -0.020 | -0.006 | 0.060 |
| 251.7 | A | -0.193 | 0.059 | -0.020 | -0.241 | -0.062 | -0.114 |
| 253.9 | A | 0.088 | -0.115 | 0.038 | 0.179 | 0.096 | -0.031 |
| 261.9 | A | 0.666 | -0.446 | 0.096 | -0.005 | -0.052 | 0.019 |
| 265.0 | A | 0.061 | -0.039 | 0.017 | -0.420 | 0.210 | -0.018 |
| 270.2 | A | -0.226 | 0.298 | -0.114 | 0.042 | -0.008 | 0.166 |
| 280.2 | A | 0.146 | -0.145 | 0.021 | 0.175 | 0.039 | -0.141 |
| 284.6 | A | 0.098 | -0.075 | 0.022 | -0.110 | -0.007 | -0.078 |
| 287.5 | A | 0.079 | 0.019 | 0.032 | 0.221 | 0.026 | -0.096 |
| 290.2 | A | -0.063 | 0.088 | -0.035 | -0.053 | 0.150 | 0.044 |
| 293.0 | A | 0.078 | 0.224 | 0.100 | -0.067 | 0.015 | 0.010 |
| 297.1 | A | -0.348 | 0.311 | 0.010 | 0.115 | -0.013 | 0.045 |
| 306.3 | A | -0.148 | 0.105 | 0.067 | -0.147 | 0.125 | 0.077 |
| 307.0 | A | -0.175 | 0.181 | -0.032 | 0.015 | -0.109 | -0.053 |
| 311.9 | A | 0.118 | -0.012 | -0.015 | -0.087 | -0.011 | 0.010 |
| 313.8 | A | -0.058 | 0.048 | 0.021 | 0.029 | -0.070 | 0.065 |
| 316.0 | A | -0.006 | -0.230 | 0.104 | 0.040 | -0.015 | 0.078 |
| 320.9 | A | 0.148 | -0.039 | -0.006 | 0.107 | 0.068 | -0.035 |
| 324.1 | A | 0.077 | -0.103 | 0.050 | -0.034 | 0.068 | -0.035 |
| 326.0 | A | 0.047 | 0.043 | 0.087 | 0.173 | -0.027 | 0.129 |
| 329.8 | A | -0.025 | 0.090 | -0.065 | 0.016 | 0.005 | -0.049 |
| 330.6 | A | -0.082 | 0.061 | 0.038 | 0.094 | -0.016 | 0.132 |
| 331.3 | A | 0.102 | -0.129 | 0.012 | 0.077 | -0.087 | -0.053 |
| 335.1 | A | -0.097 | 0.147 | 0.119 | -0.192 | 0.009 | 0.026 |
| 340.0 | A | 0.108 | -0.070 | 0.089 | -0.123 | -0.042 | -0.037 |
| 341.6 | A | -0.095 | 0.034 | -0.147 | -0.003 | 0.020 | -0.002 |
| 344.1 | A | -0.098 | 0.233 | 0.126 | 0.124 | -0.101 | -0.022 |
| 349.8 | A | 0.018 | 0.425 | 0.267 | -0.022 | 0.028 | 0.067 |
| 349.9 | A | -0.100 | 0.043 | 0.058 | -0.055 | -0.037 | 0.063 |
| 352.9 | A | -0.038 | 0.194 | 0.203 | -0.015 | -0.031 | -0.027 |
| 354.0 | A | -0.084 | 0.137 | 0.126 | 0.064 | 0.206 | 0.000 |
| 355.5 | A | -0.061 | 0.188 | 0.059 | 0.025 | 0.040 | 0.028 |
| 359.6 | A | -0.020 | 0.183 | 0.119 | 0.042 | -0.089 | -0.013 |
| 364.8 | A | 0.182 | -0.112 | -0.030 | -0.037 | 0.040 | 0.082 |
| 367.0 | A | -0.016 | 0.060 | 0.037 | 0.004 | -0.065 | -0.002 |
| 370.9 | A | 0.091 | 0.106 | 0.017 | 0.045 | -0.129 | 0.026 |
| 371.3 | A | -0.028 | 0.049 | -0.003 | -0.089 | 0.129 | 0.003 |
| 378.0 | A | 0.162 | 0.032 | -0.001 | -0.059 | -0.008 | -0.045 |
| 379.7 | A | -0.203 | 0.016 | 0.009 | -0.019 | 0.045 | -0.042 |
| 382.0 | A | 0.141 | -0.116 | -0.044 | 0.029 | 0.073 | 0.058 |
| 386.2 | A | -0.039 | 0.009 | 0.012 | -0.018 | -0.148 | 0.046 |
| 386.8 | A | 0.088 | -0.107 | -0.033 | 0.067 | -0.171 | 0.015 |
| 390.1 | A | -0.083 | 0.117 | -0.022 | -0.023 | -0.002 | 0.018 |
| 393.0 | A | 0.114 | -0.049 | 0.036 | -0.029 | -0.056 | -0.089 |
| 395.1 | A | 0.009 | -0.028 | 0.012 | 0.021 | 0.006 | 0.037 |
| 395.2 | A | -0.073 | -0.025 | -0.030 | 0.005 | -0.142 | 0.004 |
| 399.9 | A | -0.119 | 0.144 | 0.016 | 0.107 | -0.060 | 0.028 |
| 400.5 | A | -0.068 | -0.033 | -0.086 | 0.061 | 0.003 | 0.047 |
| 402.9 | A | 0.005 | -0.112 | -0.001 | 0.025 | 0.109 | -0.048 |
| 404.6 | A | 0.172 | -0.181 | 0.010 | -0.027 | -0.068 | -0.027 |
| 408.5 | A | 0.004 | 0.006 | -0.034 | 0.014 | 0.053 | 0.027 |
| 409.7 | A | -0.070 | 0.003 | -0.060 | 0.039 | -0.092 | 0.028 |
| 410.7 | A | 0.067 | -0.130 | -0.010 | 0.070 | -0.051 | -0.060 |
| 413.5 | A | 0.128 | 0.045 | 0.005 | 0.031 | 0.087 | -0.032 |
| 415.5 | A | 0.184 | -0.050 | -0.056 | 0.044 | 0.012 | -0.045 |
| 416.5 | A | 0.021 | 0.005 | 0.011 | 0.044 | -0.181 | -0.021 |
| 420.3 | A | -0.147 | 0.011 | -0.017 | 0.020 | 0.075 | 0.034 |
| 421.1 | A | -0.004 | 0.001 | 0.049 | 0.191 | 0.031 | 0.001 |
| 422.5 | A | -0.070 | 0.023 | 0.114 | -0.189 | -0.060 | -0.001 |
| 424.2 | A | -0.055 | -0.051 | -0.072 | -0.074 | 0.065 | -0.176 |
| 425.9 | A | 0.001 | -0.018 | 0.185 | -0.014 | 0.038 | -0.058 |
| 426.8 | A | 0.011 | 0.032 | 0.019 | -0.010 | 0.109 | -0.040 |
| 428.9 | A | -0.183 | -0.004 | 0.154 | 0.045 | 0.025 | 0.059 |
| 434.6 | A | 0.059 | -0.029 | 0.042 | 0.020 | 0.171 | 0.211 |
| 437.8 | A | 0.032 | -0.002 | 0.149 | -0.076 | -0.089 | 0.327 |
| 441.9 | A | -0.069 | -0.031 | -0.172 | -0.158 | -0.045 | 0.195 |
| 444.4 | A | -0.142 | -0.002 | -0.093 | 0.073 | -0.045 | 0.085 |
| 448.4 | A | -0.089 | -0.024 | -0.117 | -0.023 | -0.108 | 0.113 |
| 450.4 | A | 0.014 | 0.008 | 0.066 | 0.005 | -0.304 | -0.112 |
| 454.0 | A | -0.006 | -0.029 | -0.009 | 0.137 | 0.050 | -0.002 |
| 456.0 | A | -0.056 | 0.007 | 0.112 | 0.103 | 0.101 | 0.034 |
| 457.4 | A | -0.050 | 0.126 | 0.164 | -0.133 | 0.040 | 0.048 |
| 459.6 | A | 0.029 | -0.006 | -0.106 | -0.109 | 0.176 | -0.030 |
| 462.5 | A | 0.024 | 0.026 | 0.034 | 0.112 | -0.163 | 0.002 |
| 465.6 | A | 0.042 | -0.026 | -0.057 | -0.016 | 0.040 | 0.014 |
| 466.8 | A | 0.017 | -0.001 | -0.036 | 0.004 | -0.258 | 0.018 |
| 474.2 | A | 0.003 | -0.020 | 0.181 | -0.159 | 0.006 | -0.124 |
| 481.1 | A | -0.278 | 0.085 | 0.090 | 0.009 | -0.068 | 0.041 |
| 481.7 | A | 0.119 | -0.069 | 0.171 | 0.090 | -0.040 | 0.114 |
| 489.3 | A | 0.205 | -0.163 | 0.053 | -0.067 | -0.043 | -0.019 |
| 497.4 | A | -0.050 | -0.013 | -0.154 | -0.253 | 0.013 | 0.014 |
| 505.5 | A | 0.381 | -0.210 | -0.144 | 0.007 | 0.038 | -0.469 |
| 509.0 | A | 0.079 | 0.075 | -0.442 | 0.122 | -0.168 | -0.017 |
| 515.8 | A | -0.100 | -0.046 | 0.021 | -0.043 | 0.237 | -0.072 |
| 518.0 | A | 0.032 | 0.041 | -0.035 | -0.049 | 0.309 | 0.210 |
| 524.6 | A | 0.092 | 0.019 | 0.220 | 0.080 | -0.182 | -0.157 |
| 526.0 | A | -0.145 | -0.080 | 0.062 | -0.002 | -0.303 | 0.212 |
| 533.6 | A | 0.225 | -0.053 | 0.035 | -0.417 | -0.370 | -0.079 |
| 538.8 | A | -0.263 | 0.194 | -0.092 | -0.021 | -0.500 | -0.053 |
| 540.2 | A | -0.114 | 0.127 | 0.015 | 0.151 | 0.514 | -0.089 |
| 546.0 | A | -0.053 | 0.052 | -0.057 | -0.700 | 0.182 | 0.079 |
| 547.6 | A | 0.050 | 0.052 | -0.075 | 0.199 | 0.109 | 0.080 |
| 552.7 | A | -0.123 | 0.120 | -0.007 | 0.274 | 0.100 | -0.207 |
| 555.8 | A | -0.323 | 0.304 | 0.057 | -0.117 | -0.052 | -0.385 |
| 560.3 | A | 0.134 | -0.105 | -0.133 | 0.113 | 0.010 | 0.228 |
| 562.2 | A | -0.030 | 0.066 | 0.052 | 0.112 | -0.124 | 0.411 |
| 565.0 | A | 0.163 | -0.135 | -0.027 | 0.174 | -0.054 | 0.328 |
| 567.2 | A | 0.037 | 0.120 | -0.078 | -0.150 | 0.105 | 0.261 |
| 572.4 | A | 0.028 | 0.181 | -0.025 | 0.152 | -0.111 | 0.019 |
| 580.7 | A | 0.119 | 0.011 | -0.049 | 0.212 | -0.033 | 0.069 |
| 582.2 | A | -0.072 | 0.015 | -0.035 | 0.076 | -0.040 | -0.060 |
| 584.8 | A | 0.019 | 0.140 | -0.055 | -0.289 | 0.126 | 0.138 |
| 591.3 | A | 0.044 | 0.293 | -0.093 | 0.061 | -0.052 | 0.070 |
| 592.6 | A | -0.090 | -0.239 | 0.254 | 0.038 | 0.031 | -0.125 |
| 595.9 | A | 0.030 | 0.109 | -0.019 | 0.081 | -0.035 | -0.024 |
| 598.4 | A | -0.018 | -0.109 | 0.124 | -0.114 | 0.038 | 0.009 |
| 602.7 | A | 0.006 | 0.182 | 0.012 | 0.086 | 0.104 | -0.006 |
| 607.6 | A | -0.036 | -0.012 | 0.008 | 0.285 | -0.103 | 0.028 |
| 609.1 | A | 0.340 | -0.049 | -0.149 | -0.139 | -0.046 | -0.018 |
| 615.0 | A | 0.049 | 0.179 | 0.112 | -0.163 | -0.056 | -0.019 |
| 618.8 | A | -0.123 | -0.089 | 0.023 | 0.046 | -0.044 | 0.016 |
| 629.2 | A | -0.056 | -0.009 | 0.059 | 0.377 | 0.141 | -0.171 |
| 632.5 | A | -0.083 | -0.102 | 0.084 | -0.309 | -0.232 | -0.164 |
| 634.4 | A | 0.028 | -0.002 | -0.072 | 0.027 | -0.011 | 0.268 |
| 640.8 | A | -0.285 | -0.124 | -0.100 | -0.160 | -0.058 | 0.098 |
| 646.7 | A | 0.257 | 0.776 | 0.065 | -0.033 | -0.070 | -0.083 |
| 657.0 | A | -0.285 | -1.061 | -0.157 | 0.012 | -0.039 | 0.166 |
| 662.1 | A | -0.141 | -0.271 | -0.063 | 0.026 | 0.045 | -0.041 |
| 680.3 | A | 0.381 | 0.244 | 0.373 | 0.007 | -0.047 | -0.130 |
| 683.8 | A | -0.032 | 0.078 | 0.057 | 0.106 | 0.024 | 0.044 |
| 687.0 | A | -0.100 | -0.087 | -0.189 | -0.030 | -0.052 | 0.132 |
| 689.8 | A | 0.026 | -0.062 | 0.043 | -0.009 | 0.032 | -0.022 |
| 701.7 | A | 0.092 | 0.385 | -0.414 | 0.005 | 0.004 | 0.063 |
| 705.7 | A | -0.204 | -0.102 | -0.278 | 0.028 | -0.037 | -0.145 |
| 712.8 | A | -0.022 | 0.164 | -0.041 | 0.133 | 0.049 | 0.064 |
| 719.2 | A | 0.007 | -0.030 | -0.037 | 0.141 | 0.309 | -0.015 |
| 724.3 | A | -0.008 | -0.140 | 0.435 | 0.000 | 0.023 | -0.050 |
| 730.7 | A | -0.022 | 0.177 | -0.419 | -0.018 | 0.005 | 0.012 |
| 732.8 | A | -0.096 | -0.034 | -0.236 | -0.010 | 0.009 | -0.033 |
| 734.8 | A | -0.019 | 0.055 | -0.019 | -0.133 | 0.110 | -0.010 |
| 741.7 | A | -0.068 | 0.083 | -0.321 | 0.021 | -0.004 | -0.088 |
| 791.4 | A | -0.073 | -0.748 | 0.290 | 0.082 | -0.039 | -0.106 |
| 792.0 | A | 0.090 | 0.927 | -0.365 | 0.070 | -0.040 | 0.132 |
| 835.3 | A | 0.659 | -0.616 | -0.158 | 0.001 | -0.002 | 0.293 |
| 1497.3 | A | -0.001 | -0.007 | 0.004 | 0.585 | -0.041 | -0.001 |
| 1552.0 | A | 0.508 | 0.500 | -0.376 | -0.002 | 0.006 | 0.521 |
| 1569.7 | A | -0.097 | 0.436 | -0.401 | 0.003 | 0.005 | -0.643 |
| 1579.3 | A | 0.002 | 0.001 | -0.005 | 0.539 | 0.442 | -0.014 |
| 1604.9 | A | -0.469 | -0.426 | 0.251 | 0.014 | -0.011 | -0.907 |
| 1624.8 | A | -0.427 | -0.588 | 0.485 | 0.010 | 0.011 | 0.858 |
| 3391.5 | A | -3.388 | -3.029 | -3.370 | -1.697 | -0.879 | 1.987 |
| 3392.4 | A | -4.284 | -3.800 | -4.171 | 1.300 | 0.777 | 2.511 |
| 3412.9 | A | -1.240 | -1.463 | -1.009 | 2.627 | -0.866 | -0.461 |
| 3415.0 | A | 5.955 | 6.797 | 4.650 | 0.526 | -0.208 | 2.330 |
| 3447.3 | A | -0.173 | 0.030 | -0.085 | 1.494 | -3.794 | 0.032 |
| 3452.3 | A | 0.152 | -2.199 | -0.795 | 0.060 | -0.064 | -2.506 |
| 3454.4 | A | -0.179 | -1.304 | 0.371 | 0.080 | -0.215 | 2.029 |
| 3459.7 | A | -7.734 | -3.759 | -6.587 | -0.018 | 0.065 | -0.231 |
| 3494.2 | A | -0.212 | 0.039 | 0.106 | -2.402 | -1.079 | -0.132 |
| 3501.7 | A | 3.631 | -1.341 | -2.052 | -0.115 | -0.076 | 1.677 |
| 3515.1 | A | -0.030 | -0.105 | -0.039 | -2.690 | -0.686 | -0.019 |
| 3526.1 | A | -0.020 | 0.000 | 0.044 | -0.041 | 4.269 | 0.052 |

### The lines of a powder

A powder sees only a tensor's mean a and its anisotropy γ, summed in squares over any partners. The activity, here for each primitive cell, is 45a² + 7γ², and the depolarisation ratio is 3γ²/(45a² + 4γ²), which is 0.75 unless the mode keeps the whole symmetry. For the strongest line, at 3460 cm⁻¹ (A), a² = 36.3199 and γ² = 12.7315 Å⁴/amu, so 45a² + 7γ² = 1723.52. A line's area is the activity times (ν₀ − ν)⁴ (n + 1)/ν, where ν₀ is the laser's 18,797 cm⁻¹ and n is the mode's occupation, here 0.000 at 300 K. These modes include polar ones. Light that is sent straight back makes a wave along its own path, whose field mixes those modes and moves some of their scattering to other frequencies. So the waves were found for 300 directions, and each one's scattering was shared among the modes that it is made of, with a weight of 1/(1 + (Δ/15 cm⁻¹)⁴) for its distance Δ from each. That usually lowers a polar line's activity, and mixing can raise it. The depolarisation ratios are those of the plain tensors. For this line the activity that is seen becomes 1722.52. As the share of the light that is sent straight back, this line's is 34.7 × 10⁻⁹ per cm and steradian.

| cm⁻¹ | Symmetry | a² | γ² | Activity (Å⁴/amu) | Activity seen | Depolarisation | Area (strongest = 100) | Kinetic energy and motion |
| --- | --- | --- | --- | --- | --- | --- | --- | --- |
| 78.1 | A | 0 | 0.0021 | 0.0146 | 0.0188 | 0.74 | 0.3 | Li 36%, N 27%, O 23% |
| 90.0 | A | 0 | 0.115 | 0.806 | 0.806 | 0.75 | 11.4 | Li 42%, O 29%, N 23% |
| 116.4 | A | 0 | 0.116 | 0.813 | 0.749 | 0.75 | 6.6 | Li 30%, N 27%, H 25% |
| 131.1 | A | 0 | 0.0352 | 0.247 | 0.227 | 0.75 | 1.6 | Li 43%, N 28%, O 22% |
| 135.9 | A | 0 | 0.143 | 1.00 | 1.02 | 0.75 | 6.9 | Li 43%, H 22%, O 21% |
| 166.7 | A | 0.136 | 0.0073 | 6.17 | 6.17 | 0.00 | 29.4 | Li 40%, O 32%, N 23% |
| 176.4 | A | 0.0010 | 0.124 | 0.913 | 0.865 | 0.69 | 3.7 | H 43%, Li 37% |
| 178.8 | A | 0 | 0.115 | 0.809 | 0.766 | 0.75 | 3.2 | Li 50%, O 19%, H 19% |
| 183.7 | A | 0.0002 | 0.0417 | 0.299 | 0.333 | 0.72 | 1.3 | Li 56%, N 22% |
| 194.5 | A | 0 | 0.0338 | 0.237 | 0.243 | 0.74 | 0.9 | Li 69%, O 19% |
| 200.8 | A | 0.0007 | 0.0246 | 0.204 | 0.227 | 0.57 | 0.8 | Li 55%, N 20% |
| 204.7 | A | 0.0023 | 0.169 | 1.28 | 1.25 | 0.65 | 4.2 | Li 44%, H 24%, N 21% |
| 209.4 | A | 0.0007 | 0.0785 | 0.581 | 0.614 | 0.68 | 2.0 | Li 48%, N 25% |
| 212.9 | A | 0 | 0.0654 | 0.458 | 0.459 | 0.75 | 1.5 | Li 71% |
| 216.4 | A | 0.0002 | 0.122 | 0.866 | 0.755 | 0.74 | 2.3 | Li 48%, N 26%, O 18% |
| 220.0 | A | 0.0024 | 0.117 | 0.925 | 0.855 | 0.61 | 2.6 | Li 58%, N 21%, O 15% |
| 222.0 | A | 0.0004 | 0.0226 | 0.174 | 0.251 | 0.64 | 0.7 | Li 86% |
| 224.7 | A | 0.0001 | 0.0395 | 0.282 | 0.363 | 0.73 | 1.1 | Li 51%, N 28% |
| 228.8 | A | 0 | 0.249 | 1.74 | 1.58 | 0.75 | 4.5 | Li 62%, N 16% |
| 230.2 | A | 0.0001 | 0.309 | 2.17 | 2.33 | 0.75 | 6.5 | Li 58%, O 17%, N 15% |
| 234.0 | A | 0.0013 | 0.0343 | 0.299 | 0.467 | 0.52 | 1.3 | Li 64%, O 17% |
| 236.1 | A | 0.0002 | 0.135 | 0.952 | 0.978 | 0.74 | 2.6 | Li 62% |
| 239.4 | A | 0 | 0.0851 | 0.596 | 0.615 | 0.75 | 1.6 | Li 68%, O 18% |
| 240.7 | A | 0 | 0.0526 | 0.370 | 0.340 | 0.74 | 0.9 | Li 59%, N 18% |
| 241.2 | A | 0.0122 | 0.130 | 1.46 | 1.29 | 0.36 | 3.4 | Li 61% |
| 246.2 | A | 0.0061 | 0.0466 | 0.602 | 0.602 | 0.30 | 1.5 | Li 76% |
| 251.7 | A | 0.0026 | 0.274 | 2.04 | 1.83 | 0.68 | 4.5 | Li 46%, N 29%, H 16% |
| 253.9 | A | 0 | 0.160 | 1.12 | 1.49 | 0.75 | 3.6 | Li 43%, N 29%, O 16% |
| 261.9 | A | 0.0111 | 0.937 | 7.06 | 6.97 | 0.66 | 16.0 | Li 39%, H 32%, N 18% |
| 265.0 | A | 0.0002 | 0.669 | 4.69 | 4.69 | 0.75 | 10.5 | H 32%, Li 31%, N 30% |
| 270.2 | A | 0.0002 | 0.317 | 2.23 | 2.23 | 0.74 | 4.9 | Li 55%, N 24% |
| 280.2 | A | 0.0001 | 0.221 | 1.55 | 1.52 | 0.75 | 3.1 | Li 64%, N 18% |
| 284.6 | A | 0.0002 | 0.0775 | 0.553 | 0.576 | 0.73 | 1.2 | Li 55%, H 23% |
| 287.5 | A | 0.0019 | 0.179 | 1.33 | 1.41 | 0.67 | 2.8 | Li 54%, O 18%, N 17% |
| 290.2 | A | 0 | 0.101 | 0.707 | 0.732 | 0.75 | 1.4 | Li 54%, N 22% |
| 293.0 | A | 0.0180 | 0.0333 | 1.04 | 1.01 | 0.11 | 1.9 | Li 64%, N 20% |
| 297.1 | A | 0.0001 | 0.373 | 2.62 | 2.65 | 0.75 | 5.0 | Li 43%, N 24%, O 23% |
| 306.3 | A | 0.0001 | 0.185 | 1.30 | 1.26 | 0.75 | 2.3 | Li 36%, N 30%, O 28% |
| 307.0 | A | 0.0001 | 0.141 | 0.991 | 1.01 | 0.75 | 1.8 | Li 34%, N 32%, O 25% |
| 311.9 | A | 0.0009 | 0.0409 | 0.328 | 0.318 | 0.60 | 0.6 | Li 32%, N 27%, O 24% |
| 313.8 | A | 0 | 0.0387 | 0.271 | 0.389 | 0.75 | 0.7 | Li 61%, N 21% |
| 316.0 | A | 0.0020 | 0.111 | 0.864 | 0.834 | 0.63 | 1.4 | N 52%, Li 26%; shifts NH₂ groups |
| 320.9 | A | 0.0012 | 0.0816 | 0.625 | 0.482 | 0.65 | 0.8 | Li 45%, O 22%, N 22% |
| 324.1 | A | 0.0001 | 0.0493 | 0.348 | 0.383 | 0.74 | 0.6 | O 47%, Li 36% |
| 326.0 | A | 0.0035 | 0.143 | 1.16 | 1.22 | 0.59 | 2.0 | Li 47%, O 31%, N 18% |
| 329.8 | A | 0 | 0.0274 | 0.192 | 0.264 | 0.75 | 0.4 | Li 52%, O 26%, N 18% |
| 330.6 | A | 0 | 0.0972 | 0.682 | 0.635 | 0.75 | 1.0 | Li 51%, O 24%, N 20% |
| 331.3 | A | 0 | 0.0892 | 0.626 | 0.574 | 0.75 | 0.9 | Li 41%, N 37%, O 17% |
| 335.1 | A | 0.0031 | 0.167 | 1.31 | 1.39 | 0.62 | 2.2 | Li 45%, O 38% |
| 340.0 | A | 0.0018 | 0.0833 | 0.662 | 0.632 | 0.61 | 1.0 | Li 44%, O 34%, N 16% |
| 341.6 | A | 0.0048 | 0.0273 | 0.407 | 0.519 | 0.25 | 0.8 | Li 62%, O 26% |
| 344.1 | A | 0.0075 | 0.164 | 1.48 | 1.51 | 0.49 | 2.3 | O 38%, Li 34%, N 22% |
| 349.8 | A | 0.0560 | 0.143 | 3.52 | 2.82 | 0.14 | 4.2 | Li 34%, N 31%, O 25% |
| 349.9 | A | 0 | 0.0480 | 0.336 | 1.26 | 0.75 | 1.9 | O 41%, Li 37%, N 15% |
| 352.9 | A | 0.0143 | 0.0615 | 1.07 | 1.06 | 0.21 | 1.5 | Li 42%, O 35%, N 16% |
| 354.0 | A | 0.0036 | 0.186 | 1.46 | 1.37 | 0.62 | 2.0 | Li 42%, O 26%, N 24% |
| 355.5 | A | 0.0038 | 0.0555 | 0.560 | 0.629 | 0.42 | 0.9 | Li 54%, O 28% |
| 359.6 | A | 0.0089 | 0.0615 | 0.829 | 0.784 | 0.29 | 1.1 | Li 51%, O 36% |
| 364.8 | A | 0.0002 | 0.0984 | 0.697 | 0.637 | 0.73 | 0.9 | Li 54%, O 36% |
| 367.0 | A | 0.0007 | 0.0172 | 0.154 | 0.247 | 0.51 | 0.3 | Li 50%, O 24%, N 20% |
| 370.9 | A | 0.0051 | 0.0651 | 0.684 | 0.585 | 0.40 | 0.8 | Li 60%, O 23%, N 16% |
| 371.3 | A | 0 | 0.0784 | 0.551 | 0.471 | 0.75 | 0.6 | Li 54%, O 28% |
| 378.0 | A | 0.0041 | 0.0391 | 0.459 | 0.442 | 0.34 | 0.6 | Li 53%, O 28%, N 16% |
| 379.7 | A | 0.0035 | 0.0590 | 0.570 | 0.531 | 0.45 | 0.7 | O 42%, Li 34%, N 19% |
| 382.0 | A | 0 | 0.0810 | 0.569 | 0.559 | 0.75 | 0.7 | O 54%, Li 29% |
| 386.2 | A | 0 | 0.0757 | 0.532 | 0.386 | 0.75 | 0.5 | Li 55%, O 30% |
| 386.8 | A | 0.0003 | 0.130 | 0.926 | 0.829 | 0.73 | 1.1 | Li 53%, O 25% |
| 390.1 | A | 0 | 0.0342 | 0.240 | 0.317 | 0.75 | 0.4 | Li 45%, O 34%, N 16% |
| 393.0 | A | 0.0012 | 0.0553 | 0.439 | 0.398 | 0.61 | 0.5 | O 54%, Li 28% |
| 395.1 | A | 0 | 0.0070 | 0.0492 | 0.129 | 0.74 | 0.2 | O 60%, Li 30% |
| 395.2 | A | 0.0018 | 0.0630 | 0.523 | 0.429 | 0.57 | 0.5 | O 54%, Li 41% |
| 399.9 | A | 0.0002 | 0.0995 | 0.705 | 0.674 | 0.73 | 0.8 | O 60%, Li 33% |
| 400.5 | A | 0.0039 | 0.0199 | 0.315 | 0.309 | 0.23 | 0.4 | O 52%, Li 37% |
| 402.9 | A | 0.0013 | 0.0576 | 0.462 | 0.616 | 0.60 | 0.7 | O 47%, Li 35% |
| 404.6 | A | 0 | 0.112 | 0.786 | 0.788 | 0.75 | 0.9 | O 61%, Li 30% |
| 408.5 | A | 0.0001 | 0.0127 | 0.0922 | 0.135 | 0.71 | 0.2 | O 40%, Li 38%, H 18% |
| 409.7 | A | 0.0018 | 0.0368 | 0.337 | 0.372 | 0.49 | 0.4 | O 58%, Li 38% |
| 410.7 | A | 0.0006 | 0.0627 | 0.465 | 0.515 | 0.68 | 0.6 | O 52%, Li 41% |
| 413.5 | A | 0.0035 | 0.0406 | 0.441 | 0.545 | 0.38 | 0.6 | O 46%, Li 40% |
| 415.5 | A | 0.0007 | 0.0682 | 0.507 | 0.522 | 0.68 | 0.6 | O 47%, Li 36% |
| 416.5 | A | 0.0002 | 0.106 | 0.748 | 0.786 | 0.74 | 0.9 | O 49%, Li 40% |
| 420.3 | A | 0.0026 | 0.0428 | 0.417 | 0.593 | 0.44 | 0.7 | O 58%, Li 36% |
| 421.1 | A | 0.0002 | 0.115 | 0.812 | 0.782 | 0.73 | 0.9 | Li 56%, O 35% |
| 422.5 | A | 0.0005 | 0.144 | 1.03 | 0.918 | 0.72 | 1.0 | O 58%, Li 34% |
| 424.2 | A | 0.0035 | 0.122 | 1.02 | 0.771 | 0.57 | 0.9 | Li 56%, O 37% |
| 425.9 | A | 0.0031 | 0.0528 | 0.510 | 0.521 | 0.45 | 0.6 | O 57%, Li 32% |
| 426.8 | A | 0.0004 | 0.0409 | 0.306 | 0.515 | 0.67 | 0.6 | O 60%, Li 31% |
| 428.9 | A | 0.0001 | 0.103 | 0.728 | 0.697 | 0.74 | 0.8 | O 56%, Li 36% |
| 434.6 | A | 0.0006 | 0.229 | 1.63 | 1.00 | 0.73 | 1.1 | Li 52%, O 43% |
| 437.8 | A | 0.0036 | 0.381 | 2.83 | 1.67 | 0.68 | 1.8 | Li 46%, O 43% |
| 441.9 | A | 0.0082 | 0.211 | 1.85 | 1.57 | 0.52 | 1.7 | O 47%, Li 42% |
| 444.4 | A | 0.0062 | 0.0588 | 0.691 | 0.888 | 0.34 | 0.9 | O 42%, Li 42% |
| 448.4 | A | 0.0059 | 0.0818 | 0.838 | 1.05 | 0.41 | 1.1 | O 61%, Li 32% |
| 450.4 | A | 0.0009 | 0.317 | 2.26 | 1.31 | 0.73 | 1.3 | Li 50%, O 37% |
| 454.0 | A | 0.0002 | 0.0640 | 0.457 | 0.876 | 0.72 | 0.9 | O 49%, Li 44% |
| 456.0 | A | 0.0004 | 0.0873 | 0.632 | 0.800 | 0.71 | 0.8 | O 50%, Li 36% |
| 457.4 | A | 0.0064 | 0.104 | 1.01 | 1.12 | 0.44 | 1.1 | O 53%, Li 38% |
| 459.6 | A | 0.0008 | 0.146 | 1.06 | 0.993 | 0.71 | 1.0 | O 49%, Li 39% |
| 462.5 | A | 0.0008 | 0.117 | 0.857 | 0.912 | 0.70 | 0.9 | O 52%, Li 36% |
| 465.6 | A | 0.0002 | 0.0140 | 0.106 | 0.361 | 0.65 | 0.4 | Li 46%, O 40% |
| 466.8 | A | 0 | 0.203 | 1.42 | 0.766 | 0.75 | 0.8 | Li 44%, O 30%, N 15% |
| 474.2 | A | 0.0030 | 0.159 | 1.25 | 1.16 | 0.62 | 1.1 | Li 60%, O 22% |
| 481.1 | A | 0.0012 | 0.153 | 1.12 | 1.14 | 0.69 | 1.1 | Li 55%, H 21%, O 18% |
| 481.7 | A | 0.0054 | 0.116 | 1.05 | 0.764 | 0.49 | 0.7 | Li 51%, H 22%, O 21% |
| 489.3 | A | 0.0010 | 0.123 | 0.908 | 0.833 | 0.69 | 0.8 | Li 53%, H 26%, O 15% |
| 497.4 | A | 0.0052 | 0.210 | 1.70 | 1.62 | 0.59 | 1.5 | Li 43%, H 39% |
| 505.5 | A | 0.0001 | 0.979 | 6.86 | 6.04 | 0.75 | 5.3 | Li 80% |
| 509.0 | A | 0.0092 | 0.400 | 3.22 | 3.06 | 0.60 | 2.7 | Li 54%, H 24%, O 20% |
| 515.8 | A | 0.0017 | 0.200 | 1.48 | 1.52 | 0.68 | 1.3 | Li 73%, H 18% |
| 518.0 | A | 0.0002 | 0.432 | 3.03 | 3.16 | 0.75 | 2.7 | Li 74%, H 19% |
| 524.6 | A | 0.0122 | 0.223 | 2.11 | 1.99 | 0.47 | 1.7 | Li 70%, H 18% |
| 526.0 | A | 0.0030 | 0.444 | 3.24 | 3.07 | 0.70 | 2.6 | Li 75%, H 17% |
| 533.6 | A | 0.0047 | 1.01 | 7.30 | 6.76 | 0.71 | 5.5 | Li 68%, H 22% |
| 538.8 | A | 0.0029 | 0.919 | 6.56 | 6.49 | 0.72 | 5.3 | Li 84% |
| 540.2 | A | 0.0001 | 0.928 | 6.50 | 6.29 | 0.75 | 5.1 | Li 88% |
| 546.0 | A | 0.0004 | 1.60 | 11.2 | 11.4 | 0.75 | 9.1 | Li 91% |
| 547.6 | A | 0.0001 | 0.190 | 1.33 | 1.61 | 0.75 | 1.3 | Li 88% |
| 552.7 | A | 0 | 0.429 | 3.01 | 2.83 | 0.75 | 2.2 | Li 91% |
| 555.8 | A | 0.0002 | 0.792 | 5.55 | 5.30 | 0.75 | 4.1 | Li 83% |
| 560.3 | A | 0.0012 | 0.259 | 1.86 | 2.26 | 0.71 | 1.7 | Li 67%, H 25% |
| 562.2 | A | 0.0008 | 0.600 | 4.24 | 4.40 | 0.74 | 3.4 | Li 68%, H 26% |
| 565.0 | A | 0 | 0.491 | 3.44 | 3.72 | 0.75 | 2.8 | Li 85% |
| 567.2 | A | 0.0007 | 0.334 | 2.37 | 2.27 | 0.73 | 1.7 | Li 92% |
| 572.4 | A | 0.0037 | 0.141 | 1.16 | 1.18 | 0.58 | 0.9 | Li 90% |
| 580.7 | A | 0.0007 | 0.175 | 1.26 | 1.25 | 0.72 | 0.9 | Li 90% |
| 582.2 | A | 0.0009 | 0.0385 | 0.311 | 0.285 | 0.59 | 0.2 | Li 94% |
| 584.8 | A | 0.0012 | 0.384 | 2.74 | 2.78 | 0.72 | 2.0 | Li 77%, H 21% |
| 591.3 | A | 0.0067 | 0.149 | 1.34 | 1.32 | 0.50 | 0.9 | Li 88% |
| 592.6 | A | 0.0006 | 0.246 | 1.75 | 1.66 | 0.73 | 1.2 | Li 71%, H 22% |
| 595.9 | A | 0.0016 | 0.0376 | 0.335 | 0.302 | 0.51 | 0.2 | Li 83% |
| 598.4 | A | 0 | 0.0851 | 0.596 | 0.663 | 0.75 | 0.5 | Li 70%, H 25% |
| 602.7 | A | 0.0044 | 0.0845 | 0.790 | 0.915 | 0.47 | 0.6 | Li 87% |
| 607.6 | A | 0.0002 | 0.280 | 1.96 | 1.40 | 0.74 | 1.0 | Li 92% |
| 609.1 | A | 0.0022 | 0.266 | 1.96 | 2.11 | 0.69 | 1.5 | Li 77%, H 17% |
| 615.0 | A | 0.0129 | 0.103 | 1.30 | 1.56 | 0.31 | 1.1 | Li 88% |
| 618.8 | A | 0.0040 | 0.0301 | 0.389 | 0.393 | 0.30 | 0.3 | Li 82% |
| 629.2 | A | 0 | 0.583 | 4.08 | 4.46 | 0.75 | 2.9 | Li 88% |
| 632.5 | A | 0.0011 | 0.561 | 3.98 | 4.18 | 0.73 | 2.7 | Li 90% |
| 634.4 | A | 0.0002 | 0.226 | 1.59 | 1.67 | 0.74 | 1.1 | Li 87% |
| 640.8 | A | 0.0289 | 0.146 | 2.32 | 3.81 | 0.23 | 2.5 | Li 87% |
| 646.7 | A | 0.134 | 0.444 | 9.13 | 10.8 | 0.17 | 6.9 | Li 82% |
| 657.0 | A | 0.251 | 0.806 | 16.9 | 8.06 | 0.17 | 5.0 | Li 59%, H 28% |
| 662.1 | A | 0.0251 | 0.0463 | 1.45 | 1.15 | 0.11 | 0.7 | Li 70%, H 21% |
| 680.3 | A | 0.111 | 0.0755 | 5.51 | 3.36 | 0.04 | 2.0 | Li 83% |
| 683.8 | A | 0.0012 | 0.0517 | 0.415 | 0.916 | 0.60 | 0.5 | Li 90% |
| 687.0 | A | 0.0157 | 0.0726 | 1.21 | 0.972 | 0.22 | 0.6 | Li 93% |
| 689.8 | A | 0 | 0.0143 | 0.100 | 0.299 | 0.75 | 0.2 | Li 95% |
| 701.7 | A | 0.0004 | 0.502 | 3.53 | 4.98 | 0.74 | 2.9 | Li 54%, H 29% |
| 705.7 | A | 0.0379 | 0.0936 | 2.36 | 2.49 | 0.13 | 1.4 | Li 75% |
| 712.8 | A | 0.0011 | 0.111 | 0.826 | 1.17 | 0.67 | 0.7 | Li 72%, H 16% |
| 719.2 | A | 0.0004 | 0.348 | 2.45 | 1.78 | 0.74 | 1.0 | H 70%, Li 24%; turns NH₂ groups |
| 724.3 | A | 0.0092 | 0.282 | 2.39 | 2.36 | 0.55 | 1.3 | Li 66%, O 26% |
| 730.7 | A | 0.0078 | 0.278 | 2.29 | 2.02 | 0.57 | 1.1 | Li 77% |
| 732.8 | A | 0.0148 | 0.0360 | 0.919 | 0.983 | 0.13 | 0.5 | Li 69%, O 16% |
| 734.8 | A | 0 | 0.0952 | 0.668 | 0.787 | 0.75 | 0.4 | H 51%, Li 42% |
| 741.7 | A | 0.0104 | 0.149 | 1.51 | 1.47 | 0.42 | 0.8 | Li 74%, H 21% |
| 791.4 | A | 0.0313 | 0.890 | 7.64 | 9.08 | 0.54 | 4.5 | H 71%, Li 25%; turns NH₂ groups |
| 792.0 | A | 0.0472 | 1.36 | 11.6 | 10.1 | 0.54 | 5.0 | H 69%, Li 25%; turns NH₂ groups |
| 835.3 | A | 0.0015 | 1.51 | 10.6 | 10.5 | 0.74 | 4.9 | H 91%; turns NH₂ groups |
| 1497.3 | A | 0 | 1.03 | 7.22 | 7.25 | 0.75 | 1.6 | H 92%; bends NH₂ groups |
| 1552.0 | A | 0.0444 | 1.59 | 13.1 | 13.5 | 0.57 | 2.8 | H 93%; bends NH₂ groups |
| 1569.7 | A | 0.0004 | 1.78 | 12.5 | 12.4 | 0.75 | 2.5 | H 93%; bends NH₂ groups |
| 1579.3 | A | 0 | 1.46 | 10.2 | 10.2 | 0.75 | 2.1 | H 93%; bends NH₂ groups |
| 1604.9 | A | 0.0460 | 2.96 | 22.8 | 23.1 | 0.64 | 4.6 | H 94%; bends NH₂ groups |
| 1624.8 | A | 0.0312 | 3.22 | 23.9 | 23.2 | 0.68 | 4.5 | H 94%; bends NH₂ groups |
| 3391.5 | A | 10.6 | 22.9 | 639 | 625 | 0.12 | 37.7 | H 95%; stretches N–H symmetrically |
| 3392.4 | A | 16.7 | 26.0 | 933 | 942 | 0.09 | 56.7 | H 95%; stretches N–H symmetrically |
| 3412.9 | A | 1.53 | 23.7 | 235 | 240 | 0.43 | 14.3 | H 96%; stretches N–H symmetrically |
| 3415.0 | A | 33.6 | 20.8 | 1659 | 1658 | 0.04 | 98.6 | H 96%; stretches N–H symmetrically |
| 3447.3 | A | 0.0058 | 49.9 | 350 | 351 | 0.75 | 20.5 | H 92%; stretches N–H out of phase |
| 3452.3 | A | 0.897 | 23.1 | 202 | 202 | 0.52 | 11.8 | H 95%; stretches N–H |
| 3454.4 | A | 0.137 | 14.7 | 109 | 109 | 0.68 | 6.3 | H 94%; stretches N–H |
| 3459.7 | A | 36.3 | 12.7 | 1724 | 1723 | 0.02 | 100.0 | H 95%; stretches N–H symmetrically |
| 3494.2 | A | 0.0005 | 20.9 | 147 | 147 | 0.75 | 8.4 | H 92%; stretches N–H out of phase |
| 3501.7 | A | 0.0062 | 37.3 | 261 | 261 | 0.75 | 14.8 | H 92%; stretches N–H out of phase |
| 3515.1 | A | 0.0034 | 23.1 | 162 | 162 | 0.75 | 9.1 | H 92%; stretches N–H out of phase |
| 3526.1 | A | 0.0001 | 54.7 | 383 | 382 | 0.75 | 21.4 | H 92%; stretches N–H out of phase |

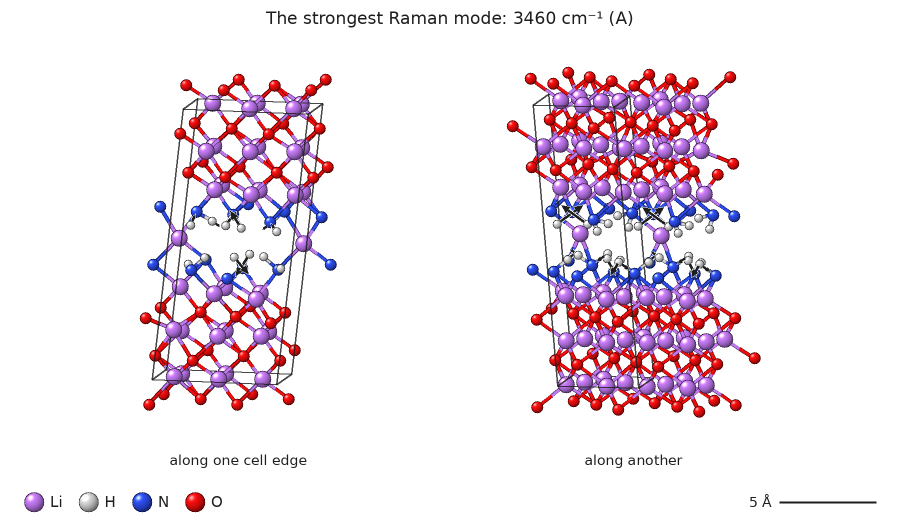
The strongest Raman mode of polymorph S26 of Li5H2NO2, at 3460 cm⁻¹ (A). Its kinetic energy and motion: H 95%; stretches N–H symmetrically. The arrows give the atoms' displacements, much enlarged and seen along two edges of the cell. Those under 15% of the largest are left out.

With each line a Lorentzian of 6 cm⁻¹, an assumed width, the spectrum's peaks are as follows, in % of the tallest.

| cm⁻¹ | Height |
| --- | --- |
| 90 | 10.5 |
| 116 | 6.5 |
| 136 | 7.2 |
| 167 | 27.4 |
| 177 | 8.1 |
| 195 | 2.3 |
| 205 | 5.8 |
| 209 | 4.9 |
| 220 | 6.0 |
| 230 | 12.0 |
| 240 | 8.2 |
| 253 | 9.6 |
| 262 | 21.4 |
| 280 | 5.4 |
| 288 | 5.9 |
| 297 | 6.7 |
| 306 | 5.1 |
| 315 | 3.4 |
| 326 | 4.0 |
| 331 | 4.2 |
| 335 | 4.2 |
| 344 | 5.0 |
| 350 | 8.1 |
| 364 | 2.4 |
| 371 | 2.4 |
| 380 | 2.3 |
| 386 | 2.5 |
| 394 | 2.1 |
| 403 | 2.7 |
| 416 | 3.1 |
| 422 | 3.9 |
| 438 | 3.5 |
| 442 | 3.6 |
| 450 | 3.5 |
| 457 | 3.6 |
| 474 | 1.9 |
| 481 | 2.4 |
| 489 | 1.6 |
| 498 | 2.6 |
| 506 | 6.8 |
| 518 | 5.0 |
| 526 | 5.7 |
| 534 | 8.6 |
| 540 | 12.3 |
| 546 | 12.3 |
| 556 | 7.6 |
| 562 | 7.7 |
| 584 | 3.1 |
| 592 | 2.8 |
| 608 | 2.9 |
| 614 | 2.0 |
| 632 | 5.2 |
| 646 | 7.5 |
| 657 | 5.5 |
| 680 | 2.5 |
| 702 | 3.4 |
| 712 | 1.4 |
| 720 | 1.7 |
| 724 | 1.9 |
| 731 | 2.0 |
| 742 | 1.1 |
| 792 | 8.6 |
| 835 | 4.5 |
| 1497 | 1.4 |
| 1552 | 2.6 |
| 1570 | 2.6 |
| 1579 | 2.2 |
| 1605 | 4.3 |
| 1625 | 4.2 |
| 3392 | 85.7 |
| 3415 | 100.0 |
| 3448 | 28.9 |
| 3460 | 95.2 |
| 3494 | 10.9 |
| 3502 | 15.9 |
| 3515 | 10.9 |
| 3526 | 20.5 |

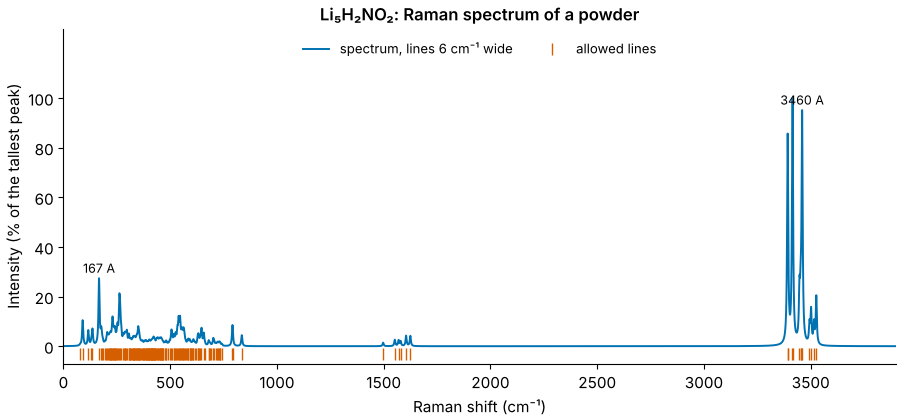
The Stokes Raman spectrum of a powder of polymorph S26 of Li5H2NO2, for a laser at 532 nm and 300 K, with resonance left out, with an assumed width of 6 cm⁻¹. The ticks mark every real line that symmetry allows.

### Error bars

The program's estimate of 0.0131 Å² is 0% of the largest slope, 4.15 Å². An area goes as a slope's square, so the strongest lines' areas are within about 1%, and weak lines' less well.

The error bars are numerical, and rounded up. They leave out the functional's own error, which is usually the larger, and all effects of temperature.

```
Our DFT code, r²SCAN, the Raman tensors by third-order perturbation theory: 60 atoms (P1 at rest), 4×3×1 k-points, 500 eV, 12 s on one NVIDIA H100 GPU
```

### Limits

The polarisability is the static one. Widths are assumed, and overtones and longitudinal lines are left out.
